# Simulated properties of Sc3Si2As3F32, polymorph S1 (part 1 of 2)

The nominal charges in Sc3Si2As3F32 are Sc +3, Si +4, As +5 and F -1. A structure search gave the polymorphs and their orderings their names. “The learned potential” is the interatomic potential of that search. PET-MAD and PET-OMat are open learned potentials, and are named wherever they're used. Our DFT code, like VASP, is a plane-wave DFT code. These logs supplement a report on the compound, whose other calculations supply the inputs that aren't derived here.

S1, an ordered state, as relaxed in r²SCAN+rVV10 with no U, in fractional coordinates:
P1; a 7.304, b 7.714, c 11.170, α 76.6, β 71.7, γ 72.2
Sc 0.854 0.920 0.505
Sc 0.271 0.601 0.453
Sc 0.318 0.076 0.477
Si 0.031 0.051 0.161
Si 0.958 0.620 0.906
As 0.696 0.458 0.534
As 0.425 0.932 0.806
As 0.400 0.377 0.154
F 0.466 0.708 0.794
F 0.249 0.936 0.152
F 0.754 0.395 0.675
F 0.611 0.520 0.393
F 0.321 0.978 0.664
F 0.278 0.332 0.511
F 0.359 0.832 0.425
F 0.322 0.200 0.294
F 0.434 0.523 0.607
F 0.845 0.643 0.048
F 0.937 0.417 0.441
F 0.699 0.688 0.527
F 0.047 0.772 0.372
F 0.896 0.933 0.153
F 0.024 0.225 0.058
F 0.946 0.118 0.298
F 0.180 0.511 0.895
F 0.958 0.814 0.823
F 0.679 0.236 0.536
F 0.038 0.694 0.592
F 0.614 0.017 0.434
F 0.037 0.051 0.527
F 0.348 0.524 0.275
F 0.152 0.454 0.163
F 0.630 0.292 0.183
F 0.444 0.222 0.056
F 0.465 0.550 0.040
F 0.855 0.516 0.853
F 0.193 0.944 0.906
F 0.669 0.922 0.685
F 0.546 0.889 0.921
F 0.396 0.164 0.782
Sc has 6 or 7 F at 1.99–2.33 Å (uncounted ones from 2.43); Si has 4 F at 1.55–1.60 Å; As has 6 F at 1.69–1.89 Å.
By those neighbours, the Sc polyhedra share corners and edges with one another and form sheets; no two Si share an anion; no two As share an anion. All the bonds between cations and anions together form isolated groups and sheets.

A calculation below may use another cell or other axes, or relax the structure again.

## Elastic constants of Sc3Si2As3F32, polymorph S1

The elastic tensor says how hard the crystal is to deform in each way, and so whether it is mechanically stable, how stiff a polycrystal or a film of it would be, and how fast sound travels in it. It is found here by straining the cell a little, relaxing the atoms and reading the stress.

### The set-up

The calculations are in VASP, with the projector augmented-wave method, plane waves up to 600 eV and r²SCAN+rVV10. The cell has 40 atoms, and its k-mesh is 3×3×2, centred on Γ. There is no spin polarisation or spin–orbit coupling. Every distorted cell keeps that mesh and the same Fourier grids, of which the finer is 108×120×160, so that the errors of the grids cancel between cells. VASP calculates one fixed geometry at a time, which is called a point, and a quasi-Newton optimiser outside it moves the atoms between points, with a first guess at the curvatures that it corrects as it goes. The first point of a run starts from rough orbitals in PBE.

These settings move the minimum a little, so the cell was relaxed again, from where an earlier relaxation had ended, and then the atoms alone. The points' volumes were 562.49, 551.30, 563.31, 563.31, 563.31, 563.31, 563.31, 563.31, 563.31, 563.31 and 563.31 Å³. The second is a deliberate change, which tests the stress against the energy. A soft crystal's stress depends strongly on where its atoms sit, so the limit on forces is 3 meV/Å, or 6 after eight points. VASP's input for the last of these points was:

```
ENCUT = 600
PREC = Normal
LASPH = True
GGA_COMPAT = False
LMAXMIX = 6
LREAL = False
ISIF = 2
ALGO = Normal
EDIFF = 2e-06
NELM = 100
NELMIN = 14
NBANDS = 191
ISMEAR = 0
SIGMA = 0.03
NGXF = 108
NGYF = 120
NGZF = 160
NGX = 48
NGY = 48
NGZ = 72
AMIX = 0.4
AMIX_MAG = 0.6
BMIX_MAG = 0.3
AMIN = 0.1
METAGGA = R2SCAN
LUSE_VDW = True
IVDW_NL = 2
BPARAM = 11.95
CPARAM = 0.0093
```

At the first point the electrons settled in these cycles, whose columns are the step, the energy in eV, its change, the change of the band energy, the number of evaluations, and the residuals of the orbitals and of the density:

```
DAV:   1    -0.316082586318E+03   -0.31608E+03   -0.68601E+00  6448   0.195E+01    0.382E+00
DAV:   2    -0.315932474970E+03    0.15011E+00   -0.67328E-01  7008   0.667E+00    0.258E+00
DAV:   3    -0.315928010985E+03    0.44640E-02   -0.11822E-01  7080   0.231E+00    0.123E+00
DAV:   4    -0.315928143279E+03   -0.13229E-03   -0.21387E-02  6816   0.135E+00    0.293E-01
DAV:   5    -0.315927574733E+03    0.56855E-03   -0.56435E-03  7496   0.608E-01    0.943E-02
DAV:   6    -0.315927552764E+03    0.21969E-04   -0.10305E-03  7056   0.266E-01    0.495E-02
DAV:   7    -0.315927506120E+03    0.46644E-04   -0.87765E-05  6528   0.106E-01    0.231E-02
DAV:   8    -0.315927477216E+03    0.28904E-04   -0.75114E-05  6624   0.814E-02    0.118E-02
DAV:   9    -0.315927462904E+03    0.14311E-04   -0.34789E-05  6328   0.497E-02    0.565E-03
DAV:  10    -0.315927461796E+03    0.11088E-05   -0.84373E-06  4104   0.256E-02
```

For each point the next listing has VASP's last cycle, its energy in eV and its stress, and then the largest force. The stress is in kbar, in the order xx, yy, zz, xy, yz, zx, and is positive in compression. Below, stresses are multiplied by −0.1, to be in GPa and positive in tension, and are put in the order xx, yy, zz, yz, xz, xy.

```
point 1
DAV:  10    -0.315927461796E+03    0.11088E-05   -0.84373E-06  4104   0.256E-02
   1 F= -.31592746E+03 E0= -.31592746E+03  d E =-.199750E-26
  in kB      -4.40335    -4.39071    -4.40201     0.01861     0.03256     0.02700
  largest force 35.6 meV/Å
point 2
DAV:  14    -0.315907969062E+03   -0.52089E-06   -0.12372E-06  2640   0.141E-02
   1 F= -.31590797E+03 E0= -.31590797E+03  d E =-.404588E-23
  in kB       1.21979     0.91044     0.65952     0.01756    -0.04769     0.02556
  largest force 45.2 meV/Å
point 3
DAV:  14    -0.315927738152E+03    0.85858E-06   -0.11931E-06  2640   0.128E-02
   1 F= -.31592774E+03 E0= -.31592774E+03  d E =-.209578E-13
  in kB      -4.68118    -4.79824    -4.79202     0.01649    -0.00892    -0.09069
  largest force 10.4 meV/Å
point 4
DAV:   5    -0.315927742499E+03   -0.39672E-06   -0.21202E-07  2400   0.476E-03
   1 F= -.31592774E+03 E0= -.31592774E+03  d E =-.493382E-13
  in kB      -4.67366    -4.79070    -4.79378     0.01729    -0.00887    -0.09060
  largest force 9.8 meV/Å
point 5
DAV:   9    -0.315927256421E+03    0.57430E-06   -0.75970E-06  3680   0.291E-02
   1 F= -.31592726E+03 E0= -.31592726E+03  d E =-.168389E-13
  in kB      -4.93517    -4.67577    -4.09495     0.19273    -0.02467    -0.00627
  largest force 14.9 meV/Å
point 6
DAV:   9    -0.315928046911E+03   -0.58780E-06   -0.37655E-06  2888   0.194E-02
   1 F= -.31592805E+03 E0= -.31592805E+03  d E =-.212330E-12
  in kB      -4.66144    -4.66576    -4.48862     0.08398    -0.03716    -0.07881
  largest force 4.0 meV/Å
point 7
DAV:   8    -0.315928106262E+03   -0.17269E-05   -0.46310E-06  3280   0.121E-02
   1 F= -.31592811E+03 E0= -.31592811E+03  d E =-.712472E-12
  in kB      -4.68182    -4.69964    -4.53812     0.12055    -0.03762    -0.07005
  largest force 4.0 meV/Å
point 8
DAV:  14    -0.315928120336E+03    0.26150E-07   -0.85559E-08  2160   0.275E-03
   1 F= -.31592812E+03 E0= -.31592812E+03  d E =-.265765E-11
  in kB      -4.71260    -4.71099    -4.53748     0.11196    -0.02962    -0.07838
  largest force 2.9 meV/Å
point 9
DAV:  14    -0.315928108138E+03    0.51477E-07   -0.98484E-08  2160   0.310E-03
   1 F= -.31592811E+03 E0= -.31592811E+03  d E =-.735942E-11
  in kB      -4.72361    -4.70201    -4.51603     0.11057    -0.03257    -0.08412
  largest force 2.8 meV/Å
point 10
DAV:  14    -0.315928138855E+03   -0.41764E-07   -0.11231E-07  2160   0.330E-03
   1 F= -.31592814E+03 E0= -.31592814E+03  d E =-.540480E-55
  in kB      -4.72201    -4.70207    -4.51220     0.12840    -0.04265    -0.08738
  largest force 1.6 meV/Å
point 11
DAV:  14    -0.315928138733E+03   -0.10623E-08   -0.38340E-09  2152   0.674E-04
   1 F= -.31592814E+03 E0= -.31592814E+03  d E =-.318718E-54
  in kB      -4.72130    -4.70151    -4.51193     0.12847    -0.04279    -0.08741
  largest force 1.1 meV/Å
```

The last point's cell, and its atoms' positions in Å and forces in eV/Å, follow. The atoms are in the order 32 F, 2 Si, 3 Sc and 3 As.

```
  volume of cell :      563.31
      direct lattice vectors                 reciprocal lattice vectors
     7.307644356  0.000277187 -0.002408050     0.136831785 -0.043890733 -0.039095179
     2.357113048  7.348361494  0.000077013    -0.000011979  0.136088818 -0.020687867
     3.508558964  1.594869937 10.489333513     0.000031413 -0.000011075  0.095326119

 POSITION                                       TOTAL-FORCE (eV/Angst)
 -----------------------------------------------------------------------------------
      7.85484      6.46808      8.32605        -0.000042      0.000392      0.000136
      4.55889      7.11765      1.59720         0.000043      0.000388      0.000047
      8.81157      3.98002      7.07808        -0.000588     -0.000126      0.000366
      7.07536      4.44959      4.11849         0.000333     -0.000074      0.000142
      6.97910      8.24999      6.96343         0.000514      0.000118     -0.000017
      4.60731      3.25001      5.35479        -0.000020     -0.000270     -0.000136
      6.07780      6.78903      4.45029        -0.000265     -0.000099     -0.000310
      3.83964      1.94255      3.07912        -0.000480     -0.000005     -0.000468
      6.54079      4.80803      6.36792        -0.000173     -0.000294     -0.000140
      7.85046      4.78888      0.50059         0.000366      0.000045     -0.000344
      9.38219      3.76992      4.63249         0.000459      0.000183      0.000532
      8.57908      5.89419      5.53047        -0.000208     -0.000133      0.000423
      3.46968      6.26508      3.90681        -0.000184     -0.000085     -0.000049
      9.28984      7.09396      1.60207         0.000388     -0.000319     -0.000220
      0.90808      1.74740      0.61535        -0.000027     -0.000462      0.000415
      8.22801      1.33418      3.12427        -0.000188     -0.000148     -0.000034
      5.65590      5.18217      9.39034         0.000027     -0.000099     -0.000170
     11.80541      7.30486      8.64314        -0.000159     -0.000488     -0.000131
      7.40539      2.58960      5.62415        -0.000045     -0.000052     -0.000091
      3.99454      6.04177      6.21339        -0.000323     -0.000375      0.000148
      6.04952      0.81415      4.55044        -0.000059     -0.000048     -0.000257
      2.23885      1.21384      5.52440        -0.000132     -0.000114      0.000012
      4.75230      4.28926      2.88808         0.000150     -0.000202     -0.000035
      2.75732      3.61192      1.70622         0.000098      0.000530     -0.000359
      5.92605      2.42584      1.92696        -0.000441     -0.000133     -0.000185
      3.95334      1.72970      0.59090        -0.000292      0.000439     -0.000164
      4.84688      4.10240      0.42274         0.000226      0.000087      0.000261
     10.45836      5.15700      8.93800         0.000177     -0.000274      0.000467
      6.81531      8.38872      9.49785        -0.000297      0.000165     -0.000390
      9.46054      7.86301      7.17873         0.000330      0.000089      0.000128
      9.31293      8.00633      9.64837        -0.000080     -0.000040      0.000302
      6.02380      2.45205      8.19529         0.000326      0.000392      0.000001
      0.90411      0.62505      1.69084        -0.000026     -0.000157      0.000222
     11.64100      6.00602      9.50259         0.000008      0.000251      0.000116
     10.18684      7.56724      5.29847         0.000318     -0.000215      0.000303
      4.99220      5.13704      4.74940         0.000204      0.000445     -0.000954
      4.17760      1.32329      5.00297        -0.000119      0.000347      0.000708
      8.04021      4.21751      5.59855        -0.000102     -0.000140     -0.000390
      8.13057      8.13651      8.44356         0.000309      0.000210     -0.000171
      4.34893      3.01771      1.61431        -0.000027      0.000271      0.000287
 -----------------------------------------------------------------------------------
    total drift:                                0.002104      0.015476     -0.041985
```

This is the unstrained structure of polymorph S1. Reduced by its symmetry, with the conventional cell in Å and degrees and one atom of each site, it is:

```
P1; a 7.308, b 7.717, c 11.175, α 76.6, β 71.7, γ 72.2
Sc 0.855 0.920 0.505
Sc 0.272 0.601 0.453
Sc 0.318 0.077 0.477
Si 0.030 0.050 0.161
Si 0.958 0.621 0.906
As 0.696 0.458 0.534
As 0.425 0.933 0.805
As 0.400 0.377 0.154
F 0.465 0.708 0.794
F 0.249 0.936 0.152
F 0.754 0.395 0.675
F 0.612 0.520 0.393
F 0.321 0.979 0.664
F 0.278 0.331 0.511
F 0.360 0.832 0.424
F 0.320 0.201 0.294
F 0.435 0.523 0.607
F 0.844 0.641 0.048
F 0.937 0.417 0.442
F 0.699 0.688 0.527
F 0.047 0.772 0.372
F 0.897 0.932 0.153
F 0.024 0.225 0.059
F 0.945 0.117 0.298
F 0.179 0.511 0.895
F 0.957 0.815 0.824
F 0.680 0.236 0.536
F 0.038 0.694 0.592
F 0.614 0.017 0.434
F 0.037 0.051 0.527
F 0.349 0.524 0.275
F 0.152 0.456 0.163
F 0.629 0.290 0.184
F 0.442 0.223 0.056
F 0.467 0.549 0.040
F 0.855 0.517 0.852
F 0.193 0.945 0.906
F 0.669 0.921 0.685
F 0.546 0.890 0.920
F 0.396 0.164 0.781
Sc has 6 or 7 F at 1.99–2.33 Å; Si has 4 F at 1.55–1.60 Å; As has 6 F at 1.69–1.89 Å.
```

Tensors and directions refer to the frame that has x along a and y in the plane of a and b. In it the conventional cell's vectors, in Å, are:

```
a = 7.3076 0.0003 -0.0024
b = 2.3571 7.3484 0.0001
c = 3.5086 1.5949 10.4893
```

### The strained cells

Hooke's law in Voigt's notation is σ = C ε, where the indices 1 to 6 stand for xx, yy, zz, yz, xz and xy, and a shear is the engineering strain, twice the tensor's entry. The symmetry of this cell leaves 21 independent constants. Each strain gives six stresses, and 6 strains fix them all. Each is taken with both signs, and half the difference of the two stresses is used, which cancels the stress at rest and the term of second order. In each run the first point has the atoms carried along by the strain, and the later ones relax them at a fixed cell. The last geometry is calculated again, from its own orbitals, since the stress settles later than the energy. The forces' change between such repeats is their noise, and can take them a little over the limit.

Strain 1 is ε₁ = 1%.

```
point 1
DAV:  12    -0.315887669720E+03   -0.13676E-05   -0.39911E-06  2792   0.153E-02
   1 F= -.31588767E+03 E0= -.31588767E+03  d E =-.103530E-27
  in kB     -27.00482   -10.93041    -9.83804     2.00609    -0.73549    -0.12446
  largest force 438.9 meV/Å
point 2
DAV:  14    -0.315916449973E+03   -0.12863E-05   -0.36623E-07  2496   0.598E-03
   1 F= -.31591645E+03 E0= -.31591645E+03  d E =-.565865E-20
  in kB     -10.45574    -7.58146    -6.73141     0.60868    -0.29799    -0.31956
  largest force 33.4 meV/Å
point 3
DAV:  13    -0.315916304104E+03   -0.68916E-06   -0.11962E-06  2624   0.109E-02
   1 F= -.31591630E+03 E0= -.31591630E+03  d E =-.518372E-14
  in kB      -9.27636    -6.55770    -4.69161     0.63008     0.03539    -0.18978
  largest force 63.1 meV/Å
point 4
DAV:  11    -0.315917605906E+03    0.10813E-05   -0.13972E-06  2560   0.102E-02
   1 F= -.31591761E+03 E0= -.31591761E+03  d E =-.438297E-47
  in kB     -10.10701    -7.08112    -5.72283     0.52373    -0.21767    -0.31583
  largest force 10.0 meV/Å
point 5
DAV:  14    -0.315917808812E+03   -0.44896E-06   -0.23515E-07  2224   0.528E-03
   1 F= -.31591781E+03 E0= -.31591781E+03  d E =-.207352E-46
  in kB     -10.28614    -7.12348    -5.62952     0.58968    -0.14625    -0.32244
  largest force 3.6 meV/Å
point 6
DAV:  14    -0.315917821777E+03    0.28667E-08   -0.14851E-07  2160   0.370E-03
   1 F= -.31591782E+03 E0= -.31591782E+03  d E =-.555908E-46
  in kB     -10.26368    -7.11202    -5.63723     0.60019    -0.09408    -0.36610
  largest force 3.1 meV/Å
point 7
DAV:  14    -0.315917846577E+03   -0.80050E-07   -0.10294E-07  2160   0.320E-03
   1 F= -.31591785E+03 E0= -.31591785E+03  d E =-.143400E-45
  in kB     -10.22935    -7.08627    -5.60985     0.58910    -0.11339    -0.36364
  largest force 2.1 meV/Å
point 8
DAV:  14    -0.315917846733E+03   -0.15447E-07   -0.52827E-09  2160   0.628E-04
   1 F= -.31591785E+03 E0= -.31591785E+03  d E =-.622141E-14
  in kB     -10.22870    -7.08579    -5.60937     0.58900    -0.11347    -0.36368
  largest force 1.4 meV/Å
```

The last point's cell, positions and forces are:

```
  volume of cell :      568.95
      direct lattice vectors                 reciprocal lattice vectors
     7.380720800  0.000277200 -0.002408100     0.135477015 -0.043890732 -0.039095180
     2.380684100  7.348361500  0.000077000    -0.000011861  0.136088818 -0.020687866
     3.543644600  1.594869900 10.489333500     0.000031102 -0.000011075  0.095326118

 POSITION                                       TOTAL-FORCE (eV/Angst)
 -----------------------------------------------------------------------------------
      7.93447      6.45667      8.32564        -0.000380     -0.000047      0.000443
      4.60245      7.14508      1.60344         0.000581     -0.000036     -0.000248
      8.88478      3.98218      7.06871         0.000041      0.000292     -0.000614
      7.13402      4.43213      4.11600        -0.000452     -0.000012     -0.000103
      7.05925      8.24145      6.96487         0.000280      0.000372      0.000287
      4.63920      3.24884      5.35940        -0.000078      0.000013     -0.000110
      6.14298      6.77836      4.45845         0.000100     -0.000030     -0.000124
      3.87828      1.94087      3.08575        -0.000101     -0.000387     -0.000498
      6.60924      4.79683      6.36277         0.000068     -0.000067      0.000388
      7.93614      4.79776      0.50255         0.000158     -0.000203     -0.000571
      9.45110      3.75972      4.62118        -0.000290      0.000213     -0.000542
      8.65310      5.88568      5.51071        -0.000380     -0.000373      0.000254
      3.51573      6.26978      3.91220         0.000126      0.000225     -0.000448
      9.40650      7.08902      1.58992        -0.000702     -0.000639     -0.000340
      0.90987      1.76516      0.62563        -0.000368      0.000757      0.000072
      8.28799      1.33528      3.13114        -0.000008      0.000030     -0.000071
      5.69448      5.19958      9.37882         0.000017     -0.000534     -0.000464
     11.92593      7.33522      8.65296        -0.000076     -0.000848      0.000481
      7.48759      2.57634      5.62602        -0.000141      0.000248     -0.000244
      4.03291      6.05111      6.21445        -0.000092     -0.000208      0.000109
      6.10592      0.81517      4.56678        -0.000210      0.000057     -0.000360
      2.26951      1.20604      5.50642         0.000104      0.000063     -0.000153
      4.79868      4.28649      2.89951         0.000107     -0.000311      0.000283
      2.80361      3.61622      1.70936        -0.000050     -0.000125     -0.000741
      5.96774      2.41625      1.93733         0.000318     -0.000175     -0.000042
      3.99435      1.73272      0.59546        -0.000033      0.000573     -0.000941
      4.90042      4.10081      0.43416         0.000411      0.000026      0.000662
     10.56892      5.18979      8.92999         0.000386      0.000071      0.000297
      6.90955      8.38698      9.49582         0.000717      0.000155      0.000235
      9.54794      7.83828      7.17154        -0.000204      0.000014      0.000255
      9.40480      7.99004      9.64248        -0.000024     -0.000331      0.000227
      6.10056      2.43612      8.18451         0.000100      0.000066      0.001087
      0.91259      0.63475      1.69239         0.000161      0.000686     -0.000229
     11.75642      6.02865      9.50002        -0.000408      0.000920      0.000518
     10.29332      7.58182      5.29114         0.000738      0.000734      0.000232
      5.03958      5.13781      4.76201        -0.000316     -0.000086      0.000630
      4.22339      1.31370      5.00787         0.000320      0.000044     -0.000077
      8.11183      4.21328      5.58776        -0.000513     -0.000391      0.000190
      8.22091      8.12307      8.43902         0.000607      0.000452     -0.000135
      4.39384      3.01651      1.62292        -0.000518     -0.001209      0.000407
 -----------------------------------------------------------------------------------
    total drift:                                0.001460      0.013826     -0.033194
```

Strain 1 reversed is ε₁ = −1%.

```
point 1
DAV:  11    -0.315887340824E+03    0.16631E-05   -0.17977E-06  2704   0.230E-02
   1 F= -.31588734E+03 E0= -.31588734E+03  d E =-.154277E-38
  in kB      19.05983     2.01292     1.15202    -1.97866     0.69314    -0.08839
  largest force 466.1 meV/Å
point 2
DAV:  14    -0.315916177815E+03   -0.11563E-05   -0.41228E-07  2608   0.681E-03
   1 F= -.31591618E+03 E0= -.31591618E+03  d E =-.207255E-19
  in kB       1.49078    -2.00425    -2.68566    -0.66025     0.26629     0.17216
  largest force 59.9 meV/Å
point 3
DAV:  11    -0.315914777268E+03   -0.94729E-06   -0.27796E-06  2816   0.157E-02
   1 F= -.31591478E+03 E0= -.31591478E+03  d E =-.528753E-12
  in kB       0.42042    -2.21718    -3.93236    -0.31769    -0.22521    -0.10837
  largest force 60.1 meV/Å
point 4
DAV:  12    -0.315917723468E+03    0.11693E-05   -0.92987E-07  2640   0.954E-03
   1 F= -.31591772E+03 E0= -.31591772E+03  d E =-.580648E-13
  in kB       1.27983    -1.94833    -2.99177    -0.36552     0.14519     0.11568
  largest force 10.8 meV/Å
point 5
DAV:  14    -0.315917845394E+03    0.82073E-08   -0.14711E-07  2192   0.382E-03
   1 F= -.31591785E+03 E0= -.31591785E+03  d E =-.161039E-12
  in kB       1.18079    -2.05937    -3.07092    -0.34381     0.10173     0.14227
  largest force 4.3 meV/Å
point 6
DAV:  14    -0.315917822109E+03   -0.16363E-06   -0.26299E-07  2384   0.466E-03
   1 F= -.31591782E+03 E0= -.31591782E+03  d E =-.112503E-11
  in kB       1.13750    -2.12798    -3.29400    -0.34184     0.02776     0.12093
  largest force 15.1 meV/Å
point 7
DAV:  14    -0.315917950788E+03   -0.50932E-09   -0.13421E-07  2168   0.357E-03
   1 F= -.31591795E+03 E0= -.31591795E+03  d E =-.634589E-12
  in kB       1.22678    -2.06103    -3.20676    -0.33641     0.07268     0.10886
  largest force 5.1 meV/Å
point 8
DAV:  14    -0.315917947110E+03   -0.21675E-07   -0.11564E-07  2160   0.332E-03
   1 F= -.31591795E+03 E0= -.31591795E+03  d E =-.763427E-12
  in kB       1.24806    -2.04788    -3.20396    -0.36065     0.06863     0.12560
  largest force 3.4 meV/Å
point 9
DAV:  14    -0.315917956030E+03    0.35245E-07   -0.10483E-07  2160   0.295E-03
   1 F= -.31591796E+03 E0= -.31591796E+03  d E =-.935342E-12
  in kB       1.25963    -2.05274    -3.23269    -0.34597     0.04403     0.11969
  largest force 2.4 meV/Å
point 10
DAV:  14    -0.315917955945E+03    0.15425E-08   -0.44964E-09  2160   0.658E-04
   1 F= -.31591796E+03 E0= -.31591796E+03  d E =-.962258E-12
  in kB       1.26022    -2.05198    -3.23165    -0.34604     0.04373     0.11960
  largest force 2.2 meV/Å
```

The last point's cell, positions and forces are:

```
  volume of cell :      557.68
      direct lattice vectors                 reciprocal lattice vectors
     7.234568000  0.000277200 -0.002408100     0.138213923 -0.043890733 -0.039095179
     2.333541900  7.348361500  0.000077000    -0.000012101  0.136088818 -0.020687866
     3.473473400  1.594869900 10.489333500     0.000031731 -0.000011075  0.095326118

 POSITION                                       TOTAL-FORCE (eV/Angst)
 -----------------------------------------------------------------------------------
      7.77685      6.48544      8.32925         0.000174      0.000106     -0.001372
      4.51783      7.09289      1.59469         0.000608     -0.000285      0.000170
      8.72820      3.97051      7.09045        -0.000060     -0.000027     -0.000332
      7.01322      4.46824      4.12188        -0.000360     -0.000062     -0.000036
      6.90712      8.26587      6.96202        -0.000230      0.000101     -0.000720
      4.57115      3.25083      5.34791        -0.000238      0.000002      0.000449
      6.00605      6.79990      4.44204         0.000008     -0.000248      0.000941
      3.79705      1.94584      3.07372         0.000094      0.000248      0.000380
      6.46428      4.81518      6.37408        -0.000167     -0.000473     -0.000535
      7.76858      4.78443      0.49493        -0.001508      0.000407      0.001560
      9.30749      3.77983      4.64698         0.000903      0.000228      0.001105
      8.49783      5.89998      5.55795        -0.000183      0.000171      0.000712
      3.41623      6.25644      3.89950        -0.000045     -0.000328      0.001156
      9.17651      7.09633      1.60775        -0.001628     -0.000003      0.000400
      0.90835      1.73335      0.61063         0.000179      0.000463     -0.000445
      8.16328      1.32902      3.12046         0.000394      0.000407      0.001153
      5.62286      5.16494      9.40373         0.000662     -0.000420      0.000146
     11.69324      7.27320      8.62883        -0.000100      0.001181     -0.001448
      7.31657      2.59991      5.61761         0.000372     -0.000164      0.000036
      3.95295      6.03220      6.21024         0.000133      0.000030     -0.000335
      5.98891      0.80794      4.53256         0.000229      0.000110      0.000528
      2.20595      1.22208      5.54520         0.000229      0.000073      0.000095
      4.70863      4.29163      2.87428        -0.000008     -0.000621      0.000963
      2.71167      3.61180      1.70343        -0.000327     -0.000328      0.000864
      5.88100      2.42942      1.91719         0.000388     -0.000255      0.000914
      3.90730      1.72579      0.58774        -0.000070      0.000400     -0.000478
      4.79557      4.09964      0.41008         0.000083      0.000578      0.000319
     10.35442      5.12393      8.94433         0.000105      0.000350     -0.000852
      6.73053      8.40284      9.49790        -0.000282     -0.000101     -0.000191
      9.37942      7.88526      7.18573        -0.000300      0.000152     -0.000154
      9.22912      8.02398      9.65485         0.000565     -0.000238     -0.001202
      5.96378      2.47134      8.20341         0.000017     -0.000233     -0.000784
      0.89633      0.61500      1.69025         0.000484     -0.000366     -0.000432
     11.53142      5.98426      9.50308         0.000305     -0.001769     -0.000707
     10.07879      7.55278      5.30303         0.000327      0.000257      0.000499
      4.93977      5.13541      4.73485        -0.000204      0.000254     -0.000093
      4.12934      1.33204      4.99911         0.000427     -0.000079     -0.001119
      7.96144      4.21944      5.61168        -0.000416      0.000019     -0.000538
      8.04955      8.15493      8.44786        -0.000518      0.000351      0.000114
      4.30263      3.01774      1.60589        -0.000041      0.000110     -0.000733
 -----------------------------------------------------------------------------------
    total drift:                                0.008515      0.007946     -0.021335
```

Strain 2 is ε₂ = 1%.

```
point 1
DAV:  11    -0.315888323643E+03   -0.74913E-06   -0.19014E-06  2648   0.222E-02
   1 F= -.31588832E+03 E0= -.31588832E+03  d E =-.424213E-51
  in kB     -10.98072   -26.73036   -10.10331    -1.89454     0.68939    -0.02396
  largest force 473.7 meV/Å
point 2
DAV:   9    -0.315917356503E+03    0.10570E-05   -0.93960E-06  4224   0.217E-02
   1 F= -.31591736E+03 E0= -.31591736E+03  d E =-.715739E-14
  in kB      -7.67889   -10.27874    -5.79809    -1.09044     0.10454    -0.09144
  largest force 44.6 meV/Å
point 3
DAV:  10    -0.315917917060E+03   -0.77912E-06   -0.23485E-06  2624   0.120E-02
   1 F= -.31591792E+03 E0= -.31591792E+03  d E =-.358367E-13
  in kB      -6.89331    -9.32224    -4.76633    -0.84823     0.11759    -0.06463
  largest force 26.8 meV/Å
point 4
DAV:  10    -0.315918504712E+03    0.13394E-05   -0.13472E-06  2512   0.136E-02
   1 F= -.31591850E+03 E0= -.31591850E+03  d E =-.638591E-11
  in kB      -7.14865    -9.88132    -5.15318    -0.88835     0.15434    -0.11915
  largest force 5.2 meV/Å
point 5
DAV:  14    -0.315918410345E+03    0.15134E-07   -0.25249E-07  2456   0.512E-03
   1 F= -.31591841E+03 E0= -.31591841E+03  d E =-.987140E-54
  in kB      -7.33215   -10.04734    -5.43606    -0.87186     0.13153    -0.16975
  largest force 8.0 meV/Å
point 6
DAV:  14    -0.315918554153E+03   -0.37482E-06   -0.11861E-07  2160   0.350E-03
   1 F= -.31591855E+03 E0= -.31591855E+03  d E =-.172610E-52
  in kB      -7.26055    -9.97781    -5.28452    -0.87554     0.14185    -0.15708
  largest force 2.6 meV/Å
point 7
DAV:  14    -0.315918555592E+03   -0.18801E-07   -0.14837E-07  2488   0.459E-03
   1 F= -.31591856E+03 E0= -.31591856E+03  d E =-.668244E-52
  in kB      -7.24070    -9.96127    -5.21943    -0.88653     0.14201    -0.13929
  largest force 1.9 meV/Å
point 8
DAV:  14    -0.315918554190E+03    0.34503E-07   -0.44338E-09  2160   0.719E-04
   1 F= -.31591855E+03 E0= -.31591855E+03  d E =-.230444E-51
  in kB      -7.23692    -9.95760    -5.21568    -0.88695     0.14165    -0.13935
  largest force 1.4 meV/Å
```

The last point's cell, positions and forces are:

```
  volume of cell :      568.95
      direct lattice vectors                 reciprocal lattice vectors
     7.307644400  0.000280000 -0.002408100     0.136831784 -0.043456171 -0.039095180
     2.357113000  7.421845100  0.000077000    -0.000011980  0.134741404 -0.020687866
     3.508559000  1.610818600 10.489333500     0.000031413 -0.000010966  0.095326118

 POSITION                                       TOTAL-FORCE (eV/Angst)
 -----------------------------------------------------------------------------------
      7.83670      6.56710      8.31713        -0.000459     -0.000207      0.000305
      4.56247      7.19928      1.59420         0.000688      0.000302      0.000111
      8.80390      4.02924      7.07532        -0.000601     -0.000639      0.000162
      7.06464      4.51173      4.11485         0.000132      0.000488      0.000117
      6.98257      8.37363      6.97157        -0.000114      0.000158      0.000353
      4.59887      3.28307      5.33865        -0.000113      0.000161      0.000178
      6.06564      6.86385      4.48146        -0.000008     -0.000040     -0.000095
      3.83749      1.96285      3.08561        -0.000044     -0.000526     -0.000727
      6.53216      4.85665      6.36654        -0.000047     -0.000039      0.000262
      7.86345      4.82855      0.49536         0.000020      0.000759     -0.000333
      9.37112      3.81196      4.62724        -0.000152      0.000132      0.000016
      8.57548      5.94069      5.52543         0.000042      0.000100      0.000199
      3.47293      6.31527      3.89925         0.000073      0.000086      0.000022
      9.29158      7.16893      1.58943        -0.000217     -0.000107     -0.001423
      0.90808      1.76351      0.62920         0.000276      0.000417     -0.000102
      8.21870      1.31875      3.13283        -0.000667     -0.000065      0.000417
      5.65267      5.21822      9.38483        -0.000073      0.000636     -0.000202
     11.83305      7.35985      8.64051        -0.000200     -0.001037      0.000121
      7.39355      2.64057      5.61491        -0.000074      0.000257      0.000006
      3.98884      6.09575      6.20799        -0.000047     -0.000022      0.000040
      6.04222      0.81629      4.57356        -0.000478     -0.000346      0.000078
      2.22030      1.22246      5.52084        -0.000011      0.000023      0.000322
      4.74165      4.32398      2.88861        -0.000435     -0.000190      0.000430
      2.75589      3.62789      1.70472        -0.000328     -0.000179     -0.000527
      5.92790      2.45647      1.94620        -0.000536     -0.000294     -0.000096
      3.96569      1.74835      0.60046         0.000372      0.000319     -0.001057
      4.84926      4.12235      0.42502         0.000395      0.000299      0.000775
     10.45580      5.22972      8.92954         0.000722     -0.000184      0.000542
      6.83617      8.49927      9.50241        -0.000541      0.000260     -0.001208
      9.46286      7.94217      7.16755         0.000234      0.000135      0.000278
      9.32762      8.06903      9.64118        -0.000729      0.000127      0.000696
      6.06599      2.46860      8.20362         0.000905      0.000010      0.000354
      0.90429      0.62756      1.68976        -0.000085     -0.000165     -0.000215
     11.64969      6.06117      9.49659        -0.000221     -0.000759     -0.000336
     10.18518      7.61717      5.28889         0.000687      0.000431      0.000641
      4.99385      5.18422      4.74860         0.000041     -0.000031      0.000744
      4.16676      1.34219      5.00935         0.000365      0.000191     -0.000969
      8.03157      4.26214      5.59520         0.000720      0.001056     -0.000114
      8.14324      8.23037      8.44145         0.000990     -0.001006      0.000145
      4.35077      3.04223      1.62126        -0.000484     -0.000511      0.000093
 -----------------------------------------------------------------------------------
    total drift:                               -0.006822      0.017376     -0.051989
```

Strain 2 reversed is ε₂ = −1%.

```
point 1
DAV:  11    -0.315887363286E+03    0.37105E-06   -0.23572E-06  2768   0.203E-02
   1 F= -.31588736E+03 E0= -.31588736E+03  d E =-.169197E-51
  in kB       1.97568    18.84538     1.44489     2.42777    -0.86674    -0.16987
  largest force 515.5 meV/Å
point 2
DAV:  10    -0.315916485960E+03    0.15480E-06   -0.10320E-06  2640   0.127E-02
   1 F= -.31591649E+03 E0= -.31591649E+03  d E =-.109989E-18
  in kB      -1.92187     2.03671    -3.55073     1.43074    -0.36461    -0.15891
  largest force 70.0 meV/Å
point 3
DAV:  11    -0.315915474403E+03   -0.51084E-07   -0.12187E-06  2632   0.138E-02
   1 F= -.31591547E+03 E0= -.31591547E+03  d E =-.541258E-16
  in kB      -2.56464     0.87065    -3.91099     1.11852    -0.24733    -0.18284
  largest force 41.7 meV/Å
point 4
DAV:   9    -0.315917499591E+03    0.14621E-05   -0.59076E-06  3584   0.238E-02
   1 F= -.31591750E+03 E0= -.31591750E+03  d E =-.161934E-14
  in kB      -2.17300     1.27935    -3.61851     1.05371    -0.30015    -0.13337
  largest force 6.0 meV/Å
point 5
DAV:  14    -0.315917560560E+03    0.60594E-07   -0.15956E-07  2224   0.402E-03
   1 F= -.31591756E+03 E0= -.31591756E+03  d E =-.337477E-12
  in kB      -2.17511     1.17310    -3.61553     1.04675    -0.32560    -0.10425
  largest force 4.7 meV/Å
point 6
DAV:  14    -0.315917637323E+03   -0.18959E-06   -0.16534E-07  2160   0.401E-03
   1 F= -.31591764E+03 E0= -.31591764E+03  d E =-.162593E-11
  in kB      -2.15124     1.16768    -3.57046     1.11175    -0.34639    -0.09104
  largest force 5.6 meV/Å
point 7
DAV:  14    -0.315917649581E+03    0.11809E-07   -0.62433E-08  2160   0.249E-03
   1 F= -.31591765E+03 E0= -.31591765E+03  d E =-.622062E-11
  in kB      -2.13524     1.23857    -3.60649     1.06176    -0.31790    -0.08526
  largest force 2.9 meV/Å
point 8
DAV:  14    -0.315917660511E+03   -0.29759E-07   -0.81078E-08  2160   0.286E-03
   1 F= -.31591766E+03 E0= -.31591766E+03  d E =-.668404E-55
  in kB      -2.15896     1.25445    -3.60298     1.07226    -0.31878    -0.08821
  largest force 2.9 meV/Å
point 9
DAV:  14    -0.315917664553E+03   -0.10368E-07   -0.84808E-08  2160   0.310E-03
   1 F= -.31591766E+03 E0= -.31591766E+03  d E =-.281679E-54
  in kB      -2.16239     1.24616    -3.59473     1.08108    -0.31313    -0.07635
  largest force 2.7 meV/Å
point 10
DAV:  14    -0.315917664497E+03    0.30050E-08   -0.40533E-09  2160   0.639E-04
   1 F= -.31591766E+03 E0= -.31591766E+03  d E =-.645450E-54
  in kB      -2.16160     1.24705    -3.59405     1.08106    -0.31322    -0.07647
  largest force 1.4 meV/Å
```

The last point's cell, positions and forces are:

```
  volume of cell :      557.68
      direct lattice vectors                 reciprocal lattice vectors
     7.307644400  0.000274400 -0.002408100     0.136831784 -0.044334073 -0.039095180
     2.357113000  7.274877900  0.000077000    -0.000011979  0.137463452 -0.020687866
     3.508559000  1.578921200 10.489333500     0.000031413 -0.000011187  0.095326118

 POSITION                                       TOTAL-FORCE (eV/Angst)
 -----------------------------------------------------------------------------------
      7.86607      6.37736      8.33524         0.000186      0.000419     -0.000170
      4.55604      7.03665      1.60137        -0.000471     -0.000296     -0.000396
      8.81564      3.93530      7.08324         0.000270     -0.000338     -0.000391
      7.08800      4.38862      4.12108        -0.000205      0.000116      0.000214
      6.98076      8.13992      6.95646        -0.000013     -0.000133     -0.000030
      4.61641      3.21699      5.36942        -0.000318      0.000016      0.000248
      6.08935      6.71451      4.41505        -0.000269      0.000087      0.000015
      3.83334      1.92294      3.07522         0.000305     -0.000123     -0.000211
      6.54763      4.76476      6.36714         0.000069     -0.000158      0.000166
      7.83511      4.75089      0.50536         0.000348     -0.000589      0.000316
      9.39343      3.72824      4.64191        -0.000281      0.000010     -0.000416
      8.58212      5.84960      5.53452        -0.000379      0.000349      0.000075
      3.46538      6.20917      3.91004        -0.000238     -0.000270      0.000097
      9.28962      7.01427      1.61271         0.000076     -0.000184     -0.000352
      0.90599      1.73276      0.60659         0.000139      0.000295      0.000364
      8.23366      1.34509      3.11812         0.000245     -0.000648     -0.000134
      5.65813      5.14570      9.39924         0.000323      0.000680     -0.000253
     11.78450      7.25225      8.64668        -0.001150      0.000444      0.000611
      7.41334      2.54283      5.63585         0.000139      0.000563     -0.000341
      3.99780      5.98260      6.21576         0.000105      0.000080      0.000277
      6.05444      0.81351      4.52860         0.000274     -0.000136      0.000123
      2.25267      1.20019      5.52685        -0.000035      0.000029     -0.000090
      4.76841      4.24977      2.88462         0.000343      0.000126     -0.000238
      2.76027      3.59964      1.70694         0.000011      0.000342      0.000333
      5.91826      2.38094      1.91063        -0.000168      0.000049     -0.000436
      3.93275      1.70569      0.58433        -0.000526      0.000407      0.000334
      4.84912      4.07078      0.41858        -0.000364      0.000263      0.000024
     10.46178      5.09024      8.94232         0.000469     -0.000670      0.000493
      6.80223      8.29275      9.49266         0.000203     -0.000012     -0.000145
      9.46134      7.78046      7.18992        -0.000124      0.000189     -0.000200
      9.30291      7.94006      9.65554        -0.000289     -0.000003     -0.000241
      5.99994      2.43893      8.18728        -0.000174     -0.000444      0.000118
      0.90311      0.62069      1.69309        -0.000174      0.000256     -0.000236
     11.63326      5.95350      9.50854         0.000338      0.000119      0.000037
     10.18498      7.50916      5.30529         0.000731     -0.000050      0.000327
      4.99109      5.08883      4.74606         0.000025     -0.000097      0.000446
      4.18517      1.30421      4.99824         0.000457     -0.000155     -0.000010
      8.04723      4.17430      5.60295        -0.000157     -0.000498      0.000526
      8.12425      8.04851      8.44558         0.000218      0.000053     -0.000113
      4.34503      2.98743      1.60808         0.000060     -0.000088     -0.000743
 -----------------------------------------------------------------------------------
    total drift:                                0.017668     -0.009851     -0.033660
```

Strain 3 is ε₃ = 1%.

```
point 1
DAV:  10    -0.315891070472E+03   -0.15290E-05   -0.65534E-06  3824   0.230E-02
   1 F= -.31589107E+03 E0= -.31589107E+03  d E =-.651479E-12
  in kB     -10.01289   -10.26516   -25.09069     0.60402    -0.25798    -0.26835
  largest force 560.5 meV/Å
point 2
DAV:  13    -0.315922746992E+03   -0.23825E-06   -0.12912E-05  4864   0.250E-02
   1 F= -.31592275E+03 E0= -.31592275E+03  d E =-.416314E-54
  in kB      -6.76441    -5.88803    -6.59985     0.16544     0.28681     0.09610
  largest force 44.0 meV/Å
point 3
DAV:  10    -0.315922275027E+03    0.64601E-06   -0.34864E-06  2912   0.198E-02
   1 F= -.31592228E+03 E0= -.31592228E+03  d E =-.667738E-49
  in kB      -5.07181    -5.10893    -5.93654    -0.02496     0.20411    -0.32114
  largest force 91.9 meV/Å
point 4
DAV:  12    -0.315923829298E+03   -0.14361E-06   -0.11688E-06  2632   0.123E-02
   1 F= -.31592383E+03 E0= -.31592383E+03  d E =-.549858E-51
  in kB      -5.93028    -5.37693    -6.49432     0.07582     0.18873    -0.01472
  largest force 8.5 meV/Å
point 5
DAV:  14    -0.315923898423E+03    0.37922E-07   -0.15752E-07  2344   0.382E-03
   1 F= -.31592390E+03 E0= -.31592390E+03  d E =-.571369E-49
  in kB      -5.64734    -5.46006    -6.63965     0.03728     0.20197    -0.12412
  largest force 6.4 meV/Å
point 6
DAV:  14    -0.315923941611E+03    0.81774E-07   -0.13276E-07  2232   0.352E-03
   1 F= -.31592394E+03 E0= -.31592394E+03  d E =-.302886E-48
  in kB      -5.72694    -5.46726    -6.70289     0.06155     0.19082    -0.15988
  largest force 5.2 meV/Å
point 7
DAV:  14    -0.315923983945E+03   -0.69776E-07   -0.16931E-07  2184   0.461E-03
   1 F= -.31592398E+03 E0= -.31592398E+03  d E =-.157357E-48
  in kB      -5.89185    -5.43776    -6.73924     0.09530     0.20914    -0.12326
  largest force 6.3 meV/Å
point 8
DAV:  14    -0.315924028375E+03    0.78340E-07   -0.10040E-07  2160   0.309E-03
   1 F= -.31592403E+03 E0= -.31592403E+03  d E =-.995876E-49
  in kB      -5.81402    -5.44166    -6.70423     0.07545     0.22154    -0.10447
  largest force 1.6 meV/Å
point 9
DAV:  14    -0.315924028332E+03   -0.12798E-07   -0.48518E-09  2160   0.673E-04
   1 F= -.31592403E+03 E0= -.31592403E+03  d E =-.117692E-48
  in kB      -5.81198    -5.43992    -6.70299     0.07559     0.22158    -0.10439
  largest force 1.5 meV/Å
```

The last point's cell, positions and forces are:

```
  volume of cell :      568.95
      direct lattice vectors                 reciprocal lattice vectors
     7.307644400  0.000277200 -0.002432200     0.136831784 -0.043890732 -0.038708099
     2.357113000  7.348361500  0.000077800    -0.000011980  0.136088818 -0.020483036
     3.508559000  1.594869900 10.594226800     0.000031414 -0.000011076  0.094382296

 POSITION                                       TOTAL-FORCE (eV/Angst)
 -----------------------------------------------------------------------------------
      7.83826      6.47792      8.40414         0.000166      0.000369      0.000018
      4.54702      7.11023      1.61462         0.000311     -0.000728     -0.000061
      8.81271      3.99056      7.13165         0.000040     -0.000129     -0.000494
      7.07275      4.44212      4.17042        -0.000145     -0.000230     -0.000465
      6.98566      8.25479      7.01362         0.000005      0.000406     -0.000346
      4.61003      3.25176      5.39721         0.000219     -0.000060     -0.000032
      6.08322      6.78873      4.49669         0.000027     -0.000116     -0.000353
      3.84363      1.94903      3.12672        -0.000087     -0.000140     -0.000383
      6.53974      4.80968      6.41838        -0.000171     -0.000151     -0.000554
      7.84971      4.79561      0.47984         0.001033     -0.000226     -0.000619
      9.38146      3.77011      4.68584        -0.000177      0.000110      0.000396
      8.57538      5.89591      5.57594        -0.000031     -0.000254     -0.000264
      3.47220      6.27389      3.95604        -0.000049      0.000089      0.000083
      9.28255      7.09830      1.63708        -0.001180      0.000178     -0.000347
      0.90092      1.74573      0.64241        -0.000126     -0.000238      0.000193
      8.23400      1.33692      3.15289        -0.000133      0.000231     -0.000060
      5.65792      5.16018      9.50264         0.000063      0.000070      0.000151
     11.81115      7.27092      8.71308         0.000275     -0.000055      0.000951
      7.41007      2.58801      5.68492         0.000201     -0.000569      0.000319
      3.99379      6.03601      6.26217        -0.000063      0.000017     -0.000221
      6.05602      0.81793      4.60050        -0.000135     -0.000026     -0.000345
      2.24158      1.21037      5.57079         0.000063      0.000086     -0.000441
      4.74760      4.29877      2.92720        -0.000146      0.000116     -0.000167
      2.75468      3.61123      1.74487         0.000446      0.000360     -0.000164
      5.92762      2.43681      1.97108         0.000319     -0.000183     -0.000184
      3.95637      1.72792      0.63958         0.000019      0.000210      0.001029
      4.84235      4.10273      0.45816        -0.000672     -0.000130      0.001083
     10.46050      5.13194      9.03866        -0.000108      0.000331      0.000321
      6.81256      8.42370      9.54809         0.000196     -0.000242     -0.000129
      9.46020      7.84651      7.24138        -0.000003      0.000661      0.000063
      9.30610      8.01376      9.71418        -0.000613     -0.000330     -0.000460
      6.04212      2.45535      8.23832         0.000021     -0.000278      0.000163
      0.89914      0.62692      1.72191         0.000541      0.000761      0.001120
     11.64330      5.98703      9.59417         0.000353     -0.000440     -0.000203
     10.18721      7.56517      5.35773        -0.000200     -0.000168      0.000821
      4.99228      5.13930      4.79285        -0.000062      0.000091     -0.000096
      4.18177      1.32373      5.05034        -0.000001      0.000271     -0.000022
      8.03929      4.21822      5.65145        -0.000385      0.000557     -0.000030
      8.12917      8.14551      8.50391        -0.000314     -0.000054      0.000225
      4.34855      3.02225      1.65649         0.000505     -0.000165     -0.000494
 -----------------------------------------------------------------------------------
    total drift:                                0.014803      0.016531     -0.015844
```

Strain 3 reversed is ε₃ = −1%.

```
point 1
DAV:  10    -0.315889522672E+03   -0.63970E-07   -0.11280E-05  4352   0.250E-02
   1 F= -.31588952E+03 E0= -.31588952E+03  d E =-.483761E-11
  in kB       0.97829     1.27312    17.39599    -0.39511     0.20810     0.12202
  largest force 602.5 meV/Å
point 2
DAV:  14    -0.315920174961E+03   -0.18867E-05   -0.45746E-06  3032   0.144E-02
   1 F= -.31592017E+03 E0= -.31592017E+03  d E =-.126475E-17
  in kB      -2.74905    -3.65334    -1.52975    -0.05739    -0.29676    -0.19337
  largest force 61.0 meV/Å
point 3
DAV:  11    -0.315915945751E+03    0.19587E-05   -0.26051E-06  2712   0.180E-02
   1 F= -.31591595E+03 E0= -.31591595E+03  d E =-.126909E-17
  in kB      -4.49763    -4.69502    -3.60158     0.42331    -0.29812     0.05527
  largest force 87.2 meV/Å
point 4
DAV:  10    -0.315922361663E+03   -0.16719E-05   -0.66517E-06  3584   0.241E-02
   1 F= -.31592236E+03 E0= -.31592236E+03  d E =-.125052E-17
  in kB      -3.32561    -3.80621    -1.95818     0.07854    -0.28204    -0.16181
  largest force 14.1 meV/Å
point 5
DAV:  14    -0.315922537386E+03    0.15194E-06   -0.17105E-07  2424   0.413E-03
   1 F= -.31592254E+03 E0= -.31592254E+03  d E =-.518035E-17
  in kB      -3.50022    -3.76978    -1.98793     0.16186    -0.36260    -0.13897
  largest force 10.6 meV/Å
point 6
DAV:  14    -0.315922621467E+03    0.30373E-06   -0.19379E-07  2360   0.427E-03
   1 F= -.31592262E+03 E0= -.31592262E+03  d E =-.213985E-16
  in kB      -3.74934    -3.75269    -1.89853     0.15914    -0.29833    -0.12252
  largest force 8.9 meV/Å
point 7
DAV:  14    -0.315922760291E+03   -0.21585E-06   -0.11347E-07  2160   0.348E-03
   1 F= -.31592276E+03 E0= -.31592276E+03  d E =-.335631E-15
  in kB      -3.55731    -3.69189    -1.81837     0.12163    -0.29698    -0.15001
  largest force 2.9 meV/Å
point 8
DAV:  14    -0.315922721884E+03   -0.13087E-05   -0.23328E-07  2216   0.480E-03
   1 F= -.31592272E+03 E0= -.31592272E+03  d E =-.299034E-14
  in kB      -3.42182    -3.69013    -1.85836     0.14194    -0.32624    -0.15696
  largest force 6.0 meV/Å
point 9
DAV:  14    -0.315922778141E+03   -0.50379E-07   -0.11256E-07  2160   0.336E-03
   1 F= -.31592278E+03 E0= -.31592278E+03  d E =-.208027E-13
  in kB      -3.52961    -3.70331    -1.87290     0.14163    -0.31879    -0.15351
  largest force 1.0 meV/Å
point 10
DAV:  14    -0.315922778179E+03    0.87675E-08   -0.33598E-09  2144   0.565E-04
   1 F= -.31592278E+03 E0= -.31592278E+03  d E =-.816993E-13
  in kB      -3.52767    -3.70176    -1.87139     0.14165    -0.31882    -0.15346
  largest force 1.1 meV/Å
```

The last point's cell, positions and forces are:

```
  volume of cell :      557.68
      direct lattice vectors                 reciprocal lattice vectors
     7.307644400  0.000277200 -0.002384000     0.136831784 -0.043890732 -0.039490081
     2.357113000  7.348361500  0.000076200    -0.000011979  0.136088818 -0.020896835
     3.508559000  1.594869900 10.384440200     0.000031413 -0.000011075  0.096289008

 POSITION                                       TOTAL-FORCE (eV/Angst)
 -----------------------------------------------------------------------------------
      7.86940      6.46601      8.24636        -0.000329     -0.000451      0.000239
      4.56911      7.12959      1.58079         0.000373     -0.000474      0.000026
      8.80536      3.96577      7.01993        -0.000018      0.000122      0.000761
      7.07610      4.46400      4.06202        -0.000165      0.000328     -0.000085
      6.98000      8.26351      6.92051        -0.000350     -0.000109     -0.000260
      4.60008      3.25336      5.31134         0.000006     -0.000139     -0.000043
      6.06840      6.79430      4.40687        -0.000058     -0.000165     -0.000004
      3.82579      1.93869      3.03909         0.000329      0.000163      0.000210
      6.53892      4.80774      6.31378         0.000312      0.000067      0.000170
      7.85812      4.77913      0.51131        -0.000545      0.000527      0.000184
      9.37884      3.77088      4.57409         0.000196      0.000123      0.000163
      8.58180      5.89299      5.48543        -0.000018      0.000342      0.000079
      3.46365      6.25759      3.85377         0.000074     -0.000040      0.000216
      9.29528      7.08641      1.56653        -0.000431      0.000261     -0.000106
      0.90813      1.75040      0.58907         0.000062     -0.000045     -0.000182
      8.21607      1.33150      3.09549        -0.000186      0.000037     -0.000102
      5.65864      5.19483      9.27180         0.000047     -0.000254      0.000297
     11.81102      7.33111      8.56347         0.000614     -0.000142     -0.000938
      7.39403      2.59360      5.55397        -0.000050     -0.000169      0.000138
      3.99047      6.04781      6.16034        -0.000089      0.000176      0.000283
      6.03649      0.81011      4.50278        -0.000050      0.000205     -0.000073
      2.23074      1.21911      5.48210         0.000008     -0.000041     -0.000016
      4.75616      4.27971      2.84767         0.000072      0.000103      0.000030
      2.76114      3.61258      1.66399         0.000147     -0.000464     -0.000007
      5.92023      2.40367      1.89787         0.000267     -0.000193      0.000434
      3.94948      1.72238      0.55165         0.000249     -0.000529     -0.000179
      4.85992      4.08629      0.38905         0.000276      0.000433     -0.000320
     10.46148      5.17817      8.82924         0.000054     -0.000522     -0.000391
      6.82690      8.36164      9.45136         0.000230      0.000166      0.000679
      9.46507      7.88233      7.11785        -0.000150      0.000126     -0.000195
      9.32925      7.99013      9.58725        -0.000141     -0.000169      0.000248
      6.02578      2.45247      8.16580        -0.000027     -0.000176     -0.000176
      0.90475      0.62337      1.65937        -0.000225      0.000139      0.000137
     11.64565      6.01895      9.40235         0.000021      0.000685      0.000343
     10.18184      7.56971      5.23676        -0.000051      0.000230     -0.000417
      4.98964      5.13817      4.70213         0.000127      0.000061     -0.000073
      4.16900      1.32663      4.96379        -0.000053      0.000156     -0.000122
      8.03757      4.21784      5.54115        -0.000036     -0.000053     -0.000835
      8.14171      8.13254      8.38964        -0.000138     -0.000267     -0.000225
      4.34854      3.00654      1.57847        -0.000351     -0.000049      0.000112
 -----------------------------------------------------------------------------------
    total drift:                                0.001280      0.020821      0.032352
```

Strain 4 is ε₄ = 1.5%.

```
point 1
DAV:  11    -0.315899474152E+03    0.17292E-05   -0.20823E-06  2664   0.213E-02
   1 F= -.31589947E+03 E0= -.31589947E+03  d E =-.278695E-39
  in kB      -5.69610    -3.31180    -4.68026     0.27204   -10.57139     0.30624
  largest force 544.6 meV/Å
point 2
DAV:  12    -0.315921877231E+03    0.41651E-06   -0.17842E-06  2632   0.140E-02
   1 F= -.31592188E+03 E0= -.31592188E+03  d E =-.350567E-20
  in kB      -5.36421    -4.49169    -4.20125    -0.14475    -1.14483    -0.04423
  largest force 48.6 meV/Å
point 3
DAV:  11    -0.315922738920E+03    0.19608E-06   -0.30084E-06  3016   0.231E-02
   1 F= -.31592274E+03 E0= -.31592274E+03  d E =-.735642E-12
  in kB      -4.46124    -3.99048    -3.70297     0.06211    -0.89315    -0.18947
  largest force 42.9 meV/Å
point 4
DAV:   9    -0.315923608302E+03    0.11114E-05   -0.35575E-06  2944   0.194E-02
   1 F= -.31592361E+03 E0= -.31592361E+03  d E =-.507481E-11
  in kB      -4.68711    -4.21780    -3.93662     0.04176    -1.35995    -0.08347
  largest force 13.9 meV/Å
point 5
DAV:  14    -0.315923601346E+03   -0.30495E-06   -0.23464E-07  2368   0.480E-03
   1 F= -.31592360E+03 E0= -.31592360E+03  d E =-.703545E-11
  in kB      -4.88345    -4.37146    -3.99271    -0.04463    -1.55010    -0.04825
  largest force 13.8 meV/Å
point 6
DAV:  14    -0.315923698858E+03   -0.11903E-06   -0.10839E-07  2176   0.332E-03
   1 F= -.31592370E+03 E0= -.31592370E+03  d E =-.102856E-10
  in kB      -4.83005    -4.24405    -3.94828    -0.03730    -1.44208    -0.06800
  largest force 4.8 meV/Å
point 7
DAV:  14    -0.315923686298E+03   -0.61184E-07   -0.11946E-07  2160   0.338E-03
   1 F= -.31592369E+03 E0= -.31592369E+03  d E =-.357638E-55
  in kB      -4.77067    -4.17368    -3.89477     0.01034    -1.36708    -0.06678
  largest force 7.1 meV/Å
point 8
DAV:  14    -0.315923715076E+03   -0.15236E-07   -0.11683E-07  2160   0.332E-03
   1 F= -.31592372E+03 E0= -.31592372E+03  d E =-.685787E-55
  in kB      -4.80437    -4.23346    -3.96630    -0.02027    -1.42372    -0.06552
  largest force 1.8 meV/Å
point 9
DAV:  14    -0.315923718594E+03   -0.15894E-06   -0.10121E-07  2160   0.309E-03
   1 F= -.31592372E+03 E0= -.31592372E+03  d E =-.916392E-55
  in kB      -4.80969    -4.24979    -4.00383    -0.01341    -1.45798    -0.07273
  largest force 2.6 meV/Å
point 10
DAV:  14    -0.315923718717E+03    0.22352E-07   -0.45506E-09  2160   0.705E-04
   1 F= -.31592372E+03 E0= -.31592372E+03  d E =-.120694E-54
  in kB      -4.80909    -4.24978    -4.00388    -0.01324    -1.45800    -0.07307
  largest force 2.9 meV/Å
```

The last point's cell, positions and forces are:

```
  volume of cell :      563.28
      direct lattice vectors                 reciprocal lattice vectors
     7.307644400  0.000259100 -0.002406000     0.136831784 -0.043599971 -0.038768180
     2.357113000  7.348362100  0.055189700    -0.000011979  0.136251640 -0.021709754
     3.508559000  1.673539900 10.501295000     0.000031413 -0.000726062  0.095331564

 POSITION                                       TOTAL-FORCE (eV/Angst)
 -----------------------------------------------------------------------------------
      7.85973      6.51603      8.40052         0.000680      0.001035      0.000020
      4.56067      7.14939      1.65310        -0.000874     -0.000813     -0.000397
      8.80115      3.99399      7.11159         0.000663     -0.000724     -0.001135
      7.07228      4.50183      4.15284        -0.000220      0.000129      0.000565
      6.97332      8.28723      7.03695         0.000649      0.000027     -0.000174
      4.60096      3.28008      5.38326        -0.000379     -0.000386      0.000299
      6.06739      6.82732      4.50940        -0.000131      0.000441      0.000459
      3.82701      1.97746      3.10324        -0.000296     -0.000640     -0.000786
      6.53428      4.83318      6.40625        -0.000361     -0.000816      0.000150
      7.87536      4.80251      0.50599         0.000163     -0.001217     -0.001856
      9.37780      3.81336      4.66417        -0.000421      0.000409     -0.000172
      8.57483      5.92692      5.58836        -0.000446     -0.000088     -0.000264
      3.46118      6.29816      3.95534        -0.000065      0.000405      0.000220
      9.28958      7.11286      1.66597        -0.000829      0.000134      0.001259
      0.89543      1.76667      0.61644         0.000038      0.000619     -0.001642
      8.22550      1.36226      3.12784         0.000950     -0.000281     -0.001345
      5.65272      5.24332      9.40317        -0.001447      0.000522      0.000449
     11.82276      7.37637      8.65248        -0.000107      0.000302     -0.001512
      7.39751      2.62346      5.63243         0.000424      0.000586      0.000331
      3.98850      6.06584      6.25935         0.000149      0.000244      0.000325
      6.04079      0.84857      4.56241         0.000034     -0.000002     -0.000182
      2.22841      1.24579      5.53587         0.000370      0.000154     -0.000052
      4.74152      4.32328      2.92494        -0.000390     -0.001041      0.000503
      2.76540      3.64118      1.71178         0.000312      0.000617     -0.000145
      5.93133      2.45650      1.98452        -0.000158     -0.000533      0.000370
      3.98010      1.75859      0.61826         0.000157      0.001040      0.000405
      4.87606      4.13135      0.46424         0.000645      0.000117     -0.000445
     10.45214      5.24567      8.97005         0.001875      0.001922      0.001027
      6.82991      8.44328      9.57218         0.000001     -0.000539     -0.000913
      9.45645      7.89993      7.23511         0.000242     -0.000236      0.000151
      9.33071      8.06716      9.70306        -0.000784     -0.000885      0.000428
      6.02643      2.49851      8.19104         0.000358     -0.000650      0.000264
      0.90070      0.64862      1.69654         0.000130     -0.000460      0.001836
     11.64905      6.08403      9.52077        -0.000508     -0.001811      0.000784
     10.17992      7.59553      5.35525         0.000464      0.000882      0.000003
      4.98544      5.16909      4.78799        -0.000436      0.000376      0.000840
      4.16956      1.35519      5.02445         0.000277     -0.000770      0.000234
      8.03364      4.24955      5.63264        -0.000743     -0.000126      0.000368
      8.13648      8.18462      8.50861         0.000637      0.001015     -0.000648
      4.35852      3.04754      1.64735        -0.000625      0.001043      0.000379
 -----------------------------------------------------------------------------------
    total drift:                               -0.009189      0.017308     -0.028865
```

Strain 4 reversed is ε₄ = −1.5%.

```
point 1
DAV:  10    -0.315900543725E+03   -0.13873E-05   -0.87420E-06  4176   0.225E-02
   1 F= -.31590054E+03 E0= -.31590054E+03  d E =-.104731E-26
  in kB      -3.55995    -5.65410    -3.98356     0.04117    10.43064    -0.48324
  largest force 521.6 meV/Å
point 2
DAV:  10    -0.315922948875E+03   -0.13666E-05   -0.10263E-05  4168   0.412E-02
   1 F= -.31592295E+03 E0= -.31592295E+03  d E =-.202495E-15
  in kB      -4.47342    -5.12863    -4.93001     0.25658     1.07406    -0.20237
  largest force 52.1 meV/Å
point 3
DAV:  13    -0.315922627397E+03    0.79955E-07   -0.73540E-07  2560   0.100E-02
   1 F= -.31592263E+03 E0= -.31592263E+03  d E =-.162976E-54
  in kB      -4.68798    -4.52379    -4.50737     0.26366     0.58481     0.00179
  largest force 80.0 meV/Å
point 4
DAV:  10    -0.315924600158E+03   -0.13874E-05   -0.49799E-06  3176   0.151E-02
   1 F= -.31592460E+03 E0= -.31592460E+03  d E =-.213457E-53
  in kB      -4.28865    -4.80936    -4.67129     0.26672     1.18492    -0.10473
  largest force 7.8 meV/Å
point 5
DAV:  14    -0.315924886727E+03   -0.22732E-06   -0.17558E-07  2448   0.420E-03
   1 F= -.31592489E+03 E0= -.31592489E+03  d E =-.668876E-51
  in kB      -4.48624    -4.92931    -4.67805     0.26512     1.17355    -0.13150
  largest force 8.8 meV/Å
point 6
DAV:  14    -0.315924939954E+03    0.11618E-06   -0.18897E-07  2208   0.446E-03
   1 F= -.31592494E+03 E0= -.31592494E+03  d E =-.553946E-50
  in kB      -4.49390    -4.94414    -4.63148     0.23593     1.20826    -0.15112
  largest force 5.0 meV/Å
point 7
DAV:  14    -0.315924986325E+03    0.37668E-07   -0.17304E-07  2160   0.425E-03
   1 F= -.31592499E+03 E0= -.31592499E+03  d E =-.113369E-49
  in kB      -4.45122    -4.94633    -4.63970     0.26583     1.22996    -0.14282
  largest force 3.2 meV/Å
point 8
DAV:  14    -0.315925001162E+03    0.52751E-08   -0.10418E-07  2160   0.311E-03
   1 F= -.31592500E+03 E0= -.31592500E+03  d E =-.243760E-49
  in kB      -4.48629    -4.94242    -4.62215     0.27159     1.20308    -0.13787
  largest force 2.8 meV/Å
point 9
DAV:  14    -0.315925011308E+03    0.13024E-08   -0.10696E-07  2160   0.356E-03
   1 F= -.31592501E+03 E0= -.31592501E+03  d E =-.136116E-48
  in kB      -4.46948    -4.93518    -4.67360     0.26473     1.20035    -0.13565
  largest force 2.4 meV/Å
point 10
DAV:  14    -0.315925011282E+03    0.62937E-08   -0.46972E-09  2160   0.700E-04
   1 F= -.31592501E+03 E0= -.31592501E+03  d E =-.190134E-48
  in kB      -4.46845    -4.93402    -4.67214     0.26467     1.20032    -0.13586
  largest force 1.0 meV/Å
```

The last point's cell, positions and forces are:

```
  volume of cell :      563.28
      direct lattice vectors                 reciprocal lattice vectors
     7.307644400  0.000295300 -0.002410200     0.136831784 -0.044186432 -0.039426578
     2.357113000  7.348360900 -0.055035700    -0.000011980  0.135941306 -0.019668306
     3.508559000  1.516199900 10.477372000     0.000031414  0.000703910  0.095331398

 POSITION                                       TOTAL-FORCE (eV/Angst)
 -----------------------------------------------------------------------------------
      7.85094      6.43275      8.25664        -0.000019     -0.000104     -0.000419
      4.55963      7.09025      1.54350         0.000108     -0.000641      0.000406
      8.81144      3.95938      7.04396         0.000727     -0.000081     -0.000191
      7.07615      4.40340      4.08138        -0.000049     -0.000022      0.000374
      6.98875      8.22525      6.89333        -0.000210      0.000229     -0.000304
      4.60801      3.22115      5.32569        -0.000012      0.000047      0.000018
      6.08070      6.75272      4.39281         0.000011      0.000267     -0.000363
      3.84089      1.90682      3.05932         0.000083      0.000179      0.000033
      6.54078      4.78179      6.32714        -0.000012      0.000379      0.000320
      7.82595      4.77918      0.48915        -0.000207      0.000184     -0.000036
      9.38219      3.72688      4.60084        -0.000378     -0.000478     -0.000008
      8.57968      5.85981      5.47780         0.000257     -0.000155     -0.000284
      3.47182      6.22654      3.85374        -0.000117     -0.000384     -0.000168
      9.29331      7.06933      1.53012         0.000026      0.000382      0.000077
      0.91925      1.73450      0.62375         0.000590     -0.000314      0.000421
      8.22286      1.29894      3.12565         0.000128     -0.000071      0.000058
      5.66784      5.12085      9.38424         0.000341      0.000358      0.000150
     11.79925      7.22996      8.62766        -0.000280      0.000482     -0.000511
      7.40471      2.55604      5.60537        -0.000557      0.000044      0.000802
      3.99465      6.01819      6.16317         0.000240     -0.000175     -0.000128
      6.04912      0.77580      4.53896        -0.000158     -0.000029      0.000217
      2.24208      1.18241      5.51521        -0.000121     -0.000080     -0.000341
      4.76546      4.24972      2.85087         0.000248      0.000236     -0.000165
      2.75483      3.58247      1.69453         0.000465      0.000329      0.000185
      5.91752      2.37744      1.88515        -0.000070      0.000208     -0.000044
      3.92872      1.69052      0.56914        -0.000037      0.000393      0.000681
      4.83349      4.05657      0.38486        -0.000013      0.000381     -0.000831
     10.47649      5.06463      8.89991         0.000255     -0.000817     -0.000485
      6.81135      8.35303      9.42427        -0.000262      0.000181      0.000054
      9.46740      7.82970      7.11936        -0.000544     -0.000203      0.000175
      9.30568      7.95454      9.59085        -0.000075     -0.000056     -0.000155
      6.03567      2.41582      8.19571         0.000180     -0.000166     -0.000183
      0.90658      0.60041      1.68634         0.000062     -0.000087     -0.000211
     11.64091      5.92719      9.48147        -0.000347      0.000378      0.000055
     10.18796      7.53700      5.23553         0.000271     -0.000141      0.000538
      4.99440      5.10483      4.70814         0.000077     -0.000063      0.000216
      4.17866      1.29233      4.98634         0.000215      0.000223     -0.000076
      8.04061      4.18431      5.56256        -0.000119     -0.000557      0.000008
      8.13325      8.10036      8.37838        -0.000335     -0.000145      0.000057
      4.34159      2.97809      1.58562        -0.000362     -0.000111      0.000060
 -----------------------------------------------------------------------------------
    total drift:                                0.013336     -0.003894     -0.028204
```

Strain 5 is ε₅ = 1.5%.

```
point 1
DAV:  15    -0.315902546012E+03   -0.64942E-06   -0.72381E-07  2632   0.927E-03
   1 F= -.31590255E+03 E0= -.31590255E+03  d E =-.127728E-31
  in kB      -4.53701    -4.51321    -4.62321    -0.88513     0.36703    -9.62413
  largest force 362.8 meV/Å
point 2
DAV:  14    -0.315923280853E+03    0.98866E-07   -0.58280E-07  2640   0.771E-03
   1 F= -.31592328E+03 E0= -.31592328E+03  d E =-.199210E-14
  in kB      -5.12916    -4.70212    -4.28228    -0.02051     0.02621    -1.46729
  largest force 62.4 meV/Å
point 3
DAV:  11    -0.315923410341E+03    0.10059E-05   -0.12293E-06  2488   0.104E-02
   1 F= -.31592341E+03 E0= -.31592341E+03  d E =-.214923E-51
  in kB      -4.57650    -4.49901    -4.35074     0.08578    -0.20092    -0.98279
  largest force 27.5 meV/Å
point 4
DAV:   8    -0.315924373758E+03    0.99593E-06   -0.12397E-05  4176   0.232E-02
   1 F= -.31592437E+03 E0= -.31592437E+03  d E =-.633980E-53
  in kB      -4.87796    -4.61892    -4.31196     0.06575    -0.03678    -1.25468
  largest force 13.3 meV/Å
point 5
DAV:  14    -0.315923164002E+03    0.44313E-06   -0.31549E-07  2592   0.537E-03
   1 F= -.31592316E+03 E0= -.31592316E+03  d E =-.245057E-54
  in kB      -5.55273    -4.90879    -4.25594    -0.08554     0.10754    -1.42560
  largest force 29.5 meV/Å
point 6
DAV:  14    -0.315924407885E+03   -0.46381E-06   -0.20689E-07  2416   0.408E-03
   1 F= -.31592441E+03 E0= -.31592441E+03  d E =-.339296E-53
  in kB      -4.99301    -4.63432    -4.27775     0.01059    -0.00491    -1.33619
  largest force 4.8 meV/Å
point 7
DAV:  14    -0.315924474726E+03   -0.66860E-06   -0.10640E-07  2376   0.324E-03
   1 F= -.31592447E+03 E0= -.31592447E+03  d E =-.165896E-52
  in kB      -5.06982    -4.65424    -4.37866    -0.00560    -0.02967    -1.36952
  largest force 6.4 meV/Å
point 8
DAV:  14    -0.315924507132E+03   -0.40214E-07   -0.94204E-08  2144   0.296E-03
   1 F= -.31592451E+03 E0= -.31592451E+03  d E =-.487577E-52
  in kB      -5.04227    -4.68802    -4.40177     0.00870    -0.06361    -1.30800
  largest force 3.8 meV/Å
point 9
DAV:  14    -0.315924516505E+03   -0.69049E-08   -0.86695E-08  2160   0.277E-03
   1 F= -.31592452E+03 E0= -.31592452E+03  d E =-.481986E-52
  in kB      -4.97078    -4.66593    -4.39345    -0.00113    -0.07510    -1.27030
  largest force 3.0 meV/Å
point 10
DAV:  14    -0.315924516318E+03   -0.61846E-09   -0.38457E-09  2160   0.617E-04
   1 F= -.31592452E+03 E0= -.31592452E+03  d E =-.502701E-52
  in kB      -4.97046    -4.66510    -4.39290    -0.00098    -0.07517    -1.27027
  largest force 2.9 meV/Å
```

The last point's cell, positions and forces are:

```
  volume of cell :      563.28
      direct lattice vectors                 reciprocal lattice vectors
     7.307626300  0.000277200  0.052399200     0.137132712 -0.043890733 -0.040123675
     2.357113600  7.348361500  0.017755300     0.000143187  0.136088818 -0.020688940
     3.587229000  1.594869900 10.515647700    -0.000683571 -0.000011075  0.095331245

 POSITION                                       TOTAL-FORCE (eV/Angst)
 -----------------------------------------------------------------------------------
      7.91573      6.46540      8.37902         0.000256      0.000653     -0.000128
      4.58763      7.10246      1.61823         0.000272     -0.000931      0.000195
      8.83498      3.99439      7.14421         0.000634     -0.000329      0.001723
      7.12377      4.45649      4.16776        -0.000797      0.000278     -0.000639
      7.02254      8.24429      7.01864        -0.000505     -0.000866     -0.000616
      4.64640      3.25172      5.39065        -0.000135      0.000127      0.000339
      6.11892      6.79320      4.49371        -0.000182      0.000103      0.000735
      3.87687      1.94281      3.11446         0.000417      0.000117      0.000080
      6.56968      4.81737      6.41295         0.000241     -0.000122     -0.000570
      7.82649      4.78910      0.57036         0.000432      0.000857     -0.001279
      9.42806      3.77911      4.70514        -0.000664      0.000297      0.001165
      8.61361      5.90460      5.58936         0.000620     -0.000180      0.000005
      3.51712      6.26270      3.92246        -0.000002      0.000071      0.000320
      9.31796      7.09145      1.69414        -0.000370     -0.000480      0.000707
      0.94321      1.73761      0.62336         0.000061     -0.000177     -0.000156
      8.27080      1.33058      3.18535         0.000012     -0.000135     -0.000034
      5.73952      5.19025      9.45900        -0.000391      0.000334      0.000188
     11.85284      7.27876      8.72694        -0.000320     -0.000628     -0.000234
      7.44285      2.59974      5.67722        -0.000326      0.000193     -0.000502
      4.02247      6.04343      6.23263         0.000425     -0.000228     -0.000180
      6.09293      0.82277      4.59056        -0.000656      0.000245      0.000024
      2.27548      1.21868      5.54123         0.000441     -0.000133     -0.000290
      4.80342      4.28195      2.92166         0.000067     -0.000008      0.000205
      2.77916      3.62560      1.76674         0.000548      0.000012      0.000260
      5.94501      2.41864      1.92681         0.000206      0.000842      0.000369
      3.94585      1.74237      0.62317        -0.000326     -0.000524      0.000689
      4.84828      4.11202      0.45388        -0.000741     -0.001265     -0.000176
     10.54470      5.11189      9.04540        -0.001149     -0.000432     -0.001431
      6.85889      8.37231      9.55671         0.000671      0.000175     -0.002854
      9.50770      7.87700      7.23820        -0.000575     -0.000196     -0.000020
      9.36031      8.01483      9.70377         0.000867     -0.000128      0.001000
      6.05226      2.45484      8.23906         0.000609     -0.000838      0.000012
      0.93774      0.61560      1.69874         0.000688      0.001138      0.000376
     11.70857      5.99010      9.60498         0.001047      0.000326      0.001009
     10.22784      7.57053      5.35962        -0.000471     -0.000551      0.000565
      5.03379      5.13751      4.78039         0.000063      0.000479     -0.000127
      4.21911      1.32463      5.04044        -0.000499      0.000374      0.000184
      8.07641      4.22680      5.65708         0.000774     -0.000008     -0.001614
      8.17613      8.13593      8.50030        -0.001159      0.000245      0.000535
      4.36619      3.02209      1.64729        -0.000082      0.001295      0.000164
 -----------------------------------------------------------------------------------
    total drift:                                0.016630     -0.000802     -0.041345
```

Strain 5 reversed is ε₅ = −1.5%.

```
point 1
DAV:  12    -0.315903399360E+03    0.48795E-06   -0.48587E-06  3024   0.142E-02
   1 F= -.31590340E+03 E0= -.31590340E+03  d E =-.628925E-35
  in kB      -4.48338    -4.74140    -4.03945     1.09172    -0.42788     9.44300
  largest force 388.2 meV/Å
point 2
DAV:  13    -0.315923764297E+03    0.56824E-06   -0.23341E-06  2648   0.182E-02
   1 F= -.31592376E+03 E0= -.31592376E+03  d E =-.359077E-14
  in kB      -4.29877    -4.86960    -4.85365     0.15166    -0.12494     1.20691
  largest force 54.6 meV/Å
point 3
DAV:  12    -0.315923196436E+03    0.18181E-05   -0.14636E-06  2632   0.138E-02
   1 F= -.31592320E+03 E0= -.31592320E+03  d E =-.666527E-16
  in kB      -4.68090    -4.80507    -3.90979     0.17390     0.04198     0.53098
  largest force 45.7 meV/Å
point 4
DAV:  10    -0.315925326929E+03   -0.85185E-06   -0.12955E-05  4776   0.293E-02
   1 F= -.31592533E+03 E0= -.31592533E+03  d E =-.971037E-14
  in kB      -4.24108    -4.77299    -4.60335     0.11283    -0.10323     1.09559
  largest force 11.2 meV/Å
point 5
DAV:  14    -0.315925346188E+03   -0.44914E-07   -0.13980E-07  2288   0.372E-03
   1 F= -.31592535E+03 E0= -.31592535E+03  d E =-.426138E-12
  in kB      -4.22207    -4.66114    -4.58463     0.16891    -0.15799     1.11556
  largest force 7.7 meV/Å
point 6
DAV:  14    -0.315925495904E+03   -0.39009E-06   -0.26388E-07  2336   0.491E-03
   1 F= -.31592550E+03 E0= -.31592550E+03  d E =-.455078E-53
  in kB      -4.43405    -4.69558    -4.65575     0.22212    -0.11485     1.12546
  largest force 16.1 meV/Å
point 7
DAV:  14    -0.315925545661E+03    0.99841E-07   -0.14888E-07  2192   0.393E-03
   1 F= -.31592555E+03 E0= -.31592555E+03  d E =-.265380E-50
  in kB      -4.33839    -4.63711    -4.57186     0.22033    -0.08423     1.09949
  largest force 9.0 meV/Å
point 8
DAV:  14    -0.315925608305E+03    0.19143E-07   -0.12526E-07  2160   0.310E-03
   1 F= -.31592561E+03 E0= -.31592561E+03  d E =-.151655E-50
  in kB      -4.24476    -4.58192    -4.47729     0.19717    -0.08745     1.06897
  largest force 3.8 meV/Å
point 9
DAV:  14    -0.315925613183E+03    0.81272E-08   -0.89332E-08  2160   0.301E-03
   1 F= -.31592561E+03 E0= -.31592561E+03  d E =-.159827E-50
  in kB      -4.27239    -4.59762    -4.51140     0.18867    -0.10596     1.07456
  largest force 2.4 meV/Å
point 10
DAV:  14    -0.315925613262E+03    0.30559E-09   -0.48107E-09  2160   0.718E-04
   1 F= -.31592561E+03 E0= -.31592561E+03  d E =-.181081E-50
  in kB      -4.27252    -4.59723    -4.51023     0.18851    -0.10591     1.07473
  largest force 2.1 meV/Å
```

The last point's cell, positions and forces are:

```
  volume of cell :      563.28
      direct lattice vectors                 reciprocal lattice vectors
     7.307662500  0.000277200 -0.057215400     0.136546250 -0.043890731 -0.038071083
     2.357112400  7.348361500 -0.017601300    -0.000167148  0.136088818 -0.020689120
     3.429889000  1.594869900 10.463019300     0.000746401 -0.000011076  0.095331717

 POSITION                                       TOTAL-FORCE (eV/Angst)
 -----------------------------------------------------------------------------------
      7.79598      6.47746      8.27129        -0.000324     -0.001007      0.000498
      4.53240      7.13071      1.57925         0.000430     -0.000029     -0.000302
      8.77848      3.96271      7.01477         0.000464     -0.000113      0.000406
      7.02611      4.44635      4.06892         0.000158      0.000438      0.000497
      6.94375      8.26637      6.90760        -0.000175     -0.000120     -0.000345
      4.56426      3.24882      5.31638         0.000102      0.000028      0.000372
      6.03119      6.78601      4.40531         0.000132     -0.000051      0.000129
      3.79658      1.94376      3.04372         0.000161      0.000160      0.000324
      6.50576      4.79825      6.32179        -0.000023      0.000462      0.000124
      7.87079      4.79105      0.43290        -0.000340      0.000064      0.002067
      9.33388      3.76186      4.56389         0.000229     -0.000255     -0.000211
      8.54066      5.88381      5.47653         0.000663     -0.000484      0.000190
      3.41609      6.26049      3.88743         0.000182     -0.000012      0.000085
      9.26418      7.09206      1.50427        -0.000989     -0.000857     -0.000047
      0.87581      1.75821      0.61374         0.000205      0.000868     -0.000623
      8.18188      1.33078      3.06619         0.000052      0.000137      0.000680
      5.57904      5.17544      9.33558         0.001702     -0.001102     -0.000584
     11.76593      7.32623      8.56091        -0.000369      0.001224     -0.001586
      7.36253      2.57965      5.56623        -0.000336     -0.000263     -0.000209
      3.96273      6.04039      6.19042         0.000053     -0.000277     -0.000175
      6.00148      0.80336      4.50825         0.000154     -0.000146      0.000261
      2.19844      1.20856      5.50734        -0.000375     -0.000053     -0.000136
      4.71235      4.29208      2.85180        -0.000490      0.000284      0.000164
      2.73674      3.60946      1.65254        -0.000571     -0.000321      0.000085
      5.89879      2.41948      1.91857         0.000641      0.000363      0.000998
      3.94325      1.72083      0.55778        -0.000138     -0.000201      0.000151
      4.84507      4.08977      0.38990        -0.000514      0.000063     -0.000688
     10.38177      5.19689      8.83347         0.000299     -0.000499     -0.000228
      6.78257      8.41536      9.43702        -0.000742      0.001039      0.000979
      9.42020      7.85002      7.11733         0.000096     -0.000312     -0.000655
      9.27432      7.99724      9.59163         0.000221      0.000447      0.000861
      6.01210      2.45329      8.15112         0.000874      0.000666     -0.000963
      0.87165      0.63059      1.68381         0.000395      0.001143     -0.000106
     11.57854      6.02053      9.40517        -0.001522     -0.000118     -0.000782
     10.14295      7.56220      5.23171        -0.000018     -0.000722     -0.000245
      4.94743      5.13603      4.71580         0.000589     -0.000302     -0.000593
      4.13233      1.32227      4.96579        -0.000501     -0.000443      0.000675
      7.99924      4.20810      5.54104        -0.000726      0.000252     -0.000274
      8.09499      8.14232      8.38521         0.000488      0.000038     -0.000474
      4.32767      3.01279      1.58025        -0.000141      0.000014     -0.000316
 -----------------------------------------------------------------------------------
    total drift:                                0.002497      0.019596     -0.019635
```

Strain 6 is ε₆ = 1.5%.

```
point 1
DAV:  10    -0.315897942978E+03   -0.17857E-05   -0.10303E-05  4224   0.249E-02
   1 F= -.31589794E+03 E0= -.31589794E+03  d E =-.164973E-39
  in kB      -1.46265    -7.75499    -3.70996   -11.47911     0.10288    -1.07631
  largest force 577.2 meV/Å
point 2
DAV:  13    -0.315922680529E+03    0.12183E-05   -0.94141E-07  2544   0.123E-02
   1 F= -.31592268E+03 E0= -.31592268E+03  d E =-.253806E-19
  in kB      -3.50828    -6.48288    -4.37532    -1.74984    -0.18959    -0.20356
  largest force 29.3 meV/Å
point 3
DAV:  12    -0.315922865389E+03   -0.66257E-06   -0.53378E-07  2592   0.780E-03
   1 F= -.31592287E+03 E0= -.31592287E+03  d E =-.252618E-14
  in kB      -3.67018    -6.04769    -4.66060    -1.59284    -0.17082    -0.17503
  largest force 23.7 meV/Å
point 4
DAV:  11    -0.315923471896E+03    0.64567E-07   -0.95194E-07  2576   0.105E-02
   1 F= -.31592347E+03 E0= -.31592347E+03  d E =-.209217E-13
  in kB      -3.90792    -6.02854    -4.45976    -1.80774    -0.16905    -0.15029
  largest force 11.0 meV/Å
point 5
DAV:  14    -0.315923480093E+03   -0.36373E-07   -0.21327E-07  2280   0.487E-03
   1 F= -.31592348E+03 E0= -.31592348E+03  d E =-.596559E-12
  in kB      -3.88348    -6.13781    -4.47839    -1.83425    -0.22163    -0.20856
  largest force 5.4 meV/Å
point 6
DAV:  14    -0.315923550176E+03   -0.30003E-06   -0.12505E-07  2160   0.326E-03
   1 F= -.31592355E+03 E0= -.31592355E+03  d E =-.552979E-11
  in kB      -3.84277    -6.11858    -4.50890    -1.80577    -0.20341    -0.18395
  largest force 2.2 meV/Å
point 7
DAV:  14    -0.315923557183E+03    0.32036E-07   -0.11268E-07  2160   0.338E-03
   1 F= -.31592356E+03 E0= -.31592356E+03  d E =-.450989E-55
  in kB      -3.88462    -6.08987    -4.48403    -1.78612    -0.16816    -0.19152
  largest force 3.3 meV/Å
point 8
DAV:  14    -0.315923554769E+03   -0.74833E-07   -0.10268E-07  2160   0.311E-03
   1 F= -.31592355E+03 E0= -.31592355E+03  d E =-.436441E-54
  in kB      -3.87201    -6.10422    -4.49760    -1.79598    -0.20002    -0.18801
  largest force 2.2 meV/Å
point 9
DAV:  14    -0.315923565837E+03    0.48203E-07   -0.10555E-07  2160   0.365E-03
   1 F= -.31592357E+03 E0= -.31592357E+03  d E =-.343904E-53
  in kB      -3.86712    -6.10258    -4.48613    -1.80508    -0.19023    -0.19409
  largest force 2.1 meV/Å
point 10
DAV:  14    -0.315923565669E+03    0.11423E-08   -0.45853E-09  2160   0.759E-04
   1 F= -.31592357E+03 E0= -.31592357E+03  d E =-.730070E-53
  in kB      -3.86647    -6.10186    -4.48551    -1.80509    -0.19019    -0.19379
  largest force 1.1 meV/Å
```

The last point's cell, positions and forces are:

```
  volume of cell :      563.28
      direct lattice vectors                 reciprocal lattice vectors
     7.307646500  0.055084500 -0.002408100     0.137168680 -0.044919497 -0.039095179
     2.412225700  7.366039800  0.000077000    -0.001032703  0.136096564 -0.020687867
     3.520520500  1.621184100 10.489333500     0.000031498 -0.000011311  0.095326118

 POSITION                                       TOTAL-FORCE (eV/Angst)
 -----------------------------------------------------------------------------------
      7.89052      6.53409      8.32677        -0.000125      0.000017     -0.000200
      4.63744      7.14704      1.61397         0.000365     -0.000074      0.000217
      8.84433      4.01417      7.07810         0.000304     -0.000018     -0.000001
      7.11431      4.50305      4.11480        -0.000165     -0.000376      0.000282
      7.02821      8.32238      6.96674        -0.000275      0.000554      0.000301
      4.63803      3.28909      5.34273         0.000141      0.000116     -0.000125
      6.12202      6.84307      4.44827         0.000090      0.000128     -0.000035
      3.84381      1.98271      3.07753        -0.000075      0.000515      0.000136
      6.57768      4.85819      6.36649        -0.000070     -0.000283      0.000465
      7.87598      4.85551      0.49092         0.000241      0.000319     -0.000306
      9.41215      3.80815      4.62941        -0.000305      0.000317     -0.000202
      8.62427      5.93610      5.53466         0.000040     -0.000239      0.000192
      3.51207      6.28984      3.90850        -0.000144     -0.000329     -0.000139
      9.36969      7.16895      1.59390         0.000209     -0.000039     -0.000424
      0.93819      1.76301      0.63268         0.000236      0.000111      0.000221
      8.23470      1.39197      3.13629        -0.000285     -0.000235      0.000370
      5.70180      5.21811      9.39145        -0.000385      0.000053     -0.000283
     11.86633      7.40180      8.63935        -0.000209      0.000036     -0.000476
      7.42143      2.64251      5.61902         0.000195     -0.000150      0.000098
      4.05026      6.07418      6.21153         0.000274     -0.000244     -0.000073
      6.04653      0.85291      4.56090        -0.000028      0.000026      0.000114
      2.24209      1.22911      5.54385        -0.000225     -0.000266     -0.000100
      4.79247      4.32000      2.88112         0.000452      0.000348     -0.000755
      2.78609      3.66785      1.70372         0.000209      0.000089     -0.000060
      5.93735      2.43866      1.92728         0.000072      0.000061     -0.000287
      3.95678      1.76536      0.59232        -0.000041     -0.000402      0.000647
      4.88171      4.12447      0.41630         0.000225     -0.000720     -0.000743
     10.50867      5.25722      8.91768         0.000178      0.000136      0.000522
      6.86698      8.46204      9.50171         0.000313     -0.000366      0.000404
      9.50600      7.92026      7.17918        -0.000194      0.000379     -0.000002
      9.36052      8.06162      9.64803         0.000157      0.000082      0.000032
      6.02856      2.49701      8.19722        -0.000252      0.000032      0.000322
      0.92391      0.63243      1.69938        -0.000254     -0.000144     -0.000315
     11.68914      6.10157      9.49432        -0.000523     -0.000119      0.000001
     10.24792      7.65352      5.30417        -0.000352     -0.000398      0.000171
      5.04572      5.17545      4.73983         0.000485      0.000208     -0.000258
      4.17219      1.36374      5.00189        -0.000426      0.000438      0.000163
      8.07708      4.26680      5.59897         0.000076     -0.000321      0.000015
      8.17762      8.20077      8.44415        -0.000192      0.000641     -0.000079
      4.36865      3.05133      1.61199         0.000263      0.000116      0.000190
 -----------------------------------------------------------------------------------
    total drift:                                0.008231      0.012212     -0.031519
```

Strain 6 reversed is ε₆ = −1.5%.

```
point 1
DAV:  11    -0.315896539999E+03    0.11171E-05   -0.22781E-06  2688   0.208E-02
   1 F= -.31589654E+03 E0= -.31589654E+03  d E =-.156123E-27
  in kB      -7.43086    -1.28388    -5.19987    11.74796    -0.13453     0.90326
  largest force 578.0 meV/Å
point 2
DAV:  13    -0.315921326353E+03   -0.17104E-05   -0.55650E-07  2616   0.925E-03
   1 F= -.31592133E+03 E0= -.31592133E+03  d E =-.685393E-11
  in kB      -5.58921    -2.85702    -4.71565     2.06484     0.14144     0.12612
  largest force 27.0 meV/Å
point 3
DAV:  12    -0.315921013038E+03    0.69113E-06   -0.49352E-07  2440   0.737E-03
   1 F= -.31592101E+03 E0= -.31592101E+03  d E =-.148703E-54
  in kB      -5.25174    -3.11603    -4.31816     1.75400    -0.04898    -0.13891
  largest force 32.3 meV/Å
point 4
DAV:   9    -0.315922036991E+03   -0.83453E-06   -0.28159E-06  2800   0.182E-02
   1 F= -.31592204E+03 E0= -.31592204E+03  d E =-.548715E-52
  in kB      -5.24307    -3.19452    -4.44419     2.00447     0.09635    -0.01968
  largest force 4.4 meV/Å
point 5
DAV:  14    -0.315922159955E+03   -0.89756E-07   -0.15885E-07  2176   0.367E-03
   1 F= -.31592216E+03 E0= -.31592216E+03  d E =-.149794E-51
  in kB      -5.33760    -3.22303    -4.44467     2.00296     0.14411    -0.02544
  largest force 3.4 meV/Å
point 6
DAV:  14    -0.315922184343E+03   -0.22119E-07   -0.16836E-07  2368   0.411E-03
   1 F= -.31592218E+03 E0= -.31592218E+03  d E =-.126105E-51
  in kB      -5.39379    -3.19546    -4.55052     2.03298     0.12486    -0.07235
  largest force 11.0 meV/Å
point 7
DAV:  14    -0.315922228625E+03   -0.15726E-06   -0.11363E-07  2160   0.344E-03
   1 F= -.31592223E+03 E0= -.31592223E+03  d E =-.565815E-51
  in kB      -5.29635    -3.19954    -4.51696     2.00607     0.09832    -0.09170
  largest force 3.2 meV/Å
point 8
DAV:  14    -0.315922232376E+03   -0.21987E-06   -0.15448E-07  2160   0.384E-03
   1 F= -.31592223E+03 E0= -.31592223E+03  d E =-.604024E-51
  in kB      -5.24918    -3.18383    -4.43949     1.98485     0.12819    -0.06283
  largest force 7.0 meV/Å
point 9
DAV:  14    -0.315922248519E+03    0.69165E-07   -0.10593E-07  2160   0.321E-03
   1 F= -.31592225E+03 E0= -.31592225E+03  d E =-.736970E-51
  in kB      -5.27477    -3.17061    -4.48143     2.00042     0.12562    -0.08335
  largest force 1.7 meV/Å
point 10
DAV:  14    -0.315922248303E+03    0.28886E-08   -0.38101E-09  2160   0.603E-04
   1 F= -.31592225E+03 E0= -.31592225E+03  d E =-.946795E-51
  in kB      -5.27306    -3.16880    -4.47916     2.00063     0.12534    -0.08302
  largest force 1.2 meV/Å
```

The last point's cell, positions and forces are:

```
  volume of cell :      563.28
      direct lattice vectors                 reciprocal lattice vectors
     7.307642300 -0.054530100 -0.002408100     0.136510283 -0.042866905 -0.039095180
     2.302000300  7.330683200  0.000077000     0.001008743  0.136096383 -0.020687866
     3.496597500  1.568555700 10.489333500     0.000031332 -0.000010840  0.095326118

 POSITION                                       TOTAL-FORCE (eV/Angst)
 -----------------------------------------------------------------------------------
      7.81852      6.40462      8.32531        -0.000442     -0.000176      0.000202
      4.48201      7.09120      1.58257         0.000769     -0.000174     -0.000235
      8.76979      3.94156      7.07873        -0.000484      0.000228      0.000614
      7.02982      4.39557      4.12235         0.000327      0.000320     -0.000268
      6.94094      8.18587      6.95969         0.000294      0.000215     -0.000499
      4.56916      3.21204      5.36526        -0.000103     -0.000193     -0.000326
      6.02792      6.73534      4.45382        -0.000298     -0.000034     -0.000401
      3.83522      1.90169      3.08042        -0.000661     -0.000084     -0.000544
      6.49595      4.75461      6.36972        -0.000267      0.000755      0.000058
      7.83096      4.72123      0.50959        -0.000130      0.000569     -0.000025
      9.34528      3.73098      4.63625         0.000080      0.000097      0.000455
      8.52623      5.84987      5.52878         0.000591      0.000319      0.000347
      3.42164      6.24136      3.90335         0.000098      0.000367      0.000026
      9.21205      7.01959      1.60817         0.000671     -0.000747      0.000608
      0.87888      1.73508      0.60113        -0.000615     -0.000648     -0.000166
      8.22033      1.27709      3.11400         0.000429      0.000104     -0.000240
      5.61316      5.14178      9.38826        -0.000052     -0.000213      0.000137
     11.75337      7.20622      8.64678        -0.000090     -0.000372      0.000038
      7.38267      2.53404      5.62626        -0.000347      0.000372      0.000077
      3.93326      6.01168      6.21346        -0.000195      0.000065      0.000060
      6.04989      0.77180      4.53700         0.000393      0.000170     -0.000169
      2.23605      1.20061      5.50937         0.000301      0.000301     -0.000209
      4.71078      4.25842      2.89394        -0.000417     -0.000682      0.000112
      2.72750      3.55551      1.70954         0.000499     -0.000167     -0.000233
      5.91288      2.41212      1.92545         0.000050     -0.000405      0.000527
      3.94827      1.69468      0.58843         0.000300      0.000144     -0.000519
      4.81018      4.08017      0.42908         0.000575      0.000003      0.000336
     10.41134      5.05778      8.95822        -0.000009     -0.000359      0.000107
      6.77347      8.32380      9.49224        -0.000490      0.000178     -0.000276
      9.42240      7.80015      7.17909         0.000042     -0.000058      0.000263
      9.27329      7.94423      9.65049        -0.000505     -0.000415      0.000508
      6.03934      2.40634      8.19542         0.000018      0.000062      0.000273
      0.88514      0.61927      1.68324        -0.000708     -0.000094     -0.000109
     11.59803      5.90906      9.51027        -0.000547      0.000304     -0.000130
     10.12558      7.48616      5.28979         0.000435      0.000281      0.000336
      4.93113      5.09924      4.75808        -0.000336      0.000218     -0.000091
      4.18230      1.28274      5.00499         0.000292      0.000129     -0.000170
      7.99586      4.16692      5.59860         0.000001      0.000093     -0.000208
      8.09351      8.07290      8.44362         0.000194     -0.000210     -0.000228
      4.32782      2.98376      1.61636         0.000336     -0.000266     -0.000036
 -----------------------------------------------------------------------------------
    total drift:                                0.001617     -0.004474     -0.040529
```

### From the stresses to their changes

With a finite basis, VASP's normal stresses carry an offset, which its energies don't, and which falls as one over the volume. It can be read from any strain that changes the volume, provided that both its cells settled and stayed in the same state. Between the two signs, Simpson's rule gives the work per volume as (σ₊ + 4σ₀ + σ₋)·ε/3, and the excess of that over the rise in energy per volume, divided by the change in relative volume, is the offset.

| strain | work (MPa) | rise in energy (MPa) | change in relative volume | offset (GPa) |
| --- | --- | --- | --- | --- |
| 1 | 9.28 | 0.03 | 0.020 | 0.463 |
| 2 | 9.17 | -0.25 | 0.020 | 0.471 |
| 3 | 8.87 | -0.36 | 0.020 | 0.461 |

Their median, 0.463 GPa, times the unstrained volume over the cell's own, is taken off every normal stress from here on. The values span 0.010 GPa. That leaves the unstrained cell with a stress of 0.009 0.007 -0.011 0.004 0.009 -0.013 GPa.

Strain 1. Less the offset, the relaxed stress is 0.565 0.250 0.103 0.011 0.036 -0.059 GPa, and the opposite strain's -0.593 -0.262 -0.144 -0.004 -0.012 0.035. Half their difference is 0.579 0.256 0.124 0.008 0.024 -0.047 GPa. From the first points, with the atoms clamped, it is 2.308 0.652 0.554 0.071 0.002 -0.199 GPa. The atoms relaxed away from where the strain put them. Taking half the difference between the two signs, the root mean square and the largest shift of each element are, in mÅ: F 20.3 and 33.8; Si 17.5 and 22.6; Sc 14.0 and 16.6; As 13.5 and 17.1.

Strain 2. Less the offset, the relaxed stress is 0.266 0.538 0.063 -0.014 0.014 0.089 GPa, and the opposite strain's -0.251 -0.592 -0.108 0.031 0.008 -0.108. Half their difference is 0.258 0.565 0.086 -0.023 0.003 0.098 GPa. From the first points, with the atoms clamped, it is 0.652 2.283 0.582 -0.078 -0.007 0.216 GPa. The atoms relaxed away from where the strain put them. Taking half the difference between the two signs, the root mean square and the largest shift of each element are, in mÅ: F 21.2 and 35.9; Si 8.7 and 11.9; Sc 15.3 and 23.2; As 10.4 and 13.6.

Strain 3. Less the offset, the relaxed stress is 0.123 0.086 0.212 -0.022 0.010 -0.008 GPa, and the opposite strain's -0.115 -0.097 -0.280 0.032 0.015 -0.014. Half their difference is 0.119 0.092 0.246 -0.027 -0.002 0.003 GPa. From the first points, with the atoms clamped, it is 0.554 0.582 2.129 0.023 0.020 -0.050 GPa. The atoms relaxed away from where the strain put them. Taking half the difference between the two signs, the root mean square and the largest shift of each element are, in mÅ: F 24.1 and 56.5; Si 15.4 and 16.0; Sc 7.4 and 9.4; As 21.7 and 28.8.

Strain 4. Less the offset, the relaxed stress is 0.018 -0.038 -0.062 0.146 0.007 0.001 GPa, and the opposite strain's -0.016 0.031 0.005 -0.120 0.014 -0.026. Half their difference is 0.017 -0.034 -0.033 0.133 -0.003 0.014 GPa. From the first points, with the atoms clamped, it is 0.107 -0.117 0.035 1.050 -0.039 -0.012 GPa. The atoms relaxed away from where the strain put them. Taking half the difference between the two signs, the root mean square and the largest shift of each element are, in mÅ: F 25.4 and 44.8; Si 20.6 and 26.7; Sc 10.2 and 11.9; As 20.3 and 25.5.

Strain 5. Less the offset, the relaxed stress is 0.034 0.004 -0.023 0.008 0.127 0.000 GPa, and the opposite strain's -0.035 -0.003 -0.012 0.011 -0.107 -0.019. Half their difference is 0.035 0.003 -0.006 -0.002 0.117 0.009 GPa. From the first points, with the atoms clamped, it is 0.003 -0.011 0.029 -0.040 0.953 0.099 GPa. The atoms relaxed away from where the strain put them. Taking half the difference between the two signs, the root mean square and the largest shift of each element are, in mÅ: F 25.7 and 52.6; Si 21.2 and 21.7; Sc 10.6 and 13.4; As 15.5 and 23.2.

Strain 6. Less the offset, the relaxed stress is -0.076 0.147 -0.014 0.019 0.019 0.181 GPa, and the opposite strain's 0.065 -0.146 -0.015 -0.013 0.008 -0.200. Half their difference is -0.070 0.147 0.000 0.016 0.006 0.190 GPa. From the first points, with the atoms clamped, it is -0.298 0.324 -0.074 -0.012 0.099 1.161 GPa. The atoms relaxed away from where the strain put them. Taking half the difference between the two signs, the root mean square and the largest shift of each element are, in mÅ: F 20.4 and 35.7; Si 14.6 and 16.8; Sc 17.0 and 20.9; As 13.8 and 19.2.

### Checks

The energies give a second estimate of each strain's stiffness, ε·Cε/|ε|², which owes nothing to the stresses. It can be much noisier, since the number of plane waves changes in steps with the cell, and so is only a check against gross errors. The sag is the work done on a cell, by the trapezoid rule, less its rise in energy, as a mean over the two signs. It is near zero if the response is linear, and large if the atoms or electrons fell into another state.

| strain | stiffness from the stresses (GPa) | from the energies (GPa) | mean sag (meV/atom) | largest shift of an atom (mÅ) | largest stress that the fit misses (GPa) |
| --- | --- | --- | --- | --- | --- |
| 1 | 57.9 | 58.2 | -0.001 | 35.2 | 0.002 |
| 2 | 56.5 | 57.1 | -0.002 | 43.7 | 0.003 |
| 3 | 24.6 | 26.9 | -0.010 | 56.9 | 0.003 |
| 4 | 8.9 | 9.5 | -0.007 | 49.1 | 0.002 |
| 5 | 7.8 | 7.8 | 0.000 | 57.0 | 0.002 |
| 6 | 12.7 | 13.2 | -0.005 | 36.0 | 0.002 |

To test the k-mesh, strain 1's relaxed cells were calculated again on a 4×3×3 mesh, without relaxing further. Less the offset, the stress came out, in GPa, as:

```
strain 1          0.5643 0.2508 0.1040 0.0111 0.0369 -0.0595
strain 1 reversed -0.5937 -0.2619 -0.1427 -0.0042 -0.0118 0.0345
```

Divided by the strain's smallest component, 1%, the change in half their difference moves a constant by at most 0.03 GPa.

To test the strain's size, strain 6 was repeated at half of it.

For ε₆ = 0.75%, the points were:

```
point 1
DAV:  15    -0.315920674271E+03   -0.14792E-05   -0.72405E-07  2616   0.942E-03
   1 F= -.31592067E+03 E0= -.31592067E+03  d E =-.262816E-20
  in kB      -3.15893    -6.27412    -4.13160    -5.67565     0.01804    -0.58333
  largest force 288.5 meV/Å
point 2
DAV:  10    -0.315926834345E+03    0.11554E-05   -0.20577E-06  2600   0.145E-02
   1 F= -.31592683E+03 E0= -.31592683E+03  d E =-.180051E-14
  in kB      -4.20054    -5.63900    -4.54886    -0.82022    -0.14475    -0.15250
  largest force 13.3 meV/Å
point 3
DAV:  10    -0.315926515794E+03    0.40441E-06   -0.27149E-06  2712   0.109E-02
   1 F= -.31592652E+03 E0= -.31592652E+03  d E =-.786437E-13
  in kB      -4.22516    -5.39558    -4.55819    -0.83716    -0.08922    -0.12315
  largest force 21.3 meV/Å
point 4
DAV:  11    -0.315927002807E+03   -0.15629E-05   -0.98062E-07  2432   0.118E-02
   1 F= -.31592700E+03 E0= -.31592700E+03  d E =-.106286E-12
  in kB      -4.33826    -5.39453    -4.48390    -0.98530    -0.09938    -0.13155
  largest force 3.7 meV/Å
point 5
DAV:  14    -0.315926957298E+03    0.57044E-08   -0.14402E-07  2168   0.394E-03
   1 F= -.31592696E+03 E0= -.31592696E+03  d E =-.117375E-11
  in kB      -4.35785    -5.41955    -4.53750    -0.89437    -0.13154    -0.11748
  largest force 4.8 meV/Å
point 6
DAV:  14    -0.315927030835E+03    0.48982E-07   -0.10809E-07  2160   0.304E-03
   1 F= -.31592703E+03 E0= -.31592703E+03  d E =-.380739E-11
  in kB      -4.32721    -5.43567    -4.52301    -0.87801    -0.10993    -0.12809
  largest force 2.1 meV/Å
point 7
DAV:  14    -0.315927036739E+03    0.16800E-07   -0.13167E-07  2160   0.344E-03
   1 F= -.31592704E+03 E0= -.31592704E+03  d E =-.845316E-11
  in kB      -4.33320    -5.45027    -4.48743    -0.88944    -0.12214    -0.10872
  largest force 2.5 meV/Å
point 8
DAV:  14    -0.315927071345E+03    0.32240E-07   -0.10928E-07  2160   0.353E-03
   1 F= -.31592707E+03 E0= -.31592707E+03  d E =-.169775E-54
  in kB      -4.31678    -5.44572    -4.53106    -0.86935    -0.13157    -0.12270
  largest force 2.5 meV/Å
point 9
DAV:  14    -0.315927071442E+03    0.24011E-08   -0.42133E-09  2160   0.703E-04
   1 F= -.31592707E+03 E0= -.31592707E+03  d E =-.820421E-54
  in kB      -4.31567    -5.44463    -4.52979    -0.86941    -0.13162    -0.12261
  largest force 1.0 meV/Å
```

For ε₆ = −0.75%, the points were:

```
point 1
DAV:  11    -0.315920089787E+03    0.18901E-06   -0.28278E-06  2696   0.197E-02
   1 F= -.31592009E+03 E0= -.31592009E+03  d E =-.358378E-43
  in kB      -6.13694    -3.03087    -4.88161     5.93789    -0.09859     0.40594
  largest force 288.9 meV/Å
point 2
DAV:  12    -0.315926275983E+03   -0.97719E-06   -0.71665E-07  2576   0.924E-03
   1 F= -.31592628E+03 E0= -.31592628E+03  d E =-.175389E-30
  in kB      -5.21556    -3.79268    -4.70782     1.07134     0.02768    -0.00965
  largest force 13.8 meV/Å
point 3
DAV:   9    -0.315926074489E+03   -0.16674E-05   -0.67013E-06  3728   0.237E-02
   1 F= -.31592607E+03 E0= -.31592607E+03  d E =-.228240E-28
  in kB      -5.01307    -3.88503    -4.33001     0.91821    -0.00501    -0.10875
  largest force 21.2 meV/Å
point 4
DAV:  11    -0.315926488143E+03   -0.34033E-06   -0.56181E-07  2432   0.823E-03
   1 F= -.31592649E+03 E0= -.31592649E+03  d E =-.259817E-23
  in kB      -5.02491    -3.95463    -4.52452     1.08966     0.01301    -0.06616
  largest force 3.1 meV/Å
point 5
DAV:  14    -0.315926462013E+03   -0.84641E-07   -0.93152E-08  2160   0.279E-03
   1 F= -.31592646E+03 E0= -.31592646E+03  d E =-.330766E-16
  in kB      -5.06309    -3.98890    -4.49402     1.04449     0.03463    -0.05981
  largest force 4.1 meV/Å
point 6
DAV:  14    -0.315926483296E+03    0.50670E-07   -0.94380E-08  2160   0.300E-03
   1 F= -.31592648E+03 E0= -.31592648E+03  d E =-.528898E-11
  in kB      -5.07459    -3.95241    -4.49704     1.03333     0.02580    -0.06485
  largest force 3.4 meV/Å
point 7
DAV:  14    -0.315926506659E+03    0.25771E-07   -0.82831E-08  2160   0.284E-03
   1 F= -.31592651E+03 E0= -.31592651E+03  d E =-.106347E-53
  in kB      -5.07040    -3.94000    -4.50053     1.05952     0.02290    -0.06874
  largest force 3.7 meV/Å
point 8
DAV:  14    -0.315926520150E+03    0.16633E-07   -0.68180E-08  2160   0.283E-03
   1 F= -.31592652E+03 E0= -.31592652E+03  d E =-.126251E-52
  in kB      -5.07661    -3.95085    -4.47493     1.04753     0.02308    -0.07734
  largest force 2.6 meV/Å
point 9
DAV:  14    -0.315926520399E+03    0.24687E-07   -0.41669E-09  2160   0.650E-04
   1 F= -.31592652E+03 E0= -.31592652E+03  d E =-.632370E-52
  in kB      -5.07650    -3.95061    -4.47491     1.04759     0.02329    -0.07724
  largest force 1.2 meV/Å
```

Less the offset, the relaxed stress is -0.031 0.082 -0.010 0.013 0.012 0.087 GPa, and the opposite strain's 0.045 -0.068 -0.015 -0.002 0.008 -0.105. Half their difference is -0.038 0.075 0.003 0.008 0.002 0.096 GPa. Doubled, that is -0.076 0.149 0.005 0.015 0.005 0.192 GPa, against the whole strain's -0.070 0.147 0.000 0.016 0.006 0.190. The difference has a part of 0.0007 GPa that is common to the three normal stresses, and at most 0.0065 GPa besides. The first is read as noise in the pressure, which any strain would have, and over a normal strain of 1% it is 0.07 GPa in a constant. The second holds noise as well as any curvature, and over the whole strain's smallest component, 1.5%, it is 0.43 GPa.

### The tensor

A least-squares fit of a tensor with the crystal's symmetry to all these stresses has 15 to spare. It leaves at most 0.33 GPa unexplained in a constant, and a standard deviation of 0.20 GPa. With the atoms relaxed it is, in GPa:

```
    57.9     25.7     12.1      1.0      2.4     -4.7
    25.7     56.5      8.9     -2.3      0.3      9.8
    12.1      8.9     24.6     -2.4     -0.3      0.1
     1.0     -2.3     -2.4      8.9     -0.2      1.0
     2.4      0.3     -0.3     -0.2      7.8      0.5
    -4.7      9.8      0.1      1.0      0.5     12.7
```

With the atoms clamped it is:

```
   230.8     65.2     55.4      7.1      0.2    -19.9
    65.2    228.3     58.2     -7.8     -0.8     21.6
    55.4     58.2    212.9      2.3      1.9     -5.0
     7.1     -7.8      2.3     70.0     -2.6     -0.8
     0.2     -0.8      1.9     -2.6     63.6      6.6
   -19.9     21.6     -5.0     -0.8      6.6     77.4
```

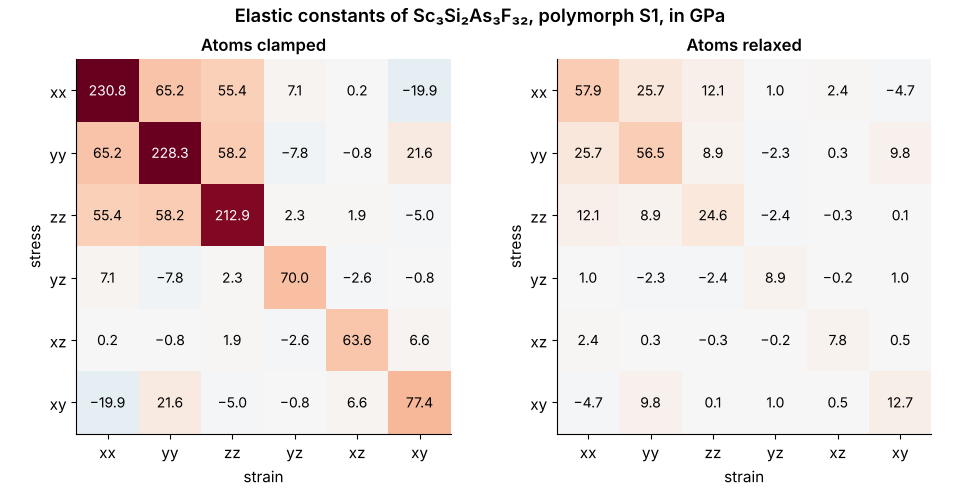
The elastic constants of polymorph S1 in GPa, with the atoms carried along by the strain (left) and after they relax (right). The atoms' own relaxation lowers the six diagonal constants by 75 to 88%.

The error bar of a constant is taken as the root of the summed squares of the fit's scatter, the change with the mesh and the change with the size of the strain, which is √(0.20² + 0.03² + 0.43²) = 0.48 GPa. A constant with an index of 1, 2 or 3 also has the noise in the pressure, which makes √(0.48² + 0.07²) = 0.48 GPa. It covers those alone, as far as the runs here test them. It leaves out the cutoff, the Fourier grids, the limit on forces, the stress left in the unstrained cell, the functional's error and the effect of temperature.

A crystal is mechanically stable if every strain costs energy, which needs all six eigenvalues to be positive in Kelvin's form, where each shear's row and column is multiplied by √2. They are 10.0, 16.0, 18.1, 23.2, 43.4 and 87.0 GPa. It is mechanically stable, since the tensor's least eigenvalue is 10.0 GPa, for a strain in the proportions ε₁ = 0.45, ε₂ = −0.45, ε₃ = −0.26, ε₄ = −0.83, ε₅ = −0.6, ε₆ = 1. This tests uniform strains only. The atoms relax within each strained cell's own size and symmetry, so an unstable vibration need not show.

### A polycrystal's moduli

The compliance is the tensor's inverse. In 1/TPa it is:

```
   29.59   -16.81   -10.08   -13.49   -10.71    25.47
  -16.81    31.66    -1.60    13.34     6.28   -31.93
  -10.08    -1.60    47.61    14.09     5.75    -4.25
  -13.49    13.34    14.09   124.61     8.37   -25.46
  -10.71     6.28     5.75     8.37   132.32   -14.73
   25.47   -31.93    -4.25   -25.46   -14.73   115.50
```

Voigt's bound gives every grain the same strain. With A = C₁₁ + C₂₂ + C₃₃ = 139.0, B = C₁₂ + C₁₃ + C₂₃ = 46.7 and D = C₄₄ + C₅₅ + C₆₆ = 29.4 GPa, the bulk modulus is (A + 2B)/9 = 25.8 GPa and the shear modulus (A − B + 3D)/15 = 12.0 GPa. Reuss's bound gives every grain the same stress. The same sums of the compliance are A′ = 108.86, B′ = -28.49 and D′ = 372.43 per TPa, so the bulk modulus is 1/(A′ + 2B′) = 19.3 GPa and the shear modulus 15/(4A′ − 4B′ + 3D′) = 9.0 GPa.

Hill's means of the two bounds are K = 22.6 GPa and G = 10.5 GPa. Young's modulus is then 9KG/(3K + G) = 27.3 GPa, and Poisson's ratio (3K − 2G)/(6K + 2G) = 0.298. The universal index of anisotropy comes from the ratios of the bounds, as 5 × 12.026/9.000 + 25.827/19.276 − 6 = 2.02, where an isotropic solid has 0.

Pugh's ratio K/G is 2.15. The larger it is, the more easily the crystal shears for its resistance to compression.

### How it depends on direction

Written with four indices, C_ijkl is the entry of Voigt's matrix, and S_ijkl is that of the compliance above, halved for each of its two pairs of indices that is a shear. Along a unit vector n, Young's modulus is 1/(S_ijkl n_i n_j n_k n_l), and the linear compressibility, by which a pressure shortens that direction, is S_ijkk n_i n_j. The shear modulus and Poisson's ratio also depend on a second direction at right angles, so the table has their ranges. The squares of the three sound speeds are the eigenvalues of C_ijkl n_j n_l over the density. The directions are those of the conventional cell.

| direction | Young's modulus (GPa) | linear compressibility (1/TPa) | shear modulus (GPa) | Poisson's ratio | sound speeds (km/s) |
| --- | --- | --- | --- | --- | --- |
| [1 0 0] | 33.8 | 2.69 | 7.1 to 9.3 | 0.20 to 0.71 | 1.59, 2.02, 4.40 |
| [0 1 0] | 56.3 | 9.15 | 5.2 to 9.8 | 0.20 to 0.28 | 1.34, 1.82, 4.66 |
| [0 0 1] | 18.3 | 33.97 | 8.5 to 11.0 | 0.00 to 0.37 | 1.76, 2.03, 2.88 |
| [1 1 0] | 25.4 | 1.40 | 7.0 to 16.4 | 0.22 to 0.75 | 1.59, 2.49, 4.34 |
| [1 −1 0] | 20.6 | 14.92 | 8.3 to 17.5 | 0.01 to 0.69 | 1.68, 2.57, 3.87 |
| [1 0 1] | 22.1 | 19.60 | 9.3 to 11.6 | 0.18 to 0.38 | 1.85, 2.11, 3.64 |
| [1 0 −1] | 20.3 | 33.64 | 5.9 to 9.8 | 0.08 to 0.24 | 1.46, 1.92, 2.90 |
| [0 1 1] | 19.7 | 26.44 | 7.0 to 13.6 | 0.07 to 0.41 | 1.59, 2.07, 3.64 |
| [0 1 −1] | 24.7 | 25.21 | 7.7 to 10.3 | 0.16 to 0.22 | 1.76, 2.03, 3.25 |
| [1 1 1] | 24.6 | 15.70 | 6.6 to 14.6 | 0.24 to 0.37 | 1.61, 2.37, 3.89 |
| [1 1 −1] | 20.1 | 17.62 | 7.9 to 11.5 | 0.19 to 0.46 | 1.85, 2.15, 3.36 |
| [1 −1 1] | 22.7 | 20.41 | 9.1 to 13.8 | 0.01 to 0.52 | 1.77, 2.14, 3.58 |
| [1 −1 −1] | 15.1 | 33.56 | 8.8 to 12.5 | 0.03 to 0.46 | 1.78, 2.16, 3.06 |

Over all directions, given as Cartesian unit vectors, Young's modulus runs from 14.9 GPa along (-0.20, 0.70, 0.69) to 57.9 GPa along (0.36, 0.93, -0.01), and the linear compressibility runs from 0.13 per TPa along (0.90, 0.42, -0.10) to 37.92 per TPa along (-0.02, 0.28, 0.96). The shear modulus runs from 5.2 to 21.5 GPa, and Poisson's ratio from -0.01 to 0.81.

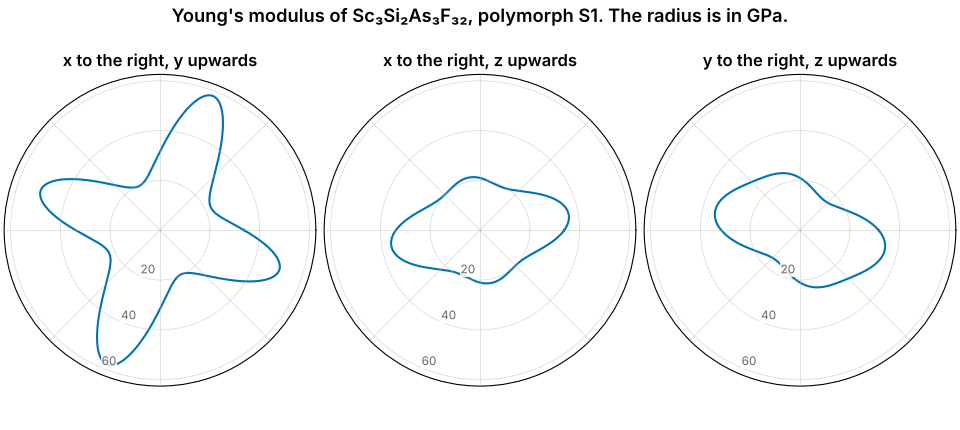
Young's modulus of polymorph S1 along each direction in the three Cartesian planes. An isotropic solid would give three equal circles. Over all directions, in these planes or not, it runs from 14.9 to 57.9 GPa.

### Sound and the Debye temperature

With the standard atomic masses, the cell's 1023.75 u in 563.31 Å³ make a density ρ of 3.018 g/cm³. In a polycrystal the longitudinal speed is √((K + 4G/3)/ρ) = 3.481 km/s and the transverse √(G/ρ) = 1.866 km/s. With these as v_l and v_t, Debye's mean speed is v = [(2/v_t³ + 1/v_l³)/3]^(−1/3) = 2.084 km/s. Averaging the single crystal's own 1/v³ over directions gives 2.017 km/s instead. With 40 atoms in the cell, Debye's wave number is k_D = (6π² N/V)^(1/3) = 1.6141 per Å, and the Debye temperature is ħ k_D v/k_B = 257 K. It governs the lattice's heat capacity at low temperatures, and ignores the optical branches.

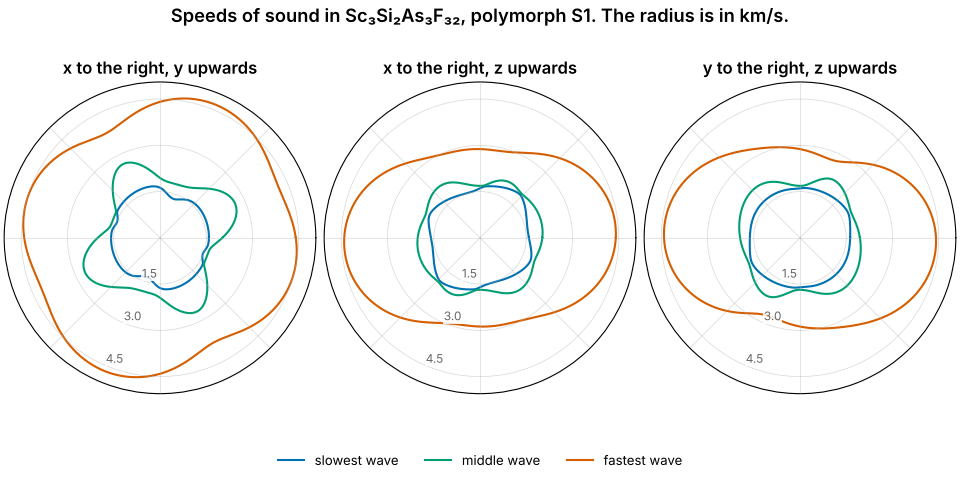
The phase speeds of the three sound waves of polymorph S1 along each direction in the three Cartesian planes. In these planes the slowest falls to 1.34 km/s, and the fastest reaches 4.68 km/s.

For error bars, the working above was repeated on 1,000 tensors. In each, every independent constant was shifted by a Gaussian draw with a standard deviation of 0.48 GPa. The noise in the pressure, 0.07 GPa, was drawn once for all the constants whose indices are both at most 3, and separately for each that has one such index. Half the range that holds the middle 68% of the results gives K = 22.6 ± 0.3 GPa, G = 10.5 ± 0.3 GPa, a Young's modulus of 27.3 ± 0.6 GPa, a Poisson's ratio of 0.298 ± 0.005, a longitudinal speed of 3.48 ± 0.02 km/s, a transverse speed of 1.87 ± 0.02 km/s and a Debye temperature of 257 ± 3 K. These leave out the uncertainty of Hill's mean itself, which the bounds put within ±3.3 GPa for K and ±1.5 GPa for G.

### Films

A film that is held to a substrate has an equal strain e in its plane and no stress on its faces. Its energy per volume is M e², where M is the plane's biaxial modulus, and its strain along the normal is proportional to e. The tensor gives these for the low-index planes:

| plane | biaxial modulus (GPa) | normal strain over e | energy at a misfit of 2% (meV/atom) |
| --- | --- | --- | --- |
| (1 0 0) | 44.4 | -0.59 | 1.6 |
| (0 1 0) | 38.1 | -0.76 | 1.3 |
| (0 0 1) | 73.4 | -0.87 | 2.6 |
| (1 1 0) | 20.5 | -1.06 | 0.7 |
| (1 0 1) | 44.5 | -0.63 | 1.6 |
| (1 0 −1) | 46.6 | -0.81 | 1.6 |
| (1 −1 0) | 29.5 | -0.99 | 1.0 |
| (0 1 1) | 38.2 | -1.05 | 1.3 |
| (0 1 −1) | 43.6 | -0.78 | 1.5 |
| (1 1 1) | 26.0 | -0.78 | 0.9 |
| (1 1 −1) | 25.9 | -1.07 | 0.9 |
| (1 −1 1) | 31.0 | -0.95 | 1.1 |
| (1 −1 −1) | 32.3 | -1.11 | 1.1 |

### How far to trust it

These are the constants of a perfect crystal at 0 K without vibrations. Warming usually softens a crystal, and pores soften a polycrystal much more. No error bar here covers the functional's own error. The cell has no centre of inversion, so a strain may polarise it. These constants are at zero electric field, and the sound speeds leave out the stiffening that such a polarisation would bring.

## Ideal strength of Sc3Si2As3F32, polymorph S1

The ideal strength is the highest stress that a perfect crystal bears before it gives way. A real one fails at its flaws far sooner, but the ideal strength sets the limit, and shows which bonds go first and whether shear or tension is the easier way to fail.

The settings and the unstrained structure are those of the elastic constants: VASP with plane waves up to 600 eV and r²SCAN+rVV10, in a cell of 40 atoms with a 3×3×2 k-mesh. There is no spin polarisation or spin–orbit coupling. A load is applied in steps, each to the last one's relaxed cell. One strain is imposed, and the other five and the atoms relax until those stresses match the unstrained cell's, to forces under 10 meV/Å, or 20 after eight points. A relaxation starts from a guess in the open learned potential PET-OMat, where that stays near the start. That guess could break a bond too soon, so where the stress falls by over 3% straight after its highest, the step is done again without it. A load ends once its stress has fallen by about 2% from its highest, or after twelve steps, or at a step that doesn't settle. So only the first peak is found, which may be a slip or a change of structure rather than a fracture. The first pull is across the most widely spaced planes. The shear slides the most widely spaced planes along their shortest repeat, in one sense only. The cell keeps whatever symmetry the load leaves it, so a weaker way of failing that breaks that symmetry, or needs a larger cell, would be missed. The numbers of k-points and of points in the Fourier grids stay as they were, so along a stretch the k-mesh gets finer and the grids coarser.

For each point the listings have VASP's last cycle, its energy in eV and its stress, and then the largest force. The stress is in kbar, in the order xx, yy, zz, xy, yz, zx, and is positive in compression. In the tables it is multiplied by −0.1 and resolved on the load. It is the true stress, and the strain is the engineering one. Normal stresses first have the finite basis's offset taken off, which is 0.463 GPa, with tension positive, times the unstrained volume over the cell's own. The unstrained cell keeps a stress of 0.009 0.007 -0.011 0.004 0.009 -0.013 GPa, with tension positive and in the order xx, yy, zz, yz, xz, xy. Indices are the conventional cell's, and Cartesian directions refer to the frame that has x along a and y in the plane of a and b. The unstrained cell's last point was:

```
DAV:  14    -0.315928138733E+03   -0.10623E-08   -0.38340E-09  2152   0.674E-04
   1 F= -.31592814E+03 E0= -.31592814E+03  d E =-.318718E-54
  in kB      -4.72130    -4.70151    -4.51193     0.12847    -0.04279    -0.08741
```

Gaps are followed on the k-mesh alone, whose points are in the calculated cell's reciprocal vectors, so the true one may be smaller.

The levels, in eV, are:

```
on the mesh  k = 0.0000 0.0000 0.0000  highest filled -3.0757  lowest empty 3.0925
```

The gap is 3.0925 − (-3.0757) = 6.1682 eV.

### The pull across (0 0 1)

In Cartesian axes the pull is along (0.00, 0.00, 1.00). Each step adds a strain of 4% to the last cell. Step 3, where the stress falls, started without a guess.

Step 1:

```
point 1
DAV:  13    -0.315378046181E+03   -0.59578E-06   -0.22404E-06  2640   0.153E-02
   1 F= -.31537805E+03 E0= -.31537805E+03  d E =-.991668E-47
  in kB     -23.81077   -24.79490   -79.21779     1.74267    -0.68551    -0.57834
  largest force 1986.4 meV/Å
point 2
DAV:  16    -0.315865974721E+03    0.30065E-06   -0.10871E-06  2576   0.129E-02
   1 F= -.31586597E+03 E0= -.31586597E+03  d E =-.946920E-46
  in kB      -5.76287    -4.39811   -10.89408     0.07923     1.24417    -0.44717
  largest force 372.2 meV/Å
point 3
DAV:  16    -0.315880879480E+03    0.31626E-06   -0.12111E-06  2560   0.995E-03
   1 F= -.31588088E+03 E0= -.31588088E+03  d E =-.926304E-50
  in kB      -5.42106    -5.31877   -10.78037    -0.01589    -0.12105     0.44918
  largest force 190.8 meV/Å
point 4
DAV:  12    -0.315883898786E+03    0.70129E-06   -0.22161E-06  2768   0.124E-02
   1 F= -.31588390E+03 E0= -.31588390E+03  d E =-.429837E-48
  in kB      -4.05540    -4.17569   -10.45501     0.00039    -0.15657    -0.11873
  largest force 64.7 meV/Å
point 5
DAV:   8    -0.315884676079E+03   -0.60981E-06   -0.10030E-05  4472   0.271E-02
   1 F= -.31588468E+03 E0= -.31588468E+03  d E =-.120593E-48
  in kB      -4.85139    -4.68006   -10.29944     0.19644     0.07581    -0.14430
  largest force 54.5 meV/Å
point 6
DAV:  14    -0.315883976775E+03   -0.61632E-06   -0.30471E-07  2496   0.589E-03
   1 F= -.31588398E+03 E0= -.31588398E+03  d E =-.439317E-49
  in kB      -5.86720    -5.37863    -9.73481     0.19717     0.09490    -0.06517
  largest force 124.7 meV/Å
point 7
DAV:  11    -0.315885229798E+03   -0.12843E-05   -0.15049E-06  2664   0.172E-02
   1 F= -.31588523E+03 E0= -.31588523E+03  d E =-.642001E-49
  in kB      -4.71769    -4.57421    -9.71920     0.06145     0.01123    -0.05566
  largest force 13.1 meV/Å
point 8
DAV:   7    -0.315885295032E+03    0.82366E-06   -0.92139E-06  3944   0.242E-02
   1 F= -.31588530E+03 E0= -.31588530E+03  d E =-.484427E-49
  in kB      -4.91915    -4.93847    -9.91770     0.05986    -0.03978    -0.07666
  largest force 17.7 meV/Å
point 9
DAV:  12    -0.315883132057E+03   -0.55072E-07   -0.10195E-06  2576   0.121E-02
   1 F= -.31588313E+03 E0= -.31588313E+03  d E =-.465876E-51
  in kB      -4.43873    -4.88114    -9.54309     0.03301    -0.14699    -0.07905
  largest force 106.6 meV/Å
point 10
DAV:  10    -0.315885285033E+03    0.37572E-06   -0.28535E-06  3016   0.207E-02
   1 F= -.31588529E+03 E0= -.31588529E+03  d E =-.114046E-50
  in kB      -4.36449    -4.38717    -9.48151     0.14977    -0.08654    -0.08327
  largest force 12.1 meV/Å
```

The last point's cell, positions and forces are:

```
  volume of cell :      580.63
      direct lattice vectors                 reciprocal lattice vectors
     7.248259308 -0.016784235 -0.008696727     0.137818951 -0.043407897 -0.037248145
     2.320813905  7.337280775  0.036410181     0.000290901  0.136300498 -0.020602839
     3.467072821  1.642373955 10.914270664     0.000108847 -0.000489289  0.091662214

 POSITION                                       TOTAL-FORCE (eV/Angst)
 -----------------------------------------------------------------------------------
      7.70962      6.50827      8.65579        -0.001381     -0.006777      0.006274
      4.44666      7.08236      1.69622        -0.005635      0.002185      0.000197
      8.75195      4.02855      7.32190         0.000716      0.001796      0.001909
      7.00077      4.43572      4.35573        -0.000150      0.000566      0.001984
      6.91622      8.25950      7.19204        -0.000797     -0.000319     -0.003747
      4.57984      3.26236      5.54272         0.000225     -0.000973     -0.000824
      6.03804      6.79334      4.66623         0.000546     -0.000075     -0.001487
      3.82863      1.96832      3.26606        -0.000130     -0.001872      0.000847
      6.46913      4.82189      6.60253        -0.000356     -0.000015      0.001360
      7.79732      4.80365      0.42671         0.005470      0.000583     -0.005338
      9.31162      3.79544      4.87621         0.001321     -0.000239     -0.000041
      8.48524      5.91635      5.75443        -0.000039     -0.000366      0.003329
      3.43319      6.32730      4.13658         0.000257      0.000164      0.000947
      9.13401      7.10408      1.82306        -0.000306      0.003966     -0.000603
      0.83515      1.71416      0.67786        -0.001948      0.000082      0.001373
      8.20589      1.37915      3.20051        -0.000611     -0.003034     -0.011708
      5.59970      5.11681      9.85449         0.002563     -0.002505      0.002439
     11.70579      7.16506      8.92481         0.000783      0.001459      0.000413
      7.35756      2.59642      5.89128        -0.000478      0.000843      0.002872
      3.94540      6.01452      6.44339        -0.000767     -0.001071     -0.000088
      6.03835      0.84875      4.73522         0.001211     -0.000952     -0.001086
      2.22543      1.22391      5.71362         0.000131     -0.000170      0.000029
      4.66003      4.33813      3.06628         0.000524     -0.000047     -0.002302
      2.68991      3.59141      1.87316        -0.002396     -0.001684     -0.005899
      5.89713      2.51455      2.10574         0.001943      0.000567     -0.004208
      3.94521      1.73764      0.78257         0.000859     -0.000004     -0.004811
      4.76122      4.14061      0.58688         0.001810      0.000904     -0.003548
     10.33535      5.07279      9.39219         0.000558     -0.001107      0.000570
      6.69830      8.50746      9.72492        -0.007428      0.000882      0.008787
      9.36823      7.81970      7.47256         0.003233      0.000408      0.000303
      9.18308      8.05186      9.94404         0.002773     -0.001443      0.002977
      6.00908      2.48245      8.37158         0.003508      0.003440      0.002239
      0.86148      0.64522      1.80857         0.003091      0.001687      0.011031
     11.53359      5.94255      9.88910        -0.007669      0.003467      0.001104
     10.08362      7.53952      5.58477        -0.000436     -0.001278     -0.004503
      4.93269      5.15245      4.94163        -0.001837      0.000062      0.001606
      4.16120      1.33908      5.18626        -0.001465      0.002382      0.003403
      7.96547      4.22882      5.84465        -0.000622     -0.000109     -0.005936
      8.02390      8.17489      8.71562         0.003377     -0.001240     -0.008582
      4.30098      3.04953      1.79019        -0.000449     -0.000164      0.008717
 -----------------------------------------------------------------------------------
    total drift:                               -0.001237      0.003200     -0.002230
```

The levels, in eV, are:

```
on the mesh  k = 0.0000 0.0000 0.0000  highest filled -3.3071  lowest empty 2.8410
```

The gap is 2.8410 − (-3.3071) = 6.1481 eV.

Step 2:

```
point 1
DAV:  13    -0.315268507554E+03    0.23698E-07   -0.15367E-06  2640   0.128E-02
   1 F= -.31526851E+03 E0= -.31526851E+03  d E =-.562645E-12
  in kB     -22.28878   -24.35726   -80.50045     1.97271    -0.76866    -0.94066
  largest force 1911.0 meV/Å
point 2
DAV:  16    -0.315769219171E+03   -0.27707E-07   -0.92479E-07  2640   0.963E-03
   1 F= -.31576922E+03 E0= -.31576922E+03  d E =-.351881E-13
  in kB      -5.74957    -3.96582   -13.41665     0.11323     1.00408    -0.47392
  largest force 332.0 meV/Å
point 3
DAV:  15    -0.315786688011E+03   -0.18177E-05   -0.20790E-06  2632   0.160E-02
   1 F= -.31578669E+03 E0= -.31578669E+03  d E =-.519316E-46
  in kB      -5.37576    -4.88240   -12.13555    -0.24918    -0.51248     0.37944
  largest force 214.9 meV/Å
point 4
DAV:  10    -0.315790605110E+03    0.93030E-06   -0.14787E-05  5488   0.291E-02
   1 F= -.31579061E+03 E0= -.31579061E+03  d E =-.125138E-45
  in kB      -3.75964    -4.24307   -11.60356    -0.04159    -0.02180    -0.20511
  largest force 86.7 meV/Å
point 5
DAV:  12    -0.315791828958E+03   -0.16802E-05   -0.20403E-06  2872   0.112E-02
   1 F= -.31579183E+03 E0= -.31579183E+03  d E =-.116731E-46
  in kB      -4.68228    -4.54872   -11.31403     0.25160     0.14243    -0.16062
  largest force 55.2 meV/Å
point 6
DAV:  12    -0.315791781162E+03   -0.41081E-06   -0.66559E-06  3896   0.135E-02
   1 F= -.31579178E+03 E0= -.31579178E+03  d E =-.382029E-46
  in kB      -5.42569    -4.91666   -11.24975     0.02348    -0.06943    -0.03805
  largest force 69.7 meV/Å
point 7
DAV:   8    -0.315792218461E+03    0.95522E-06   -0.96624E-06  4272   0.268E-02
   1 F= -.31579222E+03 E0= -.31579222E+03  d E =-.859779E-47
  in kB      -4.59060    -4.43041   -10.80076     0.01387    -0.11697    -0.07578
  largest force 29.1 meV/Å
point 8
DAV:   9    -0.315792471235E+03   -0.63193E-06   -0.38610E-06  2832   0.197E-02
   1 F= -.31579247E+03 E0= -.31579247E+03  d E =-.877585E-47
  in kB      -4.11995    -4.25338   -10.69532     0.12772    -0.06722    -0.10540
  largest force 22.2 meV/Å
point 9
DAV:  10    -0.315792254821E+03   -0.88563E-07   -0.16914E-06  2592   0.136E-02
   1 F= -.31579225E+03 E0= -.31579225E+03  d E =-.123267E-46
  in kB      -4.40922    -4.39009   -10.80867     0.15135    -0.06109    -0.09892
  largest force 9.5 meV/Å
```

The last point's cell, positions and forces are:

```
  volume of cell :      599.27
      direct lattice vectors                 reciprocal lattice vectors
     7.189257227 -0.041558127 -0.036196504     0.138672810 -0.042729547 -0.035079134
     2.276730210  7.334058526  0.066694199     0.000684797  0.136324032 -0.020504431
     3.390813313  1.689562548 11.346328136     0.000438362 -0.000937632  0.088142858

 POSITION                                       TOTAL-FORCE (eV/Angst)
 -----------------------------------------------------------------------------------
      7.53493      6.52952      8.91405         0.000814     -0.003363     -0.001927
      4.27617      7.05412      1.81536         0.000994     -0.000841     -0.004100
      8.67019      4.08095      7.55618         0.002588     -0.000187     -0.000830
      6.90956      4.43010      4.58436        -0.000667      0.000483      0.001683
      6.83477      8.27032      7.38416        -0.002244      0.002742     -0.006382
      4.53559      3.27733      5.71568        -0.000442      0.000464      0.000928
      5.97358      6.80550      4.86064         0.001182      0.000516      0.002223
      3.80246      2.00837      3.43606        -0.003189     -0.000852      0.003795
      6.37573      4.83593      6.82733         0.002062     -0.000005     -0.001142
      7.76940      4.78371      0.33857         0.002675     -0.000466     -0.004971
      9.22442      3.82798      5.11169         0.000159     -0.000656     -0.001870
      8.37094      5.94259      5.97105         0.000889     -0.000504     -0.002633
      3.36855      6.40157      4.37412         0.001063      0.000649      0.002141
      8.92274      7.15456      2.05809        -0.006940     -0.006174     -0.001951
      0.72749      1.68154      0.74733        -0.002144      0.000475     -0.004567
      8.17273      1.43667      3.25173        -0.001416     -0.001053     -0.003436
      5.50611      5.03973     10.30515        -0.000857     -0.000086     -0.003066
     11.54519      6.99635      9.21262         0.002241      0.004499     -0.002811
      7.29482      2.60670      6.14866         0.000170      0.001878      0.000189
      3.88878      6.00510      6.67415         0.000796      0.000045     -0.001158
      6.02084      0.88083      4.90941        -0.000638      0.000644      0.000740
      2.20287      1.24305      5.89423         0.000441      0.000310     -0.000662
      4.55291      4.40102      3.24170         0.000157     -0.000263      0.000897
      2.63327      3.58859      2.00548        -0.003062      0.000713     -0.000256
      5.86939      2.61911      2.30328        -0.002918     -0.001962      0.001654
      3.96048      1.76210      0.96231        -0.003112      0.000741      0.001465
      4.70739      4.18950      0.75123         0.000447     -0.002501      0.002117
     10.16752      4.96592      9.86649        -0.002819      0.004184     -0.002762
      6.52961      8.57741      9.90095         0.002780     -0.004295      0.003219
      9.25788      7.78917      7.74930        -0.000195      0.002787      0.002446
      8.99977      8.05773     10.21873         0.003377     -0.000897      0.000980
      5.96298      2.48968      8.56336        -0.000001     -0.001686      0.005293
      0.78182      0.67743      1.93767         0.003240      0.002110     -0.001410
     11.38769      5.85258     10.27144        -0.000491      0.002398      0.003256
      9.96467      7.51815      5.85640         0.002040     -0.002342     -0.002704
      4.84967      5.17757      5.13206        -0.000605      0.001285      0.004022
      4.13439      1.35651      5.34356         0.001200      0.000496      0.007352
      7.87123      4.24430      6.08022         0.000310      0.000468      0.000868
      7.88190      8.19195      8.95372         0.001292     -0.000933      0.000487
      4.26108      3.09662      1.95868         0.000826      0.001178      0.002884
 -----------------------------------------------------------------------------------
    total drift:                                0.001140      0.001819     -0.002008
```

The levels, in eV, are:

```
on the mesh  k = 0.0000 0.0000 0.5000  highest filled -3.5463  lowest empty 2.6432
on the mesh  k = 0.0000 0.0000 0.0000  highest filled -3.5464  lowest empty 2.6018
```

The gap is 2.6018 − (-3.5463) = 6.1481 eV.

Step 3:

```
point 1
DAV:  12    -0.315156569305E+03   -0.19630E-05   -0.13179E-06  2648   0.118E-02
   1 F= -.31515657E+03 E0= -.31515657E+03  d E =-.208062E-41
  in kB     -21.24293   -24.00451   -78.63597     2.07678    -0.46937    -1.53960
  largest force 1825.0 meV/Å
point 2
DAV:  15    -0.315669091848E+03    0.26697E-06   -0.18023E-06  2616   0.170E-02
   1 F= -.31566909E+03 E0= -.31566909E+03  d E =-.343041E-45
  in kB      -5.22943    -3.93981   -14.01105     0.20578     0.97859    -0.43628
  largest force 261.6 meV/Å
point 3
DAV:  16    -0.315687481594E+03    0.50495E-06   -0.92321E-07  2632   0.105E-02
   1 F= -.31568748E+03 E0= -.31568748E+03  d E =-.139326E-11
  in kB      -4.36967    -4.24769   -10.44316    -0.10978    -0.46562     0.25830
  largest force 160.3 meV/Å
point 4
DAV:  13    -0.315691818172E+03   -0.42305E-06   -0.93102E-07  2584   0.115E-02
   1 F= -.31569182E+03 E0= -.31569182E+03  d E =-.668582E-12
  in kB      -3.98460    -4.21766   -10.96149     0.04594    -0.13750    -0.09576
  largest force 87.3 meV/Å
point 5
DAV:  12    -0.315693675684E+03   -0.90213E-06   -0.16527E-06  2648   0.876E-03
   1 F= -.31569368E+03 E0= -.31569368E+03  d E =-.137620E-13
  in kB      -4.32363    -4.28909   -10.93681     0.20237     0.26851    -0.23183
  largest force 60.3 meV/Å
point 6
DAV:  15    -0.315695341731E+03    0.38199E-06   -0.92081E-07  2616   0.109E-02
   1 F= -.31569534E+03 E0= -.31569534E+03  d E =-.518235E-14
  in kB      -4.72823    -4.60580   -10.24659     0.03944     0.27246    -0.18639
  largest force 62.9 meV/Å
point 7
DAV:  13    -0.315696292694E+03    0.11010E-05   -0.94889E-07  2456   0.107E-02
   1 F= -.31569629E+03 E0= -.31569629E+03  d E =-.164000E-13
  in kB      -4.30086    -4.35486    -9.33313    -0.01933    -0.00886    -0.10794
  largest force 29.0 meV/Å
point 8
DAV:  16    -0.315697603364E+03   -0.19268E-05   -0.66996E-07  2608   0.846E-03
   1 F= -.31569760E+03 E0= -.31569760E+03  d E =-.785583E-13
  in kB      -4.30972    -4.56020    -9.44937    -0.05333    -0.28689     0.02288
  largest force 78.1 meV/Å
point 9
DAV:  17    -0.315697813198E+03   -0.98373E-06   -0.23248E-07  2408   0.515E-03
   1 F= -.31569781E+03 E0= -.31569781E+03  d E =-.628267E-13
  in kB      -4.12969    -4.24029    -9.42394     0.21414    -0.16221    -0.01985
  largest force 33.4 meV/Å
point 10
DAV:  15    -0.315698965042E+03    0.12365E-05   -0.94051E-07  2456   0.111E-02
   1 F= -.31569897E+03 E0= -.31569897E+03  d E =-.497470E-13
  in kB      -4.42190    -4.19081    -9.73911     0.25631     0.06543     0.08293
  largest force 29.1 meV/Å
point 11
DAV:  10    -0.315699157632E+03    0.18940E-05   -0.27717E-06  2832   0.145E-02
   1 F= -.31569916E+03 E0= -.31569916E+03  d E =-.402341E-13
  in kB      -4.31606    -4.15634    -9.51320     0.18554     0.04278    -0.04681
  largest force 18.4 meV/Å
```

The last point's cell, positions and forces are:

```
  volume of cell :      622.39
      direct lattice vectors                 reciprocal lattice vectors
     7.178239155 -0.052506727 -0.065099753     0.138707398 -0.042004470 -0.032559383
     2.262364800  7.335226783  0.174893370     0.000801168  0.136601981 -0.021836423
     3.339081289  1.868915739 11.813874283     0.000752480 -0.002253728  0.084790088

 POSITION                                       TOTAL-FORCE (eV/Angst)
 -----------------------------------------------------------------------------------
      7.48073      6.54318      9.19658        -0.000036     -0.003054     -0.003363
      4.24194      7.18734      2.14509         0.008291     -0.004264     -0.006173
      8.63370      4.14741      7.81557         0.000213     -0.001196      0.002087
      6.86038      4.51086      4.85066         0.002556     -0.001068     -0.002418
      6.78753      8.30598      7.68410         0.001548      0.000658      0.004579
      4.50059      3.34349      5.95056        -0.001087      0.001591      0.000885
      5.92585      6.88732      5.14452        -0.000208     -0.002236     -0.001633
      3.76262      2.11427      3.64929         0.002725     -0.004515      0.009459
      6.33184      4.89208      7.09850        -0.000606      0.000557     -0.002310
      7.90314      4.92145      0.19916         0.003686      0.002136      0.002871
      9.17979      3.91467      5.36632        -0.001955     -0.001888      0.000022
      8.31666      6.01654      6.24321        -0.001163     -0.002839     -0.003172
      3.31898      6.49832      4.67392        -0.002821      0.001696      0.003141
      8.87416      7.26431      2.35976        -0.008183     -0.001390     -0.001040
      7.87280      1.75250      0.90664        -0.000615      0.001821     -0.001486
      8.13619      1.54415      3.44925         0.003497      0.011216      0.014104
      5.42773      5.12832     10.76788        -0.002133      0.001914      0.000394
     11.47748      6.98691      9.47218         0.000100     -0.005217      0.008201
      7.26453      2.67309      6.39866         0.000349      0.005255      0.004914
      3.85062      6.05978      6.96164         0.001047     -0.000943     -0.002151
      5.99400      0.96883      5.10832        -0.000590     -0.000498      0.000435
      2.17581      1.31300      6.10939        -0.001187     -0.000212      0.000136
      4.49859      4.51276      3.49582        -0.001803     -0.002190     -0.003698
      2.61466      3.69869      2.20373        -0.004371      0.002179      0.001455
      5.84979      2.74787      2.56863        -0.001785     -0.003692      0.001459
      3.97773      1.89198      1.17634        -0.001426     -0.001096      0.001093
      4.71532      4.32413      1.00443        -0.001561      0.002367     -0.000172
     10.05886      5.12852     10.45996        -0.013728     -0.006812     -0.003921
      6.46516      8.57503     10.19899         0.001002     -0.000271      0.000055
      9.20470      7.82298      8.05241         0.000750      0.001776      0.001301
      8.93790      8.05513     10.52792         0.000974      0.000539     -0.000429
      5.92136      2.50727      8.78974         0.002292      0.006346     -0.003045
      0.75599      0.80152      2.16250         0.000187     -0.005170     -0.011039
     11.34130      5.99259     10.67571         0.011928      0.008075     -0.006073
      9.91501      7.57543      6.15458        -0.001784      0.000890     -0.001574
      4.80151      5.25590      5.40066        -0.003287      0.004593      0.007209
      4.10434      1.42856      5.54529        -0.002694      0.005677     -0.013094
      7.82649      4.31384      6.34314        -0.000256     -0.002585     -0.000779
      7.82508      8.20537      9.25915         0.001987     -0.001042     -0.001516
      4.24624      3.21876      2.19146         0.010148     -0.007108      0.005284
 -----------------------------------------------------------------------------------
    total drift:                                0.002278      0.015247      0.011093
```

The levels, in eV, are:

```
on the mesh  k = 0.0000 0.0000 0.5000  highest filled -3.8254  lowest empty 2.3682
on the mesh  k = 0.0000 0.0000 0.0000  highest filled -3.8256  lowest empty 2.3373
```

The gap is 2.3373 − (-3.8254) = 6.1627 eV.

The table follows the longest of each kind of bond that the unstrained crystal has, which are the contacts within 1.2 times an atom's nearest distance and under 1 Å longer than the sum of the covalent radii, or else under 1.1 times that sum, counting only a cation's distances to anions. Together, the steps are:

| strain (%) | stress (GPa) | energy (meV/atom) | volume (Å³/atom) | space group | gap on the mesh (eV) | longest As–F (Å) | longest Sc–F (Å) | longest Si–F (Å) |
| --- | --- | --- | --- | --- | --- | --- | --- | --- |
| 0.00 | -0.011 | 0.00 | 14.083 | P1 | 6.168 | 1.887 | 2.476 | 1.601 |
| 4.00 | 0.499 | 1.07 | 14.516 | P1 | 6.148 | 1.890 | 2.663 | 1.592 |
| 8.16 | 0.646 | 3.40 | 14.982 | P1 | 6.148 | 1.891 | 2.871 | 1.583 |
| 12.51 | 0.533 | 5.72 | 15.560 | P1 | 6.163 | 1.892 | 2.887 | 1.581 |

In the relaxed steps the other five stresses stay within 0.022 GPa of the unstrained cell's. The first step's rise in stress over its strain is 12.8 GPa, where the elastic tensor, calculated separately, gives 21.0 for a very small one. The work of a step is the mean of stress times volume at its two ends, times its logarithmic strain, summed over the components. Up to step 2 that comes to 3.0 meV per atom, against a rise in energy of 3.4.

The highest stress is 0.65 GPa, at step 2, so the peak lies at a strain between 4.0 and 12.5%. If the curve bends downwards, no step rises by more than the one before it, so the peak is at most 2 × 0.499 − (-0.011) = 1.01 GPa. The strength is then 0.65 to 1.01 GPa. At step 3 the bond that has stretched most in proportion, which need not be the longest, is Sc–F, from 2.48 Å at rest to 2.89.

### The shear on (0 0 −1) along [1 0 0]

In Cartesian axes the plane's normal is (0.00, 0.00, -1.00), and the side that it faces slides along (1.00, 0.00, 0.00). Each step adds a strain of 5.3% to the last cell.

Step 1:

```
point 1
DAV:  10    -0.315611292055E+03    0.14906E-06   -0.97549E-06  4192   0.231E-02
   1 F= -.31561129E+03 E0= -.31561129E+03  d E =-.461377E-34
  in kB      -3.59306    -4.53708    -1.22655     3.29809    -1.14596    33.74714
  largest force 1471.2 meV/Å
point 2
DAV:  13    -0.315873878659E+03   -0.38672E-07   -0.19389E-06  2712   0.176E-02
   1 F= -.31587388E+03 E0= -.31587388E+03  d E =-.452743E-11
  in kB      -4.99879    -4.91253    -3.10158     0.12171     0.03183     5.00120
  largest force 301.2 meV/Å
point 3
DAV:  11    -0.315876777352E+03   -0.79028E-06   -0.49359E-06  3320   0.276E-02
   1 F= -.31587678E+03 E0= -.31587678E+03  d E =-.257203E-53
  in kB      -2.75940    -4.00315    -2.77263    -0.62065     0.07436     3.85010
  largest force 210.5 meV/Å
point 4
DAV:  10    -0.315887017445E+03   -0.12599E-05   -0.18375E-05  5680   0.274E-02
   1 F= -.31588702E+03 E0= -.31588702E+03  d E =-.117362E-47
  in kB      -4.00215    -4.55920    -4.50101     0.01989     0.09654     4.70396
  largest force 82.0 meV/Å
point 5
DAV:  12    -0.315886984159E+03    0.55436E-07   -0.15171E-06  2640   0.147E-02
   1 F= -.31588698E+03 E0= -.31588698E+03  d E =-.330215E-13
  in kB      -5.94454    -5.19725    -5.10833     0.11176    -0.28817     4.44256
  largest force 100.6 meV/Å
point 6
DAV:  11    -0.315889399646E+03   -0.15977E-05   -0.24442E-06  3048   0.161E-02
   1 F= -.31588940E+03 E0= -.31588940E+03  d E =-.181568E-46
  in kB      -4.75519    -4.57974    -4.38996     0.14571     0.00989     4.32762
  largest force 16.4 meV/Å
point 7
DAV:  10    -0.315889946981E+03    0.27616E-06   -0.70288E-06  4016   0.176E-02
   1 F= -.31588995E+03 E0= -.31588995E+03  d E =-.498999E-45
  in kB      -5.21848    -4.95247    -4.73784     0.08729     0.03855     4.10577
  largest force 42.9 meV/Å
point 8
DAV:   9    -0.315890110157E+03   -0.18893E-05   -0.41864E-06  3152   0.170E-02
   1 F= -.31589011E+03 E0= -.31589011E+03  d E =-.134330E-13
  in kB      -5.04159    -4.93089    -4.72533     0.12467    -0.03887     4.14346
  largest force 27.8 meV/Å
point 9
DAV:   7    -0.315890091392E+03    0.18028E-05   -0.17624E-05  5472   0.267E-02
   1 F= -.31589009E+03 E0= -.31589009E+03  d E =-.114243E-45
  in kB      -4.74996    -4.70772    -4.58718     0.12758    -0.04866     4.13473
  largest force 12.1 meV/Å
```

The last point's cell, positions and forces are:

```
  volume of cell :      565.22
      direct lattice vectors                 reciprocal lattice vectors
     7.326544240  0.014680481 -0.002412655     0.136568255 -0.044276676 -0.031764812
     2.377690329  7.339766403 -0.008293434    -0.000279877  0.136311643 -0.020479356
     2.959849045  1.585837119 10.514963145     0.000031115  0.000097353  0.095079127

 POSITION                                       TOTAL-FORCE (eV/Angst)
 -----------------------------------------------------------------------------------
      7.45811      6.49166      8.35974        -0.000594     -0.001724      0.000431
      4.43455      7.15091      1.63753        -0.005437     -0.002852     -0.004446
      8.55574      3.90645      7.09504        -0.001350     -0.001395     -0.000862
      6.83864      4.41670      4.13913         0.000560      0.000078      0.000813
      6.68992      8.26734      6.94212         0.001909     -0.000527     -0.000944
      4.35095      3.23442      5.35032        -0.000042     -0.000948      0.000641
      5.84596      6.75840      4.44933         0.001048     -0.001054      0.000677
      3.63738      1.94390      3.05799         0.001501     -0.003222     -0.001370
      6.29628      4.76400      6.38569        -0.000306     -0.001423     -0.000186
      7.89841      4.80493      0.47284        -0.003331     -0.000157     -0.002692
      9.13688      3.72325      4.64830         0.000628      0.000381      0.000304
      8.34705      5.84225      5.56885        -0.000426     -0.001057      0.000916
      3.21966      6.24732      3.94509         0.001143      0.001444      0.000748
      9.19348      7.10236      1.51461        -0.008532      0.004541      0.007339
      0.77244      1.78588      0.63308        -0.004547      0.000666     -0.002779
      8.01566      1.34433      3.13661         0.005247      0.003877     -0.000017
      5.15439      5.16557      9.39958         0.002849      0.001067      0.002587
     11.45143      7.38007      8.70252         0.002658      0.003701      0.001076
      7.14886      2.54101      5.63190         0.000346     -0.001966     -0.000947
      3.75413      6.02538      6.25365         0.000556     -0.000196      0.000255
      5.78903      0.77416      4.57315         0.001925     -0.000760     -0.001382
      1.97347      1.17839      5.52575         0.001455     -0.000083      0.000629
      4.55679      4.30001      2.90149        -0.000754     -0.002253      0.002716
      2.63781      3.61329      1.63615        -0.001167     -0.000369      0.001769
      5.78399      2.42542      2.02021        -0.000655      0.000201     -0.001447
      3.88573      1.72707      0.58024        -0.000769      0.002432     -0.001669
      4.79536      4.09578      0.44737        -0.001225      0.003902      0.002419
      9.99765      5.28074      8.86552        -0.000069      0.003392     -0.006360
      6.45943      8.48300      9.45202        -0.002918      0.000411      0.001954
      9.14917      7.80584      7.21646         0.002731     -0.001133     -0.000812
      8.93219      7.99976      9.69382        -0.000175     -0.001621     -0.000556
      5.74377      2.45732      8.17885         0.002826      0.000494     -0.000900
      0.74392      0.64990      1.69455         0.001043      0.000012      0.000009
     11.19218      6.05821      9.50167        -0.000313     -0.002322      0.001931
      9.94328      7.55315      5.34895        -0.000006     -0.001603     -0.001614
      4.74846      5.12479      4.77886        -0.000238      0.000183     -0.000261
      3.90953      1.31130      4.98031        -0.001572      0.000427      0.001479
      7.79539      4.17194      5.61538         0.000114     -0.000673      0.001150
      7.79378      8.15149      8.44880         0.004758      0.001000     -0.000011
      4.22942      3.01918      1.61633         0.001126     -0.000874     -0.000587
 -----------------------------------------------------------------------------------
    total drift:                                0.004969     -0.002262     -0.023927
```

The levels, in eV, are:

```
on the mesh  k = 0.0000 0.0000 0.0000  highest filled -3.0972  lowest empty 3.0600
```

The gap is 3.0600 − (-3.0972) = 6.1572 eV.

Step 2:

```
point 1
DAV:  11    -0.315490037174E+03    0.14655E-05   -0.17902E-06  2704   0.237E-02
   1 F= -.31549004E+03 E0= -.31549004E+03  d E =-.518812E-31
  in kB      -2.32207    -4.66079    -0.98128     2.95904    -1.09582    38.46916
  largest force 1451.7 meV/Å
point 2
DAV:  13    -0.315760582904E+03    0.37968E-06   -0.64833E-06  3632   0.173E-02
   1 F= -.31576058E+03 E0= -.31576058E+03  d E =-.134048E-15
  in kB      -4.99630    -4.52302    -1.93521     0.09268    -0.21809     9.11772
  largest force 291.2 meV/Å
point 3
DAV:  12    -0.315768201385E+03   -0.87917E-06   -0.10809E-05  4720   0.221E-02
   1 F= -.31576820E+03 E0= -.31576820E+03  d E =-.180151E-13
  in kB      -3.40387    -4.70167    -3.33876    -0.49548     0.53373     7.79449
  largest force 202.8 meV/Å
point 4
DAV:  15    -0.315777942944E+03   -0.17396E-05   -0.10573E-06  2536   0.980E-03
   1 F= -.31577794E+03 E0= -.31577794E+03  d E =-.339267E-14
  in kB      -5.21032    -4.91464    -4.14644    -0.00366    -0.18761     7.80636
  largest force 101.5 meV/Å
point 5
DAV:  11    -0.315779992612E+03    0.60329E-06   -0.13243E-05  4736   0.311E-02
   1 F= -.31577999E+03 E0= -.31577999E+03  d E =-.673454E-12
  in kB      -5.09869    -4.60471    -4.54567     0.32723    -0.09975     7.60126
  largest force 89.6 meV/Å
point 6
DAV:  13    -0.315781685088E+03    0.12202E-05   -0.28360E-06  2704   0.190E-02
   1 F= -.31578169E+03 E0= -.31578169E+03  d E =-.204159E-11
  in kB      -5.42634    -4.98417    -5.01243     0.19884     0.00713     6.73603
  largest force 99.9 meV/Å
point 7
DAV:  10    -0.315783522438E+03   -0.12831E-05   -0.39057E-06  3376   0.188E-02
   1 F= -.31578352E+03 E0= -.31578352E+03  d E =-.144430E-13
  in kB      -5.29004    -5.06157    -4.79156     0.14371     0.08433     6.90867
  largest force 67.5 meV/Å
point 8
DAV:   9    -0.315784262777E+03    0.13716E-05   -0.34162E-06  2880   0.167E-02
   1 F= -.31578426E+03 E0= -.31578426E+03  d E =-.948515E-14
  in kB      -4.82103    -4.65420    -4.57369     0.08070    -0.12484     7.00353
  largest force 17.1 meV/Å
point 9
DAV:  10    -0.315784633804E+03    0.12611E-05   -0.30766E-06  2784   0.140E-02
   1 F= -.31578463E+03 E0= -.31578463E+03  d E =-.335612E-14
  in kB      -4.57979    -4.57431    -4.39847     0.11922    -0.13405     6.93176
  largest force 22.4 meV/Å
point 10
DAV:  10    -0.315785516985E+03   -0.37744E-06   -0.68432E-06  3936   0.192E-02
   1 F= -.31578552E+03 E0= -.31578552E+03  d E =-.512516E-47
  in kB      -4.70880    -4.61334    -4.49479     0.14816    -0.15495     6.76781
  largest force 22.8 meV/Å
point 11
DAV:  10    -0.315785856812E+03    0.85866E-06   -0.19017E-06  2656   0.124E-02
   1 F= -.31578586E+03 E0= -.31578586E+03  d E =-.454665E-48
  in kB      -4.72159    -4.64012    -4.35786     0.14316    -0.11189     6.66951
  largest force 19.9 meV/Å
point 12
DAV:   8    -0.315786018161E+03   -0.19092E-05   -0.25548E-06  2600   0.142E-02
   1 F= -.31578602E+03 E0= -.31578602E+03  d E =-.677859E-48
  in kB      -4.61095    -4.62372    -4.38931     0.11334     0.05108     6.65873
  largest force 11.9 meV/Å
```

The last point's cell, positions and forces are:

```
  volume of cell :      574.58
      direct lattice vectors                 reciprocal lattice vectors
     7.282451903 -0.016618050 -0.002410991     0.137209048 -0.043550435 -0.024050252
     2.332435622  7.355764120 -0.013116644     0.000303293  0.135815928 -0.020024560
     2.377887620  1.574494367 10.714972328     0.000031245  0.000156459  0.093297428

 POSITION                                       TOTAL-FORCE (eV/Angst)
 -----------------------------------------------------------------------------------
      6.94876      6.59118      8.55305        -0.001784     -0.006399      0.000619
      4.10743      7.14755      1.65333         0.004325     -0.006029     -0.003598
      8.21997      3.82895      7.18445        -0.004382      0.003906     -0.000658
      6.50050      4.40208      4.24127         0.000809     -0.000552     -0.002832
      6.33342      8.32971      7.02602        -0.000670     -0.000325      0.000312
      4.03702      3.21750      5.41843        -0.000252     -0.000225      0.000884
      5.51902      6.74288      4.55304        -0.000701      0.000193      0.000795
      3.41846      1.89970      3.13093         0.000877     -0.001084      0.000642
      5.96337      4.72091      6.49137         0.001012      0.000151      0.001822
      7.89193      4.77856      0.37702         0.000938      0.001659      0.002798
      8.79461      3.69730      4.73551         0.001069      0.000703     -0.001144
      8.01045      5.79868      5.70142         0.001404     -0.000344      0.001185
      2.90368      6.27314      4.06231        -0.000110      0.000675     -0.000568
      8.82397      7.11468      1.63145        -0.005863      0.005618     -0.001814
      7.76697      1.74039      0.64749         0.001465     -0.007200      0.009264
      7.78165      1.34309      3.18196         0.000298      0.004953      0.002718
      4.57719      5.02670      9.57371         0.002842     -0.003030     -0.003356
     11.07492      7.30981      8.86490         0.003143      0.004987     -0.004950
      6.80989      2.49628      5.70485         0.000885      0.001697      0.000902
      3.44142      6.00165      6.37306        -0.000813      0.000349      0.001859
      5.49682      0.70960      4.67897         0.000535     -0.000196      0.001302
      1.68411      1.15745      5.62457        -0.001004      0.000636      0.002173
      4.20845      4.30855      2.98064        -0.003742      0.002733     -0.001665
      2.41962      3.47539      1.62408        -0.005073     -0.000126     -0.000242
      5.59632      2.48745      2.21887         0.007752      0.002202      0.006841
      3.83434      1.65243      0.68143         0.005990     -0.008811     -0.005342
      4.61376      4.06695      0.54596        -0.001837     -0.000881      0.001339
      9.43005      5.35088      8.91401        -0.004389     -0.004635      0.002863
      6.05801      8.70686      9.50792        -0.008415      0.003024      0.003719
      8.74645      7.75410      7.36284         0.004220     -0.001680     -0.000052
      8.49466      8.05789      9.83482         0.001163     -0.001092     -0.000440
      5.50030      2.47928      8.22976         0.003895      0.007493     -0.002362
      7.76538      0.64556      1.75379        -0.002033      0.006821     -0.005956
     10.65538      6.00477      9.62348         0.001861     -0.000984      0.001853
      9.57180      7.49919      5.50656        -0.000073     -0.002467     -0.002813
      4.41609      5.11462      4.87012        -0.000544      0.001686     -0.001385
      3.61895      1.28713      5.05951         0.000912     -0.000154     -0.000318
      7.45408      4.12609      5.71420        -0.002028     -0.000896      0.000129
      7.38572      8.23154      8.56607         0.003912     -0.003132     -0.001295
      4.04090      2.98216      1.70636        -0.005598      0.000753     -0.003228
 -----------------------------------------------------------------------------------
    total drift:                               -0.002692      0.000373     -0.006522
```

The levels, in eV, are:

```
on the mesh  k = 0.0000 0.0000 0.0000  highest filled -3.2252  lowest empty 2.9312
```

The gap is 2.9312 − (-3.2252) = 6.1564 eV.

Step 3:

```
point 1
DAV:  10    -0.315334658126E+03    0.12461E-05   -0.11990E-05  4464   0.248E-02
   1 F= -.31533466E+03 E0= -.31533466E+03  d E =-.584567E-20
  in kB      -1.44968    -5.42265    -0.26136     2.07811    -1.46780    40.59130
  largest force 1433.1 meV/Å
point 2
DAV:  14    -0.315622756263E+03    0.19546E-05   -0.10884E-05  4208   0.207E-02
   1 F= -.31562276E+03 E0= -.31562276E+03  d E =-.940055E-16
  in kB      -5.20830    -3.94606    -1.11635     0.23839    -0.07082    10.38938
  largest force 279.8 meV/Å
point 3
DAV:  14    -0.315638236498E+03   -0.10054E-05   -0.11634E-06  2640   0.107E-02
   1 F= -.31563824E+03 E0= -.31563824E+03  d E =-.243291E-13
  in kB      -3.36178    -5.11962    -3.76432    -0.87661     0.16601     7.81596
  largest force 275.6 meV/Å
point 4
DAV:  15    -0.315660373415E+03   -0.45526E-07   -0.27158E-06  2584   0.210E-02
   1 F= -.31566037E+03 E0= -.31566037E+03  d E =-.107599E-11
  in kB      -6.67533    -5.74239    -5.31780    -0.42961    -0.47584     7.25571
  largest force 200.4 meV/Å
point 5
DAV:  14    -0.315669367567E+03   -0.19876E-05   -0.78601E-06  3488   0.171E-02
   1 F= -.31566937E+03 E0= -.31566937E+03  d E =-.876090E-40
  in kB      -6.73525    -5.28030    -6.07469     0.55366    -0.37165     6.43032
  largest force 235.7 meV/Å
point 6
DAV:  15    -0.315686999481E+03    0.11767E-05   -0.22454E-06  2656   0.143E-02
   1 F= -.31568700E+03 E0= -.31568700E+03  d E =-.289067E-41
  in kB      -6.81288    -5.31856    -6.84648     0.65736    -0.35243     5.87506
  largest force 154.6 meV/Å
point 7
DAV:  12    -0.315704654310E+03    0.19354E-07   -0.10101E-05  4200   0.370E-02
   1 F= -.31570465E+03 E0= -.31570465E+03  d E =-.206502E-33
  in kB      -6.24307    -5.37584    -6.32823    -0.32188    -0.60452     5.20610
  largest force 353.6 meV/Å
point 8
DAV:  15    -0.315721530887E+03   -0.17097E-05   -0.16882E-06  2656   0.163E-02
   1 F= -.31572153E+03 E0= -.31572153E+03  d E =-.631230E-35
  in kB      -3.20105    -3.31716    -3.84510    -0.96429    -0.15692     4.47022
  largest force 384.1 meV/Å
point 9
DAV:  17    -0.315747040831E+03    0.13109E-05   -0.55849E-07  2560   0.783E-03
   1 F= -.31574704E+03 E0= -.31574704E+03  d E =-.455631E-28
  in kB      -3.24798    -4.17168    -3.74784    -0.49878    -0.54581     3.63400
  largest force 252.7 meV/Å
point 10
DAV:  12    -0.315766795174E+03   -0.93284E-06   -0.17404E-05  5088   0.334E-02
   1 F= -.31576680E+03 E0= -.31576680E+03  d E =-.298825E-33
  in kB      -5.94781    -6.12931    -6.71459    -0.06847    -0.30969     3.11398
  largest force 366.6 meV/Å
point 11
DAV:  15    -0.315780504395E+03   -0.10667E-05   -0.89985E-07  2640   0.116E-02
   1 F= -.31578050E+03 E0= -.31578050E+03  d E =-.104402E-10
  in kB      -5.30865    -4.60852    -6.29825     0.56700     0.83515     2.44978
  largest force 314.8 meV/Å
point 12
DAV:  16    -0.315778105244E+03    0.21428E-07   -0.97145E-07  2640   0.978E-03
   1 F= -.31577811E+03 E0= -.31577811E+03  d E =-.615458E-35
  in kB      -8.34458    -5.55128    -8.32342    -0.79479    -0.96407     1.53535
  largest force 856.6 meV/Å
point 13
DAV:  12    -0.315787182142E+03    0.67538E-06   -0.59699E-06  3808   0.164E-02
   1 F= -.31578718E+03 E0= -.31578718E+03  d E =-.167904E-36
  in kB      -2.55011    -3.75831    -2.65799    -0.33515    -0.73361     1.96497
  largest force 289.5 meV/Å
point 14
DAV:  12    -0.315796157307E+03    0.15684E-05   -0.13443E-06  2552   0.110E-02
   1 F= -.31579616E+03 E0= -.31579616E+03  d E =-.624611E-38
  in kB      -4.74391    -4.44258    -4.71511    -0.22055     0.15833     2.13838
  largest force 247.1 meV/Å
point 15
DAV:  12    -0.315797357803E+03    0.18174E-05   -0.44687E-06  3352   0.234E-02
   1 F= -.31579736E+03 E0= -.31579736E+03  d E =-.803521E-44
  in kB      -5.88448    -5.01399    -6.27194     0.35761     0.09261     2.17188
  largest force 237.3 meV/Å
point 16
DAV:  12    -0.315801200885E+03    0.74702E-06   -0.14652E-06  2816   0.108E-02
   1 F= -.31580120E+03 E0= -.31580120E+03  d E =-.322104E-41
  in kB      -5.06415    -5.49659    -5.52136     0.08790    -0.22054     0.96227
  largest force 194.6 meV/Å
point 17
DAV:  13    -0.315795404847E+03   -0.19878E-05   -0.13117E-05  4656   0.368E-02
   1 F= -.31579540E+03 E0= -.31579540E+03  d E =-.522036E-45
  in kB      -4.17481    -2.91394    -1.71329    -0.09635    -0.19130     1.90940
  largest force 307.7 meV/Å
point 18
DAV:  13    -0.315805522782E+03   -0.60449E-06   -0.36330E-06  3056   0.196E-02
   1 F= -.31580552E+03 E0= -.31580552E+03  d E =-.330016E-44
  in kB      -3.62175    -3.73732    -3.10682     0.09914    -0.12968     1.76722
  largest force 86.4 meV/Å
```

The last point's cell, positions and forces are:

```
  volume of cell :      580.92
      direct lattice vectors                 reciprocal lattice vectors
     7.170357201 -0.139923924 -0.002186825     0.138662920 -0.040736931 -0.017038640
     2.172838411  7.438286294 -0.100995950     0.002598286  0.133433141 -0.018222887
     1.751985993  1.442181666 10.809867531     0.000052327  0.001238417  0.092334369

 POSITION                                       TOTAL-FORCE (eV/Angst)
 -----------------------------------------------------------------------------------
      6.50236      6.63990      8.59014         0.013563     -0.017912     -0.007719
      3.31814      6.97920      1.51694        -0.026110      0.017101      0.004313
      7.68181      3.90896      7.25420         0.027514     -0.002371      0.026452
      5.95670      4.34083      4.27024        -0.010720     -0.009048     -0.012814
      3.73119      0.94486      7.13549         0.005396      0.002080     -0.021063
      3.58086      3.11221      5.41416         0.003875     -0.011750      0.006434
      4.97295      6.68275      4.61226         0.003661      0.004354      0.004720
      2.97200      1.68100      3.19440         0.000804     -0.007014      0.036863
      5.40103      4.68163      6.51230        -0.012869     -0.001752      0.009388
      1.59664      5.33322      0.02218         0.027824     -0.007808      0.016708
      8.26924      3.69253      4.81190         0.035818     -0.003489     -0.015658
      7.40510      5.79544      5.69864         0.000655      0.007536     -0.004978
      2.43708      6.25602      4.00447         0.001205     -0.012300     -0.011898
      7.92865      6.95375      1.96542        -0.024756     -0.031218     -0.011932
      6.91260      1.28358      0.63281         0.009387      0.033818     -0.050642
      7.34947      1.13216      3.17609        -0.006115      0.013597      0.046312
      4.28578      5.00366      9.22052        -0.020468      0.027042      0.000402
      3.61661      7.33380      8.39010         0.000032      0.014645     -0.018120
      6.33442      2.46523      5.78272        -0.003417     -0.021084     -0.005017
      2.88895      5.88335      6.31650        -0.002514     -0.005639     -0.004810
      5.13344      0.59322      4.74599        -0.013537     -0.001646      0.000888
      1.31434      1.09995      5.69144        -0.001957     -0.000936     -0.002772
      3.50402      4.13515      2.97174        -0.019953      0.039310      0.035622
      1.97893      3.01170      1.44454        -0.074796      0.027836     -0.018132
      5.15746      2.43469      2.47377         0.057400     -0.013158      0.063167
      3.68576      1.34111      0.81555         0.003532     -0.062052     -0.032590
      4.22063      3.81977      0.63342        -0.009723      0.008637     -0.033076
      9.01376      5.48659      9.10774        -0.054271     -0.004302      0.009889
      3.51537      1.33783      9.63740         0.007271      0.007109      0.001948
      8.28920      7.74239      7.33908         0.005926     -0.005248     -0.017427
      8.13744      8.07565      9.80040         0.006751     -0.001403      0.012364
      5.28564      2.42170      8.30857         0.001995      0.011354     -0.005273
      7.07246      0.31825      1.84049         0.064810     -0.036946      0.019164
      3.27295      6.17839      9.39071         0.056837     -0.032286      0.008764
      8.99120      7.32134      5.46571         0.004560      0.017644      0.009486
      3.87945      5.01372      4.81838         0.025566      0.001599      0.001073
      3.26027      1.15398      5.15655         0.005194     -0.002990      0.007683
      6.90410      4.09261      5.77137        -0.063274      0.020676     -0.018157
      6.98423      8.27062      8.57169        -0.045696      0.010078      0.008415
      3.62209      2.73019      1.77718         0.020598      0.027939     -0.037977
 -----------------------------------------------------------------------------------
    total drift:                               -0.009128      0.008237     -0.002726
```

The levels, in eV, are:

```
on the mesh  k = 0.0000 0.0000 0.5000  highest filled -3.3212  lowest empty 2.9647
on the mesh  k = 0.0000 0.0000 0.0000  highest filled -3.3233  lowest empty 2.9040
```

The gap is 2.9040 − (-3.3212) = 6.2252 eV.

The table follows the longest of each kind of bond that the unstrained crystal has, which are the contacts within 1.2 times an atom's nearest distance and under 1 Å longer than the sum of the covalent radii, or else under 1.1 times that sum, counting only a cation's distances to anions. Together, the steps are:

| strain (%) | stress (GPa) | energy (meV/atom) | volume (Å³/atom) | space group | gap on the mesh (eV) | longest As–F (Å) | longest Sc–F (Å) | longest Si–F (Å) |
| --- | --- | --- | --- | --- | --- | --- | --- | --- |
| 0.00 | -0.009 | 0.00 | 14.083 | P1 | 6.168 | 1.887 | 2.476 | 1.601 |
| 5.35 | 0.413 | 0.95 | 14.130 | P1 | 6.157 | 1.893 | 2.532 | 1.597 |
| 10.63 | 0.666 | 3.55 | 14.364 | P1 | 6.156 | 1.894 | 2.683 | 1.589 |
| 15.83 | 0.177 | 3.07 | 14.523 | P1 | 6.225 | 1.882 | 2.749 | 1.588 |

At step 3 the atoms were still moving when the relaxation stopped, with a force of 86 meV/Å, so that row is no relaxed state. In the relaxed steps the other five stresses stay within 0.009 GPa of the unstrained cell's. The first step's rise in stress over its strain is 7.9 GPa, where the elastic tensor, calculated separately, gives 7.6 for a very small one. The work of a step is the mean of stress times volume at its two ends, times its logarithmic strain, summed over the components. Up to step 2 that comes to 3.5 meV per atom, against a rise in energy of 3.6.

The stress was at its highest in the last relaxed step, and the next step did not settle, so that stress, 0.67 GPa at a strain of 10.6%, is only a lower bound on this path's strength.

### All the loads

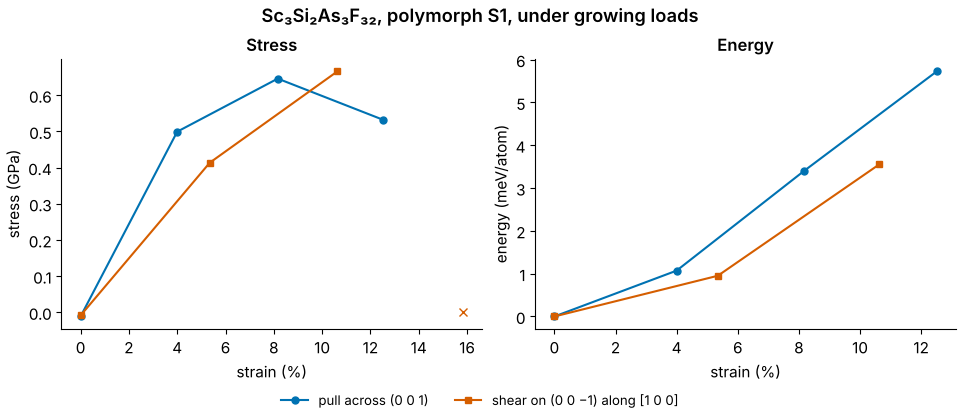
The stress (left) and the energy (right) of polymorph S1 along each load, with the other strains and the atoms relaxed at every step. A curve's peak, which lies near its highest point, is its ideal strength. A curve that ends without a peak gives only a lower bound on its strength. A cross at zero stress marks the strain of a further step, which isn't drawn since its atoms didn't settle.

In the shear on (0 0 −1) along [1 0 0], the atoms were still moving when the last step stopped, with a force of 86 meV/Å. These strengths are for a perfect crystal at 0 K, with its symmetry kept, and along these loads alone. The weakest direction may be another, and vibrations and flaws would lower them all. Their ranges come from the steps' size alone, and leave out the k-mesh and the functional's error.

## Vibrations at the zone centre, in DFT: polymorph S1 of Sc3Si2As3F32

### The relaxed cell

Frequencies are curvatures of the energy at its minimum, and a low one moves a lot with a small error in the structure. So the cell and the atoms were relaxed again with the settings that give the forces: r²SCAN+rVV10 in our DFT code, with projector-augmented waves up to 500 eV and a mesh of 4×3×2 k-points through Γ. All the runs here are without spin polarisation or spin–orbit coupling. Our DFT code's steps follow, between which the energy can also shift slightly as the basis follows the cell. The aim was forces under 0.004 eV/Å and stresses under 0.01 GPa.

| Step | Energy above the lowest (meV/atom) | Largest force component (eV/Å) | Pressure (GPa) |
| --- | --- | --- | --- |
| 1 | 0.110 | 0.1095 | -0.289 |
| 2 | 0.011 | 0.0278 | -0.001 |
| 3 | 0.006 | 0.0410 | 0.006 |
| 4 | 0.002 | 0.0124 | -0.004 |
| 5 | 0.001 | 0.0043 | -0.001 |
| 6 | 0.000 | 0.0016 | 0.000 |

The volume went from 14.062 to 14.096 Å³ per atom. The total energy at rest is -1205.4802 eV per atom, which compares only with runs of the same build and settings. The space group is P1 and the point group 1. The gap on this mesh is 6.28 eV. The primitive cell that it returned, averaged over that symmetry, has these vectors, as rows in Å. They fix the Cartesian axes x, y and z of every tensor below:

```
 7.3116   0.0052  -0.0107
 2.3633   7.3469  -0.0037
 3.4996   1.5949  10.4937
```

| Atom | Fractional coordinates in the primitive cell |
| --- | --- |
| F1 | 0.46429 0.70904 0.79408 |
| F2 | 0.24810 0.93622 0.15263 |
| F3 | 0.75467 0.39401 0.67463 |
| F4 | 0.61162 0.51985 0.39309 |
| F5 | 0.32115 0.98006 0.66404 |
| F6 | 0.27821 0.33162 0.51045 |
| F7 | 0.35937 0.83168 0.42437 |
| F8 | 0.31900 0.20094 0.29384 |
| F9 | 0.43588 0.52182 0.60703 |
| F10 | 0.84524 0.64261 0.04701 |
| F11 | 0.93647 0.41591 0.44215 |
| F12 | 0.69920 0.68623 0.52756 |
| F13 | 0.04650 0.77143 0.37248 |
| F14 | 0.89775 0.93248 0.15205 |
| F15 | 0.02224 0.22583 0.05943 |
| F16 | 0.94412 0.11635 0.29822 |
| F17 | 0.17919 0.51103 0.89505 |
| F18 | 0.95804 0.81597 0.82386 |
| F19 | 0.67987 0.23564 0.53605 |
| F20 | 0.03879 0.69356 0.59222 |
| F21 | 0.61348 0.01585 0.43420 |
| F22 | 0.03695 0.05036 0.52683 |
| F23 | 0.34923 0.52324 0.27548 |
| F24 | 0.15240 0.45653 0.16259 |
| F25 | 0.62812 0.28874 0.18468 |
| F26 | 0.44112 0.22258 0.05729 |
| F27 | 0.46688 0.54795 0.04109 |
| F28 | 0.85535 0.51878 0.85155 |
| F29 | 0.19422 0.94767 0.90477 |
| F30 | 0.66876 0.92042 0.68461 |
| F31 | 0.54663 0.88947 0.91965 |
| F32 | 0.39890 0.16414 0.78110 |
| Si1 | 0.02947 0.05050 0.16130 |
| Si2 | 0.95820 0.62172 0.90558 |
| Sc1 | 0.85422 0.91995 0.50541 |
| Sc2 | 0.27192 0.60078 0.45270 |
| Sc3 | 0.31731 0.07654 0.47722 |
| As1 | 0.69610 0.45733 0.53387 |
| As2 | 0.42611 0.93321 0.80487 |
| As3 | 0.39915 0.37657 0.15457 |

### Displaced cells and force constants

Each atom that symmetry doesn't relate to an earlier one was moved by 0.015 Å, in as many directions as its site's symmetry needs, and in both senses unless symmetry turns one into the other. That takes 240 cells, where there would be 240 without symmetry. Our DFT code returned these energies in eV (at zero smearing) and forces along x, y and z in eV/Å, with the shifts in Å:

```
at rest; energy -48219.207421
F1 -0.00001 -0.00006 0.00067
F2 0.00004 -0.00019 -0.00009
F3 0.00013 -0.00009 -0.00002
F4 0.00003 -0.00033 -0.00038
F5 0.00032 -0.00017 -0.00025
F6 -0.00027 0.00027 -0.00012
F7 0.00002 0.00025 -0.00018
F8 0.00021 0.00056 -0.00084
F9 0.00042 -0.00014 -0.00091
F10 -0.00014 0.00007 0.00053
F11 0.00004 0.00004 -0.00027
F12 0.00030 0.00073 -0.00068
F13 0.00038 -0.00045 -0.00069
F14 0.00016 -0.00022 -0.00009
F15 0.00005 -0.00009 0.00004
F16 0.00016 -0.00009 -0.00047
F17 0.00041 -0.00078 0.00033
F18 -0.00025 -0.00015 0.00029
F19 0.00031 0.00070 -0.00026
F20 0.00011 -0.00011 0.00024
F21 0.00015 0.00001 -0.00021
F22 -0.00019 0.00023 -0.00035
F23 -0.00017 -0.00023 -0.00048
F24 0.00019 0.00003 -0.00013
F25 0.00006 0.00005 0.00003
F26 -0.00004 0.00027 0.00015
F27 -0.00004 0.00010 0.00029
F28 0.00007 0.00001 0.00034
F29 0.00011 -0.00005 0.00017
F30 0.00007 0.00026 0.00010
F31 -0.00013 -0.00017 0.00010
F32 0.00005 -0.00023 0.00060
Si1 -0.00014 0.00108 0.00105
Si2 -0.00049 0.00074 -0.00081
Sc1 -0.00029 -0.00043 0.00094
Sc2 -0.00035 0.00060 0.00057
Sc3 0.00038 -0.00050 0.00035
As1 -0.00125 -0.00072 0.00156
As2 -0.00037 0.00017 -0.00146
As3 -0.00004 -0.00095 0.00030

F1 moved by 0.01500 0.00001 -0.00002; energy -48219.206762
F1 -0.08776 -0.06730 -0.00191
F2 -0.00059 0.00000 -0.00038
F3 0.00001 -0.00034 -0.00005
F4 -0.00026 -0.00016 -0.00026
F5 0.00288 -0.01915 0.01853
F6 -0.00037 -0.00066 0.00030
F7 0.00038 0.00074 0.00021
F8 0.00016 0.00023 -0.00004
F9 0.00024 0.00152 0.00093
F10 0.00092 -0.00030 0.00032
F11 0.00022 0.00000 -0.00035
F12 -0.00048 -0.00030 -0.00132
F13 0.00108 -0.00152 -0.00139
F14 0.00025 -0.00027 -0.00065
F15 -0.00002 -0.00038 -0.00065
F16 0.00012 -0.00003 -0.00100
F17 0.00639 0.00182 -0.00207
F18 0.00207 -0.00029 0.00009
F19 0.00043 0.00232 -0.00056
F20 0.00144 -0.00111 -0.00006
F21 -0.00171 0.00050 -0.00049
F22 0.00210 0.00078 -0.00047
F23 -0.00022 -0.00038 -0.00046
F24 -0.00012 0.00014 -0.00013
F25 0.00015 0.00001 0.00010
F26 -0.00007 0.00058 0.00039
F27 -0.00049 -0.00015 0.00091
F28 0.00394 -0.00134 0.00142
F29 0.00127 -0.02197 -0.01272
F30 0.02261 0.02314 -0.02660
F31 0.00841 0.02222 0.01473
F32 -0.00337 0.00144 0.00016
Si1 0.00058 0.00136 0.00369
Si2 -0.00914 0.00164 -0.00040
Sc1 -0.00346 0.00151 0.00936
Sc2 -0.00161 0.00123 0.00004
Sc3 -0.00040 0.00033 -0.00479
As1 0.00045 -0.00200 0.00050
As2 0.05341 0.05732 0.00506
As3 0.00059 -0.00120 0.00000

F1 moved by -0.01500 -0.00001 0.00002; energy -48219.206760
F1 0.08824 0.06745 0.00345
F2 0.00067 -0.00039 0.00020
F3 0.00025 0.00015 -0.00001
F4 0.00032 -0.00050 -0.00052
F5 -0.00206 0.01887 -0.01905
F6 -0.00016 0.00117 -0.00054
F7 -0.00033 -0.00024 -0.00058
F8 0.00026 0.00088 -0.00163
F9 0.00059 -0.00183 -0.00278
F10 -0.00121 0.00045 0.00074
F11 -0.00014 0.00008 -0.00019
F12 0.00108 0.00178 -0.00004
F13 -0.00032 0.00061 0.00002
F14 0.00007 -0.00017 0.00046
F15 0.00011 0.00019 0.00072
F16 0.00019 -0.00016 0.00006
F17 -0.00575 -0.00350 0.00284
F18 -0.00258 0.00000 0.00050
F19 0.00020 -0.00093 0.00002
F20 -0.00122 0.00089 0.00054
F21 0.00199 -0.00048 0.00008
F22 -0.00245 -0.00032 -0.00023
F23 -0.00011 -0.00008 -0.00050
F24 0.00051 -0.00009 -0.00012
F25 -0.00002 0.00008 -0.00004
F26 -0.00001 -0.00005 -0.00010
F27 0.00042 0.00037 -0.00033
F28 -0.00371 0.00130 -0.00071
F29 -0.00099 0.02202 0.01323
F30 -0.02197 -0.02194 0.02612
F31 -0.00852 -0.02212 -0.01408
F32 0.00344 -0.00195 0.00106
Si1 -0.00086 0.00081 -0.00155
Si2 0.00821 -0.00020 -0.00126
Sc1 0.00286 -0.00236 -0.00745
Sc2 0.00092 -0.00002 0.00112
Sc3 0.00114 -0.00132 0.00541
As1 -0.00297 0.00057 0.00267
As2 -0.05540 -0.05836 -0.00814
As3 -0.00067 -0.00069 0.00059

F1 moved by 0.00459 0.01428 -0.00001; energy -48219.203843
F1 -0.09394 -0.47779 -0.02015
F2 -0.00016 0.00014 0.00078
F3 -0.00037 0.00313 0.00307
F4 0.00028 0.00006 0.00074
F5 -0.01197 0.01624 -0.02206
F6 0.00020 0.00244 -0.00050
F7 -0.00014 -0.00140 -0.00004
F8 0.00029 0.00161 -0.00247
F9 0.00196 0.00295 0.00367
F10 0.00067 -0.00157 -0.00061
F11 -0.00044 0.00076 0.00071
F12 -0.00123 -0.00012 0.00204
F13 0.00100 -0.00211 -0.00088
F14 -0.00012 -0.00006 0.00057
F15 -0.00003 0.00121 0.00039
F16 0.00009 0.00026 -0.00033
F17 0.00754 0.00062 -0.00291
F18 0.00096 -0.00302 0.00042
F19 0.00101 0.00430 0.00003
F20 0.00109 -0.00179 0.00070
F21 0.00035 -0.00029 -0.00103
F22 -0.00039 0.00035 -0.00102
F23 -0.00018 -0.00059 -0.00171
F24 0.00051 0.00056 -0.00076
F25 -0.00039 0.00098 -0.00059
F26 0.00027 0.00158 0.00001
F27 0.00001 0.00203 -0.00406
F28 -0.00140 -0.00086 -0.00045
F29 -0.00817 0.01520 0.00942
F30 0.02474 0.01491 -0.02510
F31 0.01348 0.01689 0.01221
F32 0.00060 0.00619 -0.00195
Si1 0.00058 -0.00108 -0.00191
Si2 -0.00559 0.00887 0.00223
Sc1 -0.00201 0.00482 0.00819
Sc2 -0.00267 0.00140 -0.00138
Sc3 0.00148 -0.00109 0.00749
As1 -0.00077 -0.00856 -0.00779
As2 0.07394 0.39839 0.03950
As3 -0.00105 -0.00558 0.00550

F1 moved by -0.00459 -0.01428 0.00001; energy -48219.204036
F1 0.08781 0.43945 0.01866
F2 0.00024 -0.00053 -0.00095
F3 0.00067 -0.00339 -0.00318
F4 -0.00021 -0.00071 -0.00151
F5 0.01212 -0.01636 0.02096
F6 -0.00073 -0.00191 0.00026
F7 0.00019 0.00189 -0.00032
F8 0.00013 -0.00049 0.00078
F9 -0.00118 -0.00328 -0.00560
F10 -0.00096 0.00172 0.00165
F11 0.00051 -0.00067 -0.00125
F12 0.00184 0.00163 -0.00338
F13 -0.00024 0.00119 -0.00050
F14 0.00044 -0.00038 -0.00076
F15 0.00012 -0.00139 -0.00031
F16 0.00022 -0.00045 -0.00062
F17 -0.00690 -0.00222 0.00367
F18 -0.00145 0.00272 0.00015
F19 -0.00040 -0.00291 -0.00056
F20 -0.00087 0.00156 -0.00022
F21 -0.00006 0.00031 0.00061
F22 0.00003 0.00011 0.00031
F23 -0.00015 0.00013 0.00074
F24 -0.00012 -0.00050 0.00050
F25 0.00051 -0.00088 0.00065
F26 -0.00035 -0.00104 0.00029
F27 -0.00007 -0.00177 0.00462
F28 0.00150 0.00090 0.00111
F29 0.00793 -0.01505 -0.00867
F30 -0.02359 -0.01404 0.02437
F31 -0.01308 -0.01680 -0.01130
F32 -0.00052 -0.00670 0.00315
Si1 -0.00086 0.00324 0.00403
Si2 0.00466 -0.00742 -0.00382
Sc1 0.00143 -0.00561 -0.00625
Sc2 0.00197 -0.00020 0.00253
Sc3 -0.00074 0.00010 -0.00680
As1 -0.00175 0.00706 0.01098
As2 -0.06904 -0.36094 -0.03919
As3 0.00096 0.00364 -0.00486

F1 moved by 0.00470 0.00214 0.01408; energy -48219.206651
F1 -0.03970 -0.10553 -0.08064
F2 -0.00039 0.00029 0.00120
F3 -0.00040 0.00145 0.00022
F4 0.00050 -0.00011 0.00078
F5 0.01234 -0.02977 0.01784
F6 -0.00034 -0.00082 0.00062
F7 0.00057 0.00081 0.00084
F8 0.00012 -0.00061 0.00218
F9 0.00164 0.00252 0.00180
F10 0.00050 -0.00063 0.00016
F11 -0.00035 0.00056 0.00034
F12 -0.00070 0.00270 0.00282
F13 0.00021 -0.00042 0.00050
F14 0.00000 -0.00003 0.00091
F15 -0.00005 0.00040 0.00089
F16 0.00001 0.00021 0.00137
F17 0.00106 -0.00112 -0.00087
F18 0.00060 -0.00069 -0.00108
F19 0.00029 0.00102 -0.00005
F20 0.00003 0.00002 0.00034
F21 -0.00061 -0.00012 0.00086
F22 0.00067 0.00033 0.00013
F23 0.00012 0.00079 0.00210
F24 -0.00017 -0.00007 0.00072
F25 0.00040 -0.00037 0.00111
F26 -0.00007 0.00050 0.00095
F27 0.00001 -0.00309 0.00642
F28 0.00122 -0.00099 -0.00029
F29 -0.01035 0.01863 0.00170
F30 -0.01074 -0.00806 -0.00154
F31 0.02015 0.02778 0.01126
F32 -0.00054 0.00278 -0.00420
Si1 0.00073 -0.00060 -0.00411
Si2 -0.00367 0.00331 0.00233
Sc1 0.00165 0.00002 -0.00179
Sc2 -0.00163 0.00022 -0.00272
Sc3 -0.00128 0.00152 -0.00795
As1 -0.00081 -0.00565 -0.00148
As2 0.02797 0.09235 0.05224
As3 0.00102 0.00045 -0.00594

F1 moved by -0.00470 -0.00214 -0.01408; energy -48219.206628
F1 0.03978 0.10421 0.08300
F2 0.00047 -0.00067 -0.00138
F3 0.00066 -0.00166 -0.00029
F4 -0.00045 -0.00055 -0.00156
F5 -0.01188 0.03000 -0.01842
F6 -0.00020 0.00135 -0.00087
F7 -0.00053 -0.00031 -0.00120
F8 0.00030 0.00172 -0.00385
F9 -0.00086 -0.00291 -0.00372
F10 -0.00079 0.00077 0.00089
F11 0.00042 -0.00050 -0.00088
F12 0.00136 -0.00127 -0.00433
F13 0.00054 -0.00047 -0.00187
F14 0.00032 -0.00041 -0.00110
F15 0.00014 -0.00060 -0.00082
F16 0.00031 -0.00040 -0.00231
F17 -0.00024 -0.00041 0.00154
F18 -0.00109 0.00040 0.00165
F19 0.00032 0.00034 -0.00048
F20 0.00018 -0.00023 0.00015
F21 0.00092 0.00014 -0.00126
F22 -0.00105 0.00013 -0.00083
F23 -0.00045 -0.00125 -0.00305
F24 0.00055 0.00012 -0.00097
F25 -0.00026 0.00046 -0.00105
F26 -0.00001 0.00003 -0.00065
F27 -0.00005 0.00319 -0.00561
F28 -0.00107 0.00100 0.00096
F29 0.01031 -0.01858 -0.00143
F30 0.01073 0.00844 0.00203
F31 -0.01964 -0.02728 -0.01063
F32 0.00063 -0.00327 0.00540
Si1 -0.00101 0.00276 0.00624
Si2 0.00271 -0.00185 -0.00396
Sc1 -0.00222 -0.00092 0.00357
Sc2 0.00095 0.00098 0.00387
Sc3 0.00203 -0.00251 0.00861
As1 -0.00168 0.00428 0.00465
As2 -0.02907 -0.09192 -0.05662
As3 -0.00109 -0.00235 0.00655

F2 moved by 0.01500 0.00001 -0.00002; energy -48219.204229
F1 -0.00065 -0.00007 0.00043
F2 -0.42138 0.23958 0.03407
F3 0.00015 -0.00014 -0.00014
F4 0.00061 -0.00066 -0.00019
F5 0.00040 -0.00017 0.00039
F6 -0.00016 0.00038 0.00032
F7 0.00053 0.00011 0.00236
F8 0.00186 0.00266 0.00057
F9 0.00071 -0.00036 -0.00085
F10 0.00039 0.00003 0.00091
F11 0.00003 -0.00008 -0.00043
F12 0.00057 0.00089 -0.00079
F13 -0.00166 0.00231 -0.00563
F14 0.03150 -0.00817 -0.00173
F15 0.00194 -0.01181 0.00257
F16 0.00249 -0.00995 -0.01031
F17 0.00002 -0.00095 0.00064
F18 -0.00002 -0.00019 0.00054
F19 0.00035 0.00016 -0.00057
F20 -0.00057 0.00029 0.00007
F21 0.00200 -0.00031 -0.00100
F22 -0.00140 0.00025 -0.00048
F23 -0.00040 -0.00160 -0.00020
F24 -0.00163 0.00096 0.00001
F25 0.00360 -0.00137 0.00055
F26 0.00392 0.00602 -0.00034
F27 0.00017 -0.00021 0.00062
F28 0.00035 -0.00032 0.00065
F29 -0.00205 0.00083 0.00333
F30 0.00063 0.00008 -0.00138
F31 -0.00064 -0.00095 -0.00453
F32 -0.00056 -0.00001 0.00032
Si1 0.37984 -0.21389 -0.01952
Si2 -0.00120 0.00176 -0.00236
Sc1 -0.00001 -0.00125 0.00553
Sc2 0.00189 0.00179 -0.00304
Sc3 -0.00136 -0.00163 -0.00296
As1 -0.00201 0.00013 0.00194
As2 0.00484 -0.00041 0.00193
As3 -0.00308 -0.00372 -0.00132

F2 moved by -0.01500 -0.00001 0.00002; energy -48219.204091
F1 0.00061 -0.00005 0.00092
F2 0.44888 -0.26274 -0.03663
F3 0.00011 -0.00004 0.00010
F4 -0.00054 0.00000 -0.00057
F5 0.00024 -0.00017 -0.00087
F6 -0.00037 0.00016 -0.00056
F7 -0.00049 0.00038 -0.00268
F8 -0.00143 -0.00151 -0.00222
F9 0.00014 0.00008 -0.00096
F10 -0.00067 0.00010 0.00013
F11 0.00004 0.00015 -0.00010
F12 0.00003 0.00057 -0.00056
F13 0.00245 -0.00320 0.00420
F14 -0.03245 0.00797 0.00158
F15 -0.00163 0.01165 -0.00246
F16 -0.00199 0.00984 0.00936
F17 0.00081 -0.00061 0.00003
F18 -0.00047 -0.00010 0.00004
F19 0.00027 0.00123 0.00004
F20 0.00079 -0.00050 0.00040
F21 -0.00167 0.00033 0.00059
F22 0.00102 0.00021 -0.00023
F23 0.00005 0.00114 -0.00076
F24 0.00200 -0.00089 -0.00026
F25 -0.00346 0.00148 -0.00048
F26 -0.00394 -0.00535 0.00059
F27 -0.00025 0.00043 -0.00004
F28 -0.00021 0.00034 0.00003
F29 0.00226 -0.00093 -0.00294
F30 -0.00048 0.00044 0.00157
F31 0.00035 0.00060 0.00466
F32 0.00065 -0.00045 0.00089
Si1 -0.40686 0.23835 0.02406
Si2 0.00021 -0.00025 0.00076
Sc1 -0.00060 0.00041 -0.00359
Sc2 -0.00254 -0.00059 0.00417
Sc3 0.00212 0.00061 0.00361
As1 -0.00050 -0.00156 0.00117
As2 -0.00550 0.00073 -0.00487
As3 0.00304 0.00173 0.00190

F2 moved by 0.00459 0.01428 -0.00001; energy -48219.206737
F1 -0.00002 0.00021 0.00098
F2 0.10626 -0.12942 -0.00512
F3 0.00010 0.00007 -0.00003
F4 -0.00029 -0.00002 -0.00048
F5 0.00051 -0.00032 0.00056
F6 -0.00009 0.00105 -0.00014
F7 -0.00044 -0.00080 -0.00053
F8 0.00204 0.00228 0.00077
F9 0.00022 0.00006 -0.00100
F10 -0.00012 0.00107 0.00081
F11 0.00003 0.00045 -0.00013
F12 0.00049 0.00105 -0.00081
F13 0.00281 -0.00082 -0.00921
F14 0.01823 -0.01148 -0.00056
F15 -0.02120 0.01212 -0.00841
F16 -0.01601 0.00321 0.01312
F17 0.00048 0.00006 0.00009
F18 -0.00021 0.00028 0.00029
F19 0.00027 0.00111 0.00002
F20 0.00007 -0.00028 -0.00060
F21 -0.00020 -0.00050 0.00028
F22 -0.00022 -0.00018 0.00020
F23 0.00009 0.00306 -0.00031
F24 0.00098 0.00167 -0.00001
F25 -0.00046 0.00101 0.00025
F26 0.00473 0.00574 -0.00102
F27 0.00023 0.00292 -0.00007
F28 0.00000 0.00067 0.00010
F29 -0.00004 -0.00063 0.00297
F30 0.00001 0.00021 0.00040
F31 -0.00048 -0.00047 0.00136
F32 -0.00011 -0.00103 0.00081
Si1 -0.09372 0.11935 0.00860
Si2 -0.00057 -0.00270 -0.00053
Sc1 -0.00059 0.00406 -0.00018
Sc2 0.00135 -0.00113 0.00343
Sc3 -0.00033 0.00051 -0.00175
As1 -0.00107 -0.00234 0.00147
As2 0.00047 0.00137 -0.00455
As3 -0.00319 -0.01145 -0.00109

F2 moved by -0.00459 -0.01428 0.00001; energy -48219.206731
F1 -0.00001 -0.00033 0.00037
F2 -0.10510 0.13099 0.00501
F3 0.00015 -0.00025 -0.00002
F4 0.00036 -0.00064 -0.00029
F5 0.00013 -0.00002 -0.00106
F6 -0.00044 -0.00052 -0.00010
F7 0.00048 0.00130 0.00017
F8 -0.00158 -0.00114 -0.00241
F9 0.00062 -0.00033 -0.00081
F10 -0.00016 -0.00092 0.00024
F11 0.00004 -0.00038 -0.00040
F12 0.00011 0.00042 -0.00055
F13 -0.00209 -0.00004 0.00792
F14 -0.01794 0.01109 0.00036
F15 0.02088 -0.01213 0.00823
F16 0.01615 -0.00349 -0.01391
F17 0.00033 -0.00161 0.00057
F18 -0.00028 -0.00058 0.00029
F19 0.00035 0.00028 -0.00055
F20 0.00015 0.00006 0.00108
F21 0.00051 0.00051 -0.00069
F22 -0.00016 0.00064 -0.00091
F23 -0.00041 -0.00359 -0.00061
F24 -0.00060 -0.00163 -0.00024
F25 0.00061 -0.00093 -0.00019
F26 -0.00466 -0.00507 0.00123
F27 -0.00029 -0.00276 0.00066
F28 0.00014 -0.00066 0.00058
F29 0.00024 0.00055 -0.00260
F30 0.00014 0.00031 -0.00021
F31 0.00021 0.00013 -0.00116
F32 0.00020 0.00057 0.00039
Si1 0.09279 -0.11942 -0.00650
Si2 -0.00041 0.00417 -0.00109
Sc1 0.00000 -0.00492 0.00211
Sc2 -0.00205 0.00233 -0.00234
Sc3 0.00108 -0.00150 0.00243
As1 -0.00143 0.00090 0.00165
As2 -0.00118 -0.00105 0.00165
As3 0.00310 0.00963 0.00167

F2 moved by 0.00470 0.00214 0.01408; energy -48219.206938
F1 -0.00045 0.00091 0.00189
F2 -0.06872 0.03245 -0.05086
F3 0.00035 -0.00013 0.00088
F4 0.00023 -0.00039 -0.00016
F5 0.00133 -0.00037 0.00358
F6 -0.00021 0.00003 0.00047
F7 0.00112 0.00008 0.00202
F8 0.00228 0.00326 -0.00176
F9 0.00060 -0.00022 -0.00020
F10 0.00006 -0.00002 0.00048
F11 -0.00026 0.00021 0.00025
F12 -0.00007 0.00043 -0.00012
F13 -0.00418 -0.00427 0.00914
F14 0.01320 -0.00413 -0.00999
F15 0.00971 -0.01753 -0.00333
F16 -0.02020 0.01577 0.00815
F17 0.00037 -0.00097 0.00070
F18 -0.00003 -0.00005 0.00088
F19 0.00023 0.00126 0.00043
F20 0.00028 -0.00025 0.00189
F21 -0.00064 0.00001 0.00031
F22 0.00032 0.00056 0.00082
F23 -0.00037 -0.00175 -0.00229
F24 -0.00030 0.00047 -0.00121
F25 0.00091 -0.00027 -0.00114
F26 -0.00008 0.00015 -0.00147
F27 0.00006 0.00090 -0.00071
F28 0.00029 -0.00010 0.00088
F29 -0.00060 0.00172 0.00959
F30 -0.00154 0.00075 0.00325
F31 -0.00209 0.00100 0.00393
F32 -0.00062 -0.00065 0.00197
Si1 0.06884 -0.02566 0.04336
Si2 -0.00110 0.00118 -0.00246
Sc1 0.00259 -0.00124 -0.00660
Sc2 -0.00184 0.00449 -0.00230
Sc3 -0.00171 -0.00181 -0.00411
As1 -0.00109 -0.00116 -0.00124
As2 0.00467 -0.00186 -0.01283
As3 -0.00132 -0.00281 0.00791

F2 moved by -0.00470 -0.00214 -0.01408; energy -48219.206949
F1 0.00043 -0.00105 -0.00054
F2 0.06584 -0.03126 0.04967
F3 -0.00009 -0.00005 -0.00092
F4 -0.00016 -0.00027 -0.00061
F5 -0.00069 0.00003 -0.00409
F6 -0.00032 0.00051 -0.00071
F7 -0.00105 0.00040 -0.00232
F8 -0.00182 -0.00208 0.00009
F9 0.00024 -0.00006 -0.00162
F10 -0.00034 0.00016 0.00058
F11 0.00034 -0.00014 -0.00078
F12 0.00066 0.00104 -0.00123
F13 0.00478 0.00328 -0.01034
F14 -0.01287 0.00365 0.00996
F15 -0.00961 0.01755 0.00351
F16 0.02025 -0.01572 -0.00904
F17 0.00045 -0.00059 -0.00003
F18 -0.00047 -0.00026 -0.00030
F19 0.00039 0.00013 -0.00097
F20 -0.00006 0.00003 -0.00141
F21 0.00096 0.00001 -0.00073
F22 -0.00070 -0.00010 -0.00153
F23 0.00003 0.00128 0.00131
F24 0.00067 -0.00041 0.00095
F25 -0.00076 0.00035 0.00119
F26 -0.00003 0.00036 0.00177
F27 -0.00014 -0.00071 0.00129
F28 -0.00015 0.00011 -0.00019
F29 0.00073 -0.00187 -0.00951
F30 0.00169 -0.00022 -0.00306
F31 0.00189 -0.00138 -0.00383
F32 0.00073 0.00020 -0.00077
Si1 -0.06576 0.02601 -0.04042
Si2 0.00012 0.00032 0.00081
Sc1 -0.00317 0.00037 0.00851
Sc2 0.00115 -0.00326 0.00342
Sc3 0.00244 0.00078 0.00480
As1 -0.00141 -0.00027 0.00437
As2 -0.00544 0.00221 0.00995
As3 0.00125 0.00093 -0.00726

F3 moved by 0.01500 0.00001 -0.00002; energy -48219.206305
F1 -0.00013 -0.00058 0.00023
F2 0.00006 -0.00022 0.00014
F3 -0.14892 0.02161 -0.17094
F4 -0.00042 -0.00099 0.00408
F5 0.00065 -0.00033 -0.00071
F6 0.00231 0.00118 -0.00057
F7 0.00031 -0.00116 0.00033
F8 0.00043 0.00028 -0.00043
F9 0.03230 -0.01344 0.01847
F10 0.00019 0.00038 0.00118
F11 -0.00363 -0.00157 -0.01814
F12 -0.00751 0.00170 0.00008
F13 0.00080 -0.00054 -0.00048
F14 0.00020 -0.00021 0.00018
F15 0.00012 -0.00031 0.00044
F16 -0.00005 0.00002 0.00027
F17 0.00134 -0.00094 0.00019
F18 0.00019 0.00004 0.00023
F19 0.00810 0.01773 0.01989
F20 0.00260 0.00029 -0.00118
F21 0.00154 0.00089 0.00023
F22 -0.00142 -0.00111 -0.00138
F23 0.00023 0.00047 0.00056
F24 0.00039 0.00001 -0.00003
F25 0.00021 0.00006 0.00040
F26 -0.00003 0.00034 0.00047
F27 -0.00009 0.00006 0.00072
F28 0.00315 0.00236 0.00356
F29 0.00055 -0.00003 -0.00015
F30 0.00015 0.00074 -0.00086
F31 -0.00049 0.00000 -0.00030
F32 0.00045 0.00058 0.00004
Si1 -0.00022 0.00124 -0.00036
Si2 -0.00367 -0.00054 -0.00189
Sc1 0.00341 -0.00483 0.00216
Sc2 -0.00950 0.00132 -0.00389
Sc3 -0.00308 0.00214 0.00169
As1 0.12090 -0.02453 0.14697
As2 -0.00076 -0.00089 0.00032
As3 -0.00063 -0.00121 -0.00156

F3 moved by -0.01500 -0.00001 0.00002; energy -48219.206293
F1 0.00011 0.00044 0.00112
F2 0.00002 -0.00016 -0.00031
F3 0.15091 -0.02284 0.17782
F4 0.00056 0.00032 -0.00484
F5 0.00000 -0.00001 0.00021
F6 -0.00284 -0.00068 0.00030
F7 -0.00025 0.00167 -0.00070
F8 -0.00002 0.00084 -0.00125
F9 -0.03283 0.01381 -0.02087
F10 -0.00047 -0.00023 -0.00011
F11 0.00363 0.00162 0.01772
F12 0.00818 -0.00045 -0.00123
F13 -0.00008 -0.00036 -0.00090
F14 0.00011 -0.00023 -0.00036
F15 -0.00002 0.00012 -0.00035
F16 0.00036 -0.00020 -0.00120
F17 -0.00051 -0.00062 0.00048
F18 -0.00068 -0.00033 0.00035
F19 -0.00757 -0.01685 -0.02086
F20 -0.00238 -0.00045 0.00163
F21 -0.00123 -0.00090 -0.00063
F22 0.00103 0.00157 0.00066
F23 -0.00057 -0.00094 -0.00153
F24 -0.00001 0.00005 -0.00022
F25 -0.00008 0.00003 -0.00034
F26 -0.00006 0.00019 -0.00018
F27 0.00002 0.00015 -0.00013
F28 -0.00294 -0.00227 -0.00278
F29 -0.00032 -0.00008 0.00049
F30 0.00000 -0.00021 0.00105
F31 0.00022 -0.00034 0.00049
F32 -0.00035 -0.00104 0.00116
Si1 -0.00005 0.00092 0.00244
Si2 0.00266 0.00199 0.00023
Sc1 -0.00390 0.00400 -0.00026
Sc2 0.00884 -0.00013 0.00517
Sc3 0.00382 -0.00311 -0.00096
As1 -0.12388 0.02415 -0.15027
As2 0.00001 0.00126 -0.00321
As3 0.00058 -0.00068 0.00215

F3 moved by 0.00459 0.01428 -0.00001; energy -48219.206878
F1 -0.00030 0.00315 0.00171
F2 0.00000 -0.00003 -0.00006
F3 -0.02488 -0.06810 -0.00612
F4 -0.00056 -0.00334 -0.00002
F5 0.00018 0.00063 -0.00047
F6 0.00012 -0.00073 -0.00002
F7 -0.00036 0.00094 -0.00026
F8 0.00020 0.00049 -0.00070
F9 -0.00339 -0.00573 -0.00163
F10 -0.00006 0.00022 0.00066
F11 -0.00244 -0.00777 0.00010
F12 -0.00430 0.02776 -0.02877
F13 0.00103 0.00005 -0.00098
F14 0.00026 -0.00003 -0.00010
F15 0.00006 -0.00008 0.00015
F16 0.00012 0.00035 0.00014
F17 0.00055 -0.00079 0.00039
F18 -0.00017 0.00022 0.00024
F19 0.02242 0.01890 0.02785
F20 0.00143 0.00084 -0.00049
F21 0.00086 0.00370 -0.00006
F22 -0.00095 0.00223 0.00078
F23 -0.00020 -0.00052 -0.00068
F24 0.00019 -0.00007 -0.00011
F25 0.00016 -0.00006 0.00010
F26 -0.00004 0.00016 0.00012
F27 -0.00006 -0.00004 0.00038
F28 0.00206 0.00105 0.00268
F29 0.00007 0.00065 0.00026
F30 0.00063 0.00182 0.00001
F31 0.00009 0.00038 0.00015
F32 0.00072 0.00102 0.00011
Si1 -0.00025 0.00036 0.00060
Si2 -0.00119 0.00001 -0.00126
Sc1 -0.00441 -0.01342 0.00041
Sc2 -0.00142 0.00241 0.00178
Sc3 0.00158 -0.00261 -0.00040
As1 0.01397 0.04142 0.00436
As2 -0.00164 -0.00514 -0.00103
As3 -0.00008 -0.00029 0.00015

F3 moved by -0.00459 -0.01428 0.00001; energy -48219.206880
F1 0.00025 -0.00321 -0.00032
F2 0.00008 -0.00035 -0.00010
F3 0.02440 0.06808 0.00448
F4 0.00066 0.00268 -0.00070
F5 0.00046 -0.00096 -0.00005
F6 -0.00066 0.00128 -0.00023
F7 0.00040 -0.00047 -0.00010
F8 0.00022 0.00063 -0.00097
F9 0.00444 0.00536 -0.00002
F10 -0.00022 -0.00007 0.00040
F11 0.00252 0.00784 -0.00040
F12 0.00468 -0.02559 0.02660
F13 -0.00027 -0.00098 -0.00039
F14 0.00005 -0.00041 -0.00008
F15 0.00003 -0.00011 -0.00007
F16 0.00020 -0.00053 -0.00108
F17 0.00028 -0.00076 0.00027
F18 -0.00032 -0.00052 0.00033
F19 -0.02250 -0.01796 -0.02921
F20 -0.00116 -0.00106 0.00094
F21 -0.00057 -0.00368 -0.00036
F22 0.00059 -0.00179 -0.00151
F23 -0.00013 0.00007 -0.00026
F24 0.00019 0.00012 -0.00014
F25 -0.00004 0.00016 -0.00004
F26 -0.00004 0.00038 0.00019
F27 -0.00002 0.00024 0.00021
F28 -0.00186 -0.00100 -0.00193
F29 0.00015 -0.00075 0.00009
F30 -0.00047 -0.00130 0.00018
F31 -0.00035 -0.00073 0.00006
F32 -0.00064 -0.00148 0.00110
Si1 -0.00003 0.00179 0.00148
Si2 0.00019 0.00145 -0.00038
Sc1 0.00381 0.01258 0.00151
Sc2 0.00066 -0.00117 -0.00068
Sc3 -0.00083 0.00159 0.00112
As1 -0.01508 -0.04326 0.00150
As2 0.00091 0.00549 -0.00187
As3 0.00002 -0.00162 0.00040

F3 moved by 0.00470 0.00214 0.01408; energy -48219.204086
F1 -0.00011 0.00337 0.00049
F2 -0.00007 -0.00014 0.00091
F3 -0.19942 0.04000 -0.40722
F4 0.00563 -0.00257 0.00463
F5 -0.00071 0.00013 -0.00422
F6 0.00061 0.00085 -0.00140
F7 0.00052 -0.00064 -0.00019
F8 -0.00025 0.00032 0.00097
F9 0.01124 -0.00528 0.00271
F10 0.00022 0.00076 0.00254
F11 -0.00385 -0.00051 0.02467
F12 -0.00014 -0.01262 0.00473
F13 -0.00035 -0.00114 -0.00065
F14 0.00025 -0.00020 0.00098
F15 0.00015 -0.00060 0.00154
F16 0.00005 0.00058 0.00171
F17 0.00123 -0.00059 0.00084
F18 0.00026 0.00033 0.00022
F19 0.01860 0.01951 0.01769
F20 0.00117 0.00020 -0.00243
F21 0.00225 0.00024 0.00043
F22 -0.00158 0.00056 -0.00202
F23 0.00000 0.00074 0.00165
F24 -0.00055 0.00036 0.00134
F25 0.00036 0.00001 0.00128
F26 -0.00005 0.00095 0.00183
F27 -0.00049 -0.00033 0.00208
F28 0.00518 0.00383 0.00518
F29 -0.00020 0.00033 0.00065
F30 0.00177 0.00021 -0.00445
F31 -0.00007 0.00003 0.00012
F32 -0.00033 -0.00136 -0.00016
Si1 -0.00018 0.00091 -0.00462
Si2 -0.00425 -0.00223 -0.00438
Sc1 0.00504 -0.00380 0.00601
Sc2 -0.00425 0.00236 0.00084
Sc3 -0.00168 -0.00035 0.00454
As1 0.16359 -0.04096 0.34596
As2 -0.00071 -0.00137 0.00352
As3 0.00111 -0.00189 -0.00836

F3 moved by -0.00470 -0.00214 -0.01408; energy -48219.203910
F1 0.00008 -0.00349 0.00085
F2 0.00015 -0.00024 -0.00108
F3 0.21734 -0.04663 0.43972
F4 -0.00559 0.00194 -0.00540
F5 0.00135 -0.00047 0.00372
F6 -0.00115 -0.00031 0.00118
F7 -0.00048 0.00113 -0.00017
F8 0.00067 0.00078 -0.00264
F9 -0.01069 0.00518 -0.00435
F10 -0.00050 -0.00061 -0.00149
F11 0.00444 0.00052 -0.02640
F12 0.00084 0.01450 -0.00604
F13 0.00111 0.00024 -0.00071
F14 0.00006 -0.00024 -0.00117
F15 -0.00005 0.00041 -0.00147
F16 0.00026 -0.00077 -0.00265
F17 -0.00040 -0.00096 -0.00017
F18 -0.00075 -0.00061 0.00035
F19 -0.01886 -0.01921 -0.01883
F20 -0.00096 -0.00043 0.00292
F21 -0.00197 -0.00025 -0.00085
F22 0.00122 -0.00008 0.00135
F23 -0.00033 -0.00119 -0.00260
F24 0.00094 -0.00031 -0.00160
F25 -0.00023 0.00009 -0.00122
F26 -0.00003 -0.00043 -0.00153
F27 0.00042 0.00054 -0.00149
F28 -0.00486 -0.00368 -0.00434
F29 0.00042 -0.00044 -0.00031
F30 -0.00162 0.00031 0.00466
F31 -0.00020 -0.00038 0.00007
F32 0.00044 0.00092 0.00135
Si1 -0.00010 0.00126 0.00673
Si2 0.00325 0.00369 0.00277
Sc1 -0.00568 0.00303 -0.00417
Sc2 0.00355 -0.00116 0.00024
Sc3 0.00248 -0.00065 -0.00390
As1 -0.18329 0.04631 -0.37391
As2 -0.00003 0.00172 -0.00640
As3 -0.00120 -0.00001 0.00895

F4 moved by 0.01500 0.00001 -0.00002; energy -48219.206295
F1 -0.00030 0.00028 0.00122
F2 0.00061 -0.00071 0.00001
F3 -0.00040 -0.00058 0.00617
F4 -0.15072 0.03125 -0.08229
F5 -0.00045 0.00021 -0.00122
F6 0.00723 0.00671 -0.00322
F7 -0.00003 -0.01722 -0.00326
F8 0.00140 0.00111 -0.00163
F9 -0.01048 -0.00192 -0.02233
F10 -0.00026 0.00013 0.00103
F11 0.04655 -0.01554 0.01664
F12 0.01464 0.01937 0.01615
F13 0.00654 -0.00448 -0.00016
F14 0.00023 -0.00026 -0.00020
F15 0.00006 -0.00014 0.00000
F16 0.00017 -0.00097 -0.00150
F17 0.00044 -0.00075 0.00049
F18 -0.00019 -0.00034 0.00033
F19 -0.00622 -0.00859 0.00638
F20 0.00614 -0.00571 -0.00583
F21 -0.00240 0.00121 -0.00145
F22 0.00210 -0.00217 -0.00070
F23 0.01293 0.00486 0.01102
F24 0.00245 0.00029 0.00028
F25 0.00020 0.00123 0.00097
F26 0.00037 0.00053 0.00047
F27 0.00024 0.00023 0.00152
F28 0.00039 0.00020 0.00064
F29 -0.00014 0.00002 0.00056
F30 -0.00011 0.00051 0.00160
F31 0.00003 -0.00020 0.00073
F32 -0.00031 -0.00032 0.00097
Si1 -0.00080 0.00219 0.00187
Si2 -0.00078 0.00061 -0.00167
Sc1 -0.00862 0.00168 0.00389
Sc2 -0.00474 0.00651 0.00655
Sc3 -0.00054 0.00239 0.00309
As1 0.08850 -0.01411 0.05234
As2 0.00146 -0.00049 -0.00392
As3 -0.00518 -0.00704 -0.00556

F4 moved by -0.01500 -0.00001 0.00002; energy -48219.206305
F1 0.00027 -0.00042 0.00012
F2 -0.00054 0.00034 -0.00019
F3 0.00057 0.00039 -0.00624
F4 0.14865 -0.03162 0.07499
F5 0.00111 -0.00055 0.00076
F6 -0.00788 -0.00640 0.00310
F7 0.00025 0.01793 0.00293
F8 -0.00098 -0.00002 -0.00006
F9 0.01170 0.00155 0.02004
F10 -0.00003 0.00002 0.00003
F11 -0.04464 0.01490 -0.01663
F12 -0.01395 -0.01754 -0.01716
F13 -0.00592 0.00371 -0.00125
F14 0.00008 -0.00018 0.00001
F15 0.00003 -0.00004 0.00007
F16 0.00014 0.00081 0.00057
F17 0.00038 -0.00081 0.00017
F18 -0.00031 0.00004 0.00026
F19 0.00661 0.01040 -0.00721
F20 -0.00603 0.00566 0.00652
F21 0.00274 -0.00119 0.00105
F22 -0.00252 0.00264 0.00001
F23 -0.01375 -0.00547 -0.01244
F24 -0.00211 -0.00025 -0.00056
F25 -0.00004 -0.00116 -0.00093
F26 -0.00045 0.00000 -0.00018
F27 -0.00031 -0.00003 -0.00097
F28 -0.00024 -0.00018 0.00004
F29 0.00037 -0.00012 -0.00022
F30 0.00025 0.00004 -0.00139
F31 -0.00030 -0.00015 -0.00054
F32 0.00042 -0.00012 0.00022
Si1 0.00055 -0.00007 0.00025
Si2 -0.00021 0.00087 0.00003
Sc1 0.00819 -0.00276 -0.00207
Sc2 0.00181 -0.00475 -0.00501
Sc3 0.00124 -0.00330 -0.00244
As1 -0.08802 0.01174 -0.04308
As2 -0.00222 0.00083 0.00102
As3 0.00513 0.00529 0.00634

F4 moved by 0.00459 0.01428 -0.00001; energy -48219.206807
F1 0.00006 0.00038 0.00096
F2 -0.00010 0.00006 -0.00007
F3 -0.00066 -0.00304 0.00021
F4 -0.01568 -0.08067 -0.00523
F5 0.00050 0.00035 0.00005
F6 0.00370 0.00182 -0.00157
F7 -0.00886 0.01809 0.00285
F8 0.00055 0.00128 -0.00142
F9 -0.00452 -0.01033 0.00495
F10 -0.00016 0.00002 0.00056
F11 -0.00102 -0.00739 0.00020
F12 0.02104 0.01509 0.01857
F13 0.00109 -0.00045 -0.00071
F14 0.00040 0.00016 -0.00009
F15 0.00003 0.00008 0.00019
F16 0.00001 0.00068 0.00005
F17 0.00041 -0.00081 0.00044
F18 -0.00026 -0.00011 0.00035
F19 -0.01022 0.02863 -0.02789
F20 0.00098 -0.00031 -0.00023
F21 0.00086 0.00217 -0.00025
F22 -0.00165 0.00149 0.00031
F23 0.00391 -0.00097 0.00224
F24 0.00050 0.00010 0.00000
F25 0.00096 0.00029 0.00082
F26 0.00019 0.00042 0.00030
F27 0.00003 -0.00006 0.00065
F28 0.00008 -0.00003 0.00043
F29 0.00013 0.00013 0.00024
F30 0.00060 0.00202 0.00007
F31 -0.00009 -0.00002 0.00013
F32 0.00026 0.00020 0.00034
Si1 -0.00013 -0.00047 0.00031
Si2 -0.00046 0.00081 -0.00113
Sc1 -0.00294 -0.01084 0.00059
Sc2 0.00082 0.01207 0.00226
Sc3 -0.00158 -0.00819 -0.00061
As1 0.01416 0.04074 0.00398
As2 -0.00101 -0.00162 -0.00174
As3 -0.00189 -0.00175 -0.00112

F4 moved by -0.00459 -0.01428 0.00001; energy -48219.206816
F1 -0.00009 -0.00051 0.00038
F2 0.00018 -0.00044 -0.00010
F3 0.00089 0.00288 -0.00030
F4 0.01597 0.08000 0.00493
F5 0.00014 -0.00069 -0.00054
F6 -0.00433 -0.00129 0.00138
F7 0.00857 -0.01709 -0.00312
F8 -0.00013 -0.00016 -0.00025
F9 0.00541 0.00993 -0.00720
F10 -0.00012 0.00013 0.00047
F11 0.00090 0.00751 -0.00085
F12 -0.01984 -0.01321 -0.01930
F13 -0.00032 -0.00048 -0.00065
F14 -0.00008 -0.00060 -0.00010
F15 0.00007 -0.00026 -0.00012
F16 0.00031 -0.00088 -0.00099
F17 0.00042 -0.00075 0.00022
F18 -0.00023 -0.00019 0.00022
F19 0.01114 -0.02796 0.02824
F20 -0.00074 0.00006 0.00071
F21 -0.00055 -0.00215 -0.00016
F22 0.00128 -0.00102 -0.00101
F23 -0.00430 0.00053 -0.00322
F24 -0.00012 -0.00005 -0.00025
F25 -0.00085 -0.00020 -0.00079
F26 -0.00028 0.00011 -0.00001
F27 -0.00010 0.00026 -0.00007
F28 0.00006 0.00005 0.00024
F29 0.00009 -0.00024 0.00011
F30 -0.00045 -0.00149 0.00014
F31 -0.00019 -0.00033 0.00006
F32 -0.00016 -0.00065 0.00086
Si1 -0.00015 0.00264 0.00181
Si2 -0.00053 0.00067 -0.00046
Sc1 0.00233 0.01000 0.00129
Sc2 -0.00133 -0.01095 -0.00136
Sc3 0.00235 0.00716 0.00128
As1 -0.01732 -0.04214 -0.00211
As2 0.00029 0.00197 -0.00117
As3 0.00185 -0.00014 0.00174

F4 moved by 0.00470 0.00214 0.01408; energy -48219.205096
F1 0.00005 0.00117 0.00183
F2 0.00035 -0.00045 0.00013
F3 0.00408 -0.00169 0.00545
F4 -0.12226 0.01647 -0.29528
F5 -0.00048 0.00033 -0.00133
F6 0.00200 0.00210 -0.00361
F7 -0.00142 -0.00460 -0.00581
F8 0.00126 0.00226 -0.00360
F9 -0.01873 0.00838 0.05167
F10 -0.00064 0.00041 0.00311
F11 0.01452 -0.00554 0.00023
F12 0.01999 0.01715 0.01079
F13 0.00317 -0.00230 -0.00295
F14 -0.00019 -0.00032 0.00006
F15 -0.00012 -0.00002 0.00067
F16 0.00002 0.00037 -0.00177
F17 -0.00028 -0.00031 0.00196
F18 -0.00046 -0.00043 0.00145
F19 0.00439 -0.02186 0.00867
F20 0.00307 -0.00270 -0.00419
F21 -0.00226 0.00107 -0.00277
F22 0.00248 -0.00089 -0.00143
F23 0.01385 0.00326 0.00742
F24 0.00139 0.00076 0.00065
F25 0.00205 0.00123 0.00178
F26 0.00064 0.00105 0.00115
F27 0.00017 -0.00016 0.00221
F28 0.00030 0.00038 0.00162
F29 -0.00066 0.00017 0.00155
F30 -0.00017 0.00027 0.00171
F31 0.00059 -0.00028 0.00173
F32 -0.00042 -0.00121 0.00155
Si1 0.00044 0.00057 0.00038
Si2 0.00086 -0.00022 -0.00725
Sc1 -0.00701 0.00077 0.00817
Sc2 -0.01864 0.01098 0.03222
Sc3 0.00013 0.00055 0.00709
As1 0.10284 -0.01874 0.18837
As2 0.00125 -0.00053 -0.00696
As3 -0.00611 -0.00745 -0.00668

F4 moved by -0.00470 -0.00214 -0.01408; energy -48219.205210
F1 -0.00007 -0.00129 -0.00048
F2 -0.00027 0.00007 -0.00029
F3 -0.00381 0.00149 -0.00549
F4 0.11129 -0.01385 0.27595
F5 0.00111 -0.00066 0.00080
F6 -0.00247 -0.00151 0.00335
F7 0.00155 0.00480 0.00541
F8 -0.00085 -0.00118 0.00197
F9 0.01845 -0.00826 -0.05133
F10 0.00035 -0.00027 -0.00207
F11 -0.01420 0.00547 -0.00094
F12 -0.01867 -0.01494 -0.01174
F13 -0.00236 0.00134 0.00160
F14 0.00051 -0.00012 -0.00024
F15 0.00022 -0.00017 -0.00059
F16 0.00030 -0.00056 0.00085
F17 0.00109 -0.00124 -0.00130
F18 -0.00003 0.00014 -0.00088
F19 -0.00382 0.02275 -0.00919
F20 -0.00282 0.00245 0.00461
F21 0.00253 -0.00104 0.00234
F22 -0.00282 0.00135 0.00071
F23 -0.01462 -0.00376 -0.00853
F24 -0.00102 -0.00072 -0.00090
F25 -0.00196 -0.00116 -0.00175
F26 -0.00073 -0.00053 -0.00085
F27 -0.00024 0.00037 -0.00163
F28 -0.00017 -0.00036 -0.00094
F29 0.00088 -0.00027 -0.00121
F30 0.00033 0.00027 -0.00152
F31 -0.00086 -0.00006 -0.00153
F32 0.00051 0.00075 -0.00036
Si1 -0.00073 0.00160 0.00169
Si2 -0.00182 0.00169 0.00564
Sc1 0.00632 -0.00165 -0.00623
Sc2 0.01765 -0.00972 -0.03125
Sc3 0.00065 -0.00151 -0.00638
As1 -0.09350 0.01384 -0.16868
As2 -0.00197 0.00086 0.00409
As3 0.00609 0.00561 0.00728

F5 moved by 0.01500 0.00001 -0.00002; energy -48219.206567
F1 0.00233 -0.01355 0.01477
F2 0.00012 -0.00002 0.00092
F3 0.00045 -0.00034 -0.00119
F4 -0.00076 0.00012 -0.00104
F5 -0.11492 0.00514 -0.07471
F6 -0.00325 -0.00606 0.00059
F7 0.00201 0.00621 0.00296
F8 0.00023 -0.00432 0.00976
F9 -0.00075 0.00052 -0.00200
F10 -0.00007 0.00027 0.00083
F11 0.00122 -0.00064 -0.00106
F12 0.00001 -0.00033 -0.00178
F13 0.00173 -0.00138 -0.00083
F14 0.00010 -0.00008 0.00065
F15 -0.00007 -0.00017 0.00108
F16 0.00050 0.00019 0.00094
F17 -0.00053 -0.00001 0.00052
F18 0.00146 0.00112 -0.00143
F19 0.00111 0.00141 -0.00139
F20 0.00251 -0.00087 -0.00107
F21 -0.00426 0.00123 -0.00574
F22 0.01582 0.00204 0.00546
F23 -0.00015 -0.00009 0.00132
F24 0.00048 -0.00064 0.00117
F25 -0.00038 -0.00017 0.00115
F26 0.00005 0.00069 0.00205
F27 -0.00031 -0.00072 0.00197
F28 0.00063 0.00009 0.00036
F29 -0.00501 0.00002 -0.00210
F30 0.03786 -0.00748 -0.00523
F31 0.00347 -0.00118 0.00507
F32 0.01415 0.01759 0.02098
Si1 -0.00016 0.00044 -0.00317
Si2 -0.00090 -0.00124 -0.00026
Sc1 -0.01179 -0.00058 0.01327
Sc2 -0.00165 -0.00059 0.00022
Sc3 0.01010 0.00125 -0.00305
As1 -0.00176 -0.00048 0.00597
As2 0.04874 0.00033 0.02335
As3 0.00167 0.00228 -0.00935

F5 moved by -0.01500 -0.00001 0.00002; energy -48219.206576
F1 -0.00258 0.01324 -0.01336
F2 -0.00004 -0.00036 -0.00110
F3 -0.00020 0.00017 0.00114
F4 0.00081 -0.00077 0.00026
F5 0.11190 -0.00518 0.06978
F6 0.00274 0.00650 -0.00078
F7 -0.00194 -0.00572 -0.00334
F8 0.00016 0.00542 -0.01141
F9 0.00159 -0.00079 0.00019
F10 -0.00022 -0.00012 0.00023
F11 -0.00115 0.00072 0.00053
F12 0.00058 0.00179 0.00042
F13 -0.00096 0.00045 -0.00056
F14 0.00021 -0.00036 -0.00084
F15 0.00017 -0.00003 -0.00101
F16 -0.00019 -0.00038 -0.00190
F17 0.00136 -0.00155 0.00015
F18 -0.00198 -0.00146 0.00207
F19 -0.00050 0.00000 0.00086
F20 -0.00227 0.00062 0.00153
F21 0.00449 -0.00120 0.00531
F22 -0.01646 -0.00155 -0.00642
F23 -0.00018 -0.00038 -0.00228
F24 -0.00009 0.00069 -0.00142
F25 0.00051 0.00027 -0.00109
F26 -0.00013 -0.00016 -0.00175
F27 0.00025 0.00093 -0.00139
F28 -0.00049 -0.00008 0.00033
F29 0.00517 -0.00013 0.00226
F30 -0.03600 0.00765 0.00545
F31 -0.00377 0.00083 -0.00486
F32 -0.01391 -0.01744 -0.01933
Si1 -0.00011 0.00174 0.00532
Si2 -0.00008 0.00274 -0.00142
Sc1 0.01133 -0.00022 -0.01119
Sc2 0.00092 0.00186 0.00094
Sc3 -0.00938 -0.00231 0.00396
As1 -0.00071 -0.00100 -0.00284
As2 -0.04707 -0.00027 -0.02238
As3 -0.00175 -0.00417 0.00994

F5 moved by 0.00459 0.01428 -0.00001; energy -48219.206827
F1 -0.01720 0.01776 -0.02237
F2 0.00006 -0.00029 0.00004
F3 0.00008 0.00068 -0.00015
F4 0.00015 0.00021 -0.00026
F5 -0.02981 -0.07358 0.00121
F6 -0.00068 0.00791 -0.00650
F7 0.00153 0.00099 0.00282
F8 0.00029 0.00070 -0.00075
F9 0.00044 0.00115 -0.00061
F10 -0.00009 0.00017 0.00017
F11 -0.00024 0.00058 -0.00015
F12 -0.00021 0.00240 -0.00008
F13 0.00040 -0.00040 -0.00057
F14 0.00011 -0.00031 -0.00004
F15 -0.00003 -0.00019 0.00025
F16 0.00020 -0.00014 -0.00033
F17 0.00047 0.00004 0.00014
F18 0.00087 0.00052 -0.00092
F19 0.00091 0.00159 -0.00055
F20 0.00050 0.00034 0.00068
F21 0.00049 -0.00212 -0.00120
F22 0.00130 -0.00105 0.00111
F23 -0.00012 -0.00008 -0.00102
F24 0.00021 0.00017 -0.00022
F25 0.00007 0.00020 -0.00007
F26 0.00009 0.00065 0.00039
F27 0.00009 0.00054 -0.00027
F28 -0.00010 0.00050 0.00026
F29 -0.00111 -0.00551 0.00011
F30 0.00336 -0.00546 -0.00008
F31 0.00000 -0.00368 0.00094
F32 0.02550 0.01650 0.02712
Si1 -0.00003 0.00146 0.00052
Si2 -0.00101 -0.00104 0.00069
Sc1 -0.00159 0.00130 0.00140
Sc2 -0.00241 -0.00532 0.00051
Sc3 0.00046 0.00972 -0.01270
As1 -0.00158 -0.00614 0.00122
As2 0.01890 0.04117 0.00812
As3 -0.00027 -0.00196 0.00114

F5 moved by -0.00459 -0.01428 0.00001; energy -48219.206829
F1 0.01760 -0.01829 0.02424
F2 0.00001 -0.00009 -0.00022
F3 0.00018 -0.00086 0.00011
F4 -0.00009 -0.00087 -0.00051
F5 0.02964 0.07345 -0.00327
F6 0.00012 -0.00720 0.00609
F7 -0.00150 -0.00050 -0.00324
F8 0.00012 0.00041 -0.00092
F9 0.00041 -0.00144 -0.00120
F10 -0.00019 -0.00003 0.00088
F11 0.00032 -0.00051 -0.00038
F12 0.00083 -0.00096 -0.00129
F13 0.00034 -0.00049 -0.00081
F14 0.00021 -0.00013 -0.00015
F15 0.00012 0.00000 -0.00018
F16 0.00011 -0.00005 -0.00062
F17 0.00036 -0.00159 0.00053
F18 -0.00139 -0.00082 0.00152
F19 -0.00029 -0.00020 0.00002
F20 -0.00030 -0.00055 -0.00019
F21 -0.00020 0.00213 0.00082
F22 -0.00169 0.00152 -0.00182
F23 -0.00021 -0.00039 0.00004
F24 0.00018 -0.00012 -0.00004
F25 0.00006 -0.00011 0.00013
F26 -0.00017 -0.00012 -0.00009
F27 -0.00016 -0.00033 0.00085
F28 0.00024 -0.00048 0.00042
F29 0.00127 0.00540 0.00008
F30 -0.00338 0.00597 0.00029
F31 -0.00031 0.00333 -0.00076
F32 -0.02453 -0.01629 -0.02504
Si1 -0.00024 0.00071 0.00162
Si2 0.00004 0.00252 -0.00234
Sc1 0.00105 -0.00217 0.00043
Sc2 0.00172 0.00652 0.00066
Sc3 0.00032 -0.01112 0.01414
As1 -0.00094 0.00473 0.00190
As2 -0.01982 -0.04103 -0.01122
As3 0.00020 0.00007 -0.00052

F5 moved by 0.00470 0.00214 0.01408; energy -48219.205698
F1 0.01578 -0.02819 0.01724
F2 0.00066 0.00045 0.00375
F3 -0.00023 -0.00011 -0.00415
F4 -0.00107 0.00045 -0.00137
F5 -0.10581 0.01367 -0.21234
F6 -0.00373 -0.01681 0.00119
F7 0.00621 0.01414 0.00594
F8 -0.00027 -0.01138 0.02510
F9 -0.00112 0.00063 -0.00406
F10 -0.00040 -0.00007 0.00245
F11 0.00160 -0.00068 -0.00170
F12 0.00016 0.00279 -0.00275
F13 0.00194 -0.00101 0.00021
F14 -0.00040 0.00041 0.00333
F15 -0.00016 0.00033 0.00381
F16 0.00002 0.00068 0.00473
F17 -0.00114 -0.00038 0.00103
F18 -0.00081 -0.00071 -0.00075
F19 0.00060 -0.00063 -0.00268
F20 0.00259 -0.00032 -0.00335
F21 -0.01920 0.00390 0.00695
F22 0.02243 0.00271 0.00233
F23 0.00002 0.00040 0.00446
F24 0.00120 -0.00167 0.00325
F25 -0.00097 -0.00063 0.00326
F26 0.00028 0.00126 0.00483
F27 -0.00064 -0.00210 0.00448
F28 0.00033 -0.00040 0.00022
F29 0.00111 0.00090 0.03659
F30 0.02344 -0.00550 -0.01951
F31 0.00923 -0.00211 0.00660
F32 0.03064 0.02679 0.02125
Si1 0.00017 -0.00246 -0.01619
Si2 0.00163 0.00182 -0.00254
Sc1 -0.00502 -0.00410 0.01742
Sc2 -0.00307 -0.00098 0.00080
Sc3 0.01482 -0.00481 0.04657
As1 -0.00161 -0.00148 0.01335
As2 0.00771 0.00770 0.05501
As3 0.00309 0.00751 -0.02480

F5 moved by -0.00470 -0.00214 -0.01408; energy -48219.205729
F1 -0.01571 0.02739 -0.01595
F2 -0.00058 -0.00083 -0.00393
F3 0.00049 -0.00007 0.00415
F4 0.00116 -0.00112 0.00064
F5 0.10023 -0.01523 0.20853
F6 0.00328 0.01754 -0.00125
F7 -0.00631 -0.01401 -0.00643
F8 0.00068 0.01275 -0.02736
F9 0.00198 -0.00090 0.00230
F10 0.00012 0.00022 -0.00145
F11 -0.00155 0.00077 0.00121
F12 0.00043 -0.00130 0.00143
F13 -0.00121 0.00011 -0.00156
F14 0.00071 -0.00085 -0.00353
F15 0.00025 -0.00049 -0.00376
F16 0.00029 -0.00087 -0.00568
F17 0.00196 -0.00116 -0.00040
F18 0.00035 0.00047 0.00126
F19 0.00000 0.00202 0.00219
F20 -0.00238 0.00011 0.00391
F21 0.01993 -0.00396 -0.00740
F22 -0.02331 -0.00227 -0.00301
F23 -0.00034 -0.00083 -0.00542
F24 -0.00084 0.00177 -0.00354
F25 0.00113 0.00074 -0.00324
F26 -0.00037 -0.00074 -0.00461
F27 0.00058 0.00234 -0.00394
F28 -0.00019 0.00043 0.00044
F29 -0.00105 -0.00096 -0.03486
F30 -0.02352 0.00604 0.01962
F31 -0.00945 0.00174 -0.00642
F32 -0.02976 -0.02623 -0.01977
Si1 -0.00043 0.00461 0.01835
Si2 -0.00262 -0.00044 0.00107
Sc1 0.00460 0.00330 -0.01587
Sc2 0.00241 0.00226 0.00019
Sc3 -0.01583 0.00548 -0.05310
As1 -0.00087 -0.00001 -0.01041
As2 -0.00096 -0.00823 -0.04812
As3 -0.00325 -0.00960 0.02570

F6 moved by 0.01500 0.00001 -0.00002; energy -48219.207060
F1 -0.00012 0.00046 0.00055
F2 0.00015 -0.00004 -0.00009
F3 0.00270 -0.00050 0.00014
F4 0.00763 0.00152 -0.00082
F5 -0.00269 0.00041 -0.00311
F6 -0.04797 -0.04149 -0.00659
F7 0.00518 0.00969 0.00118
F8 -0.00126 0.00121 0.00670
F9 0.01211 0.00672 0.00289
F10 -0.00014 0.00007 0.00043
F11 0.01789 -0.00415 -0.00049
F12 0.00215 0.00045 -0.00108
F13 -0.00255 0.00121 -0.00119
F14 0.00021 -0.00015 -0.00017
F15 0.00010 -0.00007 0.00005
F16 0.00049 0.00007 -0.00037
F17 0.00024 -0.00068 0.00047
F18 -0.00026 0.00002 0.00021
F19 0.00887 0.00033 -0.00008
F20 -0.00218 -0.00004 0.00181
F21 -0.00186 -0.00358 -0.00038
F22 0.00581 0.00395 -0.00030
F23 -0.00333 -0.00140 -0.00407
F24 -0.00011 -0.00050 0.00021
F25 -0.00075 -0.00031 -0.00017
F26 -0.00026 0.00015 0.00071
F27 -0.00021 -0.00006 0.00006
F28 -0.00005 -0.00010 0.00025
F29 -0.00018 -0.00009 0.00009
F30 -0.00005 0.00006 0.00017
F31 -0.00006 -0.00029 0.00026
F32 -0.00025 -0.00126 0.00110
Si1 -0.00062 0.00069 0.00111
Si2 -0.00007 0.00060 -0.00072
Sc1 -0.00428 -0.00100 0.00011
Sc2 0.01099 0.00873 -0.00339
Sc3 0.01272 0.01472 0.00162
As1 -0.02334 0.00033 0.00466
As2 0.00174 0.00105 -0.00058
As3 0.00363 0.00326 -0.00121

F6 moved by -0.01500 -0.00001 0.00002; energy -48219.207069
F1 0.00009 -0.00058 0.00080
F2 -0.00006 -0.00034 -0.00008
F3 -0.00244 0.00033 -0.00016
F4 -0.00750 -0.00206 -0.00001
F5 0.00332 -0.00071 0.00256
F6 0.04724 0.04180 0.00601
F7 -0.00521 -0.00920 -0.00152
F8 0.00172 -0.00011 -0.00836
F9 -0.01105 -0.00673 -0.00455
F10 -0.00014 0.00007 0.00062
F11 -0.01836 0.00437 -0.00016
F12 -0.00153 0.00107 -0.00027
F13 0.00331 -0.00213 -0.00020
F14 0.00010 -0.00029 -0.00001
F15 -0.00001 -0.00011 0.00003
F16 -0.00018 -0.00026 -0.00058
F17 0.00058 -0.00088 0.00020
F18 -0.00023 -0.00032 0.00037
F19 -0.00801 0.00099 -0.00041
F20 0.00244 -0.00022 -0.00134
F21 0.00215 0.00355 -0.00005
F22 -0.00620 -0.00358 -0.00043
F23 0.00299 0.00092 0.00323
F24 0.00051 0.00055 -0.00046
F25 0.00087 0.00041 0.00023
F26 0.00018 0.00038 -0.00041
F27 0.00014 0.00027 0.00053
F28 0.00019 0.00012 0.00043
F29 0.00040 -0.00002 0.00026
F30 0.00019 0.00047 0.00004
F31 -0.00020 -0.00005 -0.00006
F32 0.00035 0.00079 0.00011
Si1 0.00034 0.00148 0.00101
Si2 -0.00090 0.00087 -0.00091
Sc1 0.00368 0.00020 0.00179
Sc2 -0.01190 -0.00802 0.00476
Sc3 -0.01153 -0.01529 -0.00081
As1 0.02083 -0.00187 -0.00161
As2 -0.00244 -0.00071 -0.00231
As3 -0.00371 -0.00518 0.00174

F6 moved by 0.00459 0.01428 -0.00001; energy -48219.205731
F1 -0.00091 0.00254 -0.00053
F2 0.00017 0.00061 -0.00049
F3 0.00183 -0.00153 0.00051
F4 0.00867 -0.00030 -0.00068
F5 -0.00653 0.00942 -0.01775
F6 -0.05429 -0.21930 0.01015
F7 0.02686 0.05710 0.00601
F8 0.00144 -0.00312 0.02053
F9 0.01935 0.00435 0.00411
F10 -0.00007 0.00026 0.00046
F11 0.00204 -0.00362 0.00003
F12 0.00233 0.00386 -0.00100
F13 -0.00991 0.01042 -0.00250
F14 -0.00006 0.00025 -0.00036
F15 0.00009 -0.00014 0.00004
F16 0.00007 0.00094 0.00026
F17 0.00054 -0.00060 0.00073
F18 0.00003 0.00080 0.00049
F19 0.00088 -0.00543 -0.00007
F20 -0.00956 0.01724 0.00662
F21 -0.01853 0.00918 0.00157
F22 0.01794 0.00732 -0.00183
F23 -0.00302 -0.00784 -0.01985
F24 -0.00028 -0.00232 0.00005
F25 -0.00050 -0.00223 0.00037
F26 -0.00030 -0.00046 0.00161
F27 -0.00019 -0.00078 -0.00114
F28 0.00007 0.00022 0.00097
F29 0.00003 0.00004 -0.00167
F30 -0.00262 0.00139 0.00116
F31 -0.00069 0.00012 -0.00035
F32 -0.00137 -0.00160 -0.00050
Si1 -0.00018 -0.00118 0.00168
Si2 -0.00088 -0.00078 -0.00227
Sc1 0.00760 -0.01889 0.00074
Sc2 0.00787 0.05830 -0.02118
Sc3 0.01297 0.06207 0.00494
As1 -0.01672 0.00815 0.00072
As2 0.00958 -0.00251 0.00989
As3 0.00626 0.01804 -0.00146

F6 moved by -0.00459 -0.01428 0.00001; energy -48219.205717
F1 0.00090 -0.00270 0.00190
F2 -0.00010 -0.00098 0.00029
F3 -0.00152 0.00131 -0.00056
F4 -0.00844 -0.00049 -0.00007
F5 0.00733 -0.00987 0.01768
F6 0.05393 0.22162 -0.00522
F7 -0.02674 -0.05684 -0.00649
F8 -0.00100 0.00446 -0.02244
F9 -0.01811 -0.00460 -0.00571
F10 -0.00022 -0.00012 0.00059
F11 -0.00167 0.00360 -0.00057
F12 -0.00175 -0.00253 -0.00035
F13 0.01039 -0.01121 0.00107
F14 0.00037 -0.00068 0.00015
F15 0.00001 -0.00003 0.00001
F16 0.00024 -0.00109 -0.00123
F17 0.00028 -0.00097 -0.00007
F18 -0.00053 -0.00111 0.00011
F19 -0.00040 0.00686 -0.00046
F20 0.00955 -0.01727 -0.00591
F21 0.01917 -0.00914 -0.00202
F22 -0.01865 -0.00682 0.00120
F23 0.00264 0.00712 0.01887
F24 0.00065 0.00238 -0.00030
F25 0.00066 0.00233 -0.00029
F26 0.00022 0.00099 -0.00133
F27 0.00012 0.00098 0.00173
F28 0.00006 -0.00023 -0.00030
F29 0.00020 -0.00013 0.00203
F30 0.00273 -0.00083 -0.00089
F31 0.00042 -0.00045 0.00055
F32 0.00148 0.00126 0.00167
Si1 -0.00008 0.00327 0.00052
Si2 -0.00008 0.00233 0.00065
Sc1 -0.00797 0.01786 0.00103
Sc2 -0.00676 -0.04783 0.01897
Sc3 -0.01455 -0.07396 -0.00634
As1 0.01404 -0.00915 0.00244
As2 -0.01040 0.00267 -0.01291
As3 -0.00639 -0.02000 0.00198

F6 moved by 0.00470 0.00214 0.01408; energy -48219.206905
F1 0.00022 -0.00003 0.00115
F2 0.00050 -0.00019 0.00033
F3 0.00066 -0.00018 -0.00110
F4 0.00034 -0.00034 -0.00296
F5 -0.00088 -0.00503 -0.00168
F6 -0.02712 -0.03371 -0.05907
F7 0.00252 0.00728 0.00209
F8 0.00322 0.00630 0.01336
F9 0.01260 0.00599 -0.00071
F10 -0.00022 0.00021 0.00168
F11 0.00816 -0.00213 -0.00284
F12 0.00157 0.00158 -0.00212
F13 -0.00028 -0.00027 -0.00228
F14 0.00012 -0.00009 0.00021
F15 0.00010 -0.00020 0.00077
F16 0.00037 0.00016 -0.00053
F17 0.00044 -0.00052 0.00130
F18 -0.00030 -0.00013 0.00084
F19 0.00407 -0.00017 -0.00176
F20 -0.00105 0.00495 -0.00175
F21 -0.00502 0.00200 -0.00190
F22 0.00415 0.00104 -0.00235
F23 -0.00169 -0.00678 0.01116
F24 0.00115 -0.00055 0.00116
F25 -0.00110 0.00025 0.00119
F26 0.00004 0.00063 0.00199
F27 -0.00027 -0.00032 0.00195
F28 0.00010 0.00043 0.00126
F29 -0.00034 -0.00034 0.00118
F30 0.00083 -0.00024 -0.00099
F31 0.00046 -0.00068 0.00111
F32 0.00044 -0.00261 0.00217
Si1 -0.00079 0.00064 -0.00070
Si2 -0.00041 -0.00023 -0.00457
Sc1 0.00005 -0.00226 0.00569
Sc2 -0.00264 -0.02061 0.02151
Sc3 0.01145 0.04136 0.02049
As1 -0.01084 0.00001 0.01225
As2 -0.00138 0.00425 -0.00484
As3 0.00078 0.00053 -0.01267

F6 moved by -0.00470 -0.00214 -0.01408; energy -48219.206911
F1 -0.00025 -0.00010 0.00020
F2 -0.00042 -0.00020 -0.00050
F3 -0.00040 0.00000 0.00104
F4 -0.00033 -0.00032 0.00217
F5 0.00150 0.00463 0.00118
F6 0.02653 0.03555 0.05840
F7 -0.00255 -0.00686 -0.00247
F8 -0.00295 -0.00549 -0.01554
F9 -0.01149 -0.00608 -0.00109
F10 -0.00006 -0.00006 -0.00063
F11 -0.00816 0.00223 0.00233
F12 -0.00096 -0.00010 0.00075
F13 0.00108 -0.00067 0.00092
F14 0.00019 -0.00035 -0.00039
F15 0.00000 0.00001 -0.00068
F16 -0.00006 -0.00035 -0.00040
F17 0.00038 -0.00103 -0.00063
F18 -0.00020 -0.00016 -0.00026
F19 -0.00343 0.00155 0.00121
F20 0.00129 -0.00517 0.00217
F21 0.00531 -0.00197 0.00149
F22 -0.00451 -0.00058 0.00164
F23 0.00144 0.00656 -0.01247
F24 -0.00077 0.00061 -0.00142
F25 0.00125 -0.00015 -0.00112
F26 -0.00012 -0.00009 -0.00171
F27 0.00020 0.00052 -0.00137
F28 0.00004 -0.00041 -0.00058
F29 0.00056 0.00022 -0.00083
F30 -0.00067 0.00076 0.00115
F31 -0.00072 0.00032 -0.00091
F32 -0.00032 0.00211 -0.00093
Si1 0.00052 0.00153 0.00277
Si2 -0.00056 0.00168 0.00294
Sc1 -0.00066 0.00144 -0.00376
Sc2 0.00192 0.02119 -0.01978
Sc3 -0.01064 -0.04304 -0.01919
As1 0.00830 -0.00144 -0.00901
As2 0.00064 -0.00384 0.00195
As3 -0.00089 -0.00249 0.01331

F7 moved by 0.01500 0.00001 -0.00002; energy -48219.206705
F1 0.00034 -0.00035 0.00119
F2 0.00056 -0.00084 0.00099
F3 0.00040 -0.00058 0.00049
F4 -0.00015 -0.00945 -0.00055
F5 0.00228 0.00079 0.00560
F6 0.00488 0.02661 -0.00316
F7 -0.09530 -0.05563 0.01207
F8 -0.00044 0.00462 -0.00537
F9 -0.00284 -0.00138 -0.00025
F10 -0.00012 -0.00001 0.00028
F11 0.00142 -0.00063 -0.00084
F12 0.00600 -0.00316 0.00134
F13 0.02011 -0.00112 0.00049
F14 0.00106 -0.00027 0.00016
F15 0.00023 -0.00025 0.00027
F16 0.00097 -0.00092 -0.00020
F17 0.00026 -0.00074 0.00022
F18 -0.00036 -0.00028 -0.00014
F19 0.00112 0.00090 0.00020
F20 0.00958 -0.00144 -0.00687
F21 0.02063 0.00726 0.00270
F22 0.00277 -0.01397 -0.00753
F23 0.00086 0.00480 0.00540
F24 0.00038 0.00087 -0.00010
F25 -0.00024 0.00108 -0.00013
F26 -0.00009 0.00058 -0.00021
F27 -0.00006 0.00046 0.00085
F28 0.00009 0.00000 -0.00003
F29 -0.00001 0.00002 0.00098
F30 0.00193 -0.00015 -0.00082
F31 0.00012 -0.00021 0.00031
F32 0.00054 0.00016 0.00098
Si1 -0.00240 0.00282 -0.00113
Si2 -0.00021 0.00088 0.00039
Sc1 -0.01926 0.00929 0.00276
Sc2 0.04189 0.03637 -0.00442
Sc3 0.01089 -0.00385 0.00031
As1 -0.00269 0.00532 -0.00081
As2 -0.00379 0.00027 -0.00534
As3 -0.00134 -0.00789 -0.00012

F7 moved by -0.01500 -0.00001 0.00002; energy -48219.206697
F1 -0.00037 0.00022 0.00016
F2 -0.00046 0.00045 -0.00117
F3 -0.00015 0.00039 -0.00053
F4 0.00014 0.00875 -0.00025
F5 -0.00168 -0.00112 -0.00613
F6 -0.00547 -0.02641 0.00295
F7 0.09667 0.05882 -0.01304
F8 0.00083 -0.00357 0.00375
F9 0.00365 0.00117 -0.00158
F10 -0.00016 0.00015 0.00077
F11 -0.00136 0.00069 0.00030
F12 -0.00525 0.00450 -0.00260
F13 -0.02004 0.00009 -0.00198
F14 -0.00074 -0.00016 -0.00035
F15 -0.00013 0.00007 -0.00020
F16 -0.00064 0.00075 -0.00075
F17 0.00057 -0.00081 0.00044
F18 -0.00013 -0.00002 0.00072
F19 -0.00049 0.00052 -0.00073
F20 -0.00950 0.00117 0.00755
F21 -0.01989 -0.00690 -0.00306
F22 -0.00310 0.01468 0.00698
F23 -0.00119 -0.00529 -0.00640
F24 0.00001 -0.00083 -0.00015
F25 0.00036 -0.00099 0.00019
F26 0.00000 -0.00005 0.00051
F27 -0.00001 -0.00026 -0.00027
F28 0.00005 0.00001 0.00072
F29 0.00023 -0.00012 -0.00064
F30 -0.00180 0.00069 0.00105
F31 -0.00039 -0.00014 -0.00011
F32 -0.00044 -0.00062 0.00022
Si1 0.00208 -0.00068 0.00327
Si2 -0.00078 0.00059 -0.00203
Sc1 0.01856 -0.01027 -0.00098
Sc2 -0.04337 -0.03764 0.00594
Sc3 -0.01027 0.00279 0.00032
As1 0.00031 -0.00673 0.00394
As2 0.00310 0.00007 0.00243
As3 0.00129 0.00605 0.00070

F7 moved by 0.00459 0.01428 -0.00001; energy -48219.205652
F1 0.00057 -0.00196 0.00152
F2 0.00010 -0.00141 0.00030
F3 -0.00113 0.00091 -0.00049
F4 -0.01655 0.01967 -0.00314
F5 0.00665 -0.00102 0.01419
F6 0.01032 0.06253 -0.00504
F7 -0.08205 -0.22175 -0.01658
F8 0.00201 0.01608 -0.01847
F9 -0.00733 0.00780 -0.00791
F10 -0.00027 -0.00003 0.00074
F11 -0.00211 0.00177 -0.00089
F12 -0.00160 -0.00344 -0.00118
F13 0.01788 -0.01034 0.00036
F14 0.00058 -0.00080 0.00007
F15 0.00007 -0.00012 -0.00009
F16 0.00022 -0.00129 -0.00162
F17 0.00027 -0.00084 0.00007
F18 -0.00048 -0.00092 0.00014
F19 -0.00008 0.00785 -0.00097
F20 0.01311 -0.00990 -0.00934
F21 0.02851 0.00175 0.00182
F22 -0.02640 0.00540 0.00924
F23 0.00369 0.01177 0.01236
F24 0.00030 0.00256 -0.00054
F25 0.00094 0.00234 -0.00044
F26 0.00016 0.00099 -0.00129
F27 0.00018 0.00107 0.00136
F28 0.00004 -0.00009 -0.00012
F29 0.00017 -0.00011 0.00161
F30 0.00199 -0.00058 -0.00031
F31 0.00026 -0.00039 0.00047
F32 0.00121 0.00110 0.00138
Si1 -0.00044 0.00410 0.00109
Si2 -0.00005 0.00166 0.00007
Sc1 -0.00853 0.02051 0.00173
Sc2 0.04326 0.05419 -0.00471
Sc3 0.01431 0.05804 0.02065
As1 0.01409 -0.00930 0.01025
As2 -0.00758 0.00178 -0.01001
As3 -0.00628 -0.01961 0.00371

F7 moved by -0.00459 -0.01428 0.00001; energy -48219.205641
F1 -0.00059 0.00181 -0.00016
F2 0.00005 0.00099 -0.00043
F3 0.00139 -0.00106 0.00044
F4 0.01704 -0.02070 0.00229
F5 -0.00595 0.00055 -0.01447
F6 -0.01074 -0.06187 0.00490
F7 0.08560 0.22171 0.01132
F8 -0.00162 -0.01480 0.01644
F9 0.00830 -0.00804 0.00621
F10 -0.00002 0.00018 0.00033
F11 0.00213 -0.00166 0.00038
F12 0.00207 0.00502 -0.00023
F13 -0.01722 0.00973 -0.00182
F14 -0.00027 0.00034 -0.00025
F15 0.00003 -0.00010 0.00018
F16 0.00013 0.00109 0.00066
F17 0.00055 -0.00071 0.00060
F18 -0.00001 0.00062 0.00044
F19 0.00071 -0.00642 0.00045
F20 -0.01296 0.01000 0.00999
F21 -0.02760 -0.00181 -0.00225
F22 0.02568 -0.00520 -0.00990
F23 -0.00404 -0.01233 -0.01357
F24 0.00005 -0.00250 0.00026
F25 -0.00077 -0.00227 0.00047
F26 -0.00025 -0.00048 0.00156
F27 -0.00024 -0.00086 -0.00081
F28 0.00010 0.00011 0.00081
F29 0.00005 0.00000 -0.00123
F30 -0.00184 0.00109 0.00052
F31 -0.00052 0.00004 -0.00025
F32 -0.00110 -0.00157 -0.00016
Si1 0.00005 -0.00184 0.00098
Si2 -0.00093 -0.00022 -0.00174
Sc1 0.00775 -0.02127 0.00024
Sc2 -0.05013 -0.06185 0.00757
Sc3 -0.01132 -0.04959 -0.01681
As1 -0.01652 0.00745 -0.00709
As2 0.00680 -0.00138 0.00698
As3 0.00620 0.01779 -0.00286

F7 moved by 0.00470 0.00214 0.01408; energy -48219.207003
F1 0.00055 -0.00041 0.00183
F2 0.00252 -0.00164 0.00178
F3 0.00050 -0.00031 -0.00009
F4 -0.00547 0.00421 -0.00604
F5 0.00481 0.00205 0.00844
F6 0.00397 0.02251 -0.00070
F7 -0.02667 -0.06686 -0.04026
F8 -0.00071 -0.00070 -0.00481
F9 0.00211 -0.00622 -0.00014
F10 -0.00036 0.00021 0.00178
F11 -0.00020 0.00020 -0.00146
F12 0.00344 -0.00216 -0.00100
F13 0.01367 -0.00146 -0.00420
F14 0.00066 -0.00055 0.00020
F15 0.00040 -0.00085 0.00073
F16 0.00098 -0.00100 -0.00179
F17 0.00025 -0.00083 0.00104
F18 -0.00051 -0.00066 0.00119
F19 0.00042 0.00218 -0.00129
F20 -0.00177 -0.00411 -0.00260
F21 0.01050 0.00152 -0.00272
F22 -0.01262 0.00510 -0.00091
F23 0.00119 0.00345 0.00170
F24 0.00064 0.00034 0.00023
F25 -0.00019 0.00056 0.00018
F26 -0.00005 0.00021 0.00029
F27 -0.00007 0.00014 0.00113
F28 0.00012 0.00000 0.00093
F29 -0.00022 0.00014 0.00216
F30 0.00120 0.00008 -0.00008
F31 0.00054 -0.00023 0.00132
F32 0.00086 0.00031 0.00175
Si1 -0.00399 0.00470 -0.00071
Si2 0.00008 0.00124 -0.00425
Sc1 -0.00405 0.00623 0.00856
Sc2 0.00449 -0.00205 0.01624
Sc3 0.01105 0.03650 0.02456
As1 -0.00158 0.00190 0.01010
As2 -0.00542 0.00044 -0.01073
As3 -0.00105 -0.00420 -0.00240

F7 moved by -0.00470 -0.00214 -0.01408; energy -48219.207008
F1 -0.00056 0.00027 -0.00048
F2 -0.00250 0.00128 -0.00200
F3 -0.00024 0.00013 0.00004
F4 0.00547 -0.00472 0.00530
F5 -0.00408 -0.00229 -0.00876
F6 -0.00447 -0.02179 0.00045
F7 0.02621 0.06514 0.04015
F8 0.00113 0.00183 0.00313
F9 -0.00127 0.00585 -0.00164
F10 0.00007 -0.00007 -0.00073
F11 0.00027 -0.00013 0.00093
F12 -0.00278 0.00358 -0.00036
F13 -0.01307 0.00053 0.00291
F14 -0.00035 0.00011 -0.00038
F15 -0.00031 0.00068 -0.00066
F16 -0.00067 0.00082 0.00087
F17 0.00057 -0.00073 -0.00038
F18 0.00001 0.00036 -0.00062
F19 0.00020 -0.00077 0.00075
F20 0.00203 0.00387 0.00304
F21 -0.01013 -0.00150 0.00225
F22 0.01218 -0.00467 0.00009
F23 -0.00154 -0.00393 -0.00264
F24 -0.00026 -0.00029 -0.00048
F25 0.00032 -0.00046 -0.00012
F26 -0.00004 0.00033 0.00001
F27 0.00000 0.00006 -0.00054
F28 0.00002 0.00002 -0.00026
F29 0.00044 -0.00025 -0.00180
F30 -0.00102 0.00044 0.00026
F31 -0.00080 -0.00012 -0.00112
F32 -0.00074 -0.00075 -0.00055
Si1 0.00376 -0.00258 0.00280
Si2 -0.00106 0.00024 0.00264
Sc1 0.00338 -0.00705 -0.00669
Sc2 -0.00476 0.00374 -0.01511
Sc3 -0.01012 -0.03600 -0.02417
As1 -0.00085 -0.00338 -0.00691
As2 0.00461 -0.00007 0.00777
As3 0.00098 0.00230 0.00298

F8 moved by 0.01500 0.00001 -0.00002; energy -48219.206763
F1 -0.00006 0.00004 0.00057
F2 0.00168 0.00116 0.00132
F3 0.00035 -0.00017 -0.00057
F4 0.00121 -0.00035 0.00035
F5 0.00032 -0.00008 -0.00085
F6 -0.00178 0.00199 0.00338
F7 -0.00060 0.00239 -0.00127
F8 -0.08799 -0.01140 0.00553
F9 0.00062 -0.00010 -0.00080
F10 0.00038 0.00015 0.00042
F11 0.00283 -0.00170 -0.00241
F12 0.00046 -0.00023 -0.00080
F13 0.00008 0.00033 -0.00079
F14 0.00143 -0.00045 0.00024
F15 0.00165 -0.00075 0.00057
F16 0.00548 0.00138 0.00048
F17 0.00063 -0.00078 0.00052
F18 -0.00015 -0.00008 0.00017
F19 0.00103 0.00096 -0.00035
F20 -0.00011 0.00031 0.00035
F21 0.00535 -0.00331 0.00466
F22 0.00102 0.00190 -0.00326
F23 -0.00021 0.01221 0.00021
F24 0.00347 -0.01914 0.01700
F25 0.03151 0.01235 -0.02684
F26 -0.00623 0.00101 0.00039
F27 -0.00238 0.00233 -0.00153
F28 0.00029 0.00015 0.00019
F29 0.00006 -0.00005 0.00021
F30 0.00029 0.00023 0.00004
F31 -0.00022 -0.00013 0.00005
F32 0.00000 -0.00031 0.00057
Si1 -0.00812 0.00088 -0.00343
Si2 -0.00161 0.00053 -0.00067
Sc1 -0.00494 -0.00110 0.00136
Sc2 -0.00014 -0.00310 -0.00221
Sc3 0.01220 -0.00519 0.02072
As1 -0.00496 0.00047 0.00275
As2 0.00004 0.00013 -0.00126
As3 0.04713 0.00755 -0.01502

F8 moved by -0.01500 -0.00001 0.00002; energy -48219.206759
F1 0.00004 -0.00016 0.00078
F2 -0.00162 -0.00158 -0.00153
F3 -0.00009 -0.00001 0.00054
F4 -0.00117 -0.00030 -0.00112
F5 0.00029 -0.00025 0.00030
F6 0.00121 -0.00147 -0.00363
F7 0.00066 -0.00190 0.00091
F8 0.08797 0.01141 -0.00532
F9 0.00021 -0.00017 -0.00101
F10 -0.00065 0.00000 0.00064
F11 -0.00280 0.00181 0.00192
F12 0.00014 0.00171 -0.00055
F13 0.00069 -0.00125 -0.00057
F14 -0.00113 0.00000 -0.00044
F15 -0.00154 0.00057 -0.00052
F16 -0.00537 -0.00163 -0.00142
F17 0.00020 -0.00077 0.00015
F18 -0.00034 -0.00022 0.00041
F19 -0.00042 0.00044 -0.00018
F20 0.00035 -0.00055 0.00013
F21 -0.00495 0.00325 -0.00496
F22 -0.00140 -0.00146 0.00262
F23 -0.00021 -0.01259 -0.00117
F24 -0.00304 0.01945 -0.01742
F25 -0.03005 -0.01185 0.02588
F26 0.00610 -0.00054 0.00010
F27 0.00227 -0.00214 0.00213
F28 -0.00015 -0.00013 0.00049
F29 0.00016 -0.00006 0.00013
F30 -0.00015 0.00030 0.00018
F31 -0.00004 -0.00021 0.00016
F32 0.00009 -0.00015 0.00063
Si1 0.00789 0.00135 0.00564
Si2 0.00062 0.00094 -0.00097
Sc1 0.00437 0.00027 0.00048
Sc2 -0.00057 0.00436 0.00338
Sc3 -0.01195 0.00434 -0.02061
As1 0.00250 -0.00194 0.00034
As2 -0.00075 0.00021 -0.00164
As3 -0.04733 -0.00906 0.01511

F8 moved by 0.00459 0.01428 -0.00001; energy -48219.206579
F1 -0.00034 0.00111 -0.00061
F2 0.00250 0.00128 0.00220
F3 -0.00007 -0.00010 -0.00034
F4 0.00095 0.00020 0.00133
F5 -0.00434 0.00149 -0.01136
F6 -0.00010 -0.00323 0.00734
F7 0.00371 0.01497 -0.00514
F8 -0.03816 -0.10702 0.06925
F9 0.00042 0.00028 -0.00080
F10 -0.00049 0.00064 -0.00105
F11 -0.00066 0.00005 0.00081
F12 0.00065 0.00230 -0.00067
F13 -0.00036 0.00268 0.00112
F14 0.00097 -0.00037 0.00076
F15 0.00103 -0.00199 0.00088
F16 0.00361 0.00014 0.00235
F17 0.00001 -0.00054 -0.00094
F18 -0.00017 0.00075 -0.00092
F19 0.00024 -0.00103 -0.00019
F20 -0.00056 0.00184 0.00040
F21 -0.00754 0.00119 -0.00120
F22 0.00654 0.00194 -0.00397
F23 0.01421 0.03602 0.00500
F24 -0.01165 0.01469 -0.02011
F25 0.01952 -0.00025 -0.01425
F26 -0.00182 -0.00513 0.00296
F27 0.00180 0.00318 -0.00455
F28 -0.00003 0.00011 -0.00061
F29 0.00038 -0.00005 -0.00132
F30 0.00027 0.00024 -0.00156
F31 -0.00069 0.00004 -0.00096
F32 -0.00049 -0.00099 -0.00041
Si1 -0.00677 0.00363 -0.00581
Si2 0.00011 -0.00102 0.00411
Sc1 -0.00145 -0.00461 0.00176
Sc2 -0.00402 -0.01187 -0.01139
Sc3 0.00609 0.00893 0.00099
As1 -0.00134 -0.00077 -0.00023
As2 0.00325 -0.00051 0.00726
As3 0.01480 0.04176 -0.02015

F8 moved by -0.00459 -0.01428 0.00001; energy -48219.206580
F1 0.00031 -0.00124 0.00196
F2 -0.00249 -0.00170 -0.00243
F3 0.00033 -0.00008 0.00029
F4 -0.00086 -0.00087 -0.00208
F5 0.00496 -0.00184 0.01084
F6 -0.00046 0.00369 -0.00752
F7 -0.00367 -0.01472 0.00499
F8 0.03711 0.10462 -0.06673
F9 0.00044 -0.00057 -0.00100
F10 0.00021 -0.00050 0.00210
F11 0.00076 0.00001 -0.00136
F12 -0.00005 -0.00084 -0.00068
F13 0.00108 -0.00356 -0.00247
F14 -0.00067 -0.00006 -0.00095
F15 -0.00094 0.00182 -0.00081
F16 -0.00335 -0.00031 -0.00328
F17 0.00081 -0.00102 0.00160
F18 -0.00033 -0.00105 0.00150
F19 0.00038 0.00242 -0.00034
F20 0.00076 -0.00205 0.00010
F21 0.00779 -0.00113 0.00076
F22 -0.00691 -0.00146 0.00331
F23 -0.01388 -0.03483 -0.00596
F24 0.01159 -0.01450 0.01949
F25 -0.01909 0.00011 0.01415
F26 0.00170 0.00560 -0.00244
F27 -0.00187 -0.00301 0.00512
F28 0.00017 -0.00010 0.00129
F29 -0.00015 -0.00006 0.00166
F30 -0.00014 0.00029 0.00176
F31 0.00042 -0.00038 0.00116
F32 0.00059 0.00053 0.00161
Si1 0.00655 -0.00152 0.00796
Si2 -0.00109 0.00249 -0.00573
Sc1 0.00093 0.00372 0.00010
Sc2 0.00337 0.01318 0.01234
Sc3 -0.00538 -0.00993 -0.00044
As1 -0.00121 -0.00064 0.00334
As2 -0.00397 0.00084 -0.01016
As3 -0.01375 -0.04136 0.01693

F8 moved by 0.00470 0.00214 0.01408; energy -48219.206120
F1 0.00069 -0.00172 0.00352
F2 0.00216 0.00153 -0.00089
F3 0.00055 -0.00010 0.00145
F4 -0.00026 -0.00060 -0.00245
F5 0.00971 -0.00305 0.02157
F6 0.00655 0.01947 0.01135
F7 -0.00391 -0.01293 -0.00144
F8 -0.02502 0.04696 -0.18332
F9 0.00169 -0.00023 -0.00053
F10 0.00038 -0.00052 0.00301
F11 -0.00172 0.00125 -0.00015
F12 0.00000 -0.00069 -0.00042
F13 -0.00012 -0.00144 -0.00433
F14 0.00011 0.00024 -0.00145
F15 0.00052 0.00158 -0.00048
F16 0.00171 0.00074 -0.00672
F17 0.00140 -0.00155 0.00266
F18 -0.00033 -0.00157 0.00272
F19 0.00074 0.00254 -0.00014
F20 -0.00018 -0.00077 0.00094
F21 0.01572 -0.00560 0.00072
F22 -0.01252 -0.00305 0.00288
F23 -0.00281 -0.00443 -0.01678
F24 0.01203 -0.03041 0.01752
F25 -0.01643 -0.00471 -0.00107
F26 -0.00616 -0.00276 0.03950
F27 -0.00408 -0.00654 0.00357
F28 0.00042 -0.00011 0.00233
F29 -0.00053 0.00021 0.00405
F30 -0.00059 0.00045 0.00415
F31 0.00142 -0.00021 0.00326
F32 0.00132 0.00100 0.00350
Si1 -0.00335 -0.00328 0.00882
Si2 -0.00203 0.00355 -0.00992
Sc1 -0.00055 0.00412 0.00243
Sc2 0.00090 -0.00121 0.01144
Sc3 0.00953 -0.01763 0.06434
As1 -0.00146 -0.00142 0.00160
As2 -0.00800 0.00086 -0.02263
As3 0.02252 0.02202 0.03538

F8 moved by -0.00470 -0.00214 -0.01408; energy -48219.206151
F1 -0.00070 0.00156 -0.00213
F2 -0.00208 -0.00194 0.00072
F3 -0.00029 -0.00008 -0.00151
F4 0.00031 -0.00006 0.00162
F5 -0.00887 0.00265 -0.02157
F6 -0.00686 -0.01830 -0.01118
F7 0.00386 0.01318 0.00094
F8 0.02375 -0.04623 0.17985
F9 -0.00082 -0.00004 -0.00129
F10 -0.00067 0.00066 -0.00191
F11 0.00181 -0.00118 -0.00043
F12 0.00060 0.00211 -0.00095
F13 0.00089 0.00050 0.00287
F14 0.00020 -0.00066 0.00127
F15 -0.00043 -0.00175 0.00058
F16 -0.00135 -0.00090 0.00573
F17 -0.00058 -0.00001 -0.00197
F18 -0.00017 0.00126 -0.00211
F19 -0.00011 -0.00110 -0.00040
F20 0.00041 0.00053 -0.00047
F21 -0.01507 0.00549 -0.00119
F22 0.01184 0.00345 -0.00356
F23 0.00230 0.00349 0.01564
F24 -0.01197 0.03114 -0.01784
F25 0.01627 0.00468 0.00158
F26 0.00633 0.00321 -0.04091
F27 0.00403 0.00672 -0.00290
F28 -0.00028 0.00013 -0.00162
F29 0.00074 -0.00031 -0.00363
F30 0.00076 0.00007 -0.00393
F31 -0.00167 -0.00014 -0.00302
F32 -0.00120 -0.00144 -0.00226
Si1 0.00305 0.00536 -0.00676
Si2 0.00107 -0.00205 0.00815
Sc1 -0.00006 -0.00488 -0.00043
Sc2 -0.00158 0.00244 -0.00992
Sc3 -0.00803 0.01415 -0.05753
As1 -0.00108 -0.00002 0.00165
As2 0.00711 -0.00047 0.01940
As3 -0.02145 -0.02121 -0.03861

F9 moved by 0.01500 0.00001 -0.00002; energy -48219.205694
F1 -0.00020 0.00162 0.00180
F2 0.00032 -0.00049 0.00005
F3 0.03330 -0.01499 0.00325
F4 -0.01124 -0.00196 -0.01606
F5 -0.00084 0.00021 -0.00154
F6 0.01119 0.01601 0.00633
F7 -0.00316 -0.00691 0.00380
F8 0.00041 0.00048 0.00043
F9 -0.23300 0.05491 0.08368
F10 0.00035 0.00002 0.00013
F11 0.00669 -0.00284 -0.00722
F12 0.03629 0.02314 -0.01742
F13 0.00844 -0.00654 -0.00032
F14 0.00038 -0.00030 -0.00011
F15 0.00018 -0.00013 -0.00008
F16 0.00038 -0.00092 -0.00104
F17 0.00144 -0.00128 -0.00125
F18 0.00039 -0.00050 -0.00033
F19 0.00120 -0.01476 -0.00658
F20 0.01444 -0.00880 -0.00001
F21 -0.00308 0.00154 -0.00101
F22 0.00303 -0.00142 -0.00080
F23 -0.00001 0.00335 0.00502
F24 0.00085 0.00002 0.00002
F25 -0.00079 0.00057 0.00021
F26 -0.00014 0.00039 0.00044
F27 -0.00014 0.00021 0.00091
F28 0.00162 0.00069 0.00058
F29 -0.00003 0.00019 0.00014
F30 -0.00039 0.00056 0.00151
F31 -0.00031 0.00013 0.00020
F32 -0.00048 0.00086 0.00035
Si1 -0.00096 0.00215 0.00131
Si2 -0.00451 0.00128 0.00181
Sc1 -0.01328 0.00341 0.00236
Sc2 -0.00378 0.00479 -0.01337
Sc3 0.00112 -0.00278 -0.00015
As1 0.15187 -0.04653 -0.04213
As2 0.00268 -0.00229 -0.00190
As3 -0.00021 -0.00308 -0.00304

F9 moved by -0.01500 -0.00001 0.00002; energy -48219.205750
F1 0.00015 -0.00178 -0.00045
F2 -0.00024 0.00011 -0.00023
F3 -0.03178 0.01418 -0.00284
F4 0.01092 0.00139 0.01576
F5 0.00150 -0.00057 0.00108
F6 -0.01196 -0.01591 -0.00676
F7 0.00332 0.00739 -0.00412
F8 0.00000 0.00063 -0.00213
F9 0.22016 -0.04940 -0.07699
F10 -0.00063 0.00012 0.00093
F11 -0.00669 0.00291 0.00665
F12 -0.03462 -0.02082 0.01545
F13 -0.00777 0.00572 -0.00107
F14 -0.00007 -0.00014 -0.00008
F15 -0.00008 -0.00006 0.00015
F16 -0.00007 0.00075 0.00010
F17 -0.00059 -0.00028 0.00192
F18 -0.00088 0.00020 0.00092
F19 -0.00080 0.01624 0.00608
F20 -0.01456 0.00883 0.00047
F21 0.00337 -0.00149 0.00059
F22 -0.00340 0.00191 0.00010
F23 -0.00032 -0.00390 -0.00609
F24 -0.00047 0.00003 -0.00028
F25 0.00094 -0.00048 -0.00016
F26 0.00005 0.00014 -0.00015
F27 0.00007 0.00000 -0.00034
F28 -0.00148 -0.00067 0.00012
F29 0.00027 -0.00030 0.00020
F30 0.00050 -0.00001 -0.00126
F31 0.00003 -0.00048 -0.00001
F32 0.00058 -0.00128 0.00084
Si1 0.00069 -0.00001 0.00082
Si2 0.00350 0.00018 -0.00349
Sc1 0.01275 -0.00450 -0.00049
Sc2 0.00200 -0.00337 0.01370
Sc3 -0.00038 0.00190 0.00083
As1 -0.14072 0.03892 0.03752
As2 -0.00339 0.00267 -0.00102
As3 0.00014 0.00123 0.00371

F9 moved by 0.00459 0.01428 -0.00001; energy -48219.206817
F1 0.00156 0.00309 0.00289
F2 -0.00009 -0.00002 -0.00009
F3 -0.00296 -0.00589 0.00016
F4 -0.00505 -0.01036 0.00538
F5 0.00059 0.00105 -0.00025
F6 0.00952 0.00748 0.00541
F7 -0.00223 0.00642 -0.00602
F8 0.00031 0.00096 -0.00063
F9 -0.01925 -0.07847 -0.01347
F10 -0.00018 0.00006 0.00066
F11 -0.00097 -0.00249 -0.00010
F12 0.03246 0.01194 -0.01395
F13 0.00167 -0.00076 -0.00095
F14 0.00022 -0.00007 -0.00006
F15 0.00004 -0.00003 0.00013
F16 0.00008 0.00031 0.00003
F17 0.00030 -0.00090 0.00051
F18 -0.00034 -0.00014 0.00044
F19 -0.01566 0.02809 0.01135
F20 -0.00069 -0.00017 -0.00033
F21 0.00068 0.00226 -0.00012
F22 -0.00124 0.00159 -0.00009
F23 -0.00007 -0.00055 -0.00045
F24 0.00018 0.00000 -0.00005
F25 0.00019 0.00000 0.00016
F26 -0.00002 0.00026 0.00020
F27 -0.00005 -0.00003 0.00046
F28 0.00003 -0.00013 0.00038
F29 0.00021 0.00062 0.00022
F30 0.00059 0.00163 -0.00011
F31 0.00007 0.00054 0.00016
F32 0.00062 0.00234 -0.00043
Si1 -0.00005 0.00036 0.00063
Si2 -0.00016 0.00097 -0.00143
Sc1 -0.00286 -0.01120 0.00084
Sc2 0.00309 0.01227 0.00400
Sc3 -0.00079 -0.00901 -0.00032
As1 0.00234 0.04419 0.00697
As2 -0.00189 -0.00548 -0.00175
As3 -0.00019 -0.00073 -0.00037

F9 moved by -0.00459 -0.01428 0.00001; energy -48219.206818
F1 -0.00153 -0.00315 -0.00146
F2 0.00016 -0.00036 -0.00008
F3 0.00305 0.00579 -0.00017
F4 0.00500 0.00986 -0.00573
F5 0.00005 -0.00138 -0.00025
F6 -0.01037 -0.00713 -0.00583
F7 0.00222 -0.00583 0.00549
F8 0.00011 0.00017 -0.00107
F9 0.02029 0.07794 0.01117
F10 -0.00011 0.00009 0.00040
F11 0.00098 0.00258 -0.00040
F12 -0.03101 -0.01023 0.01221
F13 -0.00089 -0.00018 -0.00043
F14 0.00009 -0.00037 -0.00012
F15 0.00005 -0.00016 -0.00005
F16 0.00024 -0.00050 -0.00097
F17 0.00051 -0.00065 0.00017
F18 -0.00016 -0.00016 0.00015
F19 0.01678 -0.02755 -0.01225
F20 0.00090 -0.00006 0.00078
F21 -0.00038 -0.00225 -0.00030
F22 0.00087 -0.00113 -0.00062
F23 -0.00025 0.00010 -0.00049
F24 0.00021 0.00006 -0.00020
F25 -0.00005 0.00010 -0.00009
F26 -0.00006 0.00028 0.00009
F27 -0.00002 0.00023 0.00013
F28 0.00010 0.00014 0.00030
F29 0.00000 -0.00072 0.00014
F30 -0.00043 -0.00111 0.00031
F31 -0.00032 -0.00089 0.00005
F32 -0.00053 -0.00285 0.00167
Si1 -0.00022 0.00180 0.00147
Si2 -0.00078 0.00050 -0.00024
Sc1 0.00227 0.01036 0.00107
Sc2 -0.00370 -0.01096 -0.00254
Sc3 0.00154 0.00800 0.00104
As1 -0.00583 -0.04500 -0.00318
As2 0.00114 0.00581 -0.00117
As3 0.00010 -0.00119 0.00095

F9 moved by 0.00470 0.00214 0.01408; energy -48219.206330
F1 0.00196 0.00494 0.00292
F2 0.00015 -0.00035 0.00066
F3 0.02702 -0.01169 -0.00079
F4 -0.02303 0.00994 0.05137
F5 -0.00099 0.00074 -0.00353
F6 0.00771 0.00924 0.00092
F7 -0.00053 -0.00785 0.00163
F8 0.00037 0.00066 -0.00012
F9 0.01240 -0.03436 -0.15256
F10 -0.00046 0.00045 0.00213
F11 -0.00167 -0.00001 -0.00392
F12 0.00425 0.00513 -0.01021
F13 0.00508 -0.00520 -0.00090
F14 0.00014 -0.00030 0.00058
F15 0.00001 -0.00037 0.00099
F16 0.00014 -0.00011 0.00021
F17 -0.00065 -0.00008 0.00202
F18 -0.00047 0.00006 0.00047
F19 -0.00620 0.00628 -0.00425
F20 0.00264 -0.00224 -0.00409
F21 -0.00066 0.00060 -0.00105
F22 0.00031 -0.00020 -0.00145
F23 0.00122 0.00241 0.00370
F24 0.00049 0.00025 0.00074
F25 0.00042 0.00045 0.00104
F26 0.00019 0.00072 0.00125
F27 -0.00010 -0.00021 0.00185
F28 0.00033 0.00050 0.00101
F29 -0.00074 0.00040 0.00122
F30 0.00191 0.00015 -0.00270
F31 0.00080 0.00003 0.00113
F32 -0.00039 -0.00240 0.00090
Si1 -0.00015 0.00142 -0.00233
Si2 0.00098 -0.00099 -0.00422
Sc1 -0.00330 -0.00003 0.00596
Sc2 0.00353 0.00585 0.02727
Sc3 0.00069 -0.00143 0.00501
As1 -0.03076 0.02302 0.08419
As2 -0.00088 -0.00216 -0.00047
As3 -0.00175 -0.00327 -0.00658

F9 moved by -0.00470 -0.00214 -0.01408; energy -48219.206337
F1 -0.00190 -0.00494 -0.00148
F2 -0.00007 -0.00002 -0.00083
F3 -0.02643 0.01133 0.00074
F4 0.02407 -0.01095 -0.05429
F5 0.00163 -0.00107 0.00302
F6 -0.00844 -0.00892 -0.00119
F7 0.00061 0.00848 -0.00203
F8 0.00004 0.00045 -0.00155
F9 -0.01090 0.03405 0.15380
F10 0.00018 -0.00031 -0.00108
F11 0.00169 0.00010 0.00347
F12 -0.00404 -0.00385 0.00898
F13 -0.00446 0.00443 -0.00048
F14 0.00017 -0.00014 -0.00076
F15 0.00009 0.00019 -0.00091
F16 0.00017 -0.00006 -0.00113
F17 0.00145 -0.00146 -0.00132
F18 -0.00003 -0.00035 0.00011
F19 0.00676 -0.00470 0.00390
F20 -0.00250 0.00208 0.00460
F21 0.00100 -0.00059 0.00065
F22 -0.00072 0.00067 0.00075
F23 -0.00157 -0.00290 -0.00471
F24 -0.00011 -0.00020 -0.00099
F25 -0.00029 -0.00036 -0.00098
F26 -0.00028 -0.00020 -0.00095
F27 0.00003 0.00041 -0.00127
F28 -0.00020 -0.00049 -0.00034
F29 0.00096 -0.00050 -0.00087
F30 -0.00174 0.00037 0.00286
F31 -0.00105 -0.00037 -0.00093
F32 0.00049 0.00193 0.00029
Si1 -0.00013 0.00073 0.00443
Si2 -0.00193 0.00245 0.00258
Sc1 0.00285 -0.00090 -0.00412
Sc2 -0.00600 -0.00430 -0.02792
Sc3 0.00004 0.00044 -0.00433
As1 0.02878 -0.02441 -0.08057
As2 0.00011 0.00247 -0.00238
As3 0.00169 0.00141 0.00719

F10 moved by 0.01500 0.00001 -0.00002; energy -48219.206905
F1 0.00105 0.00045 0.00093
F2 0.00057 -0.00033 -0.00003
F3 0.00046 -0.00011 0.00026
F4 -0.00008 -0.00032 -0.00087
F5 0.00039 -0.00014 -0.00055
F6 -0.00027 0.00035 -0.00022
F7 0.00004 0.00011 -0.00040
F8 0.00072 0.00002 -0.00036
F9 0.00091 -0.00033 -0.00138
F10 -0.06820 0.02554 0.09071
F11 -0.00010 0.00009 -0.00017
F12 0.00035 0.00069 -0.00070
F13 0.00047 -0.00048 -0.00065
F14 0.00104 0.00152 0.00086
F15 -0.00022 -0.00018 0.00027
F16 0.00027 0.00004 -0.00026
F17 0.00781 -0.01537 -0.02358
F18 -0.00897 0.00117 -0.00742
F19 0.00039 0.00079 -0.00030
F20 -0.00013 -0.00031 0.00012
F21 0.00018 0.00001 -0.00028
F22 -0.00023 0.00023 -0.00048
F23 0.00065 0.00006 -0.00059
F24 0.00632 -0.00265 0.00155
F25 0.00096 0.00059 -0.00040
F26 0.00090 0.00029 0.00012
F27 0.00363 0.00168 -0.00091
F28 -0.00395 0.01029 0.02008
F29 0.00168 -0.00005 -0.00036
F30 0.00001 0.00024 0.00060
F31 0.00386 -0.00214 0.00344
F32 0.00057 -0.00131 0.00104
Si1 -0.00123 0.00026 0.00035
Si2 0.06582 -0.01903 -0.08366
Sc1 0.00008 -0.00039 0.00092
Sc2 -0.00055 0.00077 0.00147
Sc3 0.00020 -0.00049 0.00078
As1 -0.00189 -0.00060 0.00203
As2 -0.00549 0.00099 -0.00396
As3 -0.00806 -0.00191 0.00196

F10 moved by -0.01500 -0.00001 0.00002; energy -48219.206900
F1 -0.00108 -0.00059 0.00042
F2 -0.00050 -0.00004 -0.00014
F3 -0.00020 -0.00007 -0.00029
F4 0.00015 -0.00034 0.00012
F5 0.00024 -0.00020 0.00006
F6 -0.00027 0.00019 -0.00002
F7 0.00000 0.00039 0.00004
F8 -0.00031 0.00108 -0.00129
F9 -0.00007 0.00006 -0.00043
F10 0.06980 -0.02550 -0.09168
F11 0.00017 -0.00002 -0.00035
F12 0.00025 0.00077 -0.00066
F13 0.00029 -0.00042 -0.00071
F14 -0.00072 -0.00192 -0.00103
F15 0.00032 0.00002 -0.00021
F16 0.00005 -0.00022 -0.00067
F17 -0.00684 0.01343 0.02377
F18 0.00834 -0.00147 0.00816
F19 0.00023 0.00060 -0.00022
F20 0.00035 0.00010 0.00039
F21 0.00013 0.00000 -0.00013
F22 -0.00015 0.00022 -0.00021
F23 -0.00098 -0.00051 -0.00034
F24 -0.00579 0.00260 -0.00170
F25 -0.00084 -0.00051 0.00047
F26 -0.00099 0.00022 0.00017
F27 -0.00380 -0.00151 0.00150
F28 0.00416 -0.01038 -0.01945
F29 -0.00147 -0.00006 0.00070
F30 0.00015 0.00028 -0.00041
F31 -0.00420 0.00185 -0.00331
F32 -0.00047 0.00086 0.00015
Si1 0.00095 0.00188 0.00177
Si2 -0.06875 0.02111 0.08438
Sc1 -0.00068 -0.00046 0.00094
Sc2 -0.00014 0.00042 -0.00038
Sc3 0.00056 -0.00050 -0.00012
As1 -0.00062 -0.00084 0.00105
As2 0.00477 -0.00063 0.00109
As3 0.00801 0.00006 -0.00139

F10 moved by 0.00459 0.01428 -0.00001; energy -48219.206923
F1 -0.00004 -0.00144 0.00039
F2 0.00017 0.00077 -0.00030
F3 0.00052 -0.00005 0.00065
F4 0.00005 -0.00040 -0.00019
F5 0.00053 -0.00012 -0.00055
F6 -0.00027 0.00048 -0.00004
F7 -0.00005 0.00013 -0.00007
F8 0.00044 0.00094 -0.00139
F9 0.00052 -0.00020 -0.00065
F10 0.00295 -0.07120 -0.09273
F11 0.00000 0.00004 -0.00004
F12 0.00021 0.00037 -0.00047
F13 0.00060 -0.00061 -0.00040
F14 0.00340 0.00396 0.00134
F15 -0.00008 0.00460 -0.00200
F16 0.00055 0.00077 -0.00062
F17 -0.00884 -0.00571 0.00905
F18 0.00099 -0.00332 -0.02412
F19 0.00045 0.00111 -0.00012
F20 -0.00002 -0.00085 0.00035
F21 0.00015 0.00013 -0.00017
F22 -0.00016 0.00033 -0.00063
F23 -0.00028 -0.00080 -0.00122
F24 -0.00031 -0.00001 -0.00063
F25 0.00091 0.00046 -0.00045
F26 0.00013 0.00082 0.00010
F27 0.00148 0.00043 -0.00042
F28 0.00373 0.00289 0.02647
F29 0.00073 0.00008 -0.00052
F30 -0.00018 0.00011 -0.00030
F31 -0.00184 0.00000 -0.00148
F32 0.00011 0.00088 0.00014
Si1 -0.00303 -0.00562 0.00309
Si2 0.00105 0.07261 0.08168
Sc1 -0.00009 -0.00021 0.00124
Sc2 -0.00037 0.00139 0.00022
Sc3 0.00027 -0.00123 0.00092
As1 -0.00174 -0.00066 0.00008
As2 -0.00047 0.00094 0.00117
As3 -0.00214 -0.00184 0.00263

F10 moved by -0.00459 -0.01428 0.00001; energy -48219.206932
F1 0.00001 0.00130 0.00096
F2 -0.00008 -0.00115 0.00013
F3 -0.00026 -0.00013 -0.00069
F4 0.00001 -0.00026 -0.00056
F5 0.00011 -0.00022 0.00007
F6 -0.00027 0.00005 -0.00019
F7 0.00009 0.00037 -0.00029
F8 -0.00002 0.00017 -0.00028
F9 0.00032 -0.00008 -0.00115
F10 -0.00312 0.06915 0.09181
F11 0.00007 0.00003 -0.00049
F12 0.00039 0.00109 -0.00088
F13 0.00016 -0.00030 -0.00095
F14 -0.00300 -0.00428 -0.00145
F15 0.00020 -0.00488 0.00208
F16 -0.00023 -0.00095 -0.00030
F17 0.00970 0.00431 -0.00831
F18 -0.00153 0.00298 0.02452
F19 0.00017 0.00029 -0.00040
F20 0.00024 0.00063 0.00015
F21 0.00016 -0.00011 -0.00024
F22 -0.00021 0.00013 -0.00007
F23 -0.00006 0.00034 0.00026
F24 0.00068 0.00007 0.00036
F25 -0.00080 -0.00036 0.00052
F26 -0.00021 -0.00029 0.00019
F27 -0.00157 -0.00022 0.00099
F28 -0.00374 -0.00286 -0.02628
F29 -0.00051 -0.00019 0.00086
F30 0.00033 0.00041 0.00051
F31 0.00158 -0.00036 0.00168
F32 -0.00001 -0.00133 0.00106
Si1 0.00271 0.00775 -0.00100
Si2 -0.00203 -0.06908 -0.08082
Sc1 -0.00050 -0.00064 0.00061
Sc2 -0.00033 -0.00019 0.00088
Sc3 0.00048 0.00023 -0.00026
As1 -0.00076 -0.00079 0.00300
As2 -0.00028 -0.00057 -0.00407
As3 0.00209 -0.00007 -0.00201

F10 moved by 0.00470 0.00214 0.01408; energy -48219.204003
F1 0.00007 -0.00118 0.00057
F2 0.00057 0.00008 -0.00031
F3 0.00088 -0.00015 0.00198
F4 0.00047 -0.00044 0.00197
F5 0.00066 -0.00059 0.00156
F6 -0.00035 0.00028 0.00105
F7 -0.00021 0.00047 0.00107
F8 0.00028 -0.00105 0.00193
F9 0.00019 0.00005 0.00070
F10 0.06181 -0.11743 -0.48310
F11 -0.00026 0.00014 0.00129
F12 0.00051 0.00086 0.00047
F13 0.00059 -0.00009 0.00142
F14 0.00302 0.00318 0.00069
F15 0.00045 0.00014 -0.00158
F16 0.00057 0.00012 0.00094
F17 -0.00828 0.00267 0.00191
F18 -0.00877 -0.00625 0.02014
F19 0.00044 0.00060 0.00083
F20 -0.00033 0.00021 0.00357
F21 0.00043 -0.00003 0.00106
F22 -0.00053 0.00006 0.00098
F23 0.00042 0.00086 0.00167
F24 0.00620 -0.00294 0.00045
F25 -0.00133 0.00000 -0.00025
F26 0.00002 -0.00073 -0.00137
F27 0.00065 0.00057 -0.00176
F28 0.00444 0.01547 0.02671
F29 0.00044 -0.00052 -0.00117
F30 0.00013 0.00003 0.00164
F31 0.00195 -0.00178 0.00035
F32 0.00022 0.00006 0.00058
Si1 -0.00362 -0.00096 0.00186
Si2 -0.05610 0.10657 0.43405
Sc1 -0.00117 -0.00002 -0.00556
Sc2 0.00098 -0.00052 -0.00621
Sc3 0.00070 -0.00034 -0.00523
As1 -0.00225 -0.00072 -0.00693
As2 -0.00205 0.00209 -0.00083
As3 -0.00192 0.00125 0.00278

F10 moved by -0.00470 -0.00214 -0.01408; energy -48219.203828
F1 -0.00010 0.00106 0.00080
F2 -0.00049 -0.00046 0.00012
F3 -0.00063 -0.00002 -0.00202
F4 -0.00041 -0.00022 -0.00272
F5 -0.00001 0.00026 -0.00203
F6 -0.00018 0.00025 -0.00129
F7 0.00025 0.00003 -0.00143
F8 0.00014 0.00216 -0.00360
F9 0.00065 -0.00032 -0.00250
F10 -0.07264 0.12759 0.52042
F11 0.00034 -0.00007 -0.00181
F12 0.00009 0.00061 -0.00182
F13 0.00016 -0.00081 -0.00278
F14 -0.00265 -0.00354 -0.00087
F15 -0.00036 -0.00028 0.00162
F16 -0.00025 -0.00030 -0.00189
F17 0.00908 -0.00412 -0.00098
F18 0.00856 0.00613 -0.01993
F19 0.00018 0.00079 -0.00136
F20 0.00056 -0.00043 -0.00308
F21 -0.00013 0.00005 -0.00147
F22 0.00016 0.00040 -0.00168
F23 -0.00075 -0.00132 -0.00264
F24 -0.00570 0.00293 -0.00070
F25 0.00145 0.00010 0.00029
F26 -0.00011 0.00125 0.00164
F27 -0.00069 -0.00034 0.00230
F28 -0.00449 -0.01607 -0.02692
F29 -0.00021 0.00042 0.00152
F30 0.00000 0.00050 -0.00140
F31 -0.00222 0.00146 -0.00013
F32 -0.00012 -0.00052 0.00064
Si1 0.00331 0.00308 0.00032
Si2 0.06544 -0.11483 -0.47099
Sc1 0.00059 -0.00084 0.00742
Sc2 -0.00168 0.00173 0.00733
Sc3 0.00005 -0.00066 0.00590
As1 -0.00024 -0.00072 0.00999
As2 0.00130 -0.00174 -0.00216
As3 0.00182 -0.00317 -0.00207

F11 moved by 0.01500 0.00001 -0.00002; energy -48219.205294
F1 0.00017 -0.00063 0.00029
F2 0.00003 -0.00019 -0.00040
F3 -0.00335 -0.00156 -0.00314
F4 0.04467 -0.01565 0.00186
F5 0.00151 -0.00085 0.00115
F6 0.01819 -0.00372 0.00322
F7 0.00142 -0.00240 -0.00048
F8 0.00305 -0.00113 -0.00346
F9 0.00717 -0.00332 -0.00441
F10 -0.00028 0.00008 0.00025
F11 -0.28090 0.07530 0.14965
F12 -0.00311 -0.01171 -0.00658
F13 0.00164 0.00535 -0.00002
F14 -0.00004 -0.00016 -0.00031
F15 -0.00008 -0.00009 -0.00028
F16 -0.00042 0.00036 -0.00020
F17 0.00041 -0.00079 -0.00002
F18 -0.00031 -0.00009 0.00024
F19 0.02137 0.01579 -0.01454
F20 0.00084 0.00151 0.00080
F21 0.00238 -0.00020 0.00091
F22 -0.00446 -0.00462 0.00140
F23 0.00315 0.00077 -0.00050
F24 0.00178 -0.00037 -0.00216
F25 0.00121 0.00002 -0.00009
F26 0.00034 -0.00022 -0.00074
F27 0.00062 0.00038 -0.00040
F28 -0.00023 -0.00009 0.00015
F29 0.00055 -0.00014 -0.00029
F30 0.00001 0.00085 -0.00068
F31 -0.00028 -0.00014 -0.00046
F32 0.00060 0.00025 0.00008
Si1 0.00060 0.00100 0.00236
Si2 -0.00019 0.00070 0.00000
Sc1 0.00907 -0.00649 -0.00376
Sc2 -0.02437 -0.00333 0.00235
Sc3 -0.00821 0.01191 -0.00201
As1 0.21363 -0.05570 -0.12543
As2 -0.00249 0.00038 0.00041
As3 -0.00568 -0.00104 0.00524

F11 moved by -0.01500 -0.00001 0.00002; energy -48219.205211
F1 -0.00019 0.00049 0.00106
F2 0.00004 -0.00018 0.00023
F3 0.00387 0.00134 0.00290
F4 -0.04648 0.01570 -0.00311
F5 -0.00086 0.00050 -0.00162
F6 -0.01806 0.00404 -0.00326
F7 -0.00136 0.00294 0.00013
F8 -0.00258 0.00218 0.00169
F9 -0.00622 0.00305 0.00265
F10 -0.00001 0.00006 0.00080
F11 0.29722 -0.08139 -0.16345
F12 0.00397 0.01310 0.00518
F13 -0.00092 -0.00611 -0.00138
F14 0.00035 -0.00027 0.00013
F15 0.00018 -0.00009 0.00036
F16 0.00074 -0.00051 -0.00071
F17 0.00041 -0.00076 0.00068
F18 -0.00019 -0.00021 0.00034
F19 -0.02145 -0.01509 0.01456
F20 -0.00063 -0.00166 -0.00028
F21 -0.00205 0.00018 -0.00132
F22 0.00401 0.00517 -0.00211
F23 -0.00345 -0.00125 -0.00055
F24 -0.00143 0.00042 0.00188
F25 -0.00106 0.00007 0.00014
F26 -0.00042 0.00074 0.00102
F27 -0.00069 -0.00017 0.00096
F28 0.00036 0.00010 0.00053
F29 -0.00032 0.00003 0.00063
F30 0.00013 -0.00034 0.00089
F31 0.00001 -0.00021 0.00066
F32 -0.00050 -0.00071 0.00113
Si1 -0.00086 0.00112 -0.00028
Si2 -0.00077 0.00078 -0.00162
Sc1 -0.00962 0.00564 0.00564
Sc2 0.02354 0.00430 -0.00130
Sc3 0.00896 -0.01271 0.00265
As1 -0.23098 0.06052 0.14195
As2 0.00175 0.00000 -0.00334
As3 0.00562 -0.00082 -0.00449

F11 moved by 0.00459 0.01428 -0.00001; energy -48219.206832
F1 0.00001 0.00049 0.00100
F2 -0.00007 0.00025 -0.00004
F3 -0.00241 -0.00787 0.00004
F4 -0.00030 -0.00797 0.00003
F5 0.00004 0.00038 -0.00044
F6 0.00124 -0.00323 0.00037
F7 -0.00017 0.00133 -0.00019
F8 -0.00058 0.00060 0.00007
F9 -0.00022 -0.00279 -0.00089
F10 -0.00013 0.00006 0.00053
F11 -0.01450 -0.07789 -0.00310
F12 -0.01717 0.03449 0.01732
F13 0.00314 0.00520 -0.00121
F14 0.00045 0.00031 -0.00001
F15 0.00007 -0.00001 0.00035
F16 0.00065 0.00214 0.00124
F17 0.00044 -0.00081 0.00038
F18 -0.00021 0.00001 0.00031
F19 0.02672 0.01091 -0.01508
F20 0.00151 0.00170 0.00057
F21 0.00034 0.00279 -0.00025
F22 -0.00063 0.01236 -0.00332
F23 -0.00006 -0.00091 -0.00126
F24 0.00015 -0.00029 -0.00019
F25 0.00024 -0.00018 0.00013
F26 -0.00001 0.00019 0.00024
F27 -0.00003 -0.00004 0.00029
F28 0.00012 0.00000 0.00047
F29 0.00013 0.00017 0.00016
F30 0.00045 0.00192 0.00030
F31 -0.00011 0.00003 0.00011
F32 0.00024 0.00023 0.00024
Si1 -0.00036 -0.00103 -0.00039
Si2 -0.00067 0.00061 -0.00111
Sc1 -0.00602 -0.01549 -0.00037
Sc2 -0.00641 0.00172 0.00122
Sc3 0.00465 -0.00297 -0.00013
As1 0.01017 0.04505 0.00389
As2 -0.00062 -0.00200 -0.00145
As3 -0.00004 0.00055 0.00016

F11 moved by -0.00459 -0.01428 0.00001; energy -48219.206830
F1 -0.00003 -0.00063 0.00036
F2 0.00015 -0.00064 -0.00014
F3 0.00282 0.00764 -0.00029
F4 0.00075 0.00721 -0.00082
F5 0.00061 -0.00072 -0.00003
F6 -0.00176 0.00376 -0.00060
F7 0.00023 -0.00087 -0.00018
F8 0.00102 0.00050 -0.00177
F9 0.00114 0.00248 -0.00095
F10 -0.00015 0.00008 0.00052
F11 0.01348 0.07844 0.00316
F12 0.01716 -0.03209 -0.01813
F13 -0.00229 -0.00595 -0.00020
F14 -0.00014 -0.00075 -0.00019
F15 0.00002 -0.00018 -0.00028
F16 -0.00036 -0.00237 -0.00223
F17 0.00038 -0.00075 0.00028
F18 -0.00028 -0.00031 0.00027
F19 -0.02685 -0.00974 0.01498
F20 -0.00127 -0.00192 -0.00008
F21 -0.00004 -0.00277 -0.00016
F22 0.00029 -0.01235 0.00278
F23 -0.00024 0.00046 0.00030
F24 0.00024 0.00034 -0.00007
F25 -0.00011 0.00028 -0.00007
F26 -0.00008 0.00034 0.00005
F27 -0.00003 0.00024 0.00028
F28 0.00001 0.00001 0.00020
F29 0.00010 -0.00027 0.00018
F30 -0.00031 -0.00139 -0.00008
F31 -0.00016 -0.00037 0.00009
F32 -0.00014 -0.00068 0.00097
Si1 0.00009 0.00319 0.00254
Si2 -0.00030 0.00087 -0.00051
Sc1 0.00550 0.01463 0.00222
Sc2 0.00552 -0.00049 -0.00005
Sc3 -0.00393 0.00201 0.00081
As1 -0.01084 -0.04717 -0.00219
As2 -0.00012 0.00235 -0.00148
As3 -0.00009 -0.00245 0.00049

F11 moved by 0.00470 0.00214 0.01408; energy -48219.206617
F1 -0.00004 0.00086 0.00110
F2 -0.00013 0.00006 0.00037
F3 -0.01832 0.00408 0.03015
F4 0.02764 -0.01010 -0.00357
F5 -0.00015 0.00008 -0.00117
F6 0.00468 -0.00096 -0.00177
F7 -0.00017 -0.00076 -0.00121
F8 -0.00117 0.00183 -0.00083
F9 -0.00440 0.00085 -0.00373
F10 -0.00009 0.00027 0.00194
F11 0.06872 -0.04142 -0.13049
F12 -0.00894 0.01678 -0.00128
F13 0.00047 -0.00143 -0.00252
F14 0.00027 -0.00008 0.00043
F15 0.00010 -0.00012 0.00091
F16 0.00079 0.00194 0.00062
F17 0.00056 -0.00070 0.00103
F18 -0.00013 -0.00022 0.00082
F19 -0.00106 0.00041 -0.00776
F20 0.00152 0.00028 -0.00132
F21 -0.00043 0.00090 -0.00150
F22 0.00000 -0.00141 -0.00216
F23 -0.00038 -0.00038 -0.00039
F24 -0.00187 0.00077 0.00217
F25 0.00027 0.00008 0.00052
F26 -0.00018 0.00094 0.00112
F27 -0.00057 -0.00026 0.00138
F28 0.00090 0.00064 0.00137
F29 -0.00027 0.00012 0.00091
F30 0.00035 0.00055 -0.00016
F31 0.00010 -0.00016 0.00075
F32 -0.00019 -0.00071 0.00085
Si1 -0.00014 -0.00028 -0.00206
Si2 -0.00154 -0.00001 -0.00435
Sc1 -0.00340 -0.00287 0.00597
Sc2 -0.00356 0.00283 0.00805
Sc3 0.00271 -0.00190 0.00534
As1 -0.06470 0.03226 0.10730
As2 0.00024 -0.00054 -0.00324
As3 0.00254 -0.00222 -0.00361

F11 moved by -0.00470 -0.00214 -0.01408; energy -48219.206622
F1 0.00002 -0.00098 0.00024
F2 0.00021 -0.00044 -0.00055
F3 0.01801 -0.00416 -0.02888
F4 -0.02780 0.00957 0.00286
F5 0.00079 -0.00042 0.00066
F6 -0.00513 0.00147 0.00152
F7 0.00022 0.00124 0.00085
F8 0.00163 -0.00075 -0.00085
F9 0.00527 -0.00114 0.00188
F10 -0.00020 -0.00012 -0.00089
F11 -0.06602 0.04087 0.12955
F12 0.00945 -0.01519 -0.00026
F13 0.00027 0.00052 0.00118
F14 0.00004 -0.00036 -0.00061
F15 0.00000 -0.00007 -0.00084
F16 -0.00049 -0.00218 -0.00158
F17 0.00027 -0.00086 -0.00037
F18 -0.00037 -0.00007 -0.00025
F19 0.00186 0.00104 0.00710
F20 -0.00130 -0.00048 0.00180
F21 0.00075 -0.00088 0.00111
F22 -0.00039 0.00190 0.00144
F23 0.00008 -0.00006 -0.00055
F24 0.00230 -0.00073 -0.00249
F25 -0.00014 0.00002 -0.00045
F26 0.00010 -0.00041 -0.00083
F27 0.00051 0.00047 -0.00080
F28 -0.00075 -0.00062 -0.00070
F29 0.00049 -0.00023 -0.00057
F30 -0.00019 -0.00002 0.00033
F31 -0.00037 -0.00019 -0.00056
F32 0.00029 0.00025 0.00034
Si1 -0.00014 0.00246 0.00418
Si2 0.00056 0.00147 0.00274
Sc1 0.00286 0.00200 -0.00413
Sc2 0.00281 -0.00160 -0.00695
Sc3 -0.00199 0.00092 -0.00471
As1 0.06016 -0.03343 -0.10460
As2 -0.00098 0.00088 0.00038
As3 -0.00266 0.00033 0.00422

F12 moved by 0.01500 0.00001 -0.00002; energy -48219.206625
F1 -0.00080 -0.00145 0.00004
F2 0.00031 -0.00007 -0.00059
F3 -0.00770 -0.00203 0.00227
F4 0.01426 0.01635 0.01266
F5 0.00003 -0.00062 -0.00022
F6 0.00156 0.00181 0.00038
F7 0.00557 -0.00345 0.00178
F8 0.00036 0.00088 -0.00126
F9 0.03530 0.02141 -0.01133
F10 -0.00009 -0.00004 0.00075
F11 -0.00361 -0.01677 -0.00628
F12 -0.10633 -0.06994 0.00802
F13 0.01242 -0.00115 -0.00722
F14 0.00003 -0.00010 -0.00056
F15 0.00003 0.00018 -0.00032
F16 0.00019 0.00054 -0.00165
F17 0.00088 -0.00111 0.00004
F18 0.00004 -0.00044 0.00076
F19 -0.00053 0.00778 -0.00013
F20 0.01602 -0.00282 0.00071
F21 -0.00622 0.00321 -0.00123
F22 0.00563 0.00231 0.00007
F23 0.00106 -0.00024 0.00001
F24 0.00043 0.00005 -0.00018
F25 0.00032 0.00029 0.00015
F26 0.00007 0.00033 0.00009
F27 0.00004 0.00011 0.00034
F28 0.00028 -0.00019 0.00064
F29 0.00019 -0.00007 -0.00001
F30 -0.00196 0.00557 0.00704
F31 -0.00050 -0.00013 0.00051
F32 -0.00028 0.00121 0.00071
Si1 -0.00017 0.00003 0.00333
Si2 -0.00179 0.00170 -0.00161
Sc1 -0.00305 -0.00943 -0.00027
Sc2 -0.02038 0.00879 -0.00120
Sc3 0.00058 0.00033 0.00028
As1 0.05481 0.03956 -0.00196
As2 0.00415 -0.00070 -0.00476
As3 -0.00115 -0.00171 0.00018

F12 moved by -0.01500 -0.00001 0.00002; energy -48219.206612
F1 0.00077 0.00129 0.00130
F2 -0.00023 -0.00030 0.00040
F3 0.00797 0.00223 -0.00252
F4 -0.01432 -0.01737 -0.01384
F5 0.00060 0.00028 -0.00026
F6 -0.00212 -0.00130 -0.00063
F7 -0.00567 0.00403 -0.00223
F8 0.00005 0.00025 -0.00042
F9 -0.03562 -0.02250 0.01014
F10 -0.00020 0.00018 0.00031
F11 0.00346 0.01701 0.00579
F12 0.10762 0.07298 -0.00926
F13 -0.01135 0.00024 0.00558
F14 0.00028 -0.00034 0.00037
F15 0.00006 -0.00036 0.00038
F16 0.00013 -0.00071 0.00068
F17 -0.00006 -0.00044 0.00063
F18 -0.00054 0.00014 -0.00016
F19 0.00124 -0.00625 -0.00038
F20 -0.01528 0.00257 -0.00015
F21 0.00641 -0.00327 0.00084
F22 -0.00585 -0.00176 -0.00076
F23 -0.00140 -0.00024 -0.00100
F24 -0.00005 0.00000 -0.00006
F25 -0.00019 -0.00019 -0.00009
F26 -0.00015 0.00020 0.00021
F27 -0.00011 0.00009 0.00024
F28 -0.00015 0.00020 0.00004
F29 0.00003 -0.00004 0.00035
F30 0.00204 -0.00497 -0.00670
F31 0.00022 -0.00022 -0.00030
F32 0.00037 -0.00165 0.00049
Si1 -0.00009 0.00210 -0.00118
Si2 0.00083 -0.00021 -0.00004
Sc1 0.00267 0.00895 0.00206
Sc2 0.01957 -0.00743 0.00243
Sc3 0.00016 -0.00137 0.00041
As1 -0.05736 -0.04271 0.00508
As2 -0.00482 0.00106 0.00180
As3 0.00110 -0.00018 0.00044

F12 moved by 0.00459 0.01428 -0.00001; energy -48219.204916
F1 -0.00125 -0.00109 0.00288
F2 0.00027 0.00011 -0.00064
F3 -0.00117 0.02537 -0.01702
F4 0.02173 0.01323 0.01251
F5 -0.00078 0.00169 0.00188
F6 0.00000 0.00405 0.00048
F7 -0.00185 -0.00400 -0.00078
F8 -0.00067 0.00253 -0.00238
F9 0.03182 0.01093 -0.00711
F10 -0.00016 -0.00031 0.00079
F11 -0.01257 0.03160 0.01215
F12 -0.09637 -0.31629 0.01619
F13 0.01188 -0.00579 -0.00675
F14 0.00029 0.00010 -0.00082
F15 0.00006 0.00058 -0.00046
F16 0.00084 0.00141 -0.00223
F17 0.00066 -0.00134 0.00010
F18 -0.00004 -0.00087 0.00107
F19 0.00568 0.01758 0.00034
F20 0.01256 -0.00704 0.00043
F21 -0.00912 0.03242 -0.01228
F22 0.00915 0.00670 0.00065
F23 0.00111 -0.00035 0.00027
F24 -0.00029 0.00040 0.00031
F25 0.00016 0.00062 -0.00001
F26 -0.00002 0.00055 0.00004
F27 -0.00017 -0.00002 0.00056
F28 -0.00021 -0.00095 0.00036
F29 -0.00017 0.00041 0.00070
F30 -0.00007 0.01238 0.01477
F31 -0.00018 0.00017 0.00156
F32 -0.00011 0.00303 0.00116
Si1 -0.00076 -0.00132 0.00389
Si2 -0.00099 0.00329 -0.00187
Sc1 -0.02467 -0.01853 0.00072
Sc2 -0.01770 0.01670 -0.00135
Sc3 0.01086 -0.01192 0.00145
As1 0.05614 0.19271 -0.00833
As2 0.00574 -0.00558 -0.01295
As3 0.00040 -0.00318 -0.00030

F12 moved by -0.00459 -0.01428 0.00001; energy -48219.204760
F1 0.00121 0.00086 -0.00158
F2 -0.00019 -0.00049 0.00046
F3 0.00167 -0.02602 0.01767
F4 -0.02218 -0.01409 -0.01383
F5 0.00141 -0.00204 -0.00235
F6 -0.00053 -0.00348 -0.00072
F7 0.00200 0.00441 0.00045
F8 0.00108 -0.00140 0.00067
F9 -0.03172 -0.01123 0.00564
F10 -0.00012 0.00045 0.00026
F11 0.01323 -0.03223 -0.01317
F12 0.10496 0.34303 -0.01835
F13 -0.01107 0.00469 0.00530
F14 0.00001 -0.00055 0.00063
F15 0.00004 -0.00077 0.00052
F16 -0.00052 -0.00160 0.00124
F17 0.00016 -0.00022 0.00056
F18 -0.00045 0.00057 -0.00048
F19 -0.00507 -0.01611 -0.00086
F20 -0.01232 0.00666 0.00007
F21 0.00906 -0.03131 0.01130
F22 -0.00920 -0.00612 -0.00132
F23 -0.00144 -0.00010 -0.00123
F24 0.00067 -0.00034 -0.00056
F25 -0.00003 -0.00052 0.00006
F26 -0.00006 -0.00002 0.00025
F27 0.00010 0.00023 0.00002
F28 0.00034 0.00096 0.00031
F29 0.00040 -0.00053 -0.00036
F30 0.00025 -0.01153 -0.01409
F31 -0.00010 -0.00053 -0.00134
F32 0.00019 -0.00347 0.00006
Si1 0.00049 0.00351 -0.00173
Si2 0.00002 -0.00180 0.00024
Sc1 0.02474 0.01884 0.00099
Sc2 0.01692 -0.01554 0.00246
Sc3 -0.01007 0.01101 -0.00077
As1 -0.06709 -0.22045 0.01268
As2 -0.00631 0.00604 0.00993
As3 -0.00046 0.00126 0.00094

F12 moved by 0.00470 0.00214 0.01408; energy -48219.206831
F1 -0.00103 0.00232 0.00424
F2 0.00004 -0.00020 0.00030
F3 -0.00153 -0.02449 0.00743
F4 0.02238 0.01951 0.00886
F5 -0.00096 0.00092 -0.00181
F6 -0.00012 0.00105 -0.00117
F7 0.00305 -0.00244 -0.00052
F8 0.00000 0.00098 -0.00088
F9 -0.00067 -0.00047 -0.00797
F10 -0.00015 0.00020 0.00174
F11 -0.00827 0.01952 -0.00152
F12 -0.03522 -0.05310 -0.06353
F13 -0.00189 -0.00272 -0.00171
F14 -0.00004 -0.00035 0.00030
F15 0.00001 -0.00019 0.00059
F16 0.00020 0.00027 -0.00053
F17 0.00052 -0.00087 0.00078
F18 -0.00007 -0.00036 0.00088
F19 0.00041 0.00408 -0.00338
F20 0.00902 -0.00162 -0.00213
F21 -0.00170 -0.00428 -0.00210
F22 0.00257 0.00170 -0.00117
F23 0.00082 0.00024 0.00061
F24 -0.00008 0.00028 0.00050
F25 0.00045 0.00018 0.00065
F26 0.00004 0.00060 0.00081
F27 -0.00020 -0.00021 0.00126
F28 0.00061 0.00015 0.00110
F29 -0.00047 0.00055 0.00097
F30 0.00185 0.00840 0.00550
F31 0.00018 0.00015 0.00119
F32 -0.00036 0.00046 0.00085
Si1 0.00023 0.00105 -0.00071
Si2 -0.00143 0.00077 -0.00389
Sc1 -0.00511 -0.00487 0.00922
Sc2 -0.00855 0.00488 0.00729
Sc3 0.00145 -0.00158 0.00472
As1 0.02154 0.03608 0.04232
As2 0.00277 -0.00456 -0.00557
As3 -0.00028 -0.00203 -0.00356

F12 moved by -0.00470 -0.00214 -0.01408; energy -48219.206846
F1 0.00096 -0.00240 -0.00276
F2 0.00004 -0.00018 -0.00047
F3 0.00179 0.02399 -0.00737
F4 -0.02313 -0.02090 -0.01012
F5 0.00159 -0.00125 0.00131
F6 -0.00042 -0.00051 0.00094
F7 -0.00307 0.00296 0.00014
F8 0.00042 0.00014 -0.00080
F9 0.00174 0.00036 0.00617
F10 -0.00014 -0.00005 -0.00069
F11 0.00855 -0.01955 0.00111
F12 0.03605 0.05485 0.06172
F13 0.00264 0.00179 0.00035
F14 0.00035 -0.00009 -0.00048
F15 0.00009 0.00000 -0.00051
F16 0.00011 -0.00046 -0.00041
F17 0.00030 -0.00069 -0.00012
F18 -0.00042 0.00006 -0.00030
F19 0.00025 -0.00260 0.00288
F20 -0.00864 0.00137 0.00260
F21 0.00200 0.00427 0.00171
F22 -0.00291 -0.00121 0.00047
F23 -0.00116 -0.00070 -0.00158
F24 0.00046 -0.00023 -0.00075
F25 -0.00033 -0.00009 -0.00059
F26 -0.00013 -0.00007 -0.00052
F27 0.00013 0.00042 -0.00067
F28 -0.00048 -0.00014 -0.00043
F29 0.00069 -0.00065 -0.00062
F30 -0.00164 -0.00761 -0.00513
F31 -0.00044 -0.00050 -0.00098
F32 0.00045 -0.00090 0.00035
Si1 -0.00051 0.00111 0.00281
Si2 0.00045 0.00072 0.00227
Sc1 0.00431 0.00389 -0.00729
Sc2 0.00785 -0.00365 -0.00621
Sc3 -0.00069 0.00055 -0.00401
As1 -0.02386 -0.03704 -0.03881
As2 -0.00347 0.00485 0.00262
As3 0.00022 0.00014 0.00416

F13 moved by 0.01500 0.00001 -0.00002; energy -48219.206756
F1 0.00069 0.00037 0.00020
F2 -0.00204 0.00305 -0.00468
F3 0.00058 0.00044 -0.00102
F4 0.00629 -0.00160 0.00067
F5 0.00167 -0.00057 0.00106
F6 -0.00323 -0.00953 0.00162
F7 0.02041 0.01237 0.00564
F8 -0.00010 -0.00010 -0.00119
F9 0.00856 -0.00141 0.00169
F10 -0.00005 0.00028 0.00069
F11 0.00134 0.00246 -0.00096
F12 0.01206 0.00892 -0.00818
F13 -0.08968 0.04611 -0.01308
F14 0.00041 -0.00262 0.00508
F15 -0.00069 -0.00048 0.00086
F16 -0.00381 -0.00527 0.00351
F17 0.00034 -0.00069 0.00049
F18 -0.00032 0.00016 0.00055
F19 0.00064 -0.00321 -0.00037
F20 -0.01342 0.00579 0.01742
F21 0.01101 -0.00489 -0.00105
F22 -0.00817 -0.00019 0.00099
F23 0.00093 -0.01487 -0.01256
F24 -0.00168 0.00006 -0.00069
F25 0.00176 -0.00184 -0.00064
F26 -0.00017 0.00001 -0.00016
F27 -0.00013 -0.00012 -0.00091
F28 -0.00001 0.00008 0.00060
F29 0.00013 -0.00008 0.00019
F30 0.00507 -0.00053 -0.00748
F31 -0.00013 -0.00021 -0.00077
F32 0.00048 -0.00094 0.00044
Si1 0.00867 0.00334 -0.00678
Si2 -0.00038 0.00011 -0.00178
Sc1 0.02080 -0.01441 -0.00319
Sc2 0.04184 -0.01810 0.01444
Sc3 -0.00500 -0.00365 -0.00204
As1 -0.01298 -0.00491 0.00243
As2 -0.00460 0.00143 0.00153
As3 0.00291 0.00524 0.00741

F13 moved by -0.01500 -0.00001 0.00002; energy -48219.206759
F1 -0.00070 -0.00049 0.00115
F2 0.00207 -0.00343 0.00451
F3 -0.00030 -0.00064 0.00099
F4 -0.00617 0.00092 -0.00145
F5 -0.00102 0.00023 -0.00152
F6 0.00261 0.00989 -0.00183
F7 -0.01973 -0.01158 -0.00582
F8 0.00050 0.00122 -0.00052
F9 -0.00765 0.00111 -0.00345
F10 -0.00023 -0.00013 0.00036
F11 -0.00123 -0.00243 0.00042
F12 -0.01169 -0.00755 0.00707
F13 0.08752 -0.04460 0.00975
F14 -0.00008 0.00221 -0.00531
F15 0.00079 0.00028 -0.00076
F16 0.00420 0.00489 -0.00435
F17 0.00048 -0.00086 0.00018
F18 -0.00017 -0.00046 0.00002
F19 -0.00001 0.00456 -0.00016
F20 0.01327 -0.00588 -0.01720
F21 -0.01069 0.00497 0.00069
F22 0.00771 0.00062 -0.00171
F23 -0.00132 0.01420 0.01141
F24 0.00204 0.00000 0.00043
F25 -0.00162 0.00192 0.00069
F26 0.00007 0.00051 0.00045
F27 0.00005 0.00033 0.00148
F28 0.00015 -0.00006 0.00008
F29 0.00008 -0.00002 0.00017
F30 -0.00486 0.00105 0.00757
F31 -0.00013 -0.00013 0.00097
F32 -0.00038 0.00047 0.00077
Si1 -0.00903 -0.00107 0.00866
Si2 -0.00059 0.00136 0.00016
Sc1 -0.02131 0.01382 0.00541
Sc2 -0.03967 0.01682 -0.01155
Sc3 0.00582 0.00258 0.00271
As1 0.01036 0.00361 0.00069
As2 0.00380 -0.00107 -0.00447
As3 -0.00294 -0.00712 -0.00673

F13 moved by 0.00459 0.01428 -0.00001; energy -48219.206750
F1 -0.00082 -0.00126 0.00110
F2 0.00203 -0.00046 -0.00602
F3 0.00017 0.00063 -0.00108
F4 -0.00197 0.00056 -0.00080
F5 -0.00014 0.00003 -0.00018
F6 0.00044 0.00761 -0.00148
F7 0.00560 -0.00597 0.00224
F8 0.00086 0.00323 -0.00261
F9 -0.00294 0.00107 -0.00329
F10 -0.00014 -0.00001 0.00097
F11 0.00579 0.00453 -0.00381
F12 0.00327 -0.00174 -0.00431
F13 0.01701 -0.09948 -0.03285
F14 -0.00136 -0.00193 -0.00161
F15 -0.00016 0.00042 -0.00194
F16 -0.00313 0.02274 -0.01594
F17 0.00050 -0.00083 0.00042
F18 -0.00017 -0.00069 0.00048
F19 0.00135 0.00635 -0.00054
F20 0.00138 -0.01631 -0.00571
F21 -0.00707 0.00219 -0.00115
F22 0.00816 0.00564 0.00248
F23 -0.00704 0.01449 0.01158
F24 0.00069 0.00142 0.00082
F25 -0.00162 0.00235 0.00064
F26 0.00005 0.00123 0.00053
F27 -0.00026 0.00040 0.00178
F28 0.00005 -0.00013 0.00036
F29 -0.00008 -0.00016 0.00024
F30 -0.00684 0.00119 0.01198
F31 -0.00021 -0.00025 0.00117
F32 -0.00034 0.00086 0.00090
Si1 0.00221 0.00518 0.01441
Si2 -0.00066 0.00146 -0.00149
Sc1 -0.01224 0.05130 0.03296
Sc2 0.00165 0.01913 0.00371
Sc3 -0.00245 -0.00653 0.00139
As1 -0.00510 -0.00628 0.00725
As2 0.00468 -0.00038 -0.00579
As3 -0.00116 -0.01160 -0.00682

F13 moved by -0.00459 -0.01428 0.00001; energy -48219.206767
F1 0.00079 0.00113 0.00025
F2 -0.00194 0.00002 0.00582
F3 0.00008 -0.00079 0.00104
F4 0.00201 -0.00121 0.00003
F5 0.00077 -0.00037 -0.00032
F6 -0.00094 -0.00705 0.00124
F7 -0.00555 0.00639 -0.00262
F8 -0.00045 -0.00212 0.00093
F9 0.00378 -0.00134 0.00149
F10 -0.00014 0.00016 0.00008
F11 -0.00589 -0.00460 0.00338
F12 -0.00268 0.00327 0.00296
F13 -0.01512 0.09657 0.03031
F14 0.00170 0.00145 0.00147
F15 0.00025 -0.00062 0.00199
F16 0.00327 -0.02204 0.01449
F17 0.00032 -0.00072 0.00024
F18 -0.00033 0.00039 0.00009
F19 -0.00075 -0.00496 0.00002
F20 -0.00126 0.01617 0.00569
F21 0.00734 -0.00218 0.00071
F22 -0.00844 -0.00508 -0.00309
F23 0.00695 -0.01513 -0.01271
F24 -0.00030 -0.00137 -0.00109
F25 0.00175 -0.00226 -0.00058
F26 -0.00013 -0.00071 -0.00024
F27 0.00019 -0.00019 -0.00121
F28 0.00010 0.00015 0.00031
F29 0.00029 0.00005 0.00012
F30 0.00692 -0.00064 -0.01162
F31 -0.00005 -0.00010 -0.00095
F32 0.00043 -0.00131 0.00031
Si1 -0.00251 -0.00275 -0.01232
Si2 -0.00032 0.00001 -0.00011
Sc1 0.01040 -0.05083 -0.02898
Sc2 -0.00212 -0.01814 -0.00257
Sc3 0.00317 0.00560 -0.00067
As1 0.00269 0.00472 -0.00419
As2 -0.00536 0.00073 0.00283
As3 0.00109 0.00972 0.00746

F13 moved by 0.00470 0.00214 0.01408; energy -48219.206020
F1 -0.00061 -0.00011 0.00201
F2 -0.00470 -0.00625 0.01002
F3 0.00045 -0.00018 -0.00044
F4 0.00191 -0.00072 -0.00257
F5 0.00048 -0.00009 0.00099
F6 -0.00141 -0.00282 -0.00107
F7 0.00736 0.00320 -0.00236
F8 0.00011 0.00258 -0.00501
F9 0.00242 -0.00065 -0.00086
F10 -0.00009 0.00037 0.00269
F11 0.00191 0.00069 -0.00295
F12 -0.00205 -0.00144 -0.00171
F13 -0.03206 -0.03149 -0.18381
F14 0.00381 -0.00492 0.00737
F15 0.00014 -0.00233 0.00177
F16 0.00002 -0.01133 -0.00316
F17 0.00066 -0.00100 0.00176
F18 -0.00004 -0.00037 0.00265
F19 0.00108 0.00370 -0.00098
F20 0.01475 -0.01013 0.05505
F21 -0.00328 0.00048 -0.00442
F22 0.00587 0.00488 -0.00095
F23 -0.00659 0.00753 -0.00066
F24 -0.00091 0.00119 0.00017
F25 0.00021 0.00044 0.00011
F26 -0.00032 0.00038 0.00042
F27 -0.00042 0.00006 0.00122
F28 0.00022 -0.00011 0.00226
F29 -0.00091 0.00035 0.00248
F30 -0.00509 0.00120 0.00917
F31 0.00001 -0.00004 0.00242
F32 -0.00043 0.00011 0.00189
Si1 -0.00054 0.01920 -0.01157
Si2 -0.00127 0.00130 -0.00903
Sc1 -0.01586 0.05380 0.07819
Sc2 0.03810 -0.01777 0.04773
Sc3 -0.00200 -0.00276 0.00622
As1 -0.00608 -0.00039 0.00766
As2 0.00439 -0.00131 -0.01193
As3 0.00076 -0.00526 -0.00076

F13 moved by -0.00470 -0.00214 -0.01408; energy -48219.206065
F1 0.00058 -0.00003 -0.00067
F2 0.00500 0.00603 -0.01043
F3 -0.00020 0.00002 0.00038
F4 -0.00184 0.00008 0.00181
F5 0.00014 -0.00025 -0.00152
F6 0.00087 0.00340 0.00082
F7 -0.00734 -0.00276 0.00194
F8 0.00030 -0.00148 0.00337
F9 -0.00161 0.00040 -0.00098
F10 -0.00020 -0.00023 -0.00164
F11 -0.00179 -0.00058 0.00240
F12 0.00271 0.00294 0.00030
F13 0.03234 0.02909 0.17711
F14 -0.00367 0.00465 -0.00782
F15 -0.00004 0.00217 -0.00169
F16 0.00035 0.01115 0.00241
F17 0.00017 -0.00056 -0.00110
F18 -0.00045 0.00008 -0.00206
F19 -0.00045 -0.00225 0.00045
F20 -0.01400 0.00942 -0.05222
F21 0.00354 -0.00046 0.00399
F22 -0.00619 -0.00438 0.00024
F23 0.00633 -0.00797 -0.00017
F24 0.00131 -0.00116 -0.00041
F25 -0.00009 -0.00033 -0.00004
F26 0.00024 0.00016 -0.00012
F27 0.00035 0.00015 -0.00062
F28 -0.00009 0.00012 -0.00158
F29 0.00114 -0.00046 -0.00215
F30 0.00526 -0.00069 -0.00897
F31 -0.00028 -0.00031 -0.00223
F32 0.00053 -0.00057 -0.00070
Si1 0.00020 -0.01740 0.01373
Si2 0.00029 0.00018 0.00739
Sc1 0.01308 -0.05105 -0.07355
Sc2 -0.03682 0.01725 -0.04601
Sc3 0.00279 0.00180 -0.00550
As1 0.00352 -0.00116 -0.00450
As2 -0.00511 0.00166 0.00907
As3 -0.00087 0.00334 0.00125

F14 moved by 0.01500 0.00001 -0.00002; energy -48219.204150
F1 0.00008 -0.00039 0.00052
F2 0.03264 0.00866 0.00185
F3 0.00018 0.00000 0.00004
F4 0.00010 -0.00010 -0.00082
F5 0.00026 -0.00020 -0.00082
F6 -0.00021 0.00003 -0.00014
F7 0.00092 0.00040 0.00004
F8 0.00148 0.00101 -0.00137
F9 0.00064 -0.00014 -0.00099
F10 0.00074 0.00312 0.00276
F11 -0.00016 0.00041 -0.00014
F12 0.00017 0.00092 -0.00087
F13 0.00060 -0.00213 0.00345
F14 -0.44069 -0.27406 -0.03299
F15 0.00071 0.01089 -0.00239
F16 0.00140 0.00919 0.00832
F17 -0.00005 0.00019 0.00050
F18 -0.00032 0.00023 0.00108
F19 0.00021 0.00114 -0.00011
F20 0.00029 -0.00022 0.00083
F21 -0.00037 -0.00064 -0.00204
F22 0.00048 0.00028 0.00022
F23 0.00015 -0.00164 -0.00133
F24 0.00048 0.00028 -0.00022
F25 0.00324 -0.00448 -0.00007
F26 0.00147 0.00049 0.00026
F27 0.00039 -0.00071 0.00070
F28 0.00024 0.00062 0.00085
F29 0.00112 -0.00072 -0.00248
F30 0.00002 0.00023 0.00011
F31 0.00033 -0.00046 -0.00036
F32 0.00021 -0.00027 0.00037
Si1 0.40257 0.24826 0.02645
Si2 0.00001 -0.00347 -0.00422
Sc1 0.00324 0.00022 -0.00149
Sc2 -0.00189 0.00210 -0.00031
Sc3 -0.00230 -0.00011 0.00123
As1 -0.00116 -0.00218 0.00208
As2 -0.00159 0.00116 0.00082
As3 -0.00562 0.00208 0.00065

F14 moved by -0.01500 -0.00001 0.00002; energy -48219.204277
F1 -0.00011 0.00026 0.00083
F2 -0.03129 -0.00877 -0.00198
F3 0.00008 -0.00018 -0.00009
F4 -0.00004 -0.00056 0.00005
F5 0.00038 -0.00014 0.00033
F6 -0.00032 0.00051 -0.00010
F7 -0.00089 0.00009 -0.00039
F8 -0.00107 0.00012 -0.00030
F9 0.00020 -0.00014 -0.00082
F10 -0.00103 -0.00304 -0.00175
F11 0.00023 -0.00034 -0.00040
F12 0.00043 0.00054 -0.00048
F13 0.00011 0.00123 -0.00483
F14 0.41465 0.25059 0.03026
F15 -0.00083 -0.01107 0.00250
F16 -0.00127 -0.00932 -0.00928
F17 0.00088 -0.00175 0.00016
F18 -0.00017 -0.00053 -0.00051
F19 0.00042 0.00025 -0.00042
F20 -0.00007 0.00001 -0.00036
F21 0.00070 0.00065 0.00164
F22 -0.00086 0.00018 -0.00094
F23 -0.00048 0.00118 0.00038
F24 -0.00011 -0.00021 -0.00003
F25 -0.00308 0.00462 0.00014
F26 -0.00156 0.00007 0.00004
F27 -0.00046 0.00093 -0.00012
F28 -0.00010 -0.00061 -0.00018
F29 -0.00093 0.00062 0.00284
F30 0.00013 0.00029 0.00007
F31 -0.00062 0.00011 0.00054
F32 -0.00012 -0.00020 0.00083
Si1 -0.37735 -0.22337 -0.02186
Si2 -0.00102 0.00498 0.00263
Sc1 -0.00384 -0.00107 0.00344
Sc2 0.00122 -0.00089 0.00144
Sc3 0.00306 -0.00090 -0.00057
As1 -0.00135 0.00075 0.00103
As2 0.00092 -0.00082 -0.00373
As3 0.00556 -0.00406 -0.00006

F14 moved by 0.00459 0.01428 -0.00001; energy -48219.204336
F1 -0.00003 0.00002 0.00081
F2 0.00198 -0.00642 0.00045
F3 0.00016 0.00012 -0.00001
F4 0.00001 0.00013 -0.00066
F5 0.00043 -0.00031 0.00019
F6 -0.00018 0.00064 -0.00009
F7 0.00025 -0.00026 -0.00035
F8 0.00039 0.00060 -0.00046
F9 0.00041 0.00004 -0.00101
F10 0.00172 0.00455 0.00348
F11 0.00003 0.00066 -0.00018
F12 0.00038 0.00109 -0.00095
F13 -0.00186 -0.00190 -0.00338
F14 -0.39466 -0.30908 -0.03061
F15 0.02070 0.01863 -0.00876
F16 0.01582 0.00901 0.01712
F17 0.00016 0.00088 0.00034
F18 -0.00020 0.00043 0.00109
F19 0.00027 0.00142 0.00007
F20 0.00019 -0.00027 -0.00004
F21 -0.00048 -0.00080 -0.00042
F22 0.00042 -0.00007 0.00062
F23 -0.00043 0.00112 0.00040
F24 0.00013 0.00155 -0.00008
F25 -0.00471 0.00414 -0.00002
F26 0.00014 0.00042 0.00005
F27 -0.00040 0.00111 -0.00029
F28 0.00036 0.00119 0.00074
F29 -0.00056 -0.00075 0.00061
F30 -0.00004 0.00020 0.00040
F31 0.00005 -0.00038 0.00023
F32 -0.00009 -0.00092 0.00071
Si1 0.35786 0.28169 0.02500
Si2 -0.00081 -0.00600 -0.00450
Sc1 0.00149 0.00407 -0.00175
Sc2 0.00017 -0.00029 0.00098
Sc3 -0.00111 0.00052 -0.00031
As1 -0.00139 -0.00325 0.00199
As2 -0.00001 0.00133 -0.00232
As3 0.00343 -0.00486 0.00088

F14 moved by -0.00459 -0.01428 0.00001; energy -48219.204455
F1 0.00001 -0.00014 0.00054
F2 -0.00223 0.00587 -0.00063
F3 0.00010 -0.00030 -0.00003
F4 0.00004 -0.00079 -0.00010
F5 0.00021 -0.00003 -0.00068
F6 -0.00035 -0.00011 -0.00015
F7 -0.00021 0.00075 -0.00001
F8 0.00003 0.00050 -0.00122
F9 0.00043 -0.00031 -0.00080
F10 -0.00209 -0.00453 -0.00253
F11 0.00004 -0.00059 -0.00035
F12 0.00023 0.00039 -0.00041
F13 0.00260 0.00103 0.00195
F14 0.36628 0.29385 0.02818
F15 -0.01994 -0.01824 0.00846
F16 -0.01511 -0.00904 -0.01762
F17 0.00067 -0.00243 0.00031
F18 -0.00030 -0.00072 -0.00053
F19 0.00035 -0.00003 -0.00059
F20 0.00003 0.00006 0.00051
F21 0.00079 0.00082 -0.00002
F22 -0.00079 0.00053 -0.00132
F23 0.00010 -0.00157 -0.00135
F24 0.00029 -0.00152 -0.00017
F25 0.00479 -0.00398 0.00009
F26 -0.00021 0.00009 0.00024
F27 0.00034 -0.00091 0.00087
F28 -0.00023 -0.00118 -0.00008
F29 0.00074 0.00065 -0.00021
F30 0.00018 0.00032 -0.00020
F31 -0.00033 0.00004 -0.00003
F32 0.00018 0.00045 0.00050
Si1 -0.33002 -0.26531 -0.02064
Si2 -0.00015 0.00748 0.00297
Sc1 -0.00206 -0.00491 0.00366
Sc2 -0.00085 0.00147 0.00017
Sc3 0.00184 -0.00151 0.00101
As1 -0.00110 0.00181 0.00110
As2 -0.00069 -0.00099 -0.00061
As3 -0.00359 0.00304 -0.00029

F14 moved by 0.00470 0.00214 0.01408; energy -48219.206373
F1 -0.00051 0.00068 0.00171
F2 0.00727 0.00123 -0.00904
F3 0.00040 -0.00012 0.00100
F4 -0.00005 -0.00016 -0.00037
F5 0.00102 -0.00036 0.00288
F6 -0.00031 0.00003 0.00023
F7 0.00054 0.00029 0.00004
F8 0.00090 0.00143 -0.00252
F9 0.00047 -0.00007 -0.00028
F10 0.00124 0.00262 0.00188
F11 -0.00023 0.00039 0.00035
F12 -0.00016 0.00026 -0.00015
F13 0.00506 -0.00426 0.00654
F14 -0.20269 -0.13636 -0.06034
F15 -0.00880 -0.01014 -0.00529
F16 0.02072 0.02221 0.01285
F17 0.00010 -0.00036 0.00085
F18 0.00000 0.00027 0.00133
F19 0.00027 0.00164 0.00051
F20 0.00055 -0.00051 0.00200
F21 -0.00188 0.00057 0.00144
F22 0.00104 0.00045 0.00103
F23 -0.00032 -0.00132 -0.00218
F24 -0.00005 0.00026 -0.00107
F25 -0.00040 0.00002 -0.00143
F26 0.00012 -0.00021 -0.00086
F27 0.00002 0.00039 -0.00061
F28 0.00045 0.00029 0.00112
F29 -0.00410 0.00079 0.00506
F30 -0.00135 0.00066 0.00292
F31 -0.00058 -0.00011 0.00050
F32 -0.00066 -0.00072 0.00171
Si1 0.18172 0.12282 0.05831
Si2 -0.00134 -0.00190 -0.00453
Sc1 0.00119 0.00008 -0.00925
Sc2 -0.00283 0.00311 -0.00068
Sc3 0.00006 -0.00093 -0.00186
As1 -0.00074 -0.00172 -0.00131
As2 0.00412 -0.00080 -0.00872
As3 -0.00026 -0.00042 0.00619

F14 moved by -0.00470 -0.00214 -0.01408; energy -48219.206371
F1 0.00049 -0.00082 -0.00036
F2 -0.00731 -0.00167 0.00871
F3 -0.00014 -0.00006 -0.00104
F4 0.00011 -0.00049 -0.00041
F5 -0.00039 0.00003 -0.00339
F6 -0.00022 0.00050 -0.00048
F7 -0.00049 0.00020 -0.00041
F8 -0.00048 -0.00031 0.00082
F9 0.00038 -0.00020 -0.00154
F10 -0.00157 -0.00256 -0.00086
F11 0.00030 -0.00031 -0.00088
F12 0.00076 0.00121 -0.00121
F13 -0.00418 0.00326 -0.00775
F14 0.19905 0.13281 0.06278
F15 0.00873 0.00980 0.00544
F16 -0.01981 -0.02161 -0.01339
F17 0.00073 -0.00121 -0.00018
F18 -0.00050 -0.00058 -0.00075
F19 0.00035 -0.00024 -0.00104
F20 -0.00032 0.00028 -0.00152
F21 0.00217 -0.00054 -0.00184
F22 -0.00140 0.00001 -0.00174
F23 -0.00002 0.00085 0.00120
F24 0.00043 -0.00021 0.00081
F25 0.00057 0.00004 0.00149
F26 -0.00021 0.00074 0.00116
F27 -0.00009 -0.00019 0.00120
F28 -0.00031 -0.00028 -0.00045
F29 0.00439 -0.00090 -0.00479
F30 0.00150 -0.00013 -0.00272
F31 0.00032 -0.00024 -0.00029
F32 0.00077 0.00028 -0.00051
Si1 -0.17852 -0.11796 -0.05923
Si2 0.00036 0.00345 0.00292
Sc1 -0.00175 -0.00091 0.01112
Sc2 0.00211 -0.00190 0.00184
Sc3 0.00069 -0.00008 0.00259
As1 -0.00175 0.00026 0.00444
As2 -0.00486 0.00115 0.00581
As3 0.00016 -0.00147 -0.00559

F15 moved by 0.01500 0.00001 -0.00002; energy -48219.207020
F1 -0.00008 -0.00012 0.00060
F2 0.00186 -0.02303 0.01311
F3 0.00020 -0.00009 0.00006
F4 0.00004 -0.00035 -0.00056
F5 0.00020 -0.00021 -0.00043
F6 -0.00021 0.00029 -0.00009
F7 0.00020 0.00021 0.00014
F8 0.00179 0.00107 -0.00092
F9 0.00055 -0.00019 -0.00099
F10 -0.00041 0.00003 0.00106
F11 -0.00009 0.00010 -0.00018
F12 0.00029 0.00075 -0.00072
F13 -0.00037 -0.00041 -0.00035
F14 0.00090 0.02073 -0.01283
F15 -0.05353 -0.00343 0.00575
F16 -0.00868 -0.00027 -0.00008
F17 0.00008 0.00148 -0.00115
F18 -0.00050 0.00004 0.00047
F19 0.00031 0.00075 -0.00029
F20 0.00007 -0.00011 0.00035
F21 0.00019 -0.00007 -0.00060
F22 -0.00030 0.00025 -0.00035
F23 0.00070 -0.00154 -0.00091
F24 0.00405 0.00313 0.00137
F25 0.01157 -0.00402 -0.00244
F26 0.00486 0.00192 0.00141
F27 0.00107 -0.00018 0.00055
F28 -0.00022 -0.00078 0.00102
F29 -0.00118 -0.00063 -0.00029
F30 0.00029 0.00013 -0.00028
F31 -0.00018 -0.00045 -0.00042
F32 -0.00004 -0.00057 0.00026
Si1 0.04819 0.00520 -0.00126
Si2 0.00202 0.00033 -0.00191
Sc1 0.00020 -0.00043 0.00117
Sc2 -0.00040 0.00115 0.00005
Sc3 -0.00036 -0.00061 0.00005
As1 -0.00127 -0.00085 0.00173
As2 0.00025 0.00152 0.00043
As3 -0.01206 -0.00072 -0.00253

F15 moved by -0.01500 -0.00001 0.00002; energy -48219.207019
F1 0.00005 0.00000 0.00075
F2 -0.00176 0.02228 -0.01314
F3 0.00006 -0.00008 -0.00011
F4 0.00002 -0.00030 -0.00021
F5 0.00044 -0.00013 -0.00007
F6 -0.00032 0.00024 -0.00015
F7 -0.00016 0.00028 -0.00050
F8 -0.00140 0.00003 -0.00072
F9 0.00029 -0.00009 -0.00083
F10 0.00013 0.00013 0.00000
F11 0.00016 -0.00003 -0.00035
F12 0.00031 0.00072 -0.00064
F13 0.00111 -0.00047 -0.00103
F14 -0.00060 -0.02151 0.01277
F15 0.05362 0.00016 -0.00267
F16 0.00900 0.00019 -0.00110
F17 0.00075 -0.00299 0.00178
F18 0.00000 -0.00032 0.00010
F19 0.00031 0.00063 -0.00025
F20 0.00014 -0.00010 0.00012
F21 0.00013 0.00009 0.00018
F22 -0.00009 0.00021 -0.00037
F23 -0.00102 0.00112 -0.00002
F24 -0.00360 -0.00298 -0.00156
F25 -0.01174 0.00423 0.00268
F26 -0.00481 -0.00137 -0.00110
F27 -0.00114 0.00040 0.00003
F28 0.00036 0.00082 -0.00036
F29 0.00138 0.00055 0.00068
F30 -0.00013 0.00039 0.00047
F31 -0.00009 0.00010 0.00062
F32 0.00014 0.00010 0.00094
Si1 -0.04839 0.00043 0.00006
Si2 -0.00299 0.00107 0.00031
Sc1 -0.00080 -0.00045 0.00079
Sc2 -0.00030 0.00003 0.00109
Sc3 0.00111 -0.00038 0.00064
As1 -0.00123 -0.00059 0.00141
As2 -0.00095 -0.00116 -0.00334
As3 0.01199 -0.00123 0.00308

F15 moved by 0.00459 0.01428 -0.00001; energy -48219.205034
F1 -0.00030 0.00131 0.00104
F2 -0.01049 0.00860 -0.01241
F3 -0.00006 -0.00001 -0.00045
F4 -0.00001 -0.00015 -0.00037
F5 0.00022 -0.00025 0.00014
F6 -0.00023 0.00021 -0.00022
F7 -0.00008 0.00028 -0.00082
F8 0.00008 -0.00099 0.00129
F9 0.00043 -0.00008 -0.00121
F10 -0.00033 0.00490 0.00020
F11 0.00000 0.00014 -0.00028
F12 0.00056 0.00133 -0.00097
F13 -0.00021 0.00020 -0.00284
F14 0.01058 0.02097 -0.01954
F15 -0.01834 -0.32601 0.25864
F16 -0.00253 -0.00664 -0.00038
F17 0.00227 0.00448 -0.00396
F18 -0.00020 0.00172 -0.00052
F19 0.00023 0.00022 -0.00047
F20 -0.00007 0.00021 -0.00067
F21 0.00061 -0.00040 -0.00085
F22 -0.00045 0.00000 -0.00071
F23 0.00085 0.00154 0.00145
F24 0.00687 0.00318 0.00228
F25 -0.00054 -0.00077 0.00091
F26 0.00189 -0.00036 0.00053
F27 0.00053 0.00080 0.00021
F28 -0.00082 0.00185 -0.00142
F29 -0.00282 0.00401 0.00653
F30 0.00030 0.00016 -0.00044
F31 -0.00075 -0.00001 0.00052
F32 -0.00034 -0.00160 0.00075
Si1 0.01622 0.29305 -0.23043
Si2 0.00062 -0.00980 0.00413
Sc1 -0.00034 0.00005 0.00429
Sc2 0.00041 -0.00159 0.00175
Sc3 -0.00002 0.00099 0.00040
As1 -0.00120 -0.00118 0.00249
As2 0.00330 0.00060 -0.00458
As3 -0.00580 -0.00097 -0.00402

F15 moved by -0.00459 -0.01428 0.00001; energy -48219.204973
F1 0.00028 -0.00143 0.00031
F2 0.01080 -0.00895 0.01242
F3 0.00031 -0.00017 0.00040
F4 0.00007 -0.00051 -0.00039
F5 0.00042 -0.00008 -0.00065
F6 -0.00030 0.00032 -0.00003
F7 0.00012 0.00022 0.00045
F8 0.00034 0.00209 -0.00296
F9 0.00042 -0.00020 -0.00060
F10 0.00003 -0.00461 0.00083
F11 0.00007 -0.00007 -0.00025
F12 0.00005 0.00014 -0.00039
F13 0.00097 -0.00108 0.00146
F14 -0.01071 -0.02211 0.02004
F15 0.01656 0.33980 -0.27750
F16 0.00289 0.00666 -0.00097
F17 -0.00135 -0.00588 0.00445
F18 -0.00029 -0.00199 0.00108
F19 0.00039 0.00116 -0.00006
F20 0.00029 -0.00042 0.00114
F21 -0.00029 0.00042 0.00044
F22 0.00007 0.00046 -0.00001
F23 -0.00116 -0.00200 -0.00239
F24 -0.00628 -0.00302 -0.00243
F25 0.00075 0.00082 -0.00086
F26 -0.00196 0.00086 -0.00023
F27 -0.00059 -0.00060 0.00038
F28 0.00093 -0.00181 0.00205
F29 0.00306 -0.00420 -0.00628
F30 -0.00014 0.00037 0.00062
F31 0.00048 -0.00033 -0.00032
F32 0.00044 0.00114 0.00046
Si1 -0.01477 -0.30459 0.25118
Si2 -0.00157 0.01114 -0.00563
Sc1 -0.00027 -0.00095 -0.00232
Sc2 -0.00111 0.00278 -0.00061
Sc3 0.00078 -0.00199 0.00030
As1 -0.00129 -0.00024 0.00064
As2 -0.00401 -0.00031 0.00164
As3 0.00562 -0.00084 0.00458

F15 moved by 0.00470 0.00214 0.01408; energy -48219.205794
F1 -0.00071 0.00068 0.00169
F2 0.00126 -0.01393 -0.00139
F3 0.00049 -0.00009 0.00132
F4 -0.00001 -0.00014 0.00018
F5 0.00125 -0.00029 0.00323
F6 -0.00024 0.00028 0.00059
F7 0.00028 0.00003 0.00046
F8 0.00113 0.00114 -0.00137
F9 0.00035 -0.00002 -0.00001
F10 -0.00002 -0.00130 -0.00072
F11 -0.00030 0.00048 0.00067
F12 0.00001 0.00045 -0.00002
F13 0.00086 -0.00255 0.00088
F14 -0.00030 0.00102 -0.01001
F15 -0.01276 0.21867 -0.26068
F16 -0.00361 -0.01582 0.03696
F17 -0.00101 -0.00389 0.00193
F18 -0.00005 -0.00081 0.00082
F19 0.00024 0.00170 0.00079
F20 0.00036 -0.00057 0.00169
F21 -0.00157 0.00001 0.00103
F22 0.00102 0.00034 0.00139
F23 0.00008 -0.00063 -0.00095
F24 0.00368 0.00236 -0.00040
F25 -0.00140 0.00052 -0.00151
F26 0.00070 -0.00006 -0.00146
F27 0.00057 0.00044 -0.00113
F28 0.00060 -0.00225 0.00181
F29 -0.00300 0.00578 0.00562
F30 -0.00155 0.00082 0.00303
F31 -0.00098 0.00011 -0.00008
F32 -0.00069 0.00051 0.00181
Si1 0.01532 -0.19805 0.23538
Si2 -0.00064 0.00746 -0.00174
Sc1 0.00160 0.00263 -0.00919
Sc2 -0.00119 0.00194 -0.00193
Sc3 -0.00070 -0.00075 -0.00373
As1 -0.00093 -0.00214 -0.00294
As2 0.00519 -0.00304 -0.00871
As3 -0.00330 -0.00100 0.00664

F15 moved by -0.00470 -0.00214 -0.01408; energy -48219.205812
F1 0.00069 -0.00081 -0.00035
F2 -0.00125 0.01349 0.00101
F3 -0.00024 -0.00008 -0.00137
F4 0.00006 -0.00051 -0.00096
F5 -0.00062 -0.00004 -0.00374
F6 -0.00030 0.00026 -0.00084
F7 -0.00023 0.00046 -0.00083
F8 -0.00070 -0.00001 -0.00034
F9 0.00049 -0.00025 -0.00181
F10 -0.00027 0.00147 0.00181
F11 0.00038 -0.00040 -0.00121
F12 0.00059 0.00102 -0.00135
F13 -0.00010 0.00162 -0.00227
F14 0.00070 -0.00121 0.00961
F15 0.01439 -0.20709 0.25448
F16 0.00376 0.01515 -0.03663
F17 0.00188 0.00239 -0.00128
F18 -0.00044 0.00052 -0.00024
F19 0.00038 -0.00029 -0.00132
F20 -0.00013 0.00034 -0.00123
F21 0.00185 0.00000 -0.00145
F22 -0.00137 0.00012 -0.00210
F23 -0.00041 0.00015 -0.00003
F24 -0.00324 -0.00224 0.00015
F25 0.00158 -0.00045 0.00155
F26 -0.00080 0.00058 0.00176
F27 -0.00064 -0.00024 0.00173
F28 -0.00048 0.00233 -0.00117
F29 0.00324 -0.00604 -0.00534
F30 0.00170 -0.00030 -0.00284
F31 0.00073 -0.00046 0.00030
F32 0.00079 -0.00098 -0.00062
Si1 -0.01714 0.18882 -0.22769
Si2 -0.00034 -0.00612 0.00008
Sc1 -0.00217 -0.00343 0.01104
Sc2 0.00048 -0.00073 0.00312
Sc3 0.00145 -0.00025 0.00447
As1 -0.00156 0.00068 0.00610
As2 -0.00595 0.00342 0.00579
As3 0.00323 -0.00086 -0.00604

F16 moved by 0.01500 0.00001 -0.00002; energy -48219.206933
F1 -0.00005 -0.00012 0.00053
F2 0.00228 -0.01799 -0.01982
F3 -0.00008 -0.00006 -0.00007
F4 0.00004 -0.00049 -0.00052
F5 0.00067 -0.00023 -0.00049
F6 0.00007 0.00008 0.00003
F7 0.00082 0.00002 0.00047
F8 0.00572 0.00249 -0.00131
F9 0.00064 -0.00029 -0.00097
F10 -0.00003 0.00044 0.00087
F11 -0.00054 0.00075 0.00051
F12 0.00033 0.00144 -0.00075
F13 -0.00366 -0.00241 0.00073
F14 0.00150 0.01544 0.01852
F15 -0.00881 -0.00008 -0.00091
F16 -0.06524 -0.00052 -0.00255
F17 0.00026 -0.00065 0.00035
F18 -0.00024 -0.00011 0.00046
F19 -0.00003 -0.00036 -0.00116
F20 -0.00032 0.00021 0.00041
F21 0.01252 0.00154 -0.00930
F22 0.00175 -0.00016 0.00526
F23 0.00041 -0.00076 -0.00079
F24 0.00106 0.00075 -0.00066
F25 0.00767 -0.00311 0.00202
F26 0.00127 0.00086 0.00030
F27 0.00067 -0.00061 0.00072
F28 0.00009 0.00008 0.00042
F29 -0.00022 -0.00009 -0.00014
F30 0.00034 0.00014 -0.00070
F31 -0.00020 -0.00027 -0.00056
F32 0.00003 -0.00023 0.00042
Si1 0.04946 0.00505 0.00424
Si2 -0.00041 0.00013 -0.00146
Sc1 0.00823 -0.00135 0.00369
Sc2 -0.00081 0.00188 -0.00051
Sc3 -0.00734 0.00031 -0.00125
As1 0.00011 -0.00079 0.00140
As2 -0.00020 0.00034 0.00036
As3 -0.00774 -0.00127 0.00221

F16 moved by -0.01500 -0.00001 0.00002; energy -48219.206927
F1 0.00002 0.00000 0.00082
F2 -0.00219 0.01729 0.01939
F3 0.00034 -0.00011 0.00003
F4 0.00001 -0.00016 -0.00025
F5 -0.00002 -0.00011 0.00003
F6 -0.00060 0.00047 -0.00027
F7 -0.00078 0.00044 -0.00083
F8 -0.00512 -0.00131 -0.00039
F9 0.00020 0.00002 -0.00084
F10 -0.00025 -0.00030 0.00019
F11 0.00061 -0.00067 -0.00103
F12 0.00027 0.00003 -0.00061
F13 0.00436 0.00165 -0.00220
F14 -0.00120 -0.01616 -0.01893
F15 0.00888 -0.00007 0.00117
F16 0.06578 -0.00084 -0.00125
F17 0.00055 -0.00091 0.00032
F18 -0.00025 -0.00019 0.00013
F19 0.00065 0.00177 0.00065
F20 0.00054 -0.00044 0.00007
F21 -0.01259 -0.00162 0.00921
F22 -0.00212 0.00061 -0.00585
F23 -0.00074 0.00032 -0.00016
F24 -0.00067 -0.00068 0.00040
F25 -0.00770 0.00330 -0.00206
F26 -0.00136 -0.00034 -0.00002
F27 -0.00074 0.00083 -0.00015
F28 0.00005 -0.00007 0.00026
F29 0.00043 -0.00001 0.00050
F30 -0.00019 0.00039 0.00091
F31 -0.00007 -0.00008 0.00077
F32 0.00007 -0.00023 0.00080
Si1 -0.04958 -0.00142 0.00080
Si2 -0.00057 0.00137 -0.00020
Sc1 -0.00881 0.00059 -0.00181
Sc2 0.00014 -0.00069 0.00166
Sc3 0.00811 -0.00131 0.00191
As1 -0.00260 -0.00069 0.00170
As2 -0.00053 -0.00001 -0.00333
As3 0.00767 -0.00067 -0.00154

F16 moved by 0.00459 0.01428 -0.00001; energy -48219.206281
F1 0.00004 0.00026 0.00087
F2 -0.00859 0.00085 0.01200
F3 0.00017 0.00032 0.00056
F4 -0.00082 0.00069 0.00017
F5 0.00070 -0.00032 0.00039
F6 0.00000 0.00116 -0.00002
F7 -0.00053 -0.00074 -0.00050
F8 0.00333 0.00091 -0.00059
F9 -0.00031 0.00048 -0.00078
F10 0.00002 0.00100 0.00068
F11 0.00028 0.00241 0.00163
F12 0.00090 0.00228 -0.00073
F13 -0.00563 0.02247 -0.01346
F14 0.00922 0.01067 0.02362
F15 -0.00291 -0.00668 -0.01482
F16 -0.02019 -0.15309 -0.14704
F17 0.00032 -0.00036 0.00022
F18 -0.00022 0.00017 0.00037
F19 -0.00034 0.00197 0.00202
F20 -0.00025 -0.00011 -0.00096
F21 0.00606 -0.00136 -0.00408
F22 0.00078 -0.00171 0.00238
F23 0.00013 0.00176 0.00095
F24 0.00230 0.00096 -0.00095
F25 -0.00151 0.00047 -0.00081
F26 -0.00006 -0.00051 -0.00072
F27 0.00033 0.00088 -0.00032
F28 0.00012 0.00035 0.00030
F29 -0.00033 -0.00013 0.00105
F30 0.00047 0.00000 -0.00034
F31 -0.00009 -0.00013 0.00061
F32 -0.00004 -0.00073 0.00088
Si1 0.01784 0.11707 0.13766
Si2 -0.00050 -0.00140 -0.00085
Sc1 0.00175 0.01129 0.00255
Sc2 0.00459 -0.00380 0.00235
Sc3 -0.00346 0.00183 -0.00163
As1 -0.00037 -0.00612 -0.00197
As2 -0.00037 0.00045 -0.00332
As3 -0.00282 -0.00350 0.00263

F16 moved by -0.00459 -0.01428 0.00001; energy -48219.206281
F1 -0.00006 -0.00038 0.00048
F2 0.00882 -0.00110 -0.01224
F3 0.00009 -0.00050 -0.00059
F4 0.00086 -0.00132 -0.00093
F5 -0.00005 -0.00002 -0.00087
F6 -0.00053 -0.00064 -0.00022
F7 0.00057 0.00125 0.00013
F8 -0.00285 0.00020 -0.00110
F9 0.00115 -0.00075 -0.00102
F10 -0.00030 -0.00086 0.00037
F11 -0.00020 -0.00227 -0.00210
F12 -0.00030 -0.00079 -0.00063
F13 0.00658 -0.02418 0.01246
F14 -0.00927 -0.01139 -0.02448
F15 0.00298 0.00648 0.01504
F16 0.01982 0.15352 0.15072
F17 0.00050 -0.00120 0.00045
F18 -0.00027 -0.00047 0.00021
F19 0.00095 -0.00056 -0.00251
F20 0.00046 -0.00010 0.00145
F21 -0.00580 0.00141 0.00370
F22 -0.00117 0.00214 -0.00310
F23 -0.00045 -0.00222 -0.00192
F24 -0.00187 -0.00089 0.00067
F25 0.00168 -0.00040 0.00087
F26 -0.00002 0.00102 0.00100
F27 -0.00039 -0.00067 0.00090
F28 0.00002 -0.00034 0.00038
F29 0.00054 0.00003 -0.00069
F30 -0.00032 0.00052 0.00055
F31 -0.00017 -0.00021 -0.00040
F32 0.00013 0.00027 0.00033
Si1 -0.01737 -0.11459 -0.14036
Si2 -0.00047 0.00290 -0.00079
Sc1 -0.00236 -0.01219 -0.00031
Sc2 -0.00532 0.00498 -0.00121
Sc3 0.00419 -0.00279 0.00232
As1 -0.00210 0.00462 0.00502
As2 -0.00036 -0.00012 0.00036
As3 0.00269 0.00162 -0.00197

F16 moved by 0.00470 0.00214 0.01408; energy -48219.204544
F1 -0.00051 0.00027 0.00264
F2 -0.00987 0.01159 0.00581
F3 0.00078 0.00036 0.00195
F4 -0.00108 0.00061 -0.00147
F5 0.00181 -0.00049 0.00459
F6 -0.00003 0.00106 -0.00028
F7 0.00041 -0.00117 -0.00130
F8 0.00300 0.00362 -0.00786
F9 -0.00017 0.00058 -0.00016
F10 0.00010 0.00009 0.00204
F11 0.00017 0.00224 0.00099
F12 -0.00070 -0.00022 -0.00020
F13 0.00206 -0.01363 -0.00392
F14 0.01005 0.01986 0.01652
F15 -0.00214 -0.00089 0.03362
F16 -0.02209 -0.16206 -0.37111
F17 0.00012 -0.00167 0.00188
F18 -0.00008 -0.00088 0.00230
F19 -0.00061 0.00651 0.00418
F20 0.00232 -0.00309 0.00121
F21 -0.01009 -0.00068 0.00144
F22 0.01114 0.00001 0.01271
F23 -0.00049 -0.00270 -0.00548
F24 -0.00088 0.00008 -0.00188
F25 0.00592 -0.00276 -0.00082
F26 -0.00040 -0.00088 -0.00120
F27 0.00023 -0.00013 -0.00023
F28 0.00065 -0.00053 0.00214
F29 -0.00200 0.00116 0.00430
F30 -0.00413 0.00161 0.00761
F31 0.00001 0.00002 0.00272
F32 -0.00063 0.00007 0.00285
Si1 0.01650 0.13132 0.31305
Si2 -0.00122 0.00363 -0.00806
Sc1 0.00770 0.01376 -0.01904
Sc2 -0.00238 0.00368 0.00432
Sc3 -0.00474 -0.00141 0.00148
As1 -0.00012 -0.00779 -0.00219
As2 0.00407 -0.00175 -0.01705
As3 -0.00262 0.00061 0.01189

F16 moved by -0.00470 -0.00214 -0.01408; energy -48219.204411
F1 0.00049 -0.00040 -0.00127
F2 0.01001 -0.01190 -0.00574
F3 -0.00051 -0.00053 -0.00199
F4 0.00112 -0.00125 0.00066
F5 -0.00116 0.00016 -0.00507
F6 -0.00049 -0.00051 0.00002
F7 -0.00037 0.00165 0.00091
F8 -0.00259 -0.00249 0.00611
F9 0.00100 -0.00085 -0.00166
F10 -0.00039 0.00005 -0.00096
F11 -0.00007 -0.00211 -0.00151
F12 0.00129 0.00167 -0.00117
F13 -0.00137 0.01287 0.00229
F14 -0.00998 -0.02086 -0.01703
F15 0.00240 0.00080 -0.03457
F16 0.02089 0.17776 0.39934
F17 0.00071 0.00012 -0.00120
F18 -0.00041 0.00057 -0.00171
F19 0.00118 -0.00496 -0.00457
F20 -0.00204 0.00280 -0.00076
F21 0.01037 0.00071 -0.00199
F22 -0.01109 0.00044 -0.01291
F23 0.00015 0.00222 0.00448
F24 0.00124 -0.00004 0.00164
F25 -0.00579 0.00287 0.00088
F26 0.00032 0.00142 0.00151
F27 -0.00030 0.00032 0.00083
F28 -0.00050 0.00055 -0.00145
F29 0.00222 -0.00127 -0.00393
F30 0.00422 -0.00106 -0.00732
F31 -0.00027 -0.00037 -0.00249
F32 0.00073 -0.00052 -0.00164
Si1 -0.01545 -0.14489 -0.33985
Si2 0.00025 -0.00216 0.00638
Sc1 -0.00824 -0.01459 0.02135
Sc2 0.00170 -0.00246 -0.00307
Sc3 0.00536 0.00039 -0.00065
As1 -0.00237 0.00625 0.00536
As2 -0.00477 0.00210 0.01402
As3 0.00255 -0.00246 -0.01130

F17 moved by 0.01500 0.00001 -0.00002; energy -48219.204218
F1 0.00614 0.00567 -0.00156
F2 -0.00036 0.00002 -0.00003
F3 0.00105 -0.00025 0.00056
F4 0.00006 -0.00034 -0.00112
F5 -0.00064 0.00020 -0.00165
F6 -0.00044 0.00046 -0.00006
F7 -0.00013 0.00015 -0.00029
F8 0.00042 0.00007 0.00022
F9 0.00143 -0.00057 -0.00230
F10 0.00723 -0.01195 -0.00926
F11 0.00004 0.00006 -0.00012
F12 0.00077 0.00084 -0.00074
F13 0.00031 -0.00034 -0.00042
F14 -0.00031 -0.00033 -0.00026
F15 -0.00028 0.00194 -0.00171
F16 0.00001 -0.00014 -0.00074
F17 -0.42308 0.22889 0.03150
F18 0.00004 -0.01201 0.00253
F19 0.00062 0.00056 -0.00031
F20 -0.00042 0.00000 0.00171
F21 0.00048 -0.00011 -0.00025
F22 -0.00050 0.00010 -0.00005
F23 0.00040 0.00033 0.00047
F24 0.00110 -0.00018 0.00320
F25 0.00151 -0.00020 0.00043
F26 0.00166 -0.00042 0.00212
F27 0.00280 0.00020 0.00170
F28 0.03484 -0.00772 0.00533
F29 -0.00011 0.00078 0.00047
F30 0.00242 0.00003 -0.00131
F31 0.00224 -0.00069 0.00149
F32 0.00006 -0.00206 0.00063
Si1 0.00153 0.00059 0.00137
Si2 0.37439 -0.20089 -0.02689
Sc1 -0.00132 0.00035 0.00019
Sc2 0.00092 -0.00036 0.00006
Sc3 0.00085 -0.00045 0.00034
As1 -0.00408 0.00003 0.00255
As2 -0.00488 -0.00211 -0.00126
As3 -0.00675 -0.00014 -0.00653

F17 moved by -0.01500 -0.00001 0.00002; energy -48219.204066
F1 -0.00599 -0.00561 0.00281
F2 0.00043 -0.00039 -0.00015
F3 -0.00080 0.00007 -0.00062
F4 0.00000 -0.00031 0.00035
F5 0.00126 -0.00053 0.00113
F6 -0.00010 0.00007 -0.00018
F7 0.00018 0.00034 -0.00007
F8 -0.00001 0.00104 -0.00188
F9 -0.00060 0.00030 0.00048
F10 -0.00745 0.01230 0.01044
F11 0.00003 0.00001 -0.00042
F12 -0.00017 0.00062 -0.00062
F13 0.00045 -0.00057 -0.00095
F14 0.00062 -0.00010 0.00007
F15 0.00039 -0.00210 0.00177
F16 0.00030 -0.00004 -0.00022
F17 0.45192 -0.25249 -0.03359
F18 -0.00027 0.01163 -0.00189
F19 -0.00001 0.00083 -0.00022
F20 0.00065 -0.00022 -0.00121
F21 -0.00017 0.00013 -0.00016
F22 0.00013 0.00036 -0.00066
F23 -0.00073 -0.00078 -0.00141
F24 -0.00076 0.00024 -0.00343
F25 -0.00136 0.00029 -0.00036
F26 -0.00172 0.00092 -0.00177
F27 -0.00280 0.00001 -0.00104
F28 -0.03604 0.00797 -0.00490
F29 0.00031 -0.00087 -0.00010
F30 -0.00223 0.00051 0.00148
F31 -0.00249 0.00036 -0.00128
F32 0.00003 0.00162 0.00057
Si1 -0.00179 0.00153 0.00078
Si2 -0.40265 0.22393 0.02818
Sc1 0.00071 -0.00119 0.00171
Sc2 -0.00161 0.00155 0.00105
Sc3 -0.00009 -0.00055 0.00035
As1 0.00160 -0.00148 0.00061
As2 0.00417 0.00234 -0.00165
As3 0.00669 -0.00174 0.00697

F17 moved by 0.00459 0.01428 -0.00001; energy -48219.206766
F1 0.00445 0.00229 -0.00133
F2 -0.00024 0.00075 -0.00034
F3 0.00026 -0.00010 0.00039
F4 0.00007 -0.00037 -0.00015
F5 0.00076 0.00052 -0.00062
F6 -0.00022 0.00048 0.00010
F7 0.00001 0.00014 -0.00027
F8 0.00027 0.00065 -0.00133
F9 0.00026 -0.00024 -0.00048
F10 -0.01157 -0.00434 0.00561
F11 0.00003 0.00002 -0.00013
F12 0.00012 0.00031 -0.00061
F13 0.00044 -0.00050 -0.00085
F14 0.00093 0.00109 -0.00023
F15 0.00202 0.00496 -0.00500
F16 0.00023 0.00027 -0.00155
F17 0.09568 -0.12159 -0.00429
F18 -0.02467 0.01950 -0.00869
F19 0.00033 0.00105 -0.00016
F20 0.00012 -0.00094 -0.00020
F21 0.00017 0.00009 -0.00038
F22 -0.00014 0.00036 -0.00086
F23 -0.00024 -0.00047 -0.00059
F24 0.00018 -0.00083 -0.00010
F25 0.00015 -0.00028 -0.00014
F26 -0.00084 0.00008 -0.00090
F27 0.00025 -0.00063 0.00062
F28 0.01856 -0.01199 0.00351
F29 0.00156 0.00142 -0.00053
F30 -0.00048 0.00096 -0.00029
F31 -0.00074 0.00052 -0.00021
F32 0.00016 0.00382 0.00071
Si1 -0.00087 -0.00356 0.00387
Si2 -0.08360 0.11200 0.00872
Sc1 0.00015 -0.00037 0.00253
Sc2 -0.00053 0.00144 0.00029
Sc3 0.00005 -0.00134 0.00139
As1 -0.00108 -0.00050 0.00036
As2 -0.00262 -0.00616 0.00036
As3 0.00063 0.00147 0.00175

F17 moved by -0.00459 -0.01428 0.00001; energy -48219.206773
F1 -0.00433 -0.00237 0.00261
F2 0.00032 -0.00114 0.00017
F3 0.00000 -0.00007 -0.00044
F4 -0.00001 -0.00028 -0.00063
F5 -0.00013 -0.00086 0.00011
F6 -0.00031 0.00006 -0.00035
F7 0.00004 0.00035 -0.00010
F8 0.00015 0.00047 -0.00035
F9 0.00058 -0.00003 -0.00133
F10 0.01131 0.00430 -0.00456
F11 0.00005 0.00005 -0.00040
F12 0.00048 0.00116 -0.00074
F13 0.00032 -0.00041 -0.00052
F14 -0.00063 -0.00155 0.00005
F15 -0.00201 -0.00526 0.00522
F16 0.00008 -0.00046 0.00062
F17 -0.09430 0.12212 0.00531
F18 0.02361 -0.01936 0.00897
F19 0.00029 0.00035 -0.00037
F20 0.00011 0.00072 0.00069
F21 0.00013 -0.00007 -0.00004
F22 -0.00024 0.00009 0.00015
F23 -0.00010 0.00001 -0.00037
F24 0.00019 0.00089 -0.00017
F25 -0.00001 0.00038 0.00020
F26 0.00077 0.00046 0.00122
F27 -0.00031 0.00085 -0.00003
F28 -0.01839 0.01207 -0.00288
F29 -0.00133 -0.00152 0.00087
F30 0.00064 -0.00044 0.00047
F31 0.00049 -0.00088 0.00042
F32 -0.00005 -0.00438 0.00046
Si1 0.00059 0.00574 -0.00180
Si2 0.08250 -0.11280 -0.01037
Sc1 -0.00074 -0.00047 -0.00064
Sc2 -0.00017 -0.00024 0.00085
Sc3 0.00071 0.00034 -0.00068
As1 -0.00142 -0.00095 0.00277
As2 0.00187 0.00657 -0.00327
As3 -0.00071 -0.00341 -0.00117

F17 moved by 0.00470 0.00214 0.01408; energy -48219.206976
F1 -0.00005 -0.00071 -0.00025
F2 0.00018 -0.00032 0.00021
F3 0.00026 -0.00003 0.00073
F4 0.00020 -0.00028 0.00102
F5 0.00030 -0.00022 0.00002
F6 -0.00018 0.00070 0.00079
F7 -0.00012 -0.00002 0.00056
F8 0.00046 -0.00087 0.00183
F9 -0.00080 0.00037 0.00083
F10 -0.02225 0.01196 0.00516
F11 -0.00029 0.00019 0.00058
F12 0.00013 0.00056 -0.00012
F13 0.00051 -0.00038 0.00073
F14 0.00031 -0.00009 0.00031
F15 -0.00112 -0.00250 0.00143
F16 0.00015 -0.00017 0.00085
F17 -0.07321 0.03147 -0.04437
F18 0.00580 -0.01522 -0.00673
F19 0.00027 0.00108 0.00029
F20 0.00032 -0.00053 0.00254
F21 0.00044 -0.00011 0.00048
F22 -0.00047 0.00005 0.00033
F23 0.00085 0.00118 0.00211
F24 0.00422 -0.00132 0.00598
F25 0.00018 -0.00010 0.00047
F26 0.00112 -0.00091 0.00063
F27 0.00176 -0.00001 0.00071
F28 0.02320 -0.00500 -0.00687
F29 0.00075 0.00019 -0.00124
F30 0.00039 0.00022 0.00021
F31 -0.00011 -0.00024 -0.00101
F32 0.00012 0.00131 0.00019
Si1 -0.00045 0.00190 -0.00092
Si2 0.06632 -0.02211 0.04764
Sc1 -0.00101 0.00053 -0.00236
Sc2 -0.00017 -0.00026 -0.00498
Sc3 0.00038 -0.00024 -0.00305
As1 -0.00002 -0.00154 -0.00271
As2 -0.00182 -0.00027 0.00236
As3 -0.00650 0.00176 -0.00439

F17 moved by -0.00470 -0.00214 -0.01408; energy -48219.206976
F1 0.00001 0.00058 0.00162
F2 -0.00010 -0.00006 -0.00038
F3 0.00000 -0.00015 -0.00077
F4 -0.00014 -0.00038 -0.00180
F5 0.00033 -0.00012 -0.00052
F6 -0.00036 -0.00018 -0.00104
F7 0.00017 0.00052 -0.00092
F8 -0.00004 0.00198 -0.00349
F9 0.00167 -0.00066 -0.00268
F10 0.02172 -0.01171 -0.00404
F11 0.00036 -0.00012 -0.00111
F12 0.00048 0.00091 -0.00124
F13 0.00024 -0.00052 -0.00210
F14 0.00000 -0.00035 -0.00049
F15 0.00120 0.00230 -0.00136
F16 0.00017 -0.00001 -0.00179
F17 0.07107 -0.03136 0.04366
F18 -0.00618 0.01497 0.00747
F19 0.00035 0.00031 -0.00081
F20 -0.00011 0.00033 -0.00205
F21 -0.00013 0.00013 -0.00089
F22 0.00010 0.00041 -0.00103
F23 -0.00116 -0.00163 -0.00306
F24 -0.00374 0.00135 -0.00595
F25 -0.00004 0.00019 -0.00041
F26 -0.00118 0.00142 -0.00032
F27 -0.00178 0.00022 -0.00011
F28 -0.02335 0.00501 0.00775
F29 -0.00054 -0.00030 0.00159
F30 -0.00023 0.00031 -0.00001
F31 -0.00015 -0.00011 0.00122
F32 -0.00002 -0.00180 0.00102
Si1 0.00019 0.00025 0.00304
Si2 -0.06401 0.02186 -0.04860
Sc1 0.00043 -0.00139 0.00423
Sc2 -0.00053 0.00145 0.00612
Sc3 0.00038 -0.00076 0.00373
As1 -0.00249 0.00010 0.00583
As2 0.00107 0.00064 -0.00528
As3 0.00634 -0.00363 0.00497

F18 moved by 0.01500 0.00001 -0.00002; energy -48219.206909
F1 0.00232 0.00044 0.00072
F2 0.00027 -0.00022 0.00008
F3 0.00056 -0.00015 0.00038
F4 0.00009 -0.00037 -0.00063
F5 0.00205 0.00048 -0.00156
F6 -0.00028 0.00057 -0.00022
F7 -0.00009 0.00003 -0.00039
F8 0.00030 0.00062 -0.00098
F9 0.00106 -0.00043 -0.00131
F10 -0.00874 0.00427 -0.00653
F11 -0.00002 0.00009 -0.00013
F12 0.00059 0.00085 -0.00061
F13 0.00030 -0.00035 -0.00046
F14 0.00008 -0.00014 0.00018
F15 -0.00020 0.00005 0.00031
F16 0.00016 -0.00007 -0.00031
F17 0.00057 -0.02630 0.01054
F18 -0.06827 -0.04919 0.02931
F19 0.00043 0.00054 -0.00019
F20 -0.00121 0.00057 0.00178
F21 0.00062 -0.00011 -0.00016
F22 -0.00076 0.00013 -0.00055
F23 -0.00004 -0.00018 -0.00050
F24 0.00057 -0.00003 0.00015
F25 0.00028 0.00011 -0.00005
F26 0.00030 0.00025 0.00030
F27 0.00057 0.00022 0.00011
F28 0.00285 0.02509 -0.00595
F29 0.01161 0.00407 0.00141
F30 0.00518 -0.00111 0.00283
F31 0.01064 -0.00345 0.00006
F32 0.00137 -0.00080 0.00051
Si1 -0.00030 0.00062 -0.00005
Si2 0.05644 0.04460 -0.02979
Sc1 0.00040 -0.00014 -0.00115
Sc2 0.00035 0.00057 0.00085
Sc3 0.00023 -0.00102 0.00196
As1 -0.00271 -0.00035 0.00149
As2 -0.01570 0.00135 -0.00160
As3 -0.00187 -0.00109 0.00012

F18 moved by -0.01500 -0.00001 0.00002; energy -48219.206922
F1 -0.00233 -0.00059 0.00063
F2 -0.00019 -0.00015 -0.00024
F3 -0.00030 -0.00003 -0.00043
F4 -0.00003 -0.00029 -0.00015
F5 -0.00138 -0.00079 0.00102
F6 -0.00025 -0.00003 -0.00003
F7 0.00014 0.00045 0.00002
F8 0.00011 0.00050 -0.00071
F9 -0.00021 0.00016 -0.00050
F10 0.00858 -0.00401 0.00748
F11 0.00010 -0.00002 -0.00041
F12 0.00001 0.00061 -0.00075
F13 0.00045 -0.00056 -0.00091
F14 0.00023 -0.00030 -0.00037
F15 0.00030 -0.00022 -0.00023
F16 0.00015 -0.00012 -0.00064
F17 0.00022 0.02446 -0.00982
F18 0.06649 0.04618 -0.02688
F19 0.00020 0.00086 -0.00034
F20 0.00144 -0.00079 -0.00128
F21 -0.00032 0.00013 -0.00026
F22 0.00039 0.00033 -0.00017
F23 -0.00029 -0.00029 -0.00047
F24 -0.00019 0.00009 -0.00040
F25 -0.00015 -0.00001 0.00010
F26 -0.00039 0.00029 -0.00001
F27 -0.00064 -0.00001 0.00048
F28 -0.00271 -0.02552 0.00666
F29 -0.01105 -0.00397 -0.00094
F30 -0.00519 0.00169 -0.00277
F31 -0.01119 0.00320 0.00025
F32 -0.00126 0.00037 0.00068
Si1 0.00004 0.00152 0.00216
Si2 -0.05615 -0.04018 0.02617
Sc1 -0.00100 -0.00069 0.00308
Sc2 -0.00105 0.00064 0.00030
Sc3 0.00053 0.00001 -0.00122
As1 0.00021 -0.00110 0.00165
As2 0.01493 -0.00101 -0.00125
As3 0.00180 -0.00082 0.00050

F18 moved by 0.00459 0.01428 -0.00001; energy -48219.204417
F1 0.00057 -0.00274 0.00061
F2 0.00007 0.00024 0.00002
F3 0.00043 0.00021 0.00046
F4 -0.00013 -0.00024 -0.00070
F5 0.00209 0.00030 -0.00171
F6 -0.00011 0.00127 -0.00033
F7 -0.00014 -0.00055 -0.00061
F8 0.00030 0.00146 -0.00247
F9 0.00028 -0.00011 -0.00073
F10 -0.00149 -0.00209 -0.00785
F11 0.00007 0.00020 -0.00034
F12 0.00012 0.00014 -0.00068
F13 0.00065 -0.00106 -0.00084
F14 0.00050 0.00026 0.00024
F15 0.00014 0.00175 -0.00088
F16 0.00020 0.00022 -0.00121
F17 -0.01068 0.01443 -0.01147
F18 -0.06466 -0.39540 0.22237
F19 0.00046 0.00179 -0.00037
F20 0.00055 -0.00116 0.00355
F21 0.00040 -0.00001 -0.00076
F22 -0.00025 0.00024 -0.00223
F23 -0.00038 -0.00076 -0.00165
F24 -0.00046 0.00045 -0.00088
F25 0.00029 0.00037 -0.00043
F26 -0.00021 0.00103 -0.00010
F27 0.00027 0.00036 -0.00058
F28 0.01525 0.02817 -0.01044
F29 0.00975 0.00229 0.00115
F30 -0.00130 -0.00047 -0.00038
F31 -0.00011 -0.00163 0.00049
F32 0.00070 0.00172 0.00020
Si1 -0.00088 -0.00204 0.00131
Si2 0.05441 0.35213 -0.19831
Sc1 0.00088 0.00201 0.00463
Sc2 -0.00003 0.00136 0.00085
Sc3 -0.00079 -0.00174 0.00476
As1 -0.00132 -0.00183 0.00139
As2 -0.00578 0.00245 -0.00012
As3 0.00038 -0.00301 0.00404

F18 moved by -0.00459 -0.01428 0.00001; energy -48219.204298
F1 -0.00059 0.00259 0.00074
F2 0.00001 -0.00062 -0.00019
F3 -0.00019 -0.00038 -0.00053
F4 0.00019 -0.00041 -0.00007
F5 -0.00141 -0.00063 0.00118
F6 -0.00042 -0.00072 0.00008
F7 0.00018 0.00103 0.00025
F8 0.00012 -0.00034 0.00079
F9 0.00055 -0.00016 -0.00108
F10 0.00132 0.00249 0.00873
F11 0.00000 -0.00013 -0.00020
F12 0.00048 0.00133 -0.00068
F13 0.00011 0.00015 -0.00052
F14 -0.00018 -0.00070 -0.00041
F15 -0.00004 -0.00193 0.00096
F16 0.00012 -0.00041 0.00027
F17 0.01179 -0.01611 0.01238
F18 0.06620 0.42069 -0.24283
F19 0.00016 -0.00039 -0.00016
F20 -0.00032 0.00096 -0.00305
F21 -0.00008 0.00002 0.00035
F22 -0.00013 0.00021 0.00150
F23 0.00005 0.00031 0.00070
F24 0.00084 -0.00039 0.00063
F25 -0.00016 -0.00026 0.00049
F26 0.00012 -0.00049 0.00040
F27 -0.00034 -0.00015 0.00117
F28 -0.01575 -0.02919 0.01152
F29 -0.00927 -0.00237 -0.00073
F30 0.00149 0.00097 0.00060
F31 -0.00006 0.00124 -0.00029
F32 -0.00059 -0.00218 0.00100
Si1 0.00060 0.00421 0.00077
Si2 -0.05751 -0.37540 0.21720
Sc1 -0.00146 -0.00281 -0.00276
Sc2 -0.00065 -0.00018 0.00026
Sc3 0.00153 0.00075 -0.00403
As1 -0.00114 0.00035 0.00177
As2 0.00493 -0.00202 -0.00280
As3 -0.00044 0.00108 -0.00345

F18 moved by 0.00470 0.00214 0.01408; energy -48219.206499
F1 0.00050 -0.00014 -0.00064
F2 0.00034 -0.00021 0.00049
F3 0.00024 -0.00009 0.00012
F4 0.00006 -0.00028 0.00065
F5 -0.00059 -0.00060 -0.00115
F6 -0.00032 0.00070 0.00036
F7 -0.00043 0.00006 0.00074
F8 0.00014 -0.00045 0.00149
F9 -0.00001 0.00012 -0.00066
F10 -0.01012 -0.02108 0.02351
F11 -0.00002 0.00011 0.00031
F12 0.00078 0.00130 -0.00031
F13 0.00065 -0.00040 0.00159
F14 0.00093 0.00043 0.00073
F15 0.00017 -0.00062 0.00056
F16 0.00032 -0.00001 0.00140
F17 0.00082 -0.01464 -0.00522
F18 -0.00123 0.14880 -0.15307
F19 0.00033 0.00021 0.00008
F20 0.00096 0.00457 0.01077
F21 0.00068 -0.00020 0.00073
F22 -0.00090 -0.00043 0.00126
F23 0.00029 0.00105 0.00199
F24 0.00136 -0.00053 0.00056
F25 -0.00048 0.00005 0.00056
F26 0.00012 0.00005 0.00037
F27 -0.00004 -0.00017 0.00059
F28 0.00417 0.01117 -0.01203
F29 0.00678 0.00213 -0.00149
F30 0.00641 -0.00146 0.00054
F31 -0.00034 -0.00041 -0.00215
F32 0.00059 -0.00046 -0.00081
Si1 -0.00178 0.00061 -0.00236
Si2 -0.00289 -0.12982 0.14001
Sc1 -0.00338 0.00142 -0.00573
Sc2 0.00200 -0.00225 -0.00541
Sc3 0.00163 0.00037 -0.00316
As1 -0.00162 -0.00102 -0.00071
As2 -0.00521 0.00219 0.00906
As3 -0.00089 -0.00007 -0.00362

F18 moved by -0.00470 -0.00214 -0.01408; energy -48219.206485
F1 -0.00053 -0.00001 0.00201
F2 -0.00026 -0.00017 -0.00067
F3 0.00002 -0.00009 -0.00015
F4 0.00000 -0.00038 -0.00142
F5 0.00125 0.00027 0.00068
F6 -0.00021 -0.00018 -0.00061
F7 0.00048 0.00044 -0.00111
F8 0.00027 0.00157 -0.00320
F9 0.00086 -0.00040 -0.00115
F10 0.00948 0.02069 -0.02179
F11 0.00009 -0.00004 -0.00083
F12 -0.00019 0.00016 -0.00105
F13 0.00010 -0.00050 -0.00299
F14 -0.00062 -0.00087 -0.00093
F15 -0.00007 0.00045 -0.00051
F16 -0.00001 -0.00017 -0.00236
F17 -0.00006 0.01312 0.00565
F18 0.00244 -0.14518 0.15426
F19 0.00030 0.00120 -0.00060
F20 -0.00079 -0.00501 -0.01066
F21 -0.00039 0.00022 -0.00115
F22 0.00054 0.00091 -0.00200
F23 -0.00062 -0.00153 -0.00298
F24 -0.00098 0.00058 -0.00082
F25 0.00060 0.00005 -0.00051
F26 -0.00021 0.00047 -0.00009
F27 -0.00003 0.00038 -0.00002
F28 -0.00396 -0.01096 0.01269
F29 -0.00643 -0.00218 0.00185
F30 -0.00646 0.00204 -0.00038
F31 0.00013 0.00003 0.00236
F32 -0.00049 0.00001 0.00203
Si1 0.00150 0.00154 0.00451
Si2 0.00060 0.12778 -0.14224
Sc1 0.00284 -0.00229 0.00767
Sc2 -0.00274 0.00349 0.00660
Sc3 -0.00090 -0.00139 0.00388
As1 -0.00088 -0.00042 0.00380
As2 0.00450 -0.00183 -0.01212
As3 0.00082 -0.00182 0.00430

F19 moved by 0.01500 0.00001 -0.00002; energy -48219.206463
F1 0.00011 0.00064 0.00051
F2 0.00008 -0.00025 -0.00018
F3 0.00800 0.02116 0.01434
F4 -0.00632 -0.00953 0.00751
F5 0.00112 0.00020 -0.00024
F6 0.00802 -0.00172 0.00135
F7 0.00083 -0.00044 -0.00023
F8 0.00093 0.00025 -0.00059
F9 0.00144 -0.01743 -0.00544
F10 -0.00006 0.00020 0.00062
F11 0.02184 0.02165 -0.01247
F12 -0.00060 0.00666 -0.00119
F13 0.00070 0.00055 -0.00012
F14 0.00005 -0.00023 -0.00010
F15 0.00004 -0.00018 -0.00002
F16 -0.00019 -0.00066 -0.00122
F17 0.00073 -0.00085 0.00020
F18 -0.00013 -0.00002 0.00025
F19 -0.12807 -0.09246 -0.00337
F20 0.00067 0.00002 -0.00005
F21 0.00848 0.01315 0.00618
F22 0.01729 -0.01290 -0.00216
F23 0.00035 -0.00009 -0.00001
F24 0.00074 -0.00018 -0.00042
F25 0.00040 -0.00006 0.00029
F26 0.00008 0.00015 0.00016
F27 0.00011 0.00009 0.00037
F28 0.00072 0.00049 0.00075
F29 0.00056 0.00026 -0.00025
F30 -0.00045 0.00362 -0.00244
F31 -0.00038 0.00022 -0.00045
F32 0.00115 0.00113 -0.00219
Si1 0.00013 0.00132 0.00133
Si2 -0.00155 0.00017 -0.00090
Sc1 0.00876 -0.00955 -0.00098
Sc2 -0.00563 0.00395 -0.00194
Sc3 -0.01059 -0.00133 0.00036
As1 0.07441 0.07573 0.00123
As2 -0.00197 -0.00324 0.00150
As3 -0.00180 -0.00047 0.00002

F19 moved by -0.01500 -0.00001 0.00002; energy -48219.206455
F1 -0.00013 -0.00077 0.00084
F2 0.00000 -0.00013 0.00001
F3 -0.00764 -0.02094 -0.01390
F4 0.00651 0.00863 -0.00821
F5 -0.00049 -0.00055 -0.00024
F6 -0.00886 0.00237 -0.00164
F7 -0.00078 0.00090 -0.00014
F8 -0.00052 0.00087 -0.00110
F9 -0.00057 0.01729 0.00373
F10 -0.00022 -0.00005 0.00043
F11 -0.02098 -0.02090 0.01138
F12 0.00117 -0.00523 -0.00016
F13 0.00005 -0.00145 -0.00124
F14 0.00026 -0.00021 -0.00009
F15 0.00005 -0.00001 0.00010
F16 0.00050 0.00048 0.00030
F17 0.00009 -0.00070 0.00047
F18 -0.00036 -0.00027 0.00033
F19 0.12847 0.09117 0.00296
F20 -0.00045 -0.00023 0.00053
F21 -0.00829 -0.01348 -0.00680
F22 -0.01715 0.01287 0.00141
F23 -0.00067 -0.00036 -0.00095
F24 -0.00035 0.00023 0.00017
F25 -0.00027 0.00016 -0.00023
F26 -0.00017 0.00038 0.00014
F27 -0.00018 0.00012 0.00022
F28 -0.00058 -0.00047 -0.00007
F29 -0.00035 -0.00037 0.00061
F30 0.00065 -0.00309 0.00263
F31 0.00011 -0.00057 0.00066
F32 -0.00106 -0.00160 0.00346
Si1 -0.00041 0.00083 0.00076
Si2 0.00057 0.00130 -0.00073
Sc1 -0.00958 0.00867 0.00286
Sc2 0.00482 -0.00280 0.00309
Sc3 0.01139 0.00040 0.00036
As1 -0.07754 -0.07468 0.00188
As2 0.00124 0.00363 -0.00444
As3 0.00172 -0.00143 0.00060

F19 moved by 0.00459 0.01428 -0.00001; energy -48219.204619
F1 0.00156 0.00325 -0.00001
F2 -0.00046 0.00038 0.00054
F3 0.01928 0.01962 0.01680
F4 -0.01122 0.02834 -0.02270
F5 0.00123 0.00063 -0.00191
F6 0.00206 -0.00641 0.00050
F7 0.00045 0.00711 0.00016
F8 0.00068 -0.00134 0.00127
F9 -0.01431 0.02744 0.00339
F10 -0.00003 0.00049 0.00037
F11 0.02157 0.01219 -0.01016
F12 0.00667 0.01722 -0.00191
F13 -0.00317 0.00664 0.00263
F14 0.00055 0.00037 0.00062
F15 0.00011 -0.00060 0.00108
F16 -0.00095 0.00134 0.00520
F17 0.00038 -0.00041 0.00067
F18 -0.00036 0.00103 -0.00034
F19 -0.13153 -0.35627 0.00635
F20 -0.00458 0.00658 -0.00045
F21 0.02236 0.02114 0.01220
F22 -0.01803 0.00310 0.00098
F23 -0.00117 -0.00151 -0.00197
F24 0.00058 -0.00066 -0.00048
F25 0.00046 -0.00081 0.00036
F26 0.00001 -0.00013 0.00035
F27 0.00006 -0.00011 0.00023
F28 0.00096 0.00113 0.00101
F29 0.00059 0.00041 -0.00036
F30 0.00697 0.01346 -0.01576
F31 -0.00002 0.00031 -0.00139
F32 0.00132 -0.00102 -0.00211
Si1 -0.00007 -0.00030 -0.00387
Si2 -0.00093 -0.00219 -0.00078
Sc1 0.00872 -0.03713 -0.00494
Sc2 0.01282 -0.00549 0.00303
Sc3 -0.00702 0.00128 -0.00176
As1 0.09392 0.24137 0.00350
As2 -0.00870 -0.00363 0.00944
As3 -0.00073 0.00318 0.00019

F19 moved by -0.00459 -0.01428 0.00001; energy -48219.204741
F1 -0.00161 -0.00340 0.00137
F2 0.00054 -0.00075 -0.00071
F3 -0.01844 -0.01954 -0.01611
F4 0.01090 -0.02851 0.02114
F5 -0.00060 -0.00096 0.00143
F6 -0.00249 0.00694 -0.00072
F7 -0.00041 -0.00663 -0.00052
F8 -0.00026 0.00247 -0.00296
F9 0.01462 -0.02706 -0.00490
F10 -0.00026 -0.00035 0.00068
F11 -0.02090 -0.01204 0.00928
F12 -0.00612 -0.01581 0.00055
F13 0.00402 -0.00766 -0.00413
F14 -0.00023 -0.00080 -0.00081
F15 -0.00001 0.00042 -0.00101
F16 0.00127 -0.00149 -0.00615
F17 0.00045 -0.00115 0.00000
F18 -0.00013 -0.00133 0.00093
F19 0.12166 0.33056 -0.00617
F20 0.00490 -0.00689 0.00096
F21 -0.02292 -0.02181 -0.01323
F22 0.01766 -0.00239 -0.00166
F23 0.00084 0.00102 0.00100
F24 -0.00019 0.00071 0.00022
F25 -0.00032 0.00091 -0.00030
F26 -0.00009 0.00066 -0.00006
F27 -0.00013 0.00032 0.00036
F28 -0.00082 -0.00112 -0.00033
F29 -0.00037 -0.00050 0.00070
F30 -0.00697 -0.01334 0.01654
F31 -0.00025 -0.00064 0.00160
F32 -0.00119 0.00065 0.00327
Si1 -0.00021 0.00242 0.00599
Si2 -0.00006 0.00367 -0.00086
Sc1 -0.00941 0.03558 0.00684
Sc2 -0.01364 0.00691 -0.00190
Sc3 0.00789 -0.00243 0.00241
As1 -0.08540 -0.21543 -0.00073
As2 0.00807 0.00383 -0.01246
As3 0.00064 -0.00506 0.00041

F19 moved by 0.00470 0.00214 0.01408; energy -48219.206709
F1 -0.00002 0.00100 0.00078
F2 -0.00030 0.00025 0.00072
F3 0.02468 0.03099 0.01512
F4 0.00308 -0.02802 0.00969
F5 -0.00039 0.00011 -0.00259
F6 0.00246 -0.00112 -0.00118
F7 0.00073 0.00025 -0.00118
F8 0.00039 0.00029 -0.00031
F9 -0.00750 0.01287 -0.00570
F10 -0.00014 0.00032 0.00161
F11 -0.00478 -0.00298 -0.00618
F12 0.00112 0.00532 -0.00427
F13 -0.00017 0.00063 -0.00068
F14 0.00034 0.00014 0.00070
F15 0.00004 -0.00039 0.00127
F16 -0.00092 0.00243 0.00438
F17 0.00045 -0.00062 0.00089
F18 -0.00016 -0.00006 0.00051
F19 -0.05594 -0.06853 -0.07194
F20 -0.00056 0.00105 -0.00149
F21 0.01192 0.01420 0.00394
F22 0.00082 -0.00228 -0.00412
F23 0.00028 -0.00012 0.00000
F24 0.00013 0.00001 0.00030
F25 0.00080 -0.00020 0.00077
F26 0.00014 0.00053 0.00096
F27 -0.00009 -0.00023 0.00117
F28 0.00092 0.00071 0.00128
F29 -0.00042 -0.00009 0.00080
F30 -0.00035 -0.00397 -0.00056
F31 0.00011 -0.00032 0.00053
F32 -0.00175 -0.00226 0.00278
Si1 0.00007 -0.00037 -0.00387
Si2 -0.00122 -0.00028 -0.00333
Sc1 0.00294 -0.00886 0.00741
Sc2 -0.00160 0.00220 0.00644
Sc3 -0.00408 -0.00048 0.00397
As1 0.02964 0.04739 0.04534
As2 0.00048 0.00114 -0.00055
As3 -0.00114 -0.00062 -0.00345

F19 moved by -0.00470 -0.00214 -0.01408; energy -48219.206710
F1 -0.00001 -0.00113 0.00057
F2 0.00039 -0.00064 -0.00090
F3 -0.02343 -0.03013 -0.01444
F4 -0.00302 0.02782 -0.01058
F5 0.00102 -0.00044 0.00210
F6 -0.00303 0.00168 0.00095
F7 -0.00069 0.00023 0.00082
F8 0.00002 0.00083 -0.00137
F9 0.00822 -0.01313 0.00382
F10 -0.00015 -0.00017 -0.00056
F11 0.00473 0.00289 0.00569
F12 -0.00055 -0.00392 0.00289
F13 0.00094 -0.00157 -0.00070
F14 -0.00003 -0.00059 -0.00089
F15 0.00006 0.00020 -0.00120
F16 0.00129 -0.00270 -0.00546
F17 0.00038 -0.00093 -0.00023
F18 -0.00033 -0.00023 0.00006
F19 0.05667 0.06899 0.07173
F20 0.00081 -0.00129 0.00197
F21 -0.01195 -0.01463 -0.00448
F22 -0.00129 0.00282 0.00340
F23 -0.00061 -0.00033 -0.00095
F24 0.00025 0.00004 -0.00055
F25 -0.00068 0.00030 -0.00071
F26 -0.00022 0.00000 -0.00066
F27 0.00001 0.00044 -0.00058
F28 -0.00078 -0.00069 -0.00060
F29 0.00064 -0.00002 -0.00046
F30 0.00048 0.00447 0.00076
F31 -0.00038 -0.00002 -0.00033
F32 0.00179 0.00179 -0.00152
Si1 -0.00035 0.00255 0.00601
Si2 0.00023 0.00175 0.00170
Sc1 -0.00365 0.00820 -0.00553
Sc2 0.00084 -0.00096 -0.00530
Sc3 0.00490 -0.00053 -0.00329
As1 -0.03237 -0.04885 -0.04289
As2 -0.00123 -0.00079 -0.00235
As3 0.00108 -0.00130 0.00403

F20 moved by 0.01500 0.00001 -0.00002; energy -48219.206832
F1 0.00131 0.00053 0.00006
F2 -0.00064 -0.00002 0.00030
F3 0.00263 0.00046 0.00021
F4 0.00610 -0.00139 0.00086
F5 0.00271 -0.00051 0.00166
F6 -0.00259 -0.00901 0.00084
F7 0.00962 0.01094 -0.00710
F8 -0.00002 -0.00006 -0.00098
F9 0.01504 -0.00571 -0.00218
F10 -0.00038 0.00001 0.00012
F11 0.00079 0.00125 0.00080
F12 0.01572 0.00871 0.00223
F13 -0.01282 0.00519 0.01828
F14 0.00034 -0.00019 0.00031
F15 0.00001 -0.00027 0.00033
F16 -0.00027 -0.00033 0.00202
F17 -0.00014 -0.00059 0.00071
F18 -0.00158 0.00072 0.00148
F19 0.00088 -0.00445 -0.00039
F20 -0.07862 0.04008 0.02234
F21 0.01223 -0.00266 0.00201
F22 -0.00920 0.00179 -0.00119
F23 -0.00375 -0.00753 -0.01218
F24 -0.00104 -0.00028 -0.00076
F25 0.00089 -0.00099 -0.00042
F26 -0.00015 -0.00013 -0.00027
F27 0.00008 0.00005 -0.00110
F28 -0.00096 0.00026 -0.00144
F29 0.00057 -0.00017 -0.00003
F30 0.01017 -0.00656 -0.00952
F31 0.00009 -0.00028 -0.00114
F32 0.00104 -0.00184 0.00008
Si1 0.00032 0.00113 -0.00138
Si2 0.00308 0.00055 -0.00043
Sc1 0.01632 -0.00802 0.00260
Sc2 0.04181 -0.02001 -0.02640
Sc3 -0.00339 -0.00288 -0.00120
As1 -0.01828 -0.00449 0.00068
As2 -0.00933 0.00221 0.00420
As3 0.00144 0.00447 0.00596

F20 moved by -0.01500 -0.00001 0.00002; energy -48219.206829
F1 -0.00134 -0.00066 0.00129
F2 0.00071 -0.00037 -0.00046
F3 -0.00235 -0.00066 -0.00023
F4 -0.00609 0.00073 -0.00168
F5 -0.00208 0.00018 -0.00216
F6 0.00202 0.00957 -0.00104
F7 -0.00944 -0.01033 0.00654
F8 0.00044 0.00117 -0.00070
F9 -0.01395 0.00528 0.00034
F10 0.00010 0.00013 0.00091
F11 -0.00068 -0.00120 -0.00135
F12 -0.01557 -0.00736 -0.00371
F13 0.01386 -0.00618 -0.01931
F14 -0.00002 -0.00025 -0.00049
F15 0.00008 0.00008 -0.00026
F16 0.00059 0.00013 -0.00298
F17 0.00094 -0.00095 -0.00005
F18 0.00107 -0.00103 -0.00097
F19 -0.00025 0.00586 -0.00014
F20 0.07881 -0.04023 -0.01929
F21 -0.01193 0.00269 -0.00241
F22 0.00882 -0.00143 0.00054
F23 0.00338 0.00699 0.01110
F24 0.00142 0.00033 0.00051
F25 -0.00076 0.00108 0.00047
F26 0.00006 0.00066 0.00056
F27 -0.00015 0.00016 0.00167
F28 0.00112 -0.00024 0.00209
F29 -0.00036 0.00006 0.00038
F30 -0.01016 0.00725 0.00986
F31 -0.00035 -0.00007 0.00135
F32 -0.00095 0.00139 0.00113
Si1 -0.00059 0.00106 0.00349
Si2 -0.00404 0.00091 -0.00108
Sc1 -0.01781 0.00854 -0.00140
Sc2 -0.04160 0.01993 0.02564
Sc3 0.00421 0.00181 0.00186
As1 0.01570 0.00319 0.00248
As2 0.00865 -0.00187 -0.00718
As3 -0.00149 -0.00634 -0.00532

F20 moved by 0.00459 0.01428 -0.00001; energy -48219.206949
F1 -0.00056 -0.00125 0.00114
F2 0.00021 -0.00043 -0.00019
F3 0.00122 0.00092 0.00012
F4 -0.00353 0.00091 -0.00104
F5 0.00035 0.00040 0.00026
F6 -0.00086 0.01458 0.00260
F7 0.00171 -0.00609 -0.00447
F8 0.00055 0.00219 -0.00197
F9 -0.00356 0.00085 -0.00109
F10 -0.00041 -0.00062 0.00090
F11 0.00174 0.00174 -0.00026
F12 0.00253 -0.00281 0.00048
F13 0.00191 -0.01681 -0.00372
F14 0.00011 -0.00035 -0.00031
F15 0.00003 0.00017 -0.00038
F16 0.00033 -0.00027 -0.00279
F17 0.00035 -0.00158 0.00011
F18 0.00000 -0.00116 0.00552
F19 0.00059 0.00583 -0.00017
F20 0.01459 -0.07109 -0.00255
F21 -0.01103 0.00251 -0.00260
F22 0.01060 0.02027 -0.00799
F23 0.00149 0.00376 0.00530
F24 0.00070 0.00043 0.00024
F25 -0.00029 0.00081 0.00018
F26 0.00002 0.00059 0.00023
F27 -0.00006 0.00019 0.00093
F28 -0.00019 -0.00113 -0.00187
F29 0.00009 0.00005 0.00042
F30 -0.00744 0.00321 0.00720
F31 -0.00031 -0.00015 0.00087
F32 -0.00029 0.00147 0.00099
Si1 -0.00032 0.00161 0.00290
Si2 0.00108 0.00670 -0.00094
Sc1 0.00261 0.02923 -0.00476
Sc2 -0.00730 0.02714 0.01138
Sc3 -0.00611 -0.00992 0.00242
As1 -0.00295 -0.00583 0.00190
As2 0.00341 -0.00084 -0.00666
As3 -0.00100 -0.00524 -0.00237

F20 moved by -0.00459 -0.01428 0.00001; energy -48219.206958
F1 0.00053 0.00111 0.00021
F2 -0.00013 0.00004 0.00002
F3 -0.00100 -0.00110 -0.00016
F4 0.00356 -0.00156 0.00026
F5 0.00030 -0.00074 -0.00073
F6 0.00041 -0.01419 -0.00294
F7 -0.00166 0.00650 0.00406
F8 -0.00013 -0.00106 0.00025
F9 0.00434 -0.00108 -0.00072
F10 0.00013 0.00077 0.00015
F11 -0.00172 -0.00166 -0.00028
F12 -0.00193 0.00431 -0.00184
F13 -0.00103 0.01577 0.00280
F14 0.00021 -0.00010 0.00013
F15 0.00006 -0.00036 0.00046
F16 -0.00002 0.00007 0.00183
F17 0.00047 0.00003 0.00055
F18 -0.00049 0.00084 -0.00489
F19 0.00002 -0.00441 -0.00036
F20 -0.01370 0.06904 0.00359
F21 0.01120 -0.00246 0.00214
F22 -0.01073 -0.01908 0.00700
F23 -0.00180 -0.00416 -0.00617
F24 -0.00031 -0.00037 -0.00049
F25 0.00042 -0.00071 -0.00012
F26 -0.00011 -0.00006 0.00006
F27 -0.00001 0.00002 -0.00034
F28 0.00033 0.00115 0.00256
F29 0.00013 -0.00016 -0.00007
F30 0.00753 -0.00268 -0.00694
F31 0.00005 -0.00021 -0.00066
F32 0.00039 -0.00193 0.00022
Si1 0.00003 0.00059 -0.00079
Si2 -0.00206 -0.00523 -0.00063
Sc1 -0.00418 -0.02892 0.00596
Sc2 0.00677 -0.02579 -0.01034
Sc3 0.00680 0.00901 -0.00168
As1 0.00057 0.00427 0.00121
As2 -0.00414 0.00121 0.00370
As3 0.00091 0.00328 0.00297

F20 moved by 0.00470 0.00214 0.01408; energy -48219.206197
F1 -0.00001 0.00047 0.00068
F2 -0.00026 -0.00095 0.00181
F3 -0.00035 -0.00006 -0.00214
F4 -0.00463 0.00097 -0.00281
F5 -0.00027 0.00065 -0.00303
F6 0.00048 0.00565 -0.00276
F7 -0.00397 -0.00521 -0.00205
F8 0.00030 0.00075 -0.00037
F9 0.00348 -0.00194 -0.00547
F10 -0.00037 0.00009 0.00384
F11 0.00100 0.00077 -0.00173
F12 0.00521 0.00242 -0.00221
F13 0.01313 -0.01200 0.05252
F14 0.00076 -0.00067 0.00162
F15 0.00014 -0.00103 0.00163
F16 0.00023 -0.00141 0.00099
F17 0.00164 -0.00174 0.00239
F18 0.00091 0.00283 0.01141
F19 0.00023 -0.00053 -0.00183
F20 -0.00018 -0.00920 -0.17202
F21 0.00355 -0.00071 -0.00030
F22 -0.00131 0.00166 -0.00527
F23 0.00112 0.00378 0.00553
F24 0.00065 0.00038 0.00106
F25 -0.00011 0.00045 0.00102
F26 0.00005 0.00060 0.00115
F27 -0.00035 -0.00023 0.00212
F28 -0.00108 -0.00125 0.00574
F29 0.00025 0.00028 0.00069
F30 -0.00276 0.00291 -0.00203
F31 -0.00047 0.00014 0.00053
F32 -0.00008 0.00007 0.00060
Si1 -0.00081 0.00472 -0.00640
Si2 -0.00162 0.00351 -0.01630
Sc1 0.01969 -0.02067 0.04330
Sc2 -0.02952 0.03342 0.07789
Sc3 -0.00216 -0.00129 0.00680
As1 -0.00270 -0.00201 0.01296
As2 0.00097 -0.00144 -0.00200
As3 -0.00076 -0.00415 -0.00757

F20 moved by -0.00470 -0.00214 -0.01408; energy -48219.206170
F1 0.00000 -0.00059 0.00066
F2 0.00035 0.00058 -0.00199
F3 0.00063 -0.00011 0.00208
F4 0.00479 -0.00164 0.00206
F5 0.00090 -0.00098 0.00250
F6 -0.00104 -0.00511 0.00255
F7 0.00397 0.00571 0.00176
F8 0.00012 0.00035 -0.00127
F9 -0.00262 0.00166 0.00365
F10 0.00008 0.00005 -0.00276
F11 -0.00092 -0.00070 0.00120
F12 -0.00461 -0.00091 0.00087
F13 -0.01288 0.01156 -0.05627
F14 -0.00045 0.00025 -0.00181
F15 -0.00005 0.00085 -0.00154
F16 0.00008 0.00124 -0.00189
F17 -0.00080 0.00017 -0.00170
F18 -0.00135 -0.00293 -0.01043
F19 0.00040 0.00191 0.00130
F20 -0.00095 0.00899 0.17710
F21 -0.00318 0.00070 -0.00010
F22 0.00086 -0.00136 0.00459
F23 -0.00144 -0.00419 -0.00642
F24 -0.00025 -0.00033 -0.00130
F25 0.00024 -0.00035 -0.00096
F26 -0.00014 -0.00007 -0.00085
F27 0.00027 0.00044 -0.00152
F28 0.00116 0.00122 -0.00494
F29 -0.00001 -0.00038 -0.00036
F30 0.00294 -0.00241 0.00215
F31 0.00019 -0.00049 -0.00035
F32 0.00019 -0.00053 0.00059
Si1 0.00053 -0.00263 0.00850
Si2 0.00066 -0.00198 0.01450
Sc1 -0.02124 0.02141 -0.04177
Sc2 0.03159 -0.03429 -0.07917
Sc3 0.00296 0.00031 -0.00610
As1 0.00009 0.00051 -0.00987
As2 -0.00174 0.00178 -0.00080
As3 0.00069 0.00227 0.00811

F21 moved by 0.01500 0.00001 -0.00002; energy -48219.205813
F1 -0.00186 0.00074 0.00036
F2 0.00186 -0.00116 -0.00141
F3 0.00150 0.00024 0.00169
F4 -0.00251 0.00123 -0.00232
F5 -0.00398 0.00158 -0.01981
F6 -0.00217 -0.01879 -0.00205
F7 0.02011 0.02296 0.00053
F8 0.00536 -0.00906 0.01512
F9 -0.00276 0.00145 -0.00096
F10 -0.00012 0.00006 0.00082
F11 0.00220 -0.00045 -0.00153
F12 -0.00601 -0.00653 0.00053
F13 0.01125 -0.01161 -0.00634
F14 -0.00042 -0.00072 -0.00198
F15 0.00006 0.00037 -0.00187
F16 0.01284 0.00216 -0.01611
F17 0.00074 -0.00086 0.00054
F18 0.00022 -0.00005 0.00070
F19 0.00865 0.02189 0.00651
F20 0.01231 -0.01587 0.00220
F21 -0.21427 0.03684 -0.00994
F22 0.04822 0.01692 -0.00575
F23 -0.00046 -0.00285 -0.00086
F24 0.00168 -0.00173 0.00111
F25 -0.00209 -0.00037 0.00132
F26 -0.00001 0.00025 0.00198
F27 -0.00020 -0.00044 0.00084
F28 0.00023 -0.00004 0.00085
F29 -0.00020 -0.00006 -0.00142
F30 -0.00753 0.00218 0.01464
F31 -0.00075 0.00002 0.00115
F32 -0.00197 -0.00010 0.00026
Si1 -0.00205 0.00367 0.01289
Si2 -0.00140 0.00083 -0.00230
Sc1 0.05087 -0.02027 0.02230
Sc2 -0.01214 0.00692 0.00483
Sc3 0.06565 -0.02937 -0.01178
As1 0.00043 -0.00530 0.00444
As2 0.01609 -0.00271 0.00173
As3 0.00263 0.00804 -0.01092

F21 moved by -0.01500 -0.00001 0.00002; energy -48219.205794
F1 0.00184 -0.00089 0.00100
F2 -0.00181 0.00078 0.00122
F3 -0.00127 -0.00038 -0.00179
F4 0.00262 -0.00191 0.00154
F5 0.00482 -0.00196 0.01948
F6 0.00182 0.01952 0.00180
F7 -0.02037 -0.02296 -0.00097
F8 -0.00498 0.01036 -0.01716
F9 0.00369 -0.00174 -0.00086
F10 -0.00017 0.00009 0.00025
F11 -0.00221 0.00057 0.00104
F12 0.00659 0.00841 -0.00201
F13 -0.01044 0.01051 0.00478
F14 0.00066 0.00027 0.00184
F15 0.00001 -0.00056 0.00194
F16 -0.01225 -0.00223 0.01473
F17 0.00009 -0.00070 0.00013
F18 -0.00072 -0.00025 -0.00009
F19 -0.00810 -0.02028 -0.00692
F20 -0.01187 0.01525 -0.00163
F21 0.21738 -0.03778 0.00386
F22 -0.04893 -0.01649 0.00510
F23 0.00015 0.00234 -0.00018
F24 -0.00130 0.00179 -0.00138
F25 0.00233 0.00039 -0.00119
F26 -0.00005 0.00028 -0.00169
F27 0.00015 0.00063 -0.00025
F28 -0.00009 0.00006 -0.00015
F29 0.00042 -0.00005 0.00178
F30 0.00747 -0.00160 -0.01437
F31 0.00049 -0.00037 -0.00094
F32 0.00208 -0.00033 0.00094
Si1 0.00200 -0.00147 -0.01077
Si2 0.00043 0.00066 0.00059
Sc1 -0.04422 0.01696 -0.01708
Sc2 0.01123 -0.00548 -0.00356
Sc3 -0.07477 0.03164 0.01518
As1 -0.00293 0.00374 -0.00125
As2 -0.01685 0.00305 -0.00463
As3 -0.00293 -0.00990 0.01163

F21 moved by 0.00459 0.01428 -0.00001; energy -48219.206922
F1 -0.00011 -0.00025 0.00036
F2 0.00030 -0.00089 -0.00033
F3 0.00143 0.00342 -0.00001
F4 0.00038 0.00195 -0.00057
F5 0.00014 -0.00212 -0.00232
F6 -0.00433 0.00468 0.00090
F7 0.01277 0.00684 -0.00061
F8 -0.00134 -0.00027 -0.00078
F9 0.00085 0.00215 -0.00106
F10 -0.00013 0.00019 0.00055
F11 0.00056 0.00270 -0.00014
F12 0.00147 0.02884 -0.01011
F13 -0.00100 -0.00012 -0.00089
F14 -0.00062 -0.00098 0.00018
F15 -0.00002 -0.00033 -0.00046
F16 0.00554 -0.00131 -0.00614
F17 0.00039 -0.00068 0.00029
F18 -0.00022 -0.00009 0.00023
F19 0.01585 0.02492 0.00978
F20 0.00125 -0.00152 0.00046
F21 -0.03078 -0.06002 0.00434
F22 -0.00260 -0.00149 0.00025
F23 -0.00021 0.00066 0.00001
F24 0.00016 0.00016 -0.00014
F25 -0.00110 0.00086 -0.00154
F26 -0.00030 0.00011 -0.00007
F27 -0.00018 0.00044 0.00003
F28 0.00008 0.00010 0.00031
F29 0.00006 -0.00022 -0.00001
F30 -0.00029 -0.00112 0.00014
F31 -0.00018 -0.00031 0.00005
F32 -0.00020 -0.00078 0.00076
Si1 0.00066 0.00458 0.00355
Si2 -0.00051 0.00038 -0.00067
Sc1 0.00118 0.01113 0.00016
Sc2 -0.00226 -0.00759 0.00201
Sc3 0.00881 0.00827 -0.00167
As1 -0.00832 -0.02202 0.00230
As2 0.00083 0.00185 -0.00051
As3 0.00201 -0.00209 0.00135

F21 moved by -0.00459 -0.01428 0.00001; energy -48219.206921
F1 0.00009 0.00014 0.00098
F2 -0.00022 0.00051 0.00015
F3 -0.00113 -0.00361 0.00004
F4 -0.00034 -0.00259 -0.00021
F5 0.00051 0.00179 0.00176
F6 0.00369 -0.00409 -0.00110
F7 -0.01310 -0.00645 0.00024
F8 0.00175 0.00135 -0.00085
F9 -0.00006 -0.00240 -0.00074
F10 -0.00015 -0.00004 0.00050
F11 -0.00044 -0.00265 -0.00043
F12 -0.00077 -0.02832 0.00921
F13 0.00174 -0.00074 -0.00045
F14 0.00094 0.00054 -0.00037
F15 0.00012 0.00015 0.00053
F16 -0.00515 0.00108 0.00515
F17 0.00043 -0.00087 0.00037
F18 -0.00027 -0.00020 0.00035
F19 -0.01463 -0.02279 -0.00981
F20 -0.00106 0.00140 0.00002
F21 0.03030 0.06034 -0.00495
F22 0.00232 0.00195 -0.00099
F23 -0.00012 -0.00112 -0.00097
F24 0.00023 -0.00011 -0.00011
F25 0.00121 -0.00076 0.00157
F26 0.00021 0.00042 0.00036
F27 0.00010 -0.00023 0.00056
F28 0.00006 -0.00008 0.00037
F29 0.00016 0.00011 0.00035
F30 0.00044 0.00165 -0.00003
F31 -0.00008 -0.00004 0.00014
F32 0.00029 0.00030 0.00044
Si1 -0.00094 -0.00242 -0.00145
Si2 -0.00047 0.00107 -0.00094
Sc1 -0.00258 -0.01177 0.00133
Sc2 0.00163 0.00876 -0.00089
Sc3 -0.00693 -0.00954 0.00204
As1 0.00586 0.02056 0.00087
As2 -0.00158 -0.00149 -0.00232
As3 -0.00206 0.00021 -0.00075

F21 moved by 0.00470 0.00214 0.01408; energy -48219.206800
F1 -0.00080 -0.00060 0.00180
F2 -0.00018 0.00017 0.00019
F3 0.00110 0.00054 0.00094
F4 -0.00178 0.00077 -0.00315
F5 -0.00614 0.00068 0.00301
F6 -0.00155 -0.00244 -0.00241
F7 0.01006 0.00853 -0.00356
F8 0.00581 -0.00454 0.00330
F9 -0.00113 0.00096 -0.00159
F10 -0.00020 0.00014 0.00188
F11 0.00175 -0.00008 -0.00219
F12 -0.00219 -0.00826 -0.00169
F13 0.00225 -0.00404 -0.00606
F14 -0.00181 -0.00011 0.00158
F15 -0.00031 -0.00052 0.00090
F16 -0.00438 -0.00072 -0.00062
F17 0.00046 -0.00094 0.00110
F18 -0.00006 -0.00068 0.00140
F19 0.01106 0.02072 0.00361
F20 0.00562 -0.00753 0.00046
F21 -0.07054 0.00810 -0.06603
F22 0.01451 0.00607 -0.00145
F23 -0.00035 -0.00252 -0.00233
F24 0.00065 -0.00095 0.00057
F25 0.00158 -0.00249 0.00282
F26 0.00048 0.00026 0.00156
F27 0.00009 -0.00101 0.00142
F28 0.00028 -0.00012 0.00126
F29 -0.00068 0.00017 0.00168
F30 0.00017 -0.00029 0.01336
F31 0.00005 -0.00017 0.00216
F32 -0.00054 0.00051 0.00177
Si1 0.00409 0.00110 -0.00190
Si2 -0.00082 0.00160 -0.00501
Sc1 0.05050 -0.01549 0.03605
Sc2 -0.00502 0.00096 0.00751
Sc3 -0.01471 0.00236 0.01931
As1 -0.00040 -0.00593 0.00744
As2 0.00556 -0.00075 -0.01279
As3 -0.00246 0.00652 -0.00633

F21 moved by -0.00470 -0.00214 -0.01408; energy -48219.206811
F1 0.00076 0.00047 -0.00045
F2 0.00026 -0.00054 -0.00035
F3 -0.00083 -0.00071 -0.00099
F4 0.00184 -0.00142 0.00237
F5 0.00663 -0.00102 -0.00348
F6 0.00103 0.00285 0.00216
F7 -0.01003 -0.00801 0.00329
F8 -0.00553 0.00574 -0.00497
F9 0.00197 -0.00123 -0.00022
F10 -0.00008 0.00000 -0.00083
F11 -0.00167 0.00016 0.00165
F12 0.00277 0.00981 0.00025
F13 -0.00149 0.00309 0.00465
F14 0.00216 -0.00033 -0.00180
F15 0.00041 0.00034 -0.00082
F16 0.00468 0.00055 -0.00023
F17 0.00037 -0.00061 -0.00044
F18 -0.00043 0.00038 -0.00082
F19 -0.01016 -0.01886 -0.00406
F20 -0.00535 0.00724 0.00005
F21 0.06707 -0.00714 0.06525
F22 -0.01458 -0.00550 0.00070
F23 0.00002 0.00207 0.00140
F24 -0.00027 0.00101 -0.00082
F25 -0.00147 0.00263 -0.00281
F26 -0.00057 0.00027 -0.00127
F27 -0.00016 0.00122 -0.00084
F28 -0.00014 0.00014 -0.00058
F29 0.00090 -0.00028 -0.00135
F30 0.00008 0.00077 -0.01276
F31 -0.00033 -0.00018 -0.00194
F32 0.00063 -0.00096 -0.00057
Si1 -0.00441 0.00102 0.00397
Si2 -0.00016 -0.00012 0.00339
Sc1 -0.04842 0.01346 -0.03383
Sc2 0.00427 0.00031 -0.00639
Sc3 0.01609 -0.00368 -0.01899
As1 -0.00209 0.00444 -0.00430
As2 -0.00615 0.00107 0.00988
As3 0.00241 -0.00845 0.00691

F22 moved by 0.01500 0.00001 -0.00002; energy -48219.205769
F1 0.00227 -0.00104 0.00099
F2 -0.00117 0.00017 0.00081
F3 -0.00106 -0.00055 -0.00102
F4 0.00237 -0.00262 0.00201
F5 0.01659 -0.00382 0.01947
F6 0.00575 0.01775 -0.00012
F7 0.00285 -0.02825 -0.01013
F8 0.00135 0.00728 -0.01534
F9 0.00364 -0.00227 -0.00109
F10 -0.00018 0.00011 0.00015
F11 -0.00414 0.00080 0.00122
F12 0.00598 0.00838 -0.00084
F13 -0.00746 0.01076 0.00662
F14 0.00084 0.00020 0.00092
F15 -0.00005 -0.00033 0.00138
F16 0.00215 0.00033 0.01064
F17 0.00008 -0.00061 0.00011
F18 -0.00082 0.00000 -0.00034
F19 0.01730 -0.02325 -0.00115
F20 -0.00879 0.01409 -0.00002
F21 0.04899 -0.01830 0.00181
F22 -0.22052 -0.02827 0.02206
F23 0.00013 0.00206 -0.00013
F24 -0.00086 0.00139 -0.00107
F25 0.00196 0.00030 -0.00078
F26 -0.00001 0.00024 -0.00142
F27 0.00015 0.00053 -0.00015
F28 -0.00009 0.00018 -0.00016
F29 0.00063 -0.00011 0.00168
F30 0.01323 -0.00205 -0.01387
F31 0.00066 -0.00037 -0.00106
F32 0.00263 0.00004 0.00100
Si1 0.00086 -0.00048 -0.00591
Si2 0.00049 0.00021 0.00090
Sc1 0.05334 0.03495 0.00250
Sc2 0.01085 -0.00535 -0.00315
Sc3 0.07176 0.01392 -0.01923
As1 0.00101 0.00841 -0.00116
As2 -0.01984 0.00354 -0.00517
As3 -0.00283 -0.00798 0.00902

F22 moved by -0.01500 -0.00001 0.00002; energy -48219.205787
F1 -0.00230 0.00087 0.00039
F2 0.00125 -0.00054 -0.00097
F3 0.00139 0.00029 0.00101
F4 -0.00227 0.00195 -0.00279
F5 -0.01574 0.00342 -0.01956
F6 -0.00624 -0.01685 -0.00010
F7 -0.00302 0.02837 0.00963
F8 -0.00103 -0.00608 0.01344
F9 -0.00279 0.00201 -0.00070
F10 -0.00010 0.00004 0.00087
F11 0.00433 -0.00099 -0.00174
F12 -0.00549 -0.00721 -0.00049
F13 0.00842 -0.01178 -0.00811
F14 -0.00051 -0.00063 -0.00110
F15 0.00015 0.00015 -0.00130
F16 -0.00174 -0.00047 -0.01157
F17 0.00072 -0.00092 0.00055
F18 0.00033 -0.00025 0.00086
F19 -0.01716 0.02534 0.00069
F20 0.00925 -0.01417 0.00056
F21 -0.04823 0.01815 -0.00230
F22 0.21764 0.03229 -0.01868
F23 -0.00046 -0.00252 -0.00085
F24 0.00122 -0.00132 0.00081
F25 -0.00183 -0.00020 0.00082
F26 -0.00008 0.00029 0.00170
F27 -0.00022 -0.00032 0.00073
F28 0.00023 -0.00016 0.00083
F29 -0.00044 0.00001 -0.00131
F30 -0.01317 0.00261 0.01429
F31 -0.00091 0.00002 0.00129
F32 -0.00252 -0.00047 0.00023
Si1 -0.00118 0.00257 0.00793
Si2 -0.00147 0.00119 -0.00246
Sc1 -0.06143 -0.04043 -0.00175
Sc2 -0.01154 0.00632 0.00421
Sc3 -0.06107 -0.01397 0.01690
As1 -0.00390 -0.00945 0.00428
As2 0.01912 -0.00321 0.00203
As3 0.00277 0.00603 -0.00831

F22 moved by 0.00459 0.01428 -0.00001; energy -48219.206530
F1 0.00121 -0.00041 0.00070
F2 -0.00031 -0.00049 0.00057
F3 -0.00153 0.00220 0.00006
F4 -0.00156 0.00096 -0.00033
F5 0.00693 -0.00312 0.00793
F6 0.00520 0.01149 -0.00142
F7 -0.01266 0.00134 0.00480
F8 0.00216 0.00378 -0.00925
F9 -0.00018 0.00107 -0.00116
F10 -0.00015 0.00019 0.00023
F11 -0.00600 0.01437 -0.00211
F12 0.00396 0.00888 -0.00077
F13 -0.00241 0.00840 0.00548
F14 0.00041 -0.00040 0.00047
F15 0.00004 -0.00040 0.00060
F16 0.00042 -0.00176 0.00316
F17 0.00019 -0.00055 0.00009
F18 -0.00051 -0.00005 -0.00056
F19 -0.00665 -0.00013 -0.00006
F20 -0.00115 0.02301 -0.00165
F21 0.03082 -0.01232 0.00198
F22 -0.09363 -0.09416 -0.00210
F23 0.00031 0.00232 0.00091
F24 0.00001 0.00082 -0.00075
F25 0.00109 0.00034 -0.00042
F26 -0.00001 0.00021 -0.00078
F27 0.00014 0.00047 0.00011
F28 0.00018 0.00037 -0.00009
F29 0.00041 -0.00024 0.00091
F30 0.00793 -0.00208 -0.00940
F31 0.00032 -0.00041 -0.00063
F32 0.00118 -0.00093 0.00080
Si1 -0.00001 0.00233 -0.00239
Si2 -0.00010 -0.00014 0.00109
Sc1 0.05426 0.04954 0.00524
Sc2 0.00652 -0.01589 -0.00336
Sc3 0.00832 0.01662 -0.00026
As1 0.00793 -0.01242 -0.00089
As2 -0.01065 0.00309 -0.00186
As3 -0.00239 -0.00588 0.00505

F22 moved by -0.00459 -0.01428 0.00001; energy -48219.206505
F1 -0.00124 0.00028 0.00065
F2 0.00039 0.00012 -0.00074
F3 0.00177 -0.00238 -0.00008
F4 0.00160 -0.00162 -0.00045
F5 -0.00639 0.00277 -0.00849
F6 -0.00563 -0.01094 0.00114
F7 0.01279 -0.00069 -0.00520
F8 -0.00175 -0.00269 0.00757
F9 0.00103 -0.00136 -0.00065
F10 -0.00013 -0.00004 0.00082
F11 0.00595 -0.01389 0.00143
F12 -0.00341 -0.00747 -0.00057
F13 0.00321 -0.00947 -0.00700
F14 -0.00009 -0.00003 -0.00066
F15 0.00006 0.00021 -0.00051
F16 -0.00004 0.00161 -0.00400
F17 0.00063 -0.00100 0.00057
F18 0.00003 -0.00022 0.00112
F19 0.00733 0.00137 -0.00047
F20 0.00133 -0.02401 0.00232
F21 -0.03076 0.01252 -0.00249
F22 0.09794 0.09737 0.00233
F23 -0.00064 -0.00280 -0.00190
F24 0.00038 -0.00078 0.00049
F25 -0.00096 -0.00025 0.00047
F26 -0.00008 0.00032 0.00108
F27 -0.00021 -0.00026 0.00047
F28 -0.00003 -0.00035 0.00078
F29 -0.00019 0.00013 -0.00056
F30 -0.00786 0.00265 0.00975
F31 -0.00059 0.00007 0.00084
F32 -0.00109 0.00048 0.00040
Si1 -0.00029 -0.00023 0.00446
Si2 -0.00090 0.00157 -0.00272
Sc1 -0.06013 -0.05265 -0.00400
Sc2 -0.00744 0.01701 0.00459
Sc3 -0.00661 -0.01780 0.00072
As1 -0.01031 0.01116 0.00397
As2 0.01003 -0.00277 -0.00106
As3 0.00234 0.00403 -0.00445

F22 moved by 0.00470 0.00214 0.01408; energy -48219.206994
F1 0.00067 -0.00100 0.00138
F2 -0.00045 0.00044 0.00137
F3 -0.00142 0.00159 -0.00187
F4 0.00007 0.00001 -0.00081
F5 0.01134 -0.00194 0.00710
F6 0.00221 0.00503 -0.00212
F7 -0.00791 0.00452 -0.00201
F8 -0.00192 0.00012 -0.00138
F9 0.00076 -0.00013 -0.00202
F10 -0.00028 -0.00014 0.00180
F11 -0.00032 -0.00119 -0.00194
F12 0.00276 0.00487 -0.00183
F13 -0.00091 0.00617 0.00083
F14 0.00092 0.00064 0.00134
F15 0.00004 -0.00055 0.00226
F16 0.00582 0.00080 0.01370
F17 0.00058 -0.00130 0.00091
F18 -0.00062 -0.00190 0.00197
F19 0.00223 -0.00410 -0.00394
F20 -0.00327 0.00010 -0.00372
F21 0.01257 -0.00443 0.00097
F22 -0.05294 -0.03012 -0.03797
F23 -0.00030 0.00018 -0.00044
F24 -0.00011 0.00006 0.00021
F25 0.00043 -0.00026 0.00052
F26 -0.00001 0.00039 0.00069
F27 -0.00015 -0.00022 0.00097
F28 -0.00007 -0.00030 0.00073
F29 0.00024 0.00000 0.00163
F30 0.00252 -0.00155 -0.00511
F31 0.00022 -0.00029 0.00044
F32 0.00103 0.00025 0.00127
Si1 -0.00047 -0.00184 -0.00880
Si2 -0.00005 0.00333 -0.00422
Sc1 0.04165 0.02676 0.01945
Sc2 0.00173 -0.00575 0.00518
Sc3 -0.01023 0.00425 0.01518
As1 0.00111 -0.00371 0.00793
As2 -0.00734 0.00160 -0.00757
As3 -0.00010 -0.00038 -0.00213

F22 moved by -0.00470 -0.00214 -0.01408; energy -48219.207005
F1 -0.00069 0.00086 -0.00002
F2 0.00054 -0.00083 -0.00155
F3 0.00166 -0.00175 0.00181
F4 -0.00002 -0.00067 0.00004
F5 -0.01046 0.00157 -0.00752
F6 -0.00274 -0.00454 0.00185
F7 0.00797 -0.00393 0.00176
F8 0.00236 0.00099 -0.00027
F9 0.00007 -0.00014 0.00020
F10 -0.00001 0.00028 -0.00074
F11 0.00043 0.00119 0.00142
F12 -0.00218 -0.00344 0.00046
F13 0.00164 -0.00721 -0.00223
F14 -0.00061 -0.00109 -0.00153
F15 0.00006 0.00037 -0.00221
F16 -0.00576 -0.00097 -0.01514
F17 0.00024 -0.00026 -0.00025
F18 0.00012 0.00158 -0.00137
F19 -0.00151 0.00542 0.00344
F20 0.00355 -0.00022 0.00418
F21 -0.01245 0.00452 -0.00136
F22 0.05464 0.03136 0.03658
F23 -0.00002 -0.00063 -0.00051
F24 0.00050 -0.00001 -0.00046
F25 -0.00031 0.00036 -0.00045
F26 -0.00008 0.00014 -0.00038
F27 0.00008 0.00042 -0.00037
F28 0.00021 0.00032 -0.00005
F29 -0.00002 -0.00011 -0.00128
F30 -0.00236 0.00208 0.00531
F31 -0.00049 -0.00006 -0.00024
F32 -0.00092 -0.00070 -0.00007
Si1 0.00017 0.00405 0.01096
Si2 -0.00092 -0.00184 0.00258
Sc1 -0.04345 -0.02832 -0.01697
Sc2 -0.00249 0.00692 -0.00407
Sc3 0.01021 -0.00530 -0.01414
As1 -0.00360 0.00233 -0.00473
As2 0.00658 -0.00124 0.00463
As3 0.00004 -0.00150 0.00267

F23 moved by 0.01500 0.00001 -0.00002; energy -48219.206782
F1 -0.00006 -0.00007 0.00099
F2 -0.00019 0.00015 -0.00028
F3 0.00053 -0.00026 0.00004
F4 0.01360 -0.00029 0.01050
F5 0.00033 -0.00012 -0.00007
F6 -0.00342 -0.00166 -0.00051
F7 0.00104 0.00398 0.00037
F8 0.00023 0.01526 -0.00576
F9 0.00056 -0.00009 0.00053
F10 0.00067 -0.00031 0.00093
F11 0.00334 -0.00094 -0.00146
F12 0.00154 0.00169 -0.00018
F13 0.00151 -0.00813 -0.00675
F14 0.00047 -0.00060 -0.00030
F15 0.00090 0.00069 -0.00010
F16 0.00073 0.00003 -0.00102
F17 0.00098 -0.00103 0.00125
F18 -0.00012 -0.00042 0.00077
F19 0.00082 -0.00053 0.00023
F20 -0.00345 0.00277 0.00236
F21 -0.00015 0.00006 -0.00031
F22 0.00011 0.00063 -0.00066
F23 -0.08497 -0.01515 -0.03112
F24 0.02954 0.01784 0.02664
F25 0.00476 -0.02319 -0.01354
F26 -0.00255 0.00294 0.00160
F27 -0.00669 -0.00004 -0.00131
F28 0.00031 0.00005 0.00076
F29 -0.00009 -0.00006 0.00055
F30 -0.00024 0.00040 0.00061
F31 -0.00010 -0.00022 0.00040
F32 -0.00001 -0.00025 0.00090
Si1 -0.00198 0.00039 0.00198
Si2 -0.00221 0.00162 -0.00303
Sc1 -0.00045 -0.00113 0.00277
Sc2 0.00807 0.00081 0.00246
Sc3 0.00209 -0.00267 0.00472
As1 -0.00773 0.00158 -0.00340
As2 0.00008 0.00023 -0.00331
As3 0.04221 0.00604 0.01172

F23 moved by -0.01500 -0.00001 0.00002; energy -48219.206785
F1 0.00004 -0.00007 0.00036
F2 0.00027 -0.00053 0.00010
F3 -0.00027 0.00008 -0.00008
F4 -0.01308 -0.00033 -0.01090
F5 0.00031 -0.00021 -0.00042
F6 0.00289 0.00221 0.00018
F7 -0.00100 -0.00346 -0.00072
F8 0.00025 -0.01426 0.00411
F9 0.00026 -0.00018 -0.00232
F10 -0.00096 0.00045 0.00012
F11 -0.00326 0.00100 0.00094
F12 -0.00092 -0.00019 -0.00117
F13 -0.00075 0.00732 0.00541
F14 -0.00016 0.00016 0.00011
F15 -0.00082 -0.00087 0.00018
F16 -0.00041 -0.00021 0.00007
F17 -0.00015 -0.00052 -0.00059
F18 -0.00038 0.00012 -0.00019
F19 -0.00020 0.00190 -0.00074
F20 0.00365 -0.00296 -0.00186
F21 0.00045 -0.00004 -0.00011
F22 -0.00048 -0.00017 -0.00005
F23 0.08515 0.01574 0.03146
F24 -0.03040 -0.01837 -0.02794
F25 -0.00463 0.02293 0.01345
F26 0.00251 -0.00238 -0.00129
F27 0.00665 0.00034 0.00208
F28 -0.00017 -0.00004 -0.00007
F29 0.00031 -0.00005 -0.00020
F30 0.00038 0.00012 -0.00040
F31 -0.00017 -0.00013 -0.00020
F32 0.00011 -0.00021 0.00030
Si1 0.00173 0.00177 0.00014
Si2 0.00125 -0.00014 0.00141
Sc1 -0.00014 0.00028 -0.00086
Sc2 -0.00880 0.00014 -0.00197
Sc3 -0.00134 0.00163 -0.00400
As1 0.00521 -0.00300 0.00642
As2 -0.00081 0.00013 0.00037
As3 -0.04210 -0.00798 -0.01117

F23 moved by 0.00459 0.01428 -0.00001; energy -48219.206286
F1 -0.00017 -0.00039 0.00190
F2 -0.00135 0.00369 -0.00183
F3 0.00093 -0.00065 0.00083
F4 0.00904 -0.00268 0.00516
F5 0.00047 -0.00004 0.00038
F6 -0.00234 -0.00741 -0.00559
F7 0.00514 0.01193 0.00057
F8 0.01166 0.03590 -0.01493
F9 0.00394 -0.00157 0.00129
F10 0.00038 -0.00070 0.00176
F11 0.00203 -0.00126 -0.00097
F12 0.00067 0.00089 -0.00003
F13 -0.01325 0.01653 0.00708
F14 -0.00109 0.00144 -0.00108
F15 -0.00096 0.00233 -0.00032
F16 -0.00019 0.00210 -0.00328
F17 0.00111 -0.00126 0.00193
F18 -0.00015 -0.00078 0.00181
F19 0.00060 -0.00098 0.00014
F20 -0.00791 0.00698 0.00631
F21 -0.00241 0.00172 -0.00199
F22 0.00208 0.00222 -0.00104
F23 -0.03988 -0.14481 -0.10108
F24 0.02225 0.00600 0.01769
F25 -0.01760 0.02424 0.01706
F26 0.00178 0.00576 0.00492
F27 -0.00182 -0.00454 0.00454
F28 0.00005 -0.00022 0.00178
F29 -0.00030 -0.00002 0.00107
F30 -0.00206 0.00093 0.00344
F31 0.00017 -0.00040 0.00133
F32 -0.00007 -0.00012 0.00155
Si1 0.00485 -0.00867 0.00608
Si2 -0.00155 0.00294 -0.00664
Sc1 0.00472 -0.00987 -0.00093
Sc2 0.00834 0.00889 0.01165
Sc3 0.00100 -0.00820 0.01420
As1 -0.00776 0.00388 -0.00273
As2 0.00099 0.00044 -0.00773
As3 0.01869 0.05577 0.03569

F23 moved by -0.00459 -0.01428 0.00001; energy -48219.206261
F1 0.00014 0.00024 -0.00054
F2 0.00140 -0.00401 0.00162
F3 -0.00067 0.00047 -0.00087
F4 -0.00897 0.00196 -0.00593
F5 0.00019 -0.00029 -0.00085
F6 0.00182 0.00802 0.00523
F7 -0.00506 -0.01137 -0.00086
F8 -0.01186 -0.03639 0.01358
F9 -0.00305 0.00128 -0.00310
F10 -0.00067 0.00084 -0.00071
F11 -0.00192 0.00133 0.00042
F12 -0.00008 0.00056 -0.00133
F13 0.01372 -0.01726 -0.00828
F14 0.00140 -0.00188 0.00089
F15 0.00105 -0.00250 0.00038
F16 0.00050 -0.00228 0.00234
F17 -0.00029 -0.00029 -0.00126
F18 -0.00034 0.00048 -0.00123
F19 0.00002 0.00238 -0.00067
F20 0.00807 -0.00713 -0.00579
F21 0.00273 -0.00169 0.00158
F22 -0.00246 -0.00174 0.00035
F23 0.04171 0.15053 0.10547
F24 -0.02233 -0.00574 -0.01824
F25 0.01838 -0.02452 -0.01737
F26 -0.00186 -0.00519 -0.00463
F27 0.00179 0.00492 -0.00369
F28 0.00008 0.00023 -0.00110
F29 0.00053 -0.00010 -0.00072
F30 0.00219 -0.00040 -0.00321
F31 -0.00043 0.00005 -0.00112
F32 0.00017 -0.00034 -0.00034
Si1 -0.00510 0.01082 -0.00393
Si2 0.00058 -0.00145 0.00499
Sc1 -0.00526 0.00898 0.00278
Sc2 -0.00887 -0.00727 -0.00951
Sc3 -0.00034 0.00703 -0.01368
As1 0.00523 -0.00529 0.00590
As2 -0.00172 -0.00008 0.00477
As3 -0.02040 -0.06292 -0.04136

F23 moved by 0.00470 0.00214 0.01408; energy -48219.205625
F1 -0.00002 -0.00132 0.00371
F2 0.00006 0.00051 -0.00229
F3 0.00135 -0.00075 0.00200
F4 0.01619 -0.00152 0.00779
F5 0.00205 -0.00121 0.00444
F6 -0.00490 -0.01969 0.01485
F7 0.00667 0.01417 -0.00132
F8 0.00267 0.01534 -0.02157
F9 0.00630 -0.00203 0.00254
F10 0.00004 -0.00084 0.00315
F11 0.00127 -0.00121 -0.00052
F12 0.00117 0.00160 0.00039
F13 -0.01269 0.01564 -0.00016
F14 -0.00075 0.00105 -0.00189
F15 -0.00030 0.00251 -0.00067
F16 -0.00004 0.00178 -0.00618
F17 0.00155 -0.00131 0.00319
F18 -0.00021 -0.00147 0.00333
F19 0.00094 -0.00150 0.00049
F20 -0.01317 0.01106 0.01007
F21 -0.00065 0.00088 -0.00238
F22 0.00058 0.00193 -0.00083
F23 -0.05754 -0.11639 -0.21705
F24 0.03774 0.01861 0.01931
F25 -0.01491 0.02317 0.00304
F26 0.00214 0.00990 0.00370
F27 -0.00141 0.00950 0.04206
F28 -0.00028 -0.00011 0.00328
F29 -0.00059 -0.00034 0.00267
F30 -0.00331 0.00116 0.00616
F31 0.00080 -0.00108 0.00324
F32 0.00009 -0.00062 0.00296
Si1 0.00238 -0.00630 0.01090
Si2 -0.00124 0.00385 -0.01228
Sc1 0.00615 -0.01118 0.00022
Sc2 0.01632 0.01832 0.05860
Sc3 0.00193 0.00090 0.01176
As1 -0.01035 0.00415 -0.00609
As2 0.00001 0.00330 -0.01772
As3 0.01398 0.00956 0.06708

F23 moved by -0.00470 -0.00214 -0.01408; energy -48219.205622
F1 0.00000 0.00121 -0.00234
F2 0.00007 -0.00094 0.00212
F3 -0.00107 0.00056 -0.00204
F4 -0.01568 0.00085 -0.00846
F5 -0.00140 0.00087 -0.00491
F6 0.00420 0.01967 -0.01473
F7 -0.00646 -0.01334 0.00087
F8 -0.00208 -0.01377 0.01976
F9 -0.00528 0.00169 -0.00431
F10 -0.00033 0.00099 -0.00204
F11 -0.00114 0.00125 -0.00005
F12 -0.00056 -0.00013 -0.00176
F13 0.01328 -0.01650 -0.00148
F14 0.00106 -0.00148 0.00170
F15 0.00039 -0.00270 0.00076
F16 0.00036 -0.00196 0.00517
F17 -0.00073 -0.00024 -0.00249
F18 -0.00028 0.00117 -0.00271
F19 -0.00031 0.00287 -0.00103
F20 0.01298 -0.01096 -0.00933
F21 0.00093 -0.00083 0.00191
F22 -0.00094 -0.00144 0.00009
F23 0.05944 0.12119 0.21856
F24 -0.03867 -0.01894 -0.01990
F25 0.01516 -0.02292 -0.00257
F26 -0.00219 -0.00940 -0.00336
F27 0.00157 -0.00945 -0.04330
F28 0.00042 0.00013 -0.00257
F29 0.00080 0.00024 -0.00228
F30 0.00343 -0.00061 -0.00592
F31 -0.00105 0.00074 -0.00300
F32 0.00001 0.00015 -0.00173
Si1 -0.00269 0.00849 -0.00874
Si2 0.00026 -0.00238 0.01048
Sc1 -0.00661 0.01016 0.00182
Sc2 -0.01600 -0.01396 -0.05093
Sc3 -0.00117 -0.00200 -0.01072
As1 0.00767 -0.00548 0.00929
As2 -0.00074 -0.00297 0.01464
As3 -0.01663 -0.01981 -0.07452

F24 moved by 0.01500 0.00001 -0.00002; energy -48219.204274
F1 -0.00033 0.00037 0.00033
F2 -0.00177 0.00122 -0.00021
F3 0.00033 -0.00015 -0.00087
F4 0.00232 -0.00073 0.00021
F5 0.00061 -0.00024 0.00075
F6 -0.00058 -0.00014 0.00106
F7 0.00021 0.00034 0.00022
F8 0.00335 -0.01275 0.01291
F9 0.00108 -0.00037 -0.00077
F10 0.00584 -0.00235 0.00516
F11 0.00165 -0.00053 -0.00294
F12 0.00054 0.00015 -0.00096
F13 -0.00149 0.00066 -0.00142
F14 0.00045 -0.00040 -0.00042
F15 0.00383 0.00551 0.00155
F16 0.00101 0.00180 -0.00217
F17 0.00137 -0.00109 0.00430
F18 0.00014 -0.00095 0.00152
F19 0.00085 0.00093 -0.00054
F20 -0.00113 0.00083 0.00099
F21 0.00164 -0.00051 -0.00014
F22 -0.00123 0.00037 -0.00035
F23 0.03037 0.01390 0.02871
F24 -0.42527 0.13169 0.01131
F25 0.00640 -0.00366 0.00271
F26 0.00428 -0.01039 -0.00347
F27 0.02643 0.00129 -0.01379
F28 0.00204 0.00049 0.00109
F29 -0.00081 0.00032 0.00097
F30 0.00035 0.00027 -0.00030
F31 -0.00051 0.00021 -0.00064
F32 -0.00021 -0.00005 0.00060
Si1 -0.00045 -0.00626 0.00275
Si2 -0.00694 0.00225 -0.00923
Sc1 -0.00035 -0.00086 0.00272
Sc2 0.00131 -0.00412 -0.00797
Sc3 0.00045 0.00064 -0.00451
As1 -0.00527 0.00063 0.00444
As2 0.00133 -0.00133 -0.00109
As3 0.34811 -0.11696 -0.03257

F24 moved by -0.01500 -0.00001 0.00002; energy -48219.204422
F1 0.00030 -0.00050 0.00102
F2 0.00186 -0.00161 0.00004
F3 -0.00007 -0.00003 0.00083
F4 -0.00224 0.00008 -0.00096
F5 0.00003 -0.00009 -0.00124
F6 0.00004 0.00065 -0.00130
F7 -0.00016 0.00018 -0.00059
F8 -0.00314 0.01365 -0.01439
F9 -0.00024 0.00009 -0.00104
F10 -0.00628 0.00260 -0.00424
F11 -0.00155 0.00060 0.00241
F12 0.00006 0.00131 -0.00040
F13 0.00223 -0.00157 0.00004
F14 -0.00014 -0.00005 0.00023
F15 -0.00381 -0.00583 -0.00155
F16 -0.00071 -0.00202 0.00124
F17 -0.00049 -0.00048 -0.00362
F18 -0.00062 0.00066 -0.00095
F19 -0.00023 0.00046 0.00002
F20 0.00133 -0.00103 -0.00050
F21 -0.00134 0.00053 -0.00028
F22 0.00086 0.00009 -0.00036
F23 -0.02958 -0.01363 -0.02846
F24 0.39472 -0.11900 -0.00962
F25 -0.00633 0.00374 -0.00265
F26 -0.00454 0.01067 0.00360
F27 -0.02552 -0.00079 0.01352
F28 -0.00189 -0.00047 -0.00042
F29 0.00102 -0.00043 -0.00061
F30 -0.00021 0.00026 0.00050
F31 0.00024 -0.00055 0.00084
F32 0.00031 -0.00041 0.00060
Si1 0.00014 0.00851 -0.00064
Si2 0.00587 -0.00076 0.00767
Sc1 -0.00023 0.00001 -0.00082
Sc2 -0.00196 0.00528 0.00902
Sc3 0.00031 -0.00166 0.00525
As1 0.00274 -0.00207 -0.00135
As2 -0.00204 0.00166 -0.00183
As3 -0.31866 0.10193 0.03104

F24 moved by 0.00459 0.01428 -0.00001; energy -48219.206861
F1 0.00000 0.00057 0.00036
F2 0.00037 0.00161 -0.00018
F3 0.00017 -0.00020 0.00008
F4 0.00098 -0.00046 0.00046
F5 -0.00023 0.00016 -0.00153
F6 -0.00086 -0.00204 0.00015
F7 0.00089 0.00254 -0.00035
F8 -0.01705 0.01696 -0.02465
F9 0.00062 -0.00024 -0.00063
F10 -0.00080 0.00008 -0.00031
F11 0.00016 -0.00033 -0.00017
F12 0.00040 0.00092 -0.00057
F13 -0.00016 0.00127 0.00007
F14 0.00048 0.00119 -0.00025
F15 0.00405 0.00375 0.00150
F16 0.00109 0.00119 -0.00125
F17 0.00050 -0.00167 0.00039
F18 -0.00019 0.00004 0.00006
F19 0.00028 0.00015 -0.00021
F20 -0.00055 0.00067 0.00085
F21 -0.00107 0.00053 -0.00072
F22 0.00078 0.00066 -0.00081
F23 0.02646 0.00426 0.02165
F24 -0.00549 -0.07676 -0.00294
F25 -0.00129 -0.00352 -0.00019
F26 -0.02139 0.01487 0.01293
F27 0.02033 -0.00563 -0.01163
F28 0.00040 -0.00020 0.00005
F29 0.00021 0.00039 -0.00001
F30 -0.00002 0.00046 0.00012
F31 0.00003 0.00046 0.00007
F32 0.00012 0.00016 0.00064
Si1 -0.00348 -0.00609 0.00211
Si2 -0.00089 0.00147 0.00063
Sc1 0.00014 -0.00254 0.00121
Sc2 -0.00092 -0.00252 -0.00613
Sc3 0.00162 -0.00187 0.00719
As1 -0.00183 0.00015 0.00048
As2 -0.00048 -0.00214 -0.00049
As3 -0.00336 0.05171 0.00201

F24 moved by -0.00459 -0.01428 0.00001; energy -48219.206859
F1 -0.00002 -0.00070 0.00099
F2 -0.00028 -0.00199 0.00001
F3 0.00009 0.00002 -0.00012
F4 -0.00093 -0.00019 -0.00123
F5 0.00087 -0.00050 0.00103
F6 0.00032 0.00258 -0.00040
F7 -0.00084 -0.00205 -0.00001
F8 0.01781 -0.01597 0.02332
F9 0.00022 -0.00004 -0.00118
F10 0.00049 0.00006 0.00134
F11 -0.00008 0.00041 -0.00036
F12 0.00020 0.00055 -0.00079
F13 0.00093 -0.00218 -0.00143
F14 -0.00017 -0.00162 0.00007
F15 -0.00411 -0.00405 -0.00151
F16 -0.00080 -0.00140 0.00034
F17 0.00033 0.00011 0.00028
F18 -0.00031 -0.00034 0.00051
F19 0.00034 0.00125 -0.00032
F20 0.00078 -0.00089 -0.00037
F21 0.00137 -0.00051 0.00031
F22 -0.00115 -0.00020 0.00010
F23 -0.02639 -0.00483 -0.02231
F24 0.00702 0.07636 0.00238
F25 0.00136 0.00364 0.00023
F26 0.02171 -0.01461 -0.01301
F27 -0.02024 0.00572 0.01200
F28 -0.00027 0.00021 0.00062
F29 0.00001 -0.00050 0.00035
F30 0.00016 0.00006 0.00008
F31 -0.00029 -0.00082 0.00014
F32 -0.00002 -0.00062 0.00056
Si1 0.00322 0.00827 -0.00001
Si2 -0.00007 0.00001 -0.00219
Sc1 -0.00072 0.00168 0.00066
Sc2 0.00021 0.00375 0.00730
Sc3 -0.00086 0.00086 -0.00646
As1 -0.00065 -0.00160 0.00262
As2 -0.00027 0.00250 -0.00243
As3 0.00103 -0.05245 -0.00118

F24 moved by 0.00470 0.00214 0.01408; energy -48219.206696
F1 -0.00009 -0.00048 0.00148
F2 -0.00027 0.00053 -0.00126
F3 0.00028 -0.00014 0.00121
F4 0.00119 -0.00046 0.00054
F5 0.00154 -0.00062 0.00289
F6 -0.00012 -0.00012 0.00141
F7 0.00023 0.00021 0.00031
F8 0.01479 -0.02558 0.01536
F9 0.00078 -0.00019 -0.00001
F10 0.00286 -0.00155 0.00185
F11 -0.00143 0.00039 0.00195
F12 0.00032 0.00105 -0.00016
F13 -0.00073 0.00122 -0.00047
F14 0.00020 0.00002 -0.00112
F15 0.00301 0.00384 -0.00035
F16 0.00003 -0.00003 -0.00254
F17 0.00374 -0.00195 0.00633
F18 0.00012 -0.00116 0.00131
F19 0.00017 0.00042 0.00023
F20 -0.00092 0.00081 0.00183
F21 0.00154 -0.00044 0.00010
F22 -0.00120 0.00000 0.00026
F23 0.03810 0.01388 0.02033
F24 -0.10045 0.01625 -0.07190
F25 0.00020 -0.00103 -0.00356
F26 -0.01532 0.01707 0.00233
F27 -0.01402 -0.00347 -0.00096
F28 0.00094 0.00004 0.00114
F29 -0.00019 -0.00006 0.00102
F30 -0.00083 0.00049 0.00215
F31 0.00019 -0.00025 0.00093
F32 0.00014 0.00005 0.00143
Si1 -0.00045 -0.00211 0.00731
Si2 -0.00513 0.00370 -0.00421
Sc1 0.00041 -0.00122 -0.00074
Sc2 -0.00048 -0.00411 -0.00830
Sc3 -0.00089 0.00212 -0.00742
As1 -0.00063 -0.00097 -0.00215
As2 -0.00060 0.00042 -0.00706
As3 0.07296 -0.01655 0.03847

F24 moved by -0.00470 -0.00214 -0.01408; energy -48219.206695
F1 0.00008 0.00034 -0.00013
F2 0.00036 -0.00091 0.00109
F3 -0.00002 -0.00004 -0.00125
F4 -0.00112 -0.00020 -0.00131
F5 -0.00090 0.00028 -0.00338
F6 -0.00041 0.00064 -0.00165
F7 -0.00018 0.00029 -0.00068
F8 -0.01414 0.02604 -0.01685
F9 0.00007 -0.00009 -0.00179
F10 -0.00323 0.00173 -0.00084
F11 0.00147 -0.00031 -0.00241
F12 0.00028 0.00041 -0.00120
F13 0.00148 -0.00212 -0.00090
F14 0.00012 -0.00046 0.00094
F15 -0.00300 -0.00412 0.00041
F16 0.00029 -0.00016 0.00160
F17 -0.00302 0.00042 -0.00595
F18 -0.00062 0.00087 -0.00074
F19 0.00045 0.00097 -0.00075
F20 0.00113 -0.00102 -0.00134
F21 -0.00123 0.00046 -0.00051
F22 0.00083 0.00046 -0.00097
F23 -0.03713 -0.01382 -0.02077
F24 0.10097 -0.01615 0.07200
F25 -0.00014 0.00114 0.00356
F26 0.01530 -0.01668 -0.00196
F27 0.01382 0.00373 0.00166
F28 -0.00083 -0.00003 -0.00046
F29 0.00042 -0.00005 -0.00067
F30 0.00098 0.00004 -0.00194
F31 -0.00045 -0.00010 -0.00072
F32 -0.00004 -0.00051 -0.00022
Si1 0.00015 0.00429 -0.00522
Si2 0.00423 -0.00225 0.00258
Sc1 -0.00099 0.00036 0.00263
Sc2 -0.00021 0.00529 0.00939
Sc3 0.00164 -0.00312 0.00812
As1 -0.00188 -0.00047 0.00526
As2 -0.00016 -0.00006 0.00411
As3 -0.07428 0.01485 -0.03873

F25 moved by 0.01500 0.00001 -0.00002; energy -48219.204672
F1 0.00007 -0.00057 0.00107
F2 0.00357 -0.00190 -0.00012
F3 0.00028 -0.00003 0.00023
F4 0.00015 0.00059 0.00157
F5 -0.00012 -0.00002 -0.00124
F6 -0.00107 -0.00008 -0.00106
F7 -0.00027 0.00123 -0.00051
F8 0.03037 0.01068 -0.02949
F9 -0.00044 0.00027 -0.00031
F10 0.00076 0.00069 -0.00135
F11 0.00117 -0.00014 -0.00040
F12 0.00056 0.00075 -0.00036
F13 0.00207 -0.00278 -0.00074
F14 0.00330 -0.00628 -0.00076
F15 0.01188 -0.00459 -0.00489
F16 0.00797 -0.00432 0.00392
F17 0.00185 -0.00115 0.00003
F18 -0.00003 0.00002 -0.00038
F19 0.00064 0.00100 0.00036
F20 0.00094 -0.00075 -0.00012
F21 -0.00207 -0.00048 0.00220
F22 0.00170 0.00070 -0.00066
F23 0.00461 -0.02047 -0.01484
F24 0.00659 -0.00341 -0.00154
F25 -0.36239 0.11223 -0.05060
F26 0.02503 0.00390 0.01621
F27 0.00319 -0.00872 0.00616
F28 0.00008 0.00037 -0.00048
F29 0.00098 -0.00059 -0.00059
F30 -0.00041 0.00034 0.00097
F31 0.00007 -0.00023 0.00070
F32 0.00031 -0.00004 0.00076
Si1 -0.02021 0.01453 0.00147
Si2 -0.00301 -0.00006 0.00343
Sc1 -0.00260 0.00160 -0.00256
Sc2 0.00171 0.00248 0.00584
Sc3 0.00619 -0.00399 0.00887
As1 -0.00325 -0.00159 -0.00169
As2 -0.00136 0.00096 -0.00228
As3 0.28119 -0.09012 0.06314

F25 moved by -0.01500 -0.00001 0.00002; energy -48219.204533
F1 -0.00009 0.00043 0.00028
F2 -0.00348 0.00149 -0.00006
F3 -0.00002 -0.00015 -0.00028
F4 -0.00010 -0.00123 -0.00233
F5 0.00077 -0.00032 0.00076
F6 0.00055 0.00063 0.00081
F7 0.00032 -0.00076 0.00014
F8 -0.03118 -0.01011 0.02905
F9 0.00129 -0.00054 -0.00151
F10 -0.00104 -0.00053 0.00239
F11 -0.00110 0.00022 -0.00013
F12 0.00004 0.00072 -0.00100
F13 -0.00131 0.00185 -0.00063
F14 -0.00303 0.00572 0.00055
F15 -0.01142 0.00427 0.00471
F16 -0.00741 0.00398 -0.00469
F17 -0.00103 -0.00039 0.00064
F18 -0.00046 -0.00032 0.00096
F19 -0.00003 0.00040 -0.00089
F20 -0.00071 0.00053 0.00060
F21 0.00235 0.00051 -0.00266
F22 -0.00209 -0.00025 -0.00003
F23 -0.00477 0.02036 0.01408
F24 -0.00612 0.00347 0.00129
F25 0.38995 -0.12323 0.05672
F26 -0.02591 -0.00378 -0.01678
F27 -0.00302 0.00903 -0.00569
F28 0.00005 -0.00035 0.00116
F29 -0.00076 0.00047 0.00094
F30 0.00056 0.00019 -0.00077
F31 -0.00033 -0.00013 -0.00049
F32 -0.00021 -0.00043 0.00044
Si1 0.01977 -0.01209 0.00069
Si2 0.00205 0.00152 -0.00504
Sc1 0.00206 -0.00242 0.00441
Sc2 -0.00241 -0.00122 -0.00465
Sc3 -0.00557 0.00300 -0.00823
As1 0.00077 0.00013 0.00480
As2 0.00062 -0.00058 -0.00064
As3 -0.30754 0.09993 -0.06895

F25 moved by 0.00459 0.01428 -0.00001; energy -48219.206850
F1 -0.00002 0.00072 0.00025
F2 -0.00023 0.00069 -0.00017
F3 0.00019 -0.00018 0.00003
F4 0.00121 -0.00016 0.00107
F5 -0.00003 0.00010 -0.00121
F6 -0.00086 -0.00202 0.00024
F7 0.00092 0.00254 -0.00040
F8 0.02103 -0.00006 -0.01774
F9 0.00065 -0.00023 -0.00044
F10 0.00066 0.00051 -0.00031
F11 0.00036 -0.00024 -0.00023
F12 0.00061 0.00123 -0.00059
F13 -0.00089 0.00171 -0.00015
F14 -0.00316 0.00333 0.00031
F15 -0.00030 -0.00098 0.00029
F16 -0.00052 0.00005 -0.00119
F17 0.00062 -0.00115 0.00021
F18 -0.00012 0.00020 0.00002
F19 0.00031 -0.00004 -0.00016
F20 -0.00062 0.00077 0.00070
F21 -0.00090 0.00078 -0.00206
F22 0.00064 0.00059 -0.00087
F23 -0.02094 0.02517 0.02120
F24 -0.00135 -0.00348 -0.00012
F25 -0.00347 -0.07894 0.00040
F26 0.02257 -0.00267 0.01495
F27 -0.01797 0.01023 -0.01529
F28 0.00039 -0.00008 0.00003
F29 -0.00006 0.00037 0.00026
F30 0.00006 0.00044 -0.00005
F31 -0.00004 0.00048 0.00002
F32 0.00007 0.00006 0.00069
Si1 0.00264 0.00082 0.00143
Si2 -0.00184 0.00053 0.00075
Sc1 0.00071 -0.00222 0.00180
Sc2 -0.00090 -0.00326 -0.00696
Sc3 0.00078 -0.00134 0.00689
As1 -0.00264 0.00000 -0.00005
As2 -0.00015 -0.00225 -0.00075
As3 0.00261 0.04798 -0.00280

F25 moved by -0.00459 -0.01428 0.00001; energy -48219.206848
F1 0.00000 -0.00086 0.00110
F2 0.00033 -0.00108 0.00000
F3 0.00007 0.00000 -0.00007
F4 -0.00114 -0.00048 -0.00182
F5 0.00067 -0.00044 0.00071
F6 0.00032 0.00254 -0.00049
F7 -0.00087 -0.00204 0.00003
F8 -0.02083 0.00135 0.01620
F9 0.00019 -0.00005 -0.00136
F10 -0.00094 -0.00035 0.00135
F11 -0.00029 0.00032 -0.00030
F12 -0.00001 0.00023 -0.00076
F13 0.00165 -0.00263 -0.00122
F14 0.00357 -0.00390 -0.00051
F15 0.00041 0.00080 -0.00024
F16 0.00087 -0.00025 0.00028
F17 0.00021 -0.00041 0.00046
F18 -0.00037 -0.00050 0.00056
F19 0.00031 0.00144 -0.00036
F20 0.00084 -0.00099 -0.00022
F21 0.00119 -0.00077 0.00168
F22 -0.00100 -0.00013 0.00017
F23 0.02006 -0.02521 -0.02174
F24 0.00179 0.00351 -0.00015
F25 0.00274 0.07935 -0.00082
F26 -0.02295 0.00327 -0.01497
F27 0.01765 -0.00992 0.01552
F28 -0.00025 0.00010 0.00065
F29 0.00028 -0.00048 0.00008
F30 0.00008 0.00008 0.00026
F31 -0.00023 -0.00083 0.00019
F32 0.00003 -0.00052 0.00052
Si1 -0.00303 0.00144 0.00070
Si2 0.00086 0.00094 -0.00236
Sc1 -0.00130 0.00138 0.00006
Sc2 0.00019 0.00447 0.00810
Sc3 0.00000 0.00031 -0.00614
As1 0.00014 -0.00145 0.00316
As2 -0.00059 0.00260 -0.00218
As3 -0.00064 -0.05088 0.00392

F25 moved by 0.00470 0.00214 0.01408; energy -48219.206465
F1 0.00008 -0.00071 0.00187
F2 0.00142 -0.00045 -0.00144
F3 0.00053 -0.00013 0.00119
F4 0.00114 0.00047 0.00177
F5 0.00120 -0.00052 0.00230
F6 -0.00076 0.00022 0.00084
F7 -0.00007 0.00046 -0.00005
F8 -0.01307 -0.00280 -0.00350
F9 0.00040 0.00003 0.00027
F10 -0.00019 -0.00005 -0.00018
F11 0.00029 0.00008 0.00020
F12 0.00053 0.00074 0.00002
F13 0.00002 0.00004 -0.00046
F14 0.00039 -0.00131 -0.00163
F15 0.00069 0.00024 -0.00220
F16 0.00408 -0.00266 -0.00068
F17 0.00120 -0.00122 0.00059
F18 -0.00024 -0.00049 0.00070
F19 0.00064 0.00092 0.00054
F20 -0.00019 0.00013 0.00129
F21 0.00059 -0.00195 0.00292
F22 -0.00030 0.00021 0.00025
F23 -0.01471 0.01915 0.00258
F24 0.00418 -0.00243 -0.00473
F25 -0.14882 0.03531 -0.09143
F26 0.03428 0.00577 0.01178
F27 0.01468 -0.02021 0.00769
F28 -0.00031 -0.00022 0.00069
F29 0.00033 -0.00030 0.00067
F30 -0.00108 0.00051 0.00270
F31 0.00034 -0.00038 0.00148
F32 0.00031 0.00002 0.00157
Si1 -0.00756 0.00574 0.00821
Si2 -0.00054 0.00194 -0.00094
Sc1 -0.00158 0.00053 -0.00264
Sc2 0.00041 -0.00238 -0.00346
Sc3 0.00334 0.00106 -0.00377
As1 -0.00330 -0.00131 -0.00381
As2 -0.00145 0.00106 -0.00804
As3 0.12313 -0.03508 0.07679

F25 moved by -0.00470 -0.00214 -0.01408; energy -48219.206458
F1 -0.00010 0.00058 -0.00052
F2 -0.00134 0.00006 0.00127
F3 -0.00027 -0.00005 -0.00124
F4 -0.00106 -0.00108 -0.00249
F5 -0.00057 0.00019 -0.00281
F6 0.00022 0.00032 -0.00109
F7 0.00011 0.00004 -0.00032
F8 0.01369 0.00396 0.00153
F9 0.00044 -0.00030 -0.00208
F10 -0.00010 0.00019 0.00123
F11 -0.00020 -0.00001 -0.00074
F12 0.00007 0.00072 -0.00137
F13 0.00075 -0.00098 -0.00092
F14 -0.00009 0.00086 0.00144
F15 -0.00062 -0.00042 0.00225
F16 -0.00365 0.00241 -0.00021
F17 -0.00038 -0.00033 0.00007
F18 -0.00025 0.00019 -0.00012
F19 -0.00002 0.00048 -0.00107
F20 0.00042 -0.00035 -0.00082
F21 -0.00029 0.00191 -0.00325
F22 -0.00006 0.00025 -0.00096
F23 0.01430 -0.01962 -0.00379
F24 -0.00377 0.00249 0.00450
F25 0.15393 -0.03743 0.09126
F26 -0.03560 -0.00566 -0.01198
F27 -0.01497 0.02104 -0.00731
F28 0.00044 0.00023 -0.00001
F29 -0.00011 0.00019 -0.00033
F30 0.00123 0.00002 -0.00249
F31 -0.00061 0.00003 -0.00128
F32 -0.00021 -0.00048 -0.00037
Si1 0.00721 -0.00346 -0.00602
Si2 -0.00042 -0.00047 -0.00069
Sc1 0.00096 -0.00135 0.00450
Sc2 -0.00108 0.00360 0.00468
Sc3 -0.00251 -0.00208 0.00455
As1 0.00077 -0.00014 0.00690
As2 0.00072 -0.00070 0.00513
As3 -0.12698 0.03514 -0.07506

F26 moved by 0.01500 0.00001 -0.00002; energy -48219.206738
F1 -0.00004 0.00027 0.00060
F2 0.00393 0.00341 -0.00195
F3 0.00014 -0.00010 -0.00004
F4 0.00044 -0.00021 0.00019
F5 0.00040 -0.00006 0.00003
F6 -0.00049 0.00006 0.00006
F7 -0.00002 0.00049 -0.00021
F8 -0.00596 0.00068 -0.00566
F9 0.00033 -0.00009 -0.00063
F10 0.00080 -0.00005 0.00031
F11 0.00042 -0.00005 -0.00053
F12 0.00041 0.00072 -0.00062
F13 0.00026 -0.00032 -0.00096
F14 0.00166 -0.00053 -0.00037
F15 0.00480 0.00037 -0.00084
F16 0.00147 -0.00054 -0.00121
F17 0.00209 -0.00215 0.00119
F18 0.00010 -0.00043 0.00039
F19 0.00044 0.00071 -0.00012
F20 0.00001 -0.00001 0.00036
F21 0.00016 -0.00027 0.00039
F22 -0.00014 0.00026 -0.00033
F23 -0.00271 0.00248 0.00223
F24 0.00458 -0.02389 -0.01416
F25 0.02601 0.01599 0.02681
F26 -0.09096 -0.07362 -0.05983
F27 -0.00314 0.01523 0.00208
F28 0.00100 0.00022 0.00028
F29 0.00011 0.00022 0.00035
F30 -0.00010 0.00043 0.00046
F31 -0.00001 0.00057 0.00021
F32 0.00016 0.00030 0.00091
Si1 -0.00962 0.00070 0.00441
Si2 -0.00410 0.00179 -0.00096
Sc1 -0.00089 -0.00016 0.00067
Sc2 0.00017 -0.00042 -0.00054
Sc3 0.00146 -0.00043 0.00009
As1 -0.00212 -0.00070 0.00095
As2 -0.00043 -0.00185 -0.00227
As3 0.06940 0.06096 0.04826

F26 moved by -0.01500 -0.00001 0.00002; energy -48219.206735
F1 0.00002 -0.00041 0.00075
F2 -0.00393 -0.00392 0.00184
F3 0.00011 -0.00008 -0.00001
F4 -0.00038 -0.00045 -0.00096
F5 0.00022 -0.00028 -0.00056
F6 -0.00005 0.00046 -0.00031
F7 0.00007 0.00001 -0.00015
F8 0.00638 0.00042 0.00369
F9 0.00052 -0.00019 -0.00118
F10 -0.00108 0.00020 0.00076
F11 -0.00034 0.00012 -0.00001
F12 0.00019 0.00075 -0.00074
F13 0.00050 -0.00059 -0.00041
F14 -0.00136 0.00008 0.00019
F15 -0.00487 -0.00057 0.00093
F16 -0.00116 0.00035 0.00030
F17 -0.00129 0.00063 -0.00054
F18 -0.00059 0.00014 0.00019
F19 0.00019 0.00069 -0.00041
F20 0.00022 -0.00021 0.00012
F21 0.00013 0.00029 -0.00080
F22 -0.00021 0.00021 -0.00038
F23 0.00234 -0.00297 -0.00324
F24 -0.00422 0.02425 0.01406
F25 -0.02495 -0.01543 -0.02581
F26 0.09174 0.07369 0.05946
F27 0.00293 -0.01493 -0.00157
F28 -0.00086 -0.00021 0.00040
F29 0.00011 -0.00033 -0.00001
F30 0.00025 0.00009 -0.00028
F31 -0.00026 -0.00094 -0.00002
F32 -0.00007 -0.00078 0.00028
Si1 0.00941 0.00151 -0.00237
Si2 0.00314 -0.00033 -0.00068
Sc1 0.00030 -0.00069 0.00122
Sc2 -0.00087 0.00164 0.00170
Sc3 -0.00068 -0.00060 0.00070
As1 -0.00039 -0.00075 0.00218
As2 -0.00027 0.00224 -0.00059
As3 -0.07089 -0.06311 -0.04775

F26 moved by 0.00459 0.01428 -0.00001; energy -48219.204933
F1 0.00027 0.00125 0.00060
F2 0.00653 0.00451 -0.00307
F3 0.00020 -0.00022 0.00067
F4 0.00041 -0.00022 0.00050
F5 0.00075 0.00013 0.00067
F6 -0.00045 -0.00049 0.00044
F7 0.00031 0.00097 -0.00045
F8 -0.00095 -0.00504 -0.00486
F9 0.00051 -0.00017 -0.00039
F10 0.00019 0.00057 -0.00064
F11 -0.00030 0.00008 0.00048
F12 0.00040 0.00099 -0.00039
F13 0.00010 0.00063 -0.00073
F14 0.00081 -0.00021 -0.00074
F15 0.00308 -0.00105 -0.00091
F16 0.00113 -0.00117 -0.00190
F17 0.00030 -0.00120 -0.00037
F18 -0.00016 0.00052 0.00000
F19 0.00024 0.00034 0.00014
F20 -0.00029 0.00037 0.00067
F21 0.00013 -0.00022 0.00000
F22 -0.00019 0.00020 -0.00021
F23 0.00160 0.00526 0.00861
F24 -0.00870 0.01070 0.01341
F25 0.01168 0.00061 0.01340
F26 -0.10092 -0.31980 -0.20892
F27 0.01204 0.03254 0.00539
F28 0.00060 -0.00008 -0.00016
F29 0.00037 0.00079 0.00043
F30 -0.00035 0.00080 0.00121
F31 0.00089 0.00227 0.00106
F32 0.00059 0.00100 0.00149
Si1 -0.00893 0.00297 0.00628
Si2 -0.00170 -0.00002 0.00174
Sc1 -0.00019 -0.00103 0.00019
Sc2 -0.00057 -0.00204 -0.00299
Sc3 0.00063 0.00062 -0.00029
As1 -0.00122 -0.00056 -0.00141
As2 -0.00245 -0.00568 -0.00423
As3 0.08362 0.27108 0.17527

F26 moved by -0.00459 -0.01428 0.00001; energy -48219.205019
F1 -0.00030 -0.00139 0.00073
F2 -0.00668 -0.00506 0.00302
F3 0.00005 0.00004 -0.00071
F4 -0.00035 -0.00044 -0.00126
F5 -0.00012 -0.00046 -0.00120
F6 -0.00009 0.00101 -0.00069
F7 -0.00026 -0.00046 0.00009
F8 0.00135 0.00609 0.00285
F9 0.00033 -0.00010 -0.00142
F10 -0.00045 -0.00044 0.00168
F11 0.00038 -0.00001 -0.00101
F12 0.00020 0.00047 -0.00097
F13 0.00065 -0.00154 -0.00063
F14 -0.00052 -0.00022 0.00056
F15 -0.00301 0.00090 0.00098
F16 -0.00082 0.00100 0.00098
F17 0.00054 -0.00038 0.00104
F18 -0.00033 -0.00083 0.00058
F19 0.00038 0.00106 -0.00067
F20 0.00052 -0.00059 -0.00019
F21 0.00015 0.00025 -0.00042
F22 -0.00017 0.00027 -0.00050
F23 -0.00193 -0.00573 -0.00952
F24 0.00862 -0.01048 -0.01338
F25 -0.01124 -0.00073 -0.01311
F26 0.09547 0.30246 0.19227
F27 -0.01146 -0.03066 -0.00486
F28 -0.00045 0.00009 0.00083
F29 -0.00016 -0.00090 -0.00010
F30 0.00050 -0.00028 -0.00103
F31 -0.00119 -0.00266 -0.00092
F32 -0.00050 -0.00145 -0.00031
Si1 0.00875 -0.00091 -0.00420
Si2 0.00066 0.00155 -0.00334
Sc1 -0.00039 0.00017 0.00171
Sc2 -0.00014 0.00326 0.00411
Sc3 0.00014 -0.00167 0.00108
As1 -0.00128 -0.00087 0.00452
As2 0.00177 0.00604 0.00143
As3 -0.07862 -0.25637 -0.15803

F26 moved by 0.00470 0.00214 0.01408; energy -48219.205155
F1 0.00025 0.00000 0.00141
F2 0.00167 0.00055 -0.00237
F3 0.00045 -0.00024 0.00167
F4 0.00050 -0.00022 0.00079
F5 0.00220 -0.00044 0.00416
F6 0.00018 0.00140 0.00149
F7 -0.00029 -0.00090 0.00021
F8 -0.00153 0.00239 0.03796
F9 0.00069 -0.00016 0.00025
F10 0.00013 0.00008 -0.00119
F11 -0.00074 0.00038 0.00097
F12 0.00029 0.00069 0.00008
F13 0.00002 0.00022 -0.00048
F14 0.00076 -0.00043 -0.00129
F15 0.00297 -0.00012 -0.00234
F16 0.00081 -0.00128 -0.00217
F17 0.00266 -0.00283 0.00057
F18 0.00000 -0.00042 0.00051
F19 0.00035 0.00085 0.00061
F20 -0.00036 0.00020 0.00143
F21 0.00189 -0.00087 0.00094
F22 -0.00165 -0.00022 0.00077
F23 0.00076 0.00559 0.00400
F24 -0.00334 0.00906 -0.00084
F25 0.02467 0.01433 0.01450
F26 -0.09786 -0.25498 -0.25341
F27 -0.00259 -0.00069 -0.00526
F28 0.00047 -0.00028 0.00022
F29 0.00058 0.00033 0.00056
F30 -0.00115 0.00086 0.00300
F31 0.00094 0.00143 0.00167
F32 0.00085 0.00133 0.00205
Si1 -0.00629 0.00268 0.00937
Si2 -0.00297 0.00243 0.00150
Sc1 0.00000 -0.00007 -0.00242
Sc2 -0.00032 -0.00165 -0.00320
Sc3 -0.00115 0.00351 -0.01143
As1 -0.00131 -0.00096 -0.00434
As2 -0.00347 -0.00346 -0.00865
As3 0.08093 0.22190 0.20868

F26 moved by -0.00470 -0.00214 -0.01408; energy -48219.205227
F1 -0.00028 -0.00014 -0.00005
F2 -0.00154 -0.00091 0.00220
F3 -0.00020 0.00007 -0.00172
F4 -0.00045 -0.00043 -0.00157
F5 -0.00155 0.00009 -0.00463
F6 -0.00071 -0.00083 -0.00173
F7 0.00033 0.00136 -0.00059
F8 0.00174 -0.00126 -0.03791
F9 0.00016 -0.00011 -0.00207
F10 -0.00042 0.00007 0.00226
F11 0.00081 -0.00031 -0.00150
F12 0.00031 0.00078 -0.00144
F13 0.00074 -0.00113 -0.00090
F14 -0.00045 -0.00002 0.00110
F15 -0.00288 -0.00007 0.00243
F16 -0.00048 0.00108 0.00121
F17 -0.00187 0.00131 0.00009
F18 -0.00050 0.00012 0.00008
F19 0.00028 0.00055 -0.00114
F20 0.00059 -0.00042 -0.00096
F21 -0.00156 0.00088 -0.00136
F22 0.00126 0.00067 -0.00147
F23 -0.00113 -0.00606 -0.00504
F24 0.00357 -0.00898 0.00039
F25 -0.02337 -0.01384 -0.01400
F26 0.09283 0.23743 0.24175
F27 0.00241 0.00067 0.00569
F28 -0.00033 0.00030 0.00047
F29 -0.00037 -0.00045 -0.00020
F30 0.00131 -0.00034 -0.00281
F31 -0.00122 -0.00184 -0.00148
F32 -0.00077 -0.00182 -0.00087
Si1 0.00594 -0.00048 -0.00725
Si2 0.00201 -0.00096 -0.00319
Sc1 -0.00059 -0.00076 0.00433
Sc2 -0.00038 0.00284 0.00439
Sc3 0.00187 -0.00445 0.01203
As1 -0.00118 -0.00049 0.00749
As2 0.00276 0.00388 0.00572
As3 -0.07666 -0.20600 -0.19778

F27 moved by 0.01500 0.00001 -0.00002; energy -48219.206638
F1 -0.00047 0.00013 0.00082
F2 0.00025 0.00002 -0.00008
F3 0.00007 -0.00009 -0.00049
F4 0.00030 -0.00035 -0.00027
F5 0.00003 0.00006 -0.00086
F6 -0.00044 0.00017 -0.00030
F7 -0.00001 0.00047 -0.00024
F8 -0.00210 0.00324 -0.00481
F9 0.00032 -0.00012 -0.00095
F10 0.00363 0.00050 -0.00007
F11 0.00069 -0.00017 -0.00103
F12 0.00038 0.00057 -0.00086
F13 0.00029 -0.00067 -0.00104
F14 0.00058 -0.00074 -0.00009
F15 0.00115 0.00014 0.00028
F16 0.00086 0.00006 -0.00044
F17 0.00320 -0.00139 0.00136
F18 0.00036 -0.00001 0.00005
F19 0.00045 0.00075 -0.00038
F20 0.00024 -0.00017 -0.00013
F21 -0.00003 -0.00008 -0.00001
F22 0.00000 0.00036 -0.00056
F23 -0.00682 0.00001 -0.00010
F24 0.02560 0.01281 -0.02512
F25 0.00318 -0.01971 0.01781
F26 -0.00301 0.01354 -0.00355
F27 -0.10432 -0.08046 0.09163
F28 0.00346 0.00028 -0.00176
F29 -0.00024 0.00013 0.00039
F30 0.00028 0.00030 -0.00050
F31 -0.00017 0.00172 -0.00128
F32 -0.00006 0.00020 0.00045
Si1 -0.00306 0.00127 0.00090
Si2 -0.00774 0.00080 0.00011
Sc1 -0.00081 -0.00022 0.00176
Sc2 0.00010 0.00081 0.00109
Sc3 0.00133 -0.00112 0.00191
As1 -0.00228 -0.00040 0.00275
As2 0.00097 -0.00199 0.00037
As3 0.08385 0.06937 -0.07679

F27 moved by -0.01500 -0.00001 0.00002; energy -48219.206642
F1 0.00044 -0.00026 0.00053
F2 -0.00017 -0.00040 -0.00009
F3 0.00018 -0.00008 0.00044
F4 -0.00025 -0.00031 -0.00051
F5 0.00060 -0.00039 0.00034
F6 -0.00009 0.00038 0.00005
F7 0.00005 0.00002 -0.00012
F8 0.00255 -0.00212 0.00310
F9 0.00052 -0.00015 -0.00087
F10 -0.00380 -0.00032 0.00110
F11 -0.00062 0.00025 0.00050
F12 0.00022 0.00090 -0.00051
F13 0.00047 -0.00025 -0.00034
F14 -0.00027 0.00031 -0.00009
F15 -0.00106 -0.00033 -0.00020
F16 -0.00055 -0.00024 -0.00049
F17 -0.00240 -0.00018 -0.00072
F18 -0.00085 -0.00027 0.00051
F19 0.00016 0.00064 -0.00015
F20 0.00000 -0.00005 0.00060
F21 0.00033 0.00010 -0.00041
F22 -0.00037 0.00010 -0.00016
F23 0.00652 -0.00048 -0.00118
F24 -0.02630 -0.01312 0.02581
F25 -0.00309 0.01963 -0.01760
F26 0.00307 -0.01311 0.00378
F27 0.10359 0.08209 -0.09271
F28 -0.00325 -0.00027 0.00236
F29 0.00045 -0.00023 -0.00004
F30 -0.00013 0.00022 0.00067
F31 -0.00010 -0.00202 0.00145
F32 0.00015 -0.00065 0.00074
Si1 0.00280 0.00089 0.00118
Si2 0.00670 0.00065 -0.00169
Sc1 0.00022 -0.00063 0.00016
Sc2 -0.00080 0.00044 0.00013
Sc3 -0.00058 0.00011 -0.00118
As1 -0.00020 -0.00105 0.00039
As2 -0.00166 0.00229 -0.00322
As3 -0.08250 -0.07209 0.07841

F27 moved by 0.00459 0.01428 -0.00001; energy -48219.205421
F1 -0.00041 0.00196 -0.00270
F2 -0.00022 0.00283 0.00041
F3 0.00007 -0.00022 -0.00058
F4 0.00024 -0.00053 -0.00063
F5 -0.00056 0.00059 -0.00253
F6 -0.00048 -0.00058 -0.00043
F7 0.00035 0.00116 -0.00040
F8 0.00161 0.00380 -0.00982
F9 0.00049 -0.00029 -0.00125
F10 0.00254 0.00003 0.00032
F11 0.00050 -0.00025 -0.00092
F12 0.00033 0.00055 -0.00104
F13 0.00014 -0.00016 -0.00082
F14 -0.00050 0.00089 0.00027
F15 0.00010 0.00078 0.00043
F16 -0.00032 0.00095 -0.00060
F17 0.00137 -0.00174 0.00062
F18 0.00005 0.00011 -0.00013
F19 0.00034 0.00051 -0.00060
F20 0.00010 -0.00003 -0.00021
F21 -0.00041 0.00049 -0.00118
F22 0.00027 0.00050 -0.00091
F23 -0.00237 -0.00485 0.00987
F24 0.00903 -0.00187 -0.01094
F25 -0.00729 0.00681 -0.01444
F26 0.01301 0.03049 -0.01041
F27 -0.10610 -0.24400 0.20864
F28 0.00166 -0.00058 -0.00060
F29 -0.00020 0.00122 -0.00039
F30 0.00100 0.00045 -0.00177
F31 0.00095 0.00457 -0.00324
F32 0.00011 0.00101 0.00011
Si1 0.00185 -0.00491 -0.00020
Si2 -0.00468 0.00177 0.00062
Sc1 -0.00021 -0.00133 0.00336
Sc2 -0.00039 0.00067 0.00012
Sc3 0.00065 -0.00192 0.00568
As1 -0.00186 0.00030 0.00360
As2 -0.00001 -0.00664 0.00493
As3 0.08927 0.20748 -0.17224

F27 moved by -0.00459 -0.01428 0.00001; energy -48219.205358
F1 0.00037 -0.00212 0.00400
F2 0.00026 -0.00316 -0.00055
F3 0.00019 0.00004 0.00053
F4 -0.00018 -0.00012 -0.00015
F5 0.00119 -0.00092 0.00202
F6 -0.00005 0.00113 0.00017
F7 -0.00031 -0.00068 0.00004
F8 -0.00119 -0.00266 0.00818
F9 0.00035 0.00002 -0.00057
F10 -0.00277 0.00010 0.00072
F11 -0.00042 0.00032 0.00039
F12 0.00027 0.00090 -0.00032
F13 0.00062 -0.00076 -0.00054
F14 0.00080 -0.00132 -0.00045
F15 -0.00002 -0.00094 -0.00036
F16 0.00063 -0.00113 -0.00032
F17 -0.00053 0.00017 0.00005
F18 -0.00054 -0.00042 0.00071
F19 0.00028 0.00090 0.00007
F20 0.00013 -0.00020 0.00069
F21 0.00072 -0.00047 0.00077
F22 -0.00065 -0.00004 0.00020
F23 0.00204 0.00435 -0.01119
F24 -0.00882 0.00217 0.01079
F25 0.00776 -0.00673 0.01476
F26 -0.01378 -0.03164 0.01096
F27 0.11151 0.25507 -0.22336
F28 -0.00152 0.00057 0.00128
F29 0.00041 -0.00131 0.00072
F30 -0.00084 0.00007 0.00194
F31 -0.00116 -0.00475 0.00330
F32 -0.00001 -0.00145 0.00108
Si1 -0.00205 0.00701 0.00227
Si2 0.00365 -0.00023 -0.00222
Sc1 -0.00038 0.00049 -0.00146
Sc2 -0.00031 0.00060 0.00110
Sc3 0.00011 0.00090 -0.00497
As1 -0.00064 -0.00175 -0.00047
As2 -0.00069 0.00697 -0.00770
As3 -0.09440 -0.21896 0.18789

F27 moved by 0.00470 0.00214 0.01408; energy -48219.206167
F1 0.00039 -0.00411 0.00659
F2 0.00037 -0.00014 -0.00105
F3 0.00050 -0.00015 0.00143
F4 0.00131 -0.00038 0.00114
F5 0.00169 -0.00106 0.00309
F6 -0.00057 -0.00125 0.00173
F7 0.00060 0.00136 0.00029
F8 -0.00192 -0.00244 0.00115
F9 0.00100 -0.00018 0.00040
F10 0.00011 -0.00015 -0.00124
F11 -0.00036 0.00014 0.00070
F12 0.00037 0.00091 0.00013
F13 -0.00081 0.00138 0.00021
F14 0.00056 -0.00089 -0.00097
F15 0.00060 -0.00007 -0.00132
F16 0.00069 -0.00063 -0.00105
F17 0.00256 -0.00118 0.00065
F18 -0.00021 -0.00088 0.00065
F19 0.00042 0.00060 0.00052
F20 -0.00116 0.00094 0.00217
F21 0.00053 -0.00037 0.00072
F22 -0.00048 0.00026 0.00032
F23 -0.00391 0.00383 0.04473
F24 -0.00431 -0.00431 -0.00457
F25 0.00551 -0.02149 0.01088
F26 0.00289 0.01305 -0.00918
F27 0.04359 0.12916 -0.21293
F28 -0.00193 -0.00028 0.00152
F29 0.00047 -0.00097 0.00046
F30 -0.00161 0.00031 0.00312
F31 -0.00042 -0.00213 0.00167
F32 0.00019 -0.00042 0.00141
Si1 -0.00267 0.00304 0.00536
Si2 -0.00035 0.00315 0.00075
Sc1 0.00052 -0.00128 -0.00287
Sc2 -0.00093 -0.00484 -0.00986
Sc3 0.00056 0.00113 -0.00413
As1 -0.00228 -0.00092 -0.00415
As2 -0.00066 0.00519 -0.00816
As3 -0.04085 -0.11391 0.16966

F27 moved by -0.00470 -0.00214 -0.01408; energy -48219.206171
F1 -0.00044 0.00412 -0.00549
F2 -0.00028 -0.00023 0.00087
F3 -0.00025 -0.00003 -0.00148
F4 -0.00124 -0.00027 -0.00192
F5 -0.00107 0.00073 -0.00360
F6 0.00003 0.00175 -0.00196
F7 -0.00054 -0.00084 -0.00066
F8 0.00233 0.00360 -0.00294
F9 -0.00015 -0.00009 -0.00221
F10 -0.00040 0.00030 0.00233
F11 0.00043 -0.00008 -0.00124
F12 0.00023 0.00056 -0.00149
F13 0.00155 -0.00227 -0.00159
F14 -0.00024 0.00045 0.00078
F15 -0.00049 -0.00011 0.00140
F16 -0.00037 0.00045 0.00009
F17 -0.00179 -0.00038 0.00001
F18 -0.00028 0.00059 -0.00007
F19 0.00020 0.00079 -0.00105
F20 0.00137 -0.00115 -0.00168
F21 -0.00023 0.00039 -0.00114
F22 0.00011 0.00020 -0.00103
F23 0.00338 -0.00407 -0.04374
F24 0.00476 0.00444 0.00408
F25 -0.00510 0.02099 -0.01066
F26 -0.00290 -0.01239 0.00944
F27 -0.04044 -0.12309 0.20906
F28 0.00211 0.00030 -0.00085
F29 -0.00026 0.00088 -0.00011
F30 0.00177 0.00022 -0.00293
F31 0.00017 0.00182 -0.00147
F32 -0.00010 -0.00004 -0.00021
Si1 0.00235 -0.00088 -0.00324
Si2 -0.00062 -0.00170 -0.00247
Sc1 -0.00110 0.00041 0.00479
Sc2 0.00022 0.00597 0.01091
Sc3 0.00021 -0.00213 0.00489
As1 -0.00023 -0.00051 0.00730
As2 -0.00007 -0.00491 0.00525
As3 0.03739 0.10623 -0.16601

F28 moved by 0.01500 0.00001 -0.00002; energy -48219.204629
F1 0.00376 -0.00276 0.00102
F2 0.00031 -0.00035 0.00008
F3 0.00314 0.00097 0.00408
F4 0.00034 -0.00042 -0.00023
F5 0.00087 -0.00052 -0.00011
F6 -0.00038 0.00031 -0.00006
F7 0.00004 0.00021 -0.00013
F8 0.00043 0.00039 -0.00051
F9 0.00196 -0.00067 -0.00106
F10 -0.00435 0.00522 0.00573
F11 -0.00025 0.00019 0.00068
F12 0.00052 0.00038 -0.00012
F13 0.00030 -0.00045 -0.00049
F14 0.00032 0.00004 0.00021
F15 -0.00025 -0.00091 0.00082
F16 0.00017 -0.00004 0.00012
F17 0.03654 0.00734 0.01233
F18 0.00247 0.01533 0.00139
F19 0.00095 0.00142 0.00031
F20 -0.00093 -0.00005 -0.00060
F21 0.00031 -0.00003 -0.00003
F22 -0.00035 0.00039 -0.00047
F23 0.00007 -0.00032 -0.00091
F24 0.00215 -0.00025 0.00021
F25 0.00009 0.00037 -0.00042
F26 0.00089 0.00052 0.00023
F27 0.00329 0.00070 -0.00302
F28 -0.37555 -0.23246 -0.15534
F29 0.00167 -0.00038 -0.00066
F30 0.00015 -0.00054 0.00046
F31 0.00096 -0.00237 0.00016
F32 0.00040 -0.00110 0.00054
Si1 -0.00038 0.00121 -0.00020
Si2 0.33495 0.20509 0.13631
Sc1 0.00095 -0.00021 -0.00020
Sc2 -0.00018 0.00110 0.00075
Sc3 0.00011 -0.00089 0.00030
As1 -0.00493 -0.00032 -0.00236
As2 -0.00536 0.00612 -0.00125
As3 -0.00518 -0.00226 0.00241

F28 moved by -0.01500 -0.00001 0.00002; energy -48219.204721
F1 -0.00389 0.00275 0.00030
F2 -0.00024 -0.00002 -0.00025
F3 -0.00295 -0.00119 -0.00424
F4 -0.00029 -0.00023 -0.00055
F5 -0.00025 0.00020 -0.00041
F6 -0.00015 0.00023 -0.00018
F7 0.00000 0.00028 -0.00023
F8 -0.00001 0.00073 -0.00116
F9 -0.00114 0.00040 -0.00076
F10 0.00380 -0.00518 -0.00485
F11 0.00033 -0.00012 -0.00122
F12 0.00009 0.00110 -0.00125
F13 0.00046 -0.00045 -0.00087
F14 -0.00001 -0.00048 -0.00040
F15 0.00034 0.00074 -0.00076
F16 0.00014 -0.00014 -0.00107
F17 -0.03433 -0.00867 -0.01121
F18 -0.00313 -0.01549 -0.00077
F19 -0.00034 -0.00004 -0.00085
F20 0.00115 -0.00018 0.00112
F21 0.00000 0.00005 -0.00039
F22 -0.00003 0.00007 -0.00023
F23 -0.00040 -0.00013 -0.00002
F24 -0.00178 0.00030 -0.00044
F25 0.00006 -0.00029 0.00049
F26 -0.00097 0.00001 0.00008
F27 -0.00342 -0.00049 0.00371
F28 0.35697 0.21483 0.14409
F29 -0.00146 0.00029 0.00102
F30 0.00002 0.00107 -0.00028
F31 -0.00121 0.00204 0.00006
F32 -0.00031 0.00064 0.00066
Si1 0.00012 0.00093 0.00233
Si2 -0.31790 -0.18627 -0.12630
Sc1 -0.00156 -0.00062 0.00208
Sc2 -0.00050 0.00009 0.00036
Sc3 0.00065 -0.00012 0.00039
As1 0.00246 -0.00113 0.00554
As2 0.00462 -0.00589 -0.00167
As3 0.00510 0.00040 -0.00190

F28 moved by 0.00459 0.01428 -0.00001; energy -48219.204741
F1 -0.00008 -0.00140 0.00027
F2 -0.00019 0.00052 -0.00015
F3 0.00323 0.00055 0.00422
F4 0.00030 -0.00045 -0.00001
F5 0.00058 0.00018 -0.00072
F6 -0.00040 0.00054 0.00032
F7 0.00002 0.00013 -0.00016
F8 0.00041 0.00057 -0.00092
F9 0.00153 -0.00064 -0.00061
F10 0.00850 0.00130 0.01498
F11 -0.00014 0.00011 0.00068
F12 0.00019 -0.00026 -0.00016
F13 0.00042 -0.00062 -0.00074
F14 0.00080 0.00085 -0.00006
F15 -0.00080 0.00173 -0.00209
F16 0.00023 0.00025 -0.00090
F17 0.00362 -0.00804 0.00278
F18 0.02516 0.02599 0.00060
F19 0.00096 0.00189 0.00032
F20 0.00002 -0.00131 -0.00115
F21 0.00015 0.00010 -0.00029
F22 -0.00008 0.00059 -0.00081
F23 -0.00005 -0.00049 -0.00072
F24 0.00125 -0.00041 -0.00009
F25 0.00041 -0.00005 -0.00042
F26 0.00044 0.00020 -0.00017
F27 0.00126 -0.00036 -0.00103
F28 -0.33603 -0.27052 -0.15286
F29 0.00088 0.00065 -0.00020
F30 -0.00058 0.00043 -0.00084
F31 -0.00277 0.00151 -0.00093
F32 -0.00016 0.00139 0.00003
Si1 -0.00047 -0.00243 0.00276
Si2 0.29696 0.24886 0.13424
Sc1 0.00049 -0.00027 0.00263
Sc2 -0.00037 0.00201 0.00002
Sc3 0.00007 -0.00181 0.00093
As1 -0.00420 0.00007 -0.00304
As2 0.00174 -0.00113 0.00169
As3 -0.00329 -0.00021 0.00256

F28 moved by -0.00459 -0.01428 0.00001; energy -48219.204829
F1 0.00009 0.00124 0.00108
F2 0.00027 -0.00091 -0.00002
F3 -0.00305 -0.00074 -0.00437
F4 -0.00025 -0.00020 -0.00076
F5 0.00007 -0.00053 0.00023
F6 -0.00013 0.00000 -0.00056
F7 0.00002 0.00035 -0.00021
F8 0.00001 0.00055 -0.00077
F9 -0.00071 0.00038 -0.00120
F10 -0.00872 -0.00131 -0.01374
F11 0.00022 -0.00004 -0.00123
F12 0.00042 0.00175 -0.00120
F13 0.00034 -0.00029 -0.00062
F14 -0.00048 -0.00130 -0.00012
F15 0.00092 -0.00192 0.00219
F16 0.00008 -0.00044 -0.00003
F17 -0.00314 0.00631 -0.00218
F18 -0.02471 -0.02531 -0.00007
F19 -0.00035 -0.00051 -0.00085
F20 0.00019 0.00108 0.00167
F21 0.00015 -0.00008 -0.00013
F22 -0.00030 -0.00014 0.00009
F23 -0.00028 0.00004 -0.00025
F24 -0.00087 0.00047 -0.00017
F25 -0.00029 0.00015 0.00048
F26 -0.00053 0.00034 0.00047
F27 -0.00132 0.00059 0.00159
F28 0.31398 0.25913 0.14229
F29 -0.00063 -0.00076 0.00054
F30 0.00073 0.00009 0.00105
F31 0.00250 -0.00185 0.00113
F32 0.00027 -0.00185 0.00117
Si1 0.00018 0.00460 -0.00067
Si2 -0.27635 -0.23662 -0.12464
Sc1 -0.00108 -0.00055 -0.00076
Sc2 -0.00032 -0.00083 0.00111
Sc3 0.00068 0.00081 -0.00021
As1 0.00174 -0.00155 0.00622
As2 -0.00255 0.00158 -0.00461
As3 0.00324 -0.00174 -0.00195

F28 moved by 0.00470 0.00214 0.01408; energy -48219.205267
F1 0.00199 -0.00208 -0.00007
F2 0.00037 -0.00045 0.00043
F3 0.00430 0.00156 0.00521
F4 0.00044 -0.00037 0.00090
F5 0.00052 -0.00029 -0.00038
F6 -0.00040 0.00096 0.00081
F7 -0.00032 -0.00012 0.00060
F8 0.00016 -0.00038 0.00138
F9 0.00121 -0.00038 -0.00030
F10 0.01895 0.02214 0.02210
F11 -0.00025 0.00028 0.00119
F12 0.00062 0.00043 0.00023
F13 0.00061 -0.00053 0.00120
F14 0.00078 0.00027 0.00058
F15 0.00050 -0.00196 0.00149
F16 0.00025 -0.00009 0.00140
F17 0.01519 0.00189 -0.00542
F18 -0.00182 -0.00127 -0.00845
F19 0.00096 0.00160 0.00071
F20 -0.00180 -0.00190 0.00589
F21 0.00066 -0.00017 0.00062
F22 -0.00067 0.00005 0.00014
F23 0.00031 0.00100 0.00195
F24 0.00160 -0.00062 0.00060
F25 -0.00065 0.00006 0.00045
F26 0.00022 -0.00014 0.00008
F27 -0.00088 -0.00010 0.00106
F28 -0.29505 -0.20577 -0.17832
F29 0.00088 -0.00026 -0.00129
F30 0.00097 -0.00077 -0.00057
F31 -0.00119 -0.00017 -0.00176
F32 0.00014 0.00011 -0.00027
Si1 -0.00126 0.00196 -0.00212
Si2 0.25979 0.18234 0.16478
Sc1 -0.00107 0.00196 -0.00320
Sc2 0.00151 -0.00044 -0.00539
Sc3 0.00048 -0.00095 -0.00235
As1 -0.00467 -0.00087 -0.00538
As2 -0.00229 0.00314 0.00444
As3 -0.00108 0.00035 -0.00299

F28 moved by -0.00470 -0.00214 -0.01408; energy -48219.205306
F1 -0.00204 0.00198 0.00144
F2 -0.00029 0.00008 -0.00061
F3 -0.00423 -0.00185 -0.00544
F4 -0.00038 -0.00029 -0.00167
F5 0.00012 -0.00004 -0.00010
F6 -0.00013 -0.00044 -0.00106
F7 0.00037 0.00062 -0.00096
F8 0.00026 0.00150 -0.00308
F9 -0.00039 0.00011 -0.00151
F10 -0.01862 -0.02116 -0.02020
F11 0.00032 -0.00021 -0.00173
F12 -0.00003 0.00105 -0.00159
F13 0.00014 -0.00037 -0.00258
F14 -0.00046 -0.00069 -0.00077
F15 -0.00039 0.00177 -0.00142
F16 0.00007 -0.00009 -0.00235
F17 -0.01433 -0.00345 0.00586
F18 0.00108 0.00067 0.00894
F19 -0.00035 -0.00023 -0.00124
F20 0.00208 0.00173 -0.00552
F21 -0.00036 0.00019 -0.00103
F22 0.00031 0.00041 -0.00084
F23 -0.00064 -0.00147 -0.00294
F24 -0.00120 0.00067 -0.00087
F25 0.00078 0.00004 -0.00041
F26 -0.00030 0.00068 0.00020
F27 0.00081 0.00032 -0.00050
F28 0.27937 0.19381 0.17560
F29 -0.00067 0.00015 0.00164
F30 -0.00084 0.00131 0.00079
F31 0.00095 -0.00020 0.00198
F32 -0.00004 -0.00058 0.00149
Si1 0.00098 0.00017 0.00427
Si2 -0.24519 -0.16933 -0.16329
Sc1 0.00048 -0.00285 0.00509
Sc2 -0.00223 0.00166 0.00656
Sc3 0.00027 -0.00004 0.00305
As1 0.00222 -0.00058 0.00855
As2 0.00156 -0.00280 -0.00745
As3 0.00098 -0.00225 0.00368

F29 moved by 0.01500 0.00001 -0.00002; energy -48219.205145
F1 0.00100 -0.00899 -0.00938
F2 -0.00212 0.00035 -0.00020
F3 0.00056 -0.00027 -0.00047
F4 -0.00022 -0.00022 -0.00113
F5 -0.00480 0.00021 0.00262
F6 -0.00056 0.00026 -0.00051
F7 -0.00009 0.00035 -0.00051
F8 0.00016 0.00085 -0.00154
F9 0.00027 0.00003 -0.00178
F10 0.00143 0.00020 0.00034
F11 0.00047 -0.00009 -0.00080
F12 0.00038 0.00041 -0.00127
F13 0.00040 -0.00065 -0.00176
F14 0.00118 -0.00122 -0.00476
F15 -0.00121 -0.00279 -0.00247
F16 -0.00017 -0.00045 -0.00256
F17 0.00021 0.00080 0.00085
F18 0.01091 0.00608 0.00251
F19 0.00077 0.00106 -0.00104
F20 0.00057 -0.00028 0.00024
F21 -0.00017 0.00006 -0.00095
F22 0.00035 0.00037 -0.00042
F23 -0.00037 -0.00060 -0.00110
F24 -0.00072 0.00042 -0.00021
F25 0.00093 -0.00041 0.00004
F26 -0.00005 0.00055 0.00062
F27 -0.00038 -0.00010 0.00083
F28 0.00163 0.00028 0.00060
F29 -0.30605 0.04359 0.18811
F30 0.00603 -0.00183 -0.00906
F31 0.03516 -0.00827 -0.00456
F32 0.01245 0.01112 -0.01779
Si1 0.00461 0.00576 0.01415
Si2 -0.00807 -0.00420 -0.00010
Sc1 -0.00270 0.00051 0.00573
Sc2 0.00041 0.00008 0.00209
Sc3 0.00133 -0.00053 0.00165
As1 -0.00247 -0.00074 0.00469
As2 0.24848 -0.04051 -0.16074
As3 0.00047 -0.00118 0.00004

F29 moved by -0.01500 -0.00001 0.00002; energy -48219.205219
F1 -0.00124 0.00866 0.01067
F2 0.00220 -0.00074 -0.00003
F3 -0.00030 0.00009 0.00042
F4 0.00028 -0.00043 0.00037
F5 0.00537 -0.00055 -0.00286
F6 0.00002 0.00025 0.00026
F7 0.00014 0.00015 0.00015
F8 0.00026 0.00026 -0.00012
F9 0.00057 -0.00030 -0.00003
F10 -0.00171 -0.00008 0.00073
F11 -0.00040 0.00016 0.00027
F12 0.00022 0.00106 -0.00008
F13 0.00036 -0.00025 0.00038
F14 -0.00086 0.00080 0.00467
F15 0.00135 0.00258 0.00251
F16 0.00050 0.00026 0.00162
F17 0.00063 -0.00238 -0.00018
F18 -0.01176 -0.00663 -0.00208
F19 -0.00015 0.00034 0.00050
F20 -0.00035 0.00006 0.00022
F21 0.00046 -0.00004 0.00054
F22 -0.00071 0.00009 -0.00029
F23 0.00004 0.00014 0.00014
F24 0.00111 -0.00037 -0.00004
F25 -0.00081 0.00051 0.00002
F26 -0.00004 -0.00001 -0.00032
F27 0.00031 0.00032 -0.00025
F28 -0.00150 -0.00030 0.00008
F29 0.29075 -0.03977 -0.17248
F30 -0.00589 0.00234 0.00920
F31 -0.03368 0.00754 0.00480
F32 -0.01214 -0.01101 0.01850
Si1 -0.00508 -0.00359 -0.01200
Si2 0.00706 0.00584 -0.00155
Sc1 0.00212 -0.00137 -0.00382
Sc2 -0.00112 0.00113 -0.00093
Sc3 -0.00060 -0.00045 -0.00103
As1 -0.00002 -0.00072 -0.00156
As2 -0.23483 0.03715 0.14303
As3 -0.00053 -0.00073 0.00055

F29 moved by 0.00459 0.01428 -0.00001; energy -48219.206842
F1 -0.02036 0.01887 0.01991
F2 0.00022 -0.00089 0.00156
F3 0.00028 0.00055 0.00012
F4 0.00002 -0.00013 -0.00043
F5 -0.00117 -0.00552 0.00245
F6 -0.00039 0.00036 -0.00053
F7 0.00006 0.00021 -0.00009
F8 0.00020 0.00065 -0.00079
F9 0.00061 0.00051 -0.00088
F10 0.00034 0.00025 -0.00003
F11 0.00009 0.00024 -0.00026
F12 0.00031 0.00111 -0.00032
F13 0.00036 -0.00061 -0.00057
F14 -0.00017 -0.00102 -0.00038
F15 -0.00091 0.00343 0.00487
F16 0.00002 -0.00027 0.00015
F17 0.00112 0.00091 0.00029
F18 0.00693 0.00287 0.00170
F19 0.00075 0.00116 -0.00069
F20 0.00014 -0.00002 0.00059
F21 0.00005 -0.00014 -0.00018
F22 -0.00008 0.00011 -0.00027
F23 -0.00023 -0.00030 -0.00097
F24 0.00028 0.00048 -0.00033
F25 -0.00018 0.00049 -0.00014
F26 0.00022 0.00111 0.00048
F27 0.00003 0.00125 -0.00072
F28 0.00023 0.00090 0.00020
F29 -0.05096 -0.06469 0.01581
F30 0.00016 -0.00318 -0.00073
F31 0.00392 -0.00940 -0.00057
F32 0.02705 0.01180 -0.02417
Si1 0.00196 0.00393 -0.00197
Si2 -0.00418 -0.00329 0.00104
Sc1 -0.00041 0.00056 0.00072
Sc2 -0.00032 -0.00001 0.00066
Sc3 0.00057 0.00036 0.00018
As1 -0.00219 -0.00339 0.00142
As2 0.03596 0.04455 -0.01890
As3 -0.00031 -0.00382 0.00172

F29 moved by -0.00459 -0.01428 0.00001; energy -48219.206839
F1 0.02079 -0.01945 -0.01898
F2 -0.00013 0.00050 -0.00173
F3 -0.00003 -0.00073 -0.00016
F4 0.00004 -0.00052 -0.00033
F5 0.00178 0.00520 -0.00272
F6 -0.00014 0.00016 0.00029
F7 -0.00001 0.00030 -0.00027
F8 0.00022 0.00046 -0.00087
F9 0.00024 -0.00078 -0.00093
F10 -0.00063 -0.00010 0.00108
F11 -0.00002 -0.00017 -0.00027
F12 0.00029 0.00036 -0.00103
F13 0.00040 -0.00029 -0.00079
F14 0.00048 0.00059 0.00022
F15 0.00098 -0.00349 -0.00465
F16 0.00030 0.00008 -0.00107
F17 -0.00032 -0.00249 0.00037
F18 -0.00766 -0.00322 -0.00119
F19 -0.00013 0.00023 0.00016
F20 0.00008 -0.00020 -0.00011
F21 0.00025 0.00016 -0.00022
F22 -0.00029 0.00035 -0.00044
F23 -0.00010 -0.00015 0.00002
F24 0.00012 -0.00043 0.00008
F25 0.00030 -0.00039 0.00020
F26 -0.00031 -0.00058 -0.00019
F27 -0.00009 -0.00105 0.00130
F28 -0.00010 -0.00089 0.00048
F29 0.05246 0.06472 -0.01599
F30 -0.00006 0.00371 0.00099
F31 -0.00438 0.00902 0.00084
F32 -0.02619 -0.01183 0.02463
Si1 -0.00229 -0.00182 0.00401
Si2 0.00328 0.00477 -0.00268
Sc1 -0.00016 -0.00142 0.00114
Sc2 -0.00039 0.00121 0.00046
Sc3 0.00016 -0.00134 0.00043
As1 -0.00030 0.00194 0.00169
As2 -0.03866 -0.04434 0.01735
As3 0.00023 0.00193 -0.00114

F29 moved by 0.00470 0.00214 0.01408; energy -48219.206572
F1 -0.01492 0.01319 0.00467
F2 0.00253 0.00168 0.00861
F3 -0.00003 0.00014 0.00045
F4 0.00033 -0.00033 0.00068
F5 -0.00317 -0.00021 0.03644
F6 -0.00044 -0.00151 0.00102
F7 0.00076 0.00142 0.00130
F8 0.00024 -0.00083 0.00302
F9 0.00038 0.00005 -0.00008
F10 -0.00015 -0.00038 -0.00072
F11 -0.00028 0.00017 0.00047
F12 0.00015 0.00128 -0.00001
F13 0.00039 -0.00047 0.00136
F14 -0.00215 0.00061 0.00424
F15 -0.00090 0.00629 0.00479
F16 -0.00025 0.00075 0.00315
F17 0.00073 -0.00087 -0.00093
F18 0.00491 0.00256 -0.00101
F19 0.00009 0.00047 0.00030
F20 0.00005 0.00016 0.00085
F21 -0.00144 0.00030 0.00157
F22 0.00136 0.00052 0.00059
F23 0.00013 0.00044 0.00153
F24 0.00071 -0.00021 0.00048
F25 -0.00046 0.00032 0.00070
F26 0.00017 0.00067 0.00061
F27 0.00009 -0.00040 0.00059
F28 -0.00028 0.00012 -0.00080
F29 0.07997 -0.03717 -0.14187
F30 -0.00376 0.00048 0.00156
F31 0.01703 -0.00491 -0.00861
F32 -0.01035 -0.00429 -0.00168
Si1 0.00358 -0.00573 -0.01421
Si2 -0.00033 0.00129 0.00526
Sc1 0.00119 -0.00142 -0.00371
Sc2 -0.00132 0.00100 -0.00338
Sc3 -0.00223 0.00174 -0.01233
As1 -0.00065 -0.00155 -0.00199
As2 -0.07152 0.02509 0.11106
As3 -0.00013 -0.00046 -0.00396

F29 moved by -0.00470 -0.00214 -0.01408; energy -48219.206567
F1 0.01504 -0.01353 -0.00315
F2 -0.00229 -0.00200 -0.00842
F3 0.00029 -0.00032 -0.00047
F4 -0.00026 -0.00033 -0.00143
F5 0.00398 -0.00016 -0.03842
F6 -0.00009 0.00206 -0.00125
F7 -0.00072 -0.00094 -0.00165
F8 0.00018 0.00195 -0.00471
F9 0.00046 -0.00033 -0.00171
F10 -0.00014 0.00053 0.00175
F11 0.00034 -0.00009 -0.00098
F12 0.00044 0.00018 -0.00133
F13 0.00036 -0.00043 -0.00270
F14 0.00238 -0.00103 -0.00430
F15 0.00097 -0.00625 -0.00461
F16 0.00056 -0.00092 -0.00405
F17 0.00010 -0.00068 0.00158
F18 -0.00553 -0.00290 0.00158
F19 0.00052 0.00093 -0.00081
F20 0.00017 -0.00038 -0.00035
F21 0.00177 -0.00029 -0.00198
F22 -0.00176 -0.00007 -0.00128
F23 -0.00046 -0.00089 -0.00248
F24 -0.00031 0.00027 -0.00073
F25 0.00058 -0.00021 -0.00064
F26 -0.00025 -0.00014 -0.00032
F27 -0.00015 0.00060 -0.00002
F28 0.00042 -0.00009 0.00147
F29 -0.08299 0.03743 0.14300
F30 0.00383 0.00007 -0.00123
F31 -0.01731 0.00454 0.00875
F32 0.01035 0.00382 0.00313
Si1 -0.00379 0.00776 0.01610
Si2 -0.00064 0.00013 -0.00681
Sc1 -0.00175 0.00057 0.00549
Sc2 0.00061 0.00022 0.00446
Sc3 0.00300 -0.00278 0.01308
As1 -0.00183 0.00010 0.00503
As2 0.07389 -0.02496 -0.11419
As3 0.00005 -0.00146 0.00460

F30 moved by 0.01500 0.00001 -0.00002; energy -48219.206345
F1 0.02208 0.01779 -0.02067
F2 0.00060 -0.00044 -0.00196
F3 0.00020 0.00047 0.00168
F4 -0.00014 0.00028 -0.00068
F5 0.03645 -0.00834 0.01357
F6 -0.00037 -0.00250 0.00114
F7 0.00190 0.00164 0.00016
F8 0.00043 0.00071 -0.00168
F9 -0.00001 0.00054 0.00109
F10 -0.00022 -0.00017 0.00066
F11 -0.00003 0.00047 -0.00002
F12 -0.00167 0.00125 0.00179
F13 0.00537 -0.00931 -0.00653
F14 0.00010 -0.00032 -0.00158
F15 0.00025 0.00007 -0.00179
F16 0.00041 0.00024 -0.00508
F17 0.00274 -0.00212 0.00009
F18 0.00502 -0.00332 0.00596
F19 -0.00027 0.00818 -0.00165
F20 0.01035 -0.01136 -0.00455
F21 -0.00734 0.00204 0.00204
F22 0.01308 0.00430 -0.00283
F23 -0.00048 -0.00237 -0.00365
F24 0.00047 -0.00016 -0.00116
F25 -0.00042 0.00019 -0.00106
F26 -0.00022 -0.00013 -0.00105
F27 0.00017 0.00101 -0.00172
F28 0.00013 -0.00070 0.00139
F29 0.00609 -0.00185 -0.00557
F30 -0.14249 0.01393 0.08818
F31 -0.00492 -0.00040 -0.00365
F32 0.00705 -0.01715 -0.01139
Si1 -0.00090 0.00177 0.00982
Si2 -0.00334 0.00510 -0.00480
Sc1 0.00817 0.00228 -0.00838
Sc2 -0.00682 0.00696 0.00311
Sc3 -0.00633 0.00081 -0.01272
As1 0.00004 -0.00554 -0.00282
As2 0.05464 -0.00335 -0.03141
As3 0.00027 -0.00047 0.00771

F30 moved by -0.01500 -0.00001 0.00002; energy -48219.206312
F1 -0.02252 -0.01870 0.02264
F2 -0.00051 0.00006 0.00178
F3 0.00005 -0.00064 -0.00173
F4 0.00022 -0.00094 -0.00008
F5 -0.03748 0.00835 -0.01440
F6 -0.00015 0.00305 -0.00138
F7 -0.00184 -0.00117 -0.00053
F8 -0.00001 0.00042 -0.00003
F9 0.00088 -0.00082 -0.00290
F10 -0.00008 0.00032 0.00040
F11 0.00008 -0.00038 -0.00050
F12 0.00233 0.00032 -0.00311
F13 -0.00458 0.00838 0.00515
F14 0.00021 -0.00012 0.00140
F15 -0.00016 -0.00026 0.00186
F16 -0.00010 -0.00042 0.00411
F17 -0.00192 0.00055 0.00058
F18 -0.00536 0.00295 -0.00523
F19 0.00083 -0.00689 0.00117
F20 -0.01000 0.01093 0.00491
F21 0.00769 -0.00203 -0.00240
F22 -0.01335 -0.00381 0.00200
F23 0.00014 0.00191 0.00268
F24 -0.00009 0.00021 0.00090
F25 0.00056 -0.00010 0.00112
F26 0.00013 0.00065 0.00134
F27 -0.00024 -0.00080 0.00230
F28 0.00000 0.00071 -0.00071
F29 -0.00584 0.00176 0.00594
F30 0.14877 -0.01419 -0.09336
F31 0.00482 0.00003 0.00361
F32 -0.00680 0.01703 0.01272
Si1 0.00062 0.00040 -0.00769
Si2 0.00242 -0.00360 0.00314
Sc1 -0.00863 -0.00318 0.00972
Sc2 0.00608 -0.00572 -0.00193
Sc3 0.00695 -0.00182 0.01359
As1 -0.00255 0.00405 0.00595
As2 -0.06022 0.00493 0.03404
As3 -0.00035 -0.00142 -0.00708

F30 moved by 0.00459 0.01428 -0.00001; energy -48219.206815
F1 0.02778 0.01283 -0.02223
F2 0.00004 -0.00026 -0.00011
F3 0.00061 0.00149 0.00009
F4 0.00018 0.00155 -0.00082
F5 0.00451 -0.00612 0.00112
F6 -0.00050 0.00058 -0.00036
F7 0.00020 -0.00002 -0.00001
F8 0.00024 0.00059 -0.00088
F9 0.00054 0.00136 -0.00068
F10 -0.00018 -0.00015 0.00036
F11 0.00060 0.00163 -0.00032
F12 0.00464 0.01109 0.00483
F13 0.00115 -0.00200 -0.00144
F14 0.00011 -0.00030 -0.00013
F15 -0.00001 -0.00011 0.00009
F16 0.00012 -0.00022 -0.00045
F17 0.00089 -0.00041 0.00017
F18 0.00000 -0.00140 0.00071
F19 0.00334 0.01558 -0.00807
F20 -0.00332 0.00153 0.00290
F21 -0.00035 -0.00133 -0.00034
F22 0.00166 -0.00019 -0.00195
F23 -0.00013 -0.00026 -0.00070
F24 0.00028 0.00017 -0.00025
F25 -0.00002 0.00025 -0.00011
F26 0.00006 0.00063 0.00026
F27 0.00007 0.00056 -0.00031
F28 -0.00068 0.00021 -0.00019
F29 -0.00003 -0.00341 -0.00031
F30 -0.03066 -0.07532 0.00816
F31 -0.00228 -0.00619 0.00244
F32 -0.01940 0.01860 0.01725
Si1 0.00000 0.00134 0.00115
Si2 0.00023 0.00173 0.00003
Sc1 -0.00036 0.00467 0.00512
Sc2 -0.00008 -0.00052 -0.00043
Sc3 -0.00036 0.00103 -0.00048
As1 -0.00566 -0.01474 0.00149
As2 0.01710 0.03768 -0.00684
As3 -0.00030 -0.00214 0.00122

F30 moved by -0.00459 -0.01428 0.00001; energy -48219.206807
F1 -0.02873 -0.01348 0.02435
F2 0.00004 -0.00012 -0.00006
F3 -0.00034 -0.00167 -0.00013
F4 -0.00015 -0.00219 0.00002
F5 -0.00372 0.00579 -0.00159
F6 -0.00003 -0.00006 0.00012
F7 -0.00015 0.00053 -0.00035
F8 0.00018 0.00053 -0.00079
F9 0.00028 -0.00162 -0.00112
F10 -0.00011 0.00030 0.00070
F11 -0.00050 -0.00157 -0.00022
F12 -0.00416 -0.00988 -0.00641
F13 -0.00039 0.00111 0.00007
F14 0.00021 -0.00014 -0.00006
F15 0.00011 -0.00008 -0.00002
F16 0.00020 0.00003 -0.00049
F17 -0.00007 -0.00115 0.00049
F18 -0.00051 0.00110 -0.00014
F19 -0.00266 -0.01378 0.00722
F20 0.00359 -0.00176 -0.00244
F21 0.00066 0.00135 -0.00003
F22 -0.00200 0.00064 0.00122
F23 -0.00021 -0.00020 -0.00027
F24 0.00011 -0.00012 -0.00001
F25 0.00014 -0.00015 0.00016
F26 -0.00015 -0.00010 0.00003
F27 -0.00014 -0.00035 0.00090
F28 0.00082 -0.00020 0.00089
F29 0.00029 0.00331 0.00063
F30 0.03172 0.07554 -0.00876
F31 0.00209 0.00580 -0.00239
F32 0.01899 -0.01856 -0.01566
Si1 -0.00028 0.00082 0.00097
Si2 -0.00121 -0.00027 -0.00168
Sc1 -0.00047 -0.00534 -0.00233
Sc2 -0.00061 0.00172 0.00159
Sc3 0.00109 -0.00201 0.00112
As1 0.00317 0.01328 0.00160
As2 -0.01731 -0.03730 0.00348
As3 0.00023 0.00025 -0.00061

F30 moved by 0.00470 0.00214 0.01408; energy -48219.206301
F1 -0.01445 -0.00963 0.00017
F2 -0.00119 0.00048 0.00289
F3 -0.00068 0.00049 -0.00381
F4 0.00141 -0.00038 0.00069
F5 0.00588 -0.00188 -0.01427
F6 -0.00027 0.00055 -0.00104
F7 -0.00033 0.00046 0.00009
F8 0.00021 -0.00101 0.00323
F9 0.00161 -0.00036 -0.00344
F10 0.00031 -0.00058 0.00196
F11 -0.00064 0.00080 -0.00027
F12 0.00679 0.01441 0.00209
F13 -0.00518 0.01072 0.00687
F14 0.00016 0.00003 0.00226
F15 -0.00025 -0.00045 0.00265
F16 -0.00052 -0.00021 0.00600
F17 -0.00019 -0.00103 0.00077
F18 0.00387 -0.00251 0.00164
F19 -0.00175 -0.01022 0.00068
F20 -0.00677 0.00702 -0.00112
F21 0.01152 -0.00388 0.00934
F22 -0.00950 -0.00389 -0.00120
F23 0.00024 0.00231 0.00403
F24 -0.00010 0.00014 0.00172
F25 0.00074 -0.00029 0.00209
F26 0.00028 0.00120 0.00247
F27 -0.00051 -0.00123 0.00311
F28 0.00032 -0.00119 -0.00010
F29 -0.00688 0.00086 0.00248
F30 0.04142 -0.02632 -0.16880
F31 -0.01068 0.00219 0.04192
F32 -0.01652 0.01941 0.00498
Si1 0.00172 -0.00035 -0.01185
Si2 -0.00181 0.00494 -0.00183
Sc1 -0.01684 0.00131 0.06082
Sc2 0.00457 -0.00519 -0.00065
Sc3 -0.00252 0.00219 0.00412
As1 -0.00370 -0.00348 0.01003
As2 0.02054 0.00543 0.04210
As3 -0.00032 -0.00087 -0.01289

F30 moved by -0.00470 -0.00214 -0.01408; energy -48219.206289
F1 0.01464 0.00956 0.00079
F2 0.00127 -0.00086 -0.00310
F3 0.00094 -0.00068 0.00382
F4 -0.00136 -0.00029 -0.00145
F5 -0.00501 0.00150 0.01407
F6 -0.00026 -0.00004 0.00084
F7 0.00039 0.00004 -0.00043
F8 0.00020 0.00214 -0.00493
F9 -0.00078 0.00008 0.00167
F10 -0.00059 0.00072 -0.00095
F11 0.00071 -0.00075 -0.00025
F12 -0.00635 -0.01330 -0.00354
F13 0.00606 -0.01193 -0.00842
F14 0.00015 -0.00047 -0.00248
F15 0.00035 0.00028 -0.00262
F16 0.00084 0.00004 -0.00704
F17 0.00103 -0.00052 -0.00012
F18 -0.00425 0.00220 -0.00104
F19 0.00239 0.01170 -0.00114
F20 0.00706 -0.00732 0.00172
F21 -0.01160 0.00403 -0.01014
F22 0.00934 0.00446 0.00059
F23 -0.00057 -0.00280 -0.00503
F24 0.00048 -0.00008 -0.00199
F25 -0.00062 0.00040 -0.00206
F26 -0.00036 -0.00068 -0.00220
F27 0.00044 0.00145 -0.00256
F28 -0.00018 0.00121 0.00077
F29 0.00713 -0.00099 -0.00222
F30 -0.04138 0.02692 0.17057
F31 0.01012 -0.00248 -0.03992
F32 0.01653 -0.01973 -0.00404
Si1 -0.00200 0.00250 0.01415
Si2 0.00081 -0.00349 0.00030
Sc1 0.01863 -0.00264 -0.06334
Sc2 -0.00539 0.00651 0.00172
Sc3 0.00329 -0.00320 -0.00372
As1 0.00125 0.00212 -0.00710
As2 -0.02359 -0.00457 -0.04282
As3 0.00025 -0.00104 0.01362

F31 moved by 0.01500 0.00001 -0.00002; energy -48219.205462
F1 0.00843 0.01093 0.01715
F2 -0.00043 -0.00040 -0.00202
F3 -0.00023 0.00026 0.00011
F4 0.00020 -0.00033 0.00033
F5 0.00396 -0.00117 0.00862
F6 -0.00019 -0.00034 0.00057
F7 0.00027 0.00058 0.00040
F8 0.00012 0.00001 0.00092
F9 0.00025 0.00012 0.00010
F10 0.00393 -0.00306 0.00191
F11 -0.00011 0.00010 0.00002
F12 -0.00006 0.00081 -0.00024
F13 0.00038 -0.00053 -0.00052
F14 0.00064 -0.00017 -0.00072
F15 0.00001 -0.00073 -0.00076
F16 0.00010 -0.00003 -0.00031
F17 0.00279 -0.00220 -0.00022
F18 0.01085 -0.00376 -0.00315
F19 0.00006 0.00089 0.00005
F20 0.00032 -0.00037 -0.00015
F21 -0.00047 0.00016 0.00018
F22 0.00059 0.00046 -0.00028
F23 -0.00013 0.00007 0.00044
F24 -0.00017 0.00031 0.00029
F25 0.00025 0.00009 0.00046
F26 0.00009 0.00132 0.00110
F27 -0.00006 0.00124 -0.00020
F28 0.00114 -0.00313 -0.00069
F29 0.03367 -0.00659 0.00791
F30 -0.00482 -0.00046 -0.00911
F31 -0.25955 0.02275 -0.19360
F32 -0.00098 -0.00677 0.01079
Si1 0.00025 0.00184 0.00418
Si2 -0.01284 0.01109 0.00075
Sc1 0.00019 -0.00053 0.00160
Sc2 -0.00108 0.00114 -0.00103
Sc3 -0.00076 -0.00004 -0.00435
As1 -0.00002 -0.00174 -0.00077
As2 0.21305 -0.01972 0.16282
As3 0.00032 -0.00206 -0.00261

F31 moved by -0.01500 -0.00001 0.00002; energy -48219.205409
F1 -0.00852 -0.01152 -0.01616
F2 0.00055 0.00001 0.00185
F3 0.00048 -0.00043 -0.00017
F4 -0.00013 -0.00033 -0.00110
F5 -0.00330 0.00084 -0.00914
F6 -0.00034 0.00087 -0.00081
F7 -0.00023 -0.00008 -0.00076
F8 0.00029 0.00111 -0.00259
F9 0.00059 -0.00040 -0.00191
F10 -0.00412 0.00311 -0.00078
F11 0.00017 -0.00003 -0.00055
F12 0.00066 0.00067 -0.00112
F13 0.00037 -0.00036 -0.00084
F14 -0.00031 -0.00026 0.00056
F15 0.00010 0.00054 0.00085
F16 0.00023 -0.00016 -0.00062
F17 -0.00194 0.00061 0.00088
F18 -0.01097 0.00331 0.00355
F19 0.00055 0.00049 -0.00057
F20 -0.00011 0.00016 0.00062
F21 0.00078 -0.00014 -0.00058
F22 -0.00098 0.00000 -0.00043
F23 -0.00020 -0.00053 -0.00140
F24 0.00057 -0.00026 -0.00054
F25 -0.00014 0.00002 -0.00040
F26 -0.00017 -0.00078 -0.00080
F27 0.00000 -0.00102 0.00076
F28 -0.00102 0.00309 0.00135
F29 -0.03521 0.00685 -0.00777
F30 0.00493 0.00102 0.00968
F31 0.27060 -0.02464 0.20865
F32 0.00133 0.00642 -0.00961
Si1 -0.00063 0.00033 -0.00212
Si2 0.01177 -0.00938 -0.00237
Sc1 -0.00072 -0.00035 0.00021
Sc2 0.00038 0.00007 0.00217
Sc3 0.00150 -0.00096 0.00504
As1 -0.00246 0.00030 0.00390
As2 -0.22395 0.02172 -0.18016
As3 -0.00040 0.00013 0.00322

F31 moved by 0.00459 0.01428 -0.00001; energy -48219.206845
F1 0.02334 0.01316 0.02472
F2 -0.00085 -0.00032 0.00078
F3 0.00018 0.00052 0.00009
F4 0.00006 -0.00017 -0.00029
F5 0.00049 -0.00367 0.00135
F6 -0.00036 0.00040 -0.00043
F7 0.00006 0.00015 -0.00002
F8 0.00022 0.00058 -0.00037
F9 0.00066 0.00056 -0.00059
F10 -0.00080 -0.00009 -0.00019
F11 0.00002 0.00025 -0.00020
F12 0.00023 0.00110 -0.00028
F13 0.00034 -0.00053 -0.00047
F14 0.00003 -0.00033 -0.00012
F15 -0.00023 -0.00005 0.00013
F16 0.00005 -0.00001 -0.00020
F17 0.00064 -0.00035 0.00013
F18 -0.00008 -0.00164 0.00016
F19 0.00061 0.00111 -0.00050
F20 0.00007 -0.00012 0.00047
F21 0.00015 -0.00014 -0.00011
F22 -0.00013 0.00012 -0.00035
F23 -0.00019 -0.00034 -0.00107
F24 0.00044 0.00064 -0.00027
F25 0.00008 0.00072 -0.00012
F26 0.00072 0.00285 0.00154
F27 0.00170 0.00447 -0.00302
F28 -0.00168 0.00139 0.00038
F29 0.00323 -0.00888 0.00136
F30 -0.00162 -0.00588 0.00070
F31 -0.05908 -0.06166 -0.03993
F32 -0.01780 0.01580 -0.02189
Si1 0.00117 0.00111 0.00042
Si2 0.00172 0.00202 0.00040
Sc1 0.00001 0.00029 0.00052
Sc2 -0.00048 0.00021 0.00046
Sc3 0.00038 0.00030 -0.00015
As1 -0.00176 -0.00337 0.00094
As2 0.04988 0.04499 0.03468
As3 -0.00139 -0.00519 0.00132

F31 moved by -0.00459 -0.01428 0.00001; energy -48219.206854
F1 -0.02410 -0.01383 -0.02414
F2 0.00092 -0.00007 -0.00096
F3 0.00007 -0.00070 -0.00014
F4 0.00001 -0.00049 -0.00047
F5 0.00018 0.00334 -0.00180
F6 -0.00017 0.00012 0.00019
F7 -0.00002 0.00035 -0.00034
F8 0.00020 0.00052 -0.00128
F9 0.00018 -0.00084 -0.00123
F10 0.00054 0.00022 0.00124
F11 0.00005 -0.00017 -0.00033
F12 0.00037 0.00038 -0.00108
F13 0.00041 -0.00036 -0.00089
F14 0.00028 -0.00011 -0.00007
F15 0.00032 -0.00014 -0.00006
F16 0.00026 -0.00018 -0.00073
F17 0.00019 -0.00121 0.00053
F18 -0.00043 0.00136 0.00041
F19 0.00001 0.00027 -0.00003
F20 0.00014 -0.00009 0.00001
F21 0.00016 0.00016 -0.00029
F22 -0.00025 0.00034 -0.00035
F23 -0.00014 -0.00010 0.00013
F24 -0.00006 -0.00058 0.00003
F25 0.00006 -0.00063 0.00019
F26 -0.00079 -0.00227 -0.00120
F27 -0.00183 -0.00440 0.00371
F28 0.00185 -0.00142 0.00029
F29 -0.00282 0.00881 -0.00094
F30 0.00176 0.00644 -0.00021
F31 0.05797 0.06102 0.03943
F32 0.01756 -0.01595 0.02267
Si1 -0.00143 0.00105 0.00169
Si2 -0.00273 -0.00052 -0.00199
Sc1 -0.00056 -0.00117 0.00129
Sc2 -0.00022 0.00100 0.00066
Sc3 0.00036 -0.00129 0.00080
As1 -0.00073 0.00193 0.00218
As2 -0.04887 -0.04403 -0.03618
As3 0.00131 0.00327 -0.00077

F31 moved by 0.00470 0.00214 0.01408; energy -48219.204615
F1 0.01899 0.01182 0.01395
F2 -0.00459 0.00239 0.00450
F3 -0.00033 0.00025 0.00016
F4 0.00068 -0.00046 0.00127
F5 0.00598 -0.00161 0.00743
F6 -0.00011 -0.00037 0.00105
F7 0.00030 0.00061 0.00111
F8 0.00014 -0.00062 0.00301
F9 0.00051 0.00005 0.00041
F10 0.00404 -0.00339 0.00035
F11 -0.00052 0.00026 0.00062
F12 0.00057 0.00211 0.00026
F13 -0.00043 0.00080 0.00178
F14 -0.00016 0.00004 0.00023
F15 -0.00050 0.00032 -0.00029
F16 -0.00050 0.00064 0.00231
F17 0.00237 -0.00181 -0.00129
F18 0.00256 -0.00088 -0.00292
F19 -0.00023 -0.00049 0.00059
F20 -0.00100 0.00094 0.00083
F21 0.00096 -0.00032 0.00168
F22 -0.00106 -0.00009 0.00044
F23 0.00012 0.00094 0.00252
F24 -0.00056 0.00038 0.00099
F25 0.00068 -0.00010 0.00135
F26 0.00022 0.00189 0.00201
F27 -0.00105 -0.00174 0.00206
F28 0.00012 -0.00163 -0.00166
F29 0.00539 -0.00244 -0.00478
F30 -0.00467 0.00258 0.03830
F31 -0.25795 0.01698 -0.31057
F32 0.00933 -0.01195 0.00795
Si1 0.00458 -0.00213 -0.00172
Si2 -0.01027 0.00942 0.00746
Sc1 0.00458 -0.00296 -0.01000
Sc2 -0.00062 0.00036 -0.00439
Sc3 -0.00142 0.00043 -0.00700
As1 -0.00009 -0.00170 -0.00276
As2 0.22339 -0.01685 0.25052
As3 0.00056 -0.00167 -0.00778

F31 moved by -0.00470 -0.00214 -0.01408; energy -48219.204485
F1 -0.01971 -0.01272 -0.01294
F2 0.00456 -0.00272 -0.00456
F3 0.00059 -0.00044 -0.00019
F4 -0.00062 -0.00020 -0.00204
F5 -0.00535 0.00129 -0.00790
F6 -0.00043 0.00090 -0.00129
F7 -0.00025 -0.00012 -0.00147
F8 0.00028 0.00173 -0.00469
F9 0.00033 -0.00033 -0.00222
F10 -0.00425 0.00346 0.00070
F11 0.00060 -0.00019 -0.00115
F12 0.00002 -0.00066 -0.00161
F13 0.00120 -0.00174 -0.00316
F14 0.00047 -0.00048 -0.00042
F15 0.00059 -0.00050 0.00034
F16 0.00081 -0.00082 -0.00326
F17 -0.00156 0.00027 0.00194
F18 -0.00314 0.00063 0.00349
F19 0.00085 0.00190 -0.00111
F20 0.00123 -0.00118 -0.00034
F21 -0.00067 0.00035 -0.00210
F22 0.00071 0.00056 -0.00114
F23 -0.00046 -0.00141 -0.00350
F24 0.00095 -0.00032 -0.00125
F25 -0.00055 0.00020 -0.00129
F26 -0.00029 -0.00132 -0.00170
F27 0.00099 0.00197 -0.00152
F28 -0.00001 0.00168 0.00233
F29 -0.00510 0.00236 0.00534
F30 0.00516 -0.00215 -0.03988
F31 0.28020 -0.02055 0.33139
F32 -0.00934 0.01200 -0.00677
Si1 -0.00483 0.00427 0.00390
Si2 0.00938 -0.00800 -0.00893
Sc1 -0.00522 0.00215 0.01197
Sc2 -0.00008 0.00086 0.00552
Sc3 0.00218 -0.00144 0.00767
As1 -0.00241 0.00027 0.00586
As2 -0.24614 0.02069 -0.27246
As3 -0.00064 -0.00026 0.00843

F32 moved by 0.01500 0.00001 -0.00002; energy -48219.206804
F1 -0.00341 0.00166 0.00095
F2 -0.00056 -0.00016 -0.00061
F3 0.00053 0.00050 -0.00066
F4 -0.00034 0.00001 -0.00082
F5 0.01427 0.02132 0.02368
F6 -0.00057 -0.00114 0.00059
F7 0.00051 0.00130 0.00034
F8 0.00017 0.00001 0.00060
F9 -0.00011 0.00065 -0.00133
F10 0.00037 -0.00003 0.00055
F11 0.00059 0.00006 -0.00071
F12 -0.00002 0.00069 -0.00100
F13 0.00080 -0.00099 -0.00126
F14 0.00032 -0.00041 -0.00088
F15 -0.00004 -0.00048 -0.00066
F16 0.00014 -0.00018 -0.00118
F17 0.00042 -0.00066 0.00039
F18 0.00106 0.00011 0.00039
F19 0.00142 0.00166 -0.00269
F20 0.00110 -0.00078 -0.00013
F21 -0.00187 0.00040 -0.00021
F22 0.00239 0.00059 -0.00023
F23 -0.00022 -0.00034 -0.00041
F24 -0.00007 0.00019 0.00003
F25 0.00033 -0.00002 0.00023
F26 0.00008 0.00080 0.00089
F27 -0.00014 0.00020 0.00046
F28 0.00042 -0.00032 0.00037
F29 0.01225 0.02372 -0.01831
F30 0.00695 -0.02226 -0.01644
F31 -0.00132 -0.01835 0.01323
F32 -0.08239 -0.06014 0.01011
Si1 0.00054 0.00211 0.00447
Si2 -0.00290 0.00092 -0.00080
Sc1 -0.00273 0.00073 0.00718
Sc2 -0.00048 0.00081 0.00080
Sc3 -0.00079 0.00122 -0.00780
As1 -0.00177 -0.00348 0.00394
As2 0.05496 0.05157 -0.01169
As3 0.00014 -0.00148 -0.00138

F32 moved by -0.01500 -0.00001 0.00002; energy -48219.206805
F1 0.00341 -0.00173 0.00042
F2 0.00065 -0.00022 0.00044
F3 -0.00026 -0.00067 0.00060
F4 0.00040 -0.00067 0.00004
F5 -0.01380 -0.02217 -0.02465
F6 0.00003 0.00166 -0.00084
F7 -0.00047 -0.00081 -0.00071
F8 0.00025 0.00111 -0.00228
F9 0.00095 -0.00091 -0.00050
F10 -0.00067 0.00018 0.00051
F11 -0.00051 0.00002 0.00017
F12 0.00063 0.00079 -0.00036
F13 -0.00005 0.00009 -0.00011
F14 0.00000 -0.00003 0.00070
F15 0.00014 0.00029 0.00074
F16 0.00018 -0.00001 0.00024
F17 0.00039 -0.00087 0.00029
F18 -0.00157 -0.00040 0.00019
F19 -0.00079 -0.00027 0.00211
F20 -0.00089 0.00057 0.00061
F21 0.00218 -0.00039 -0.00020
F22 -0.00276 -0.00014 -0.00047
F23 -0.00011 -0.00012 -0.00055
F24 0.00046 -0.00013 -0.00029
F25 -0.00020 0.00011 -0.00017
F26 -0.00016 -0.00027 -0.00059
F27 0.00007 0.00001 0.00012
F28 -0.00029 0.00035 0.00031
F29 -0.01233 -0.02437 0.01924
F30 -0.00690 0.02256 0.01654
F31 0.00096 0.01795 -0.01290
F32 0.08199 0.05943 -0.00863
Si1 -0.00082 0.00006 -0.00235
Si2 0.00198 0.00051 -0.00083
Sc1 0.00216 -0.00159 -0.00535
Sc2 -0.00021 0.00038 0.00036
Sc3 0.00154 -0.00221 0.00848
As1 -0.00076 0.00201 -0.00077
As2 -0.05457 -0.04970 0.00846
As3 -0.00022 -0.00043 0.00198

F32 moved by 0.00459 0.01428 -0.00001; energy -48219.204214
F1 0.00057 0.00641 0.00238
F2 0.00006 -0.00105 -0.00062
F3 0.00103 0.00109 -0.00179
F4 -0.00018 0.00023 -0.00155
F5 0.02085 0.01726 0.02623
F6 -0.00133 -0.00128 -0.00179
F7 0.00054 0.00178 0.00020
F8 0.00013 -0.00034 0.00096
F9 0.00129 0.00240 -0.00395
F10 -0.00102 0.00147 0.00096
F11 0.00066 0.00035 -0.00109
F12 0.00157 0.00353 -0.00096
F13 -0.00016 0.00068 -0.00049
F14 0.00017 -0.00095 -0.00073
F15 -0.00029 -0.00147 0.00087
F16 0.00015 -0.00062 -0.00032
F17 -0.00135 0.00396 0.00182
F18 -0.00041 0.00206 -0.00006
F19 0.00193 -0.00028 -0.00329
F20 -0.00112 0.00188 0.00060
F21 -0.00035 -0.00044 0.00059
F22 0.00084 -0.00044 0.00020
F23 -0.00021 -0.00015 -0.00086
F24 0.00028 0.00041 0.00010
F25 0.00033 0.00025 0.00024
F26 0.00051 0.00148 0.00164
F27 0.00034 0.00123 -0.00015
F28 -0.00065 0.00179 0.00069
F29 0.01404 0.01558 -0.01412
F30 -0.01377 0.01704 0.01645
F31 -0.00662 0.01211 -0.00846
F32 -0.07903 -0.41748 0.05115
Si1 0.00026 0.00522 0.00191
Si2 0.00357 -0.00846 -0.00204
Sc1 0.00158 -0.00015 -0.00526
Sc2 0.00132 -0.00327 0.00311
Sc3 -0.00010 0.00549 -0.00791
As1 -0.00603 -0.00656 0.00926
As2 0.06168 0.34267 -0.06228
As3 -0.00106 -0.00342 -0.00168

F32 moved by -0.00459 -0.01428 0.00001; energy -48219.204040
F1 -0.00057 -0.00648 -0.00103
F2 0.00002 0.00067 0.00044
F3 -0.00075 -0.00127 0.00172
F4 0.00024 -0.00089 0.00077
F5 -0.02114 -0.01811 -0.02782
F6 0.00081 0.00181 0.00157
F7 -0.00050 -0.00130 -0.00058
F8 0.00029 0.00147 -0.00266
F9 -0.00042 -0.00261 0.00206
F10 0.00073 -0.00133 0.00010
F11 -0.00059 -0.00028 0.00055
F12 -0.00096 -0.00206 -0.00039
F13 0.00091 -0.00159 -0.00088
F14 0.00014 0.00052 0.00054
F15 0.00039 0.00129 -0.00081
F16 0.00016 0.00043 -0.00063
F17 0.00214 -0.00543 -0.00111
F18 -0.00010 -0.00235 0.00063
F19 -0.00134 0.00163 0.00277
F20 0.00134 -0.00210 -0.00013
F21 0.00066 0.00047 -0.00100
F22 -0.00123 0.00090 -0.00091
F23 -0.00013 -0.00031 -0.00010
F24 0.00010 -0.00036 -0.00036
F25 -0.00020 -0.00016 -0.00019
F26 -0.00060 -0.00096 -0.00135
F27 -0.00041 -0.00102 0.00073
F28 0.00078 -0.00178 -0.00001
F29 -0.01452 -0.01599 0.01518
F30 0.01449 -0.01686 -0.01673
F31 0.00670 -0.01256 0.00904
F32 0.08450 0.45314 -0.05588
Si1 -0.00056 -0.00309 0.00022
Si2 -0.00449 0.00992 0.00041
Sc1 -0.00215 -0.00073 0.00715
Sc2 -0.00201 0.00451 -0.00195
Sc3 0.00082 -0.00657 0.00866
As1 0.00351 0.00517 -0.00609
As2 -0.06709 -0.37729 0.06572
As3 0.00098 0.00154 0.00229

F32 moved by 0.00470 0.00214 0.01408; energy -48219.206866
F1 -0.00126 -0.00100 -0.00328
F2 -0.00038 -0.00002 0.00111
F3 -0.00016 -0.00007 -0.00099
F4 0.00025 -0.00052 0.00022
F5 0.02572 0.02747 0.02123
F6 -0.00005 -0.00155 0.00138
F7 0.00058 0.00140 0.00095
F8 0.00016 -0.00071 0.00285
F9 0.00018 -0.00052 -0.00094
F10 0.00028 -0.00033 0.00052
F11 -0.00022 -0.00011 -0.00006
F12 0.00051 0.00165 -0.00067
F13 0.00025 -0.00008 0.00049
F14 -0.00001 -0.00021 0.00075
F15 -0.00035 -0.00016 0.00126
F16 -0.00002 0.00013 0.00162
F17 0.00017 0.00009 0.00013
F18 0.00000 -0.00011 -0.00107
F19 -0.00177 -0.00099 0.00191
F20 -0.00031 0.00055 0.00029
F21 -0.00077 0.00030 0.00114
F22 0.00101 0.00030 0.00030
F23 0.00010 0.00059 0.00161
F24 0.00014 0.00017 0.00077
F25 0.00033 0.00010 0.00103
F26 0.00037 0.00140 0.00182
F27 -0.00014 -0.00013 0.00119
F28 0.00000 -0.00036 -0.00038
F29 -0.01149 -0.00980 -0.00103
F30 -0.01145 0.01666 0.00353
F31 0.00829 -0.02852 0.01033
F32 -0.02555 -0.03203 -0.06600
Si1 0.00118 0.00071 -0.00435
Si2 -0.00124 0.00170 0.00154
Sc1 0.00165 -0.00215 -0.00365
Sc2 -0.00057 0.00088 -0.00178
Sc3 -0.00237 0.00116 -0.01104
As1 -0.00021 0.00067 0.00233
As2 0.01746 0.02530 0.04134
As3 -0.00030 -0.00186 -0.00642

F32 moved by -0.00470 -0.00214 -0.01408; energy -48219.206848
F1 0.00125 0.00093 0.00466
F2 0.00046 -0.00037 -0.00129
F3 0.00042 -0.00010 0.00094
F4 -0.00019 -0.00013 -0.00099
F5 -0.02595 -0.02875 -0.02222
F6 -0.00050 0.00210 -0.00165
F7 -0.00054 -0.00091 -0.00132
F8 0.00026 0.00183 -0.00454
F9 0.00067 0.00025 -0.00088
F10 -0.00057 0.00049 0.00054
F11 0.00029 0.00019 -0.00048
F12 0.00010 -0.00017 -0.00069
F13 0.00050 -0.00082 -0.00186
F14 0.00032 -0.00024 -0.00095
F15 0.00044 -0.00004 -0.00118
F16 0.00034 -0.00032 -0.00256
F17 0.00064 -0.00160 0.00055
F18 -0.00050 -0.00017 0.00165
F19 0.00245 0.00239 -0.00251
F20 0.00052 -0.00076 0.00020
F21 0.00109 -0.00029 -0.00156
F22 -0.00140 0.00015 -0.00101
F23 -0.00043 -0.00105 -0.00257
F24 0.00025 -0.00011 -0.00102
F25 -0.00019 0.00000 -0.00097
F26 -0.00045 -0.00085 -0.00150
F27 0.00007 0.00035 -0.00061
F28 0.00014 0.00038 0.00106
F29 0.01171 0.00981 0.00120
F30 0.01174 -0.01620 -0.00315
F31 -0.00834 0.02764 -0.00997
F32 0.02555 0.03036 0.06780
Si1 -0.00145 0.00149 0.00648
Si2 0.00028 -0.00029 -0.00318
Sc1 -0.00221 0.00130 0.00548
Sc2 -0.00012 0.00031 0.00294
Sc3 0.00313 -0.00217 0.01179
As1 -0.00230 -0.00213 0.00082
As2 -0.01765 -0.02242 -0.04446
As3 0.00022 -0.00007 0.00703

Si1 moved by 0.01500 0.00001 -0.00002; energy -48219.200803
F1 0.00072 0.00045 0.00128
F2 0.40699 -0.23628 -0.02669
F3 0.00005 -0.00017 -0.00001
F4 -0.00065 -0.00009 0.00042
F5 0.00030 -0.00005 0.00005
F6 -0.00075 0.00035 -0.00068
F7 -0.00221 0.00073 -0.00365
F8 -0.00780 -0.00389 -0.00101
F9 -0.00040 0.00022 -0.00069
F10 -0.00124 -0.00259 -0.00239
F11 0.00077 -0.00043 -0.00043
F12 0.00025 0.00008 -0.00017
F13 0.00928 -0.00089 -0.00390
F14 0.37717 0.22424 0.02475
F15 0.04834 -0.00054 0.00215
F16 0.04966 0.00151 -0.00214
F17 0.00208 -0.00208 -0.00036
F18 -0.00042 -0.00087 -0.00129
F19 0.00058 0.00070 -0.00012
F20 0.00059 -0.00046 -0.00056
F21 -0.00193 0.00152 0.00474
F22 0.00088 0.00006 -0.00099
F23 -0.00201 0.00551 0.00188
F24 -0.00008 -0.00345 0.00016
F25 -0.01973 0.00928 -0.00260
F26 -0.00960 -0.00607 -0.00225
F27 -0.00296 0.00304 -0.00184
F28 -0.00018 -0.00025 -0.00073
F29 0.00498 0.00062 0.00236
F30 -0.00070 0.00066 0.00231
F31 0.00033 0.00106 0.00480
F32 0.00074 -0.00001 0.00175
Si1 -0.88279 0.00852 0.00164
Si2 -0.00095 0.00590 0.00607
Sc1 -0.00909 0.00053 -0.00340
Sc2 -0.00011 -0.00457 0.00647
Sc3 0.00990 0.00015 0.00500
As1 -0.00102 0.00042 -0.00007
As2 -0.00494 -0.00259 -0.01299
As3 0.03600 -0.00025 0.00310

Si1 moved by -0.01500 -0.00001 0.00002; energy -48219.200814
F1 -0.00072 -0.00061 0.00006
F2 -0.37971 0.21310 0.02412
F3 0.00021 0.00000 -0.00003
F4 0.00069 -0.00055 -0.00121
F5 0.00033 -0.00028 -0.00061
F6 0.00021 0.00015 0.00041
F7 0.00228 -0.00020 0.00324
F8 0.00818 0.00494 -0.00083
F9 0.00124 -0.00049 -0.00112
F10 0.00094 0.00276 0.00345
F11 -0.00069 0.00051 -0.00009
F12 0.00034 0.00138 -0.00119
F13 -0.00844 -0.00011 0.00261
F14 -0.40275 -0.24793 -0.02743
F15 -0.04824 -0.00331 0.00116
F16 -0.04936 -0.00340 -0.00170
F17 -0.00124 0.00053 0.00102
F18 -0.00008 0.00058 0.00187
F19 0.00003 0.00072 -0.00040
F20 -0.00033 0.00021 0.00105
F21 0.00213 -0.00148 -0.00523
F22 -0.00117 0.00042 0.00030
F23 0.00171 -0.00611 -0.00296
F24 0.00053 0.00341 -0.00042
F25 0.02026 -0.00954 0.00267
F26 0.00944 0.00641 0.00256
F27 0.00291 -0.00294 0.00247
F28 0.00031 0.00028 0.00140
F29 -0.00468 -0.00075 -0.00208
F30 0.00083 -0.00013 -0.00208
F31 -0.00055 -0.00140 -0.00455
F32 -0.00061 -0.00044 -0.00055
Si1 0.88105 0.04536 0.00521
Si2 0.00000 -0.00449 -0.00767
Sc1 0.00864 -0.00135 0.00501
Sc2 -0.00069 0.00586 -0.00528
Sc3 -0.00918 -0.00119 -0.00405
As1 -0.00145 -0.00190 0.00319
As2 0.00404 0.00297 0.01012
As3 -0.03640 -0.00099 -0.00246

Si1 moved by 0.00459 0.01428 -0.00001; energy -48219.201075
F1 0.00047 -0.00216 -0.00059
F2 -0.09428 0.12074 0.00896
F3 0.00026 -0.00088 -0.00014
F4 0.00090 -0.00216 -0.00074
F5 -0.00031 0.00044 -0.00362
F6 -0.00079 -0.00179 -0.00031
F7 0.00100 0.00280 0.00153
F8 -0.00250 0.00189 -0.00561
F9 0.00120 -0.00108 -0.00068
F10 -0.00123 -0.00719 -0.00114
F11 0.00021 -0.00220 -0.00139
F12 -0.00070 -0.00158 0.00009
F13 0.00516 0.00268 0.01549
F14 0.32953 0.26611 0.02350
F15 0.01553 0.30540 -0.25133
F16 0.01808 0.11553 0.12315
F17 0.00049 -0.00568 0.00181
F18 -0.00072 -0.00337 -0.00006
F19 0.00063 -0.00071 -0.00156
F20 0.00030 0.00027 0.00361
F21 0.00194 0.00318 0.00015
F22 -0.00131 0.00193 -0.00329
F23 -0.00143 -0.00798 -0.00559
F24 -0.00706 -0.00594 -0.00019
F25 0.00661 -0.00144 0.00032
F26 -0.00338 0.00045 0.00084
F27 -0.00078 -0.00498 0.00248
F28 0.00014 -0.00362 0.00143
F29 0.00600 0.00158 -0.00765
F30 0.00048 0.00043 -0.00089
F31 0.00072 -0.00001 -0.00193
F32 0.00123 0.00367 -0.00036
Si1 -0.27176 -0.80112 0.08565
Si2 0.00051 0.02264 -0.00191
Sc1 -0.00305 -0.02123 0.00362
Sc2 -0.00769 0.01014 -0.00493
Sc3 0.00544 -0.00638 0.00566
As1 -0.00162 0.00796 0.00342
As2 -0.00770 -0.00323 0.01005
As3 0.00950 0.01686 0.00212

Si1 moved by -0.00459 -0.01428 0.00001; energy -48219.201007
F1 -0.00049 0.00200 0.00193
F2 0.09497 -0.11892 -0.00918
F3 0.00001 0.00070 0.00008
F4 -0.00084 0.00150 -0.00006
F5 0.00094 -0.00078 0.00311
F6 0.00026 0.00235 0.00005
F7 -0.00097 -0.00235 -0.00188
F8 0.00286 -0.00070 0.00384
F9 -0.00036 0.00081 -0.00114
F10 0.00098 0.00733 0.00227
F11 -0.00012 0.00227 0.00082
F12 0.00130 0.00302 -0.00146
F13 -0.00451 -0.00366 -0.01720
F14 -0.35788 -0.28105 -0.02599
F15 -0.01736 -0.29163 0.23251
F16 -0.01857 -0.11565 -0.11917
F17 0.00036 0.00413 -0.00111
F18 0.00024 0.00305 0.00066
F19 0.00000 0.00216 0.00104
F20 -0.00006 -0.00052 -0.00317
F21 -0.00170 -0.00317 -0.00053
F22 0.00098 -0.00146 0.00262
F23 0.00103 0.00754 0.00458
F24 0.00718 0.00600 -0.00005
F25 -0.00648 0.00157 -0.00027
F26 0.00322 0.00014 -0.00052
F27 0.00065 0.00522 -0.00188
F28 0.00002 0.00366 -0.00074
F29 -0.00583 -0.00173 0.00806
F30 -0.00034 0.00009 0.00109
F31 -0.00098 -0.00036 0.00211
F32 -0.00113 -0.00413 0.00155
Si1 0.30237 0.80149 -0.06684
Si2 -0.00155 -0.02121 0.00013
Sc1 0.00245 0.02064 -0.00189
Sc2 0.00708 -0.00891 0.00616
Sc3 -0.00467 0.00531 -0.00493
As1 -0.00092 -0.00945 -0.00021
As2 0.00700 0.00365 -0.01291
As3 -0.00908 -0.01898 -0.00151

Si1 moved by 0.00470 0.00214 0.01408; energy -48219.201868
F1 0.00268 -0.00392 -0.00476
F2 0.06885 -0.02717 0.04073
F3 -0.00119 -0.00024 -0.00526
F4 0.00074 -0.00152 -0.00095
F5 -0.00379 0.00069 -0.01665
F6 -0.00043 0.00054 -0.00211
F7 -0.00252 0.00148 -0.00201
F8 -0.00662 -0.00590 0.00853
F9 0.00054 -0.00067 -0.00418
F10 -0.00126 0.00052 0.00011
F11 0.00149 -0.00227 -0.00373
F12 0.00225 0.00231 -0.00320
F13 -0.00382 0.01557 -0.01178
F14 0.17657 0.11765 0.06106
F15 0.01607 -0.18649 0.22893
F16 0.01733 0.16282 0.33762
F17 0.00114 0.00086 -0.00215
F18 -0.00140 -0.00019 -0.00338
F19 0.00070 -0.00447 -0.00469
F20 -0.00204 0.00242 -0.00655
F21 0.01099 -0.00022 -0.00528
F22 -0.00659 -0.00086 -0.00849
F23 0.00003 0.00485 0.00828
F24 0.00066 -0.00125 0.00561
F25 -0.00395 0.00258 0.00632
F26 0.00013 0.00278 0.00622
F27 -0.00105 -0.00102 0.00454
F28 -0.00119 0.00147 -0.00292
F29 0.01434 -0.00642 -0.01834
F30 0.00813 -0.00216 -0.01480
F31 0.00302 -0.00139 -0.00253
F32 0.00357 0.00020 -0.00567
Si1 -0.27769 -0.06218 -0.69261
Si2 0.00256 -0.00409 0.01026
Sc1 -0.01330 -0.01171 0.05728
Sc2 0.00840 -0.01071 0.00594
Sc3 0.00745 0.00131 0.01440
As1 -0.00372 0.00712 0.01726
As2 -0.02576 0.01009 0.04145
As3 0.00870 -0.00042 -0.03252

Si1 moved by -0.00470 -0.00214 -0.01408; energy -48219.201970
F1 -0.00276 0.00387 0.00615
F2 -0.07213 0.02878 -0.04156
F3 0.00146 0.00006 0.00524
F4 -0.00067 0.00087 0.00023
F5 0.00443 -0.00103 0.01628
F6 -0.00010 -0.00001 0.00190
F7 0.00253 -0.00097 0.00166
F8 0.00694 0.00692 -0.01008
F9 0.00030 0.00040 0.00240
F10 0.00099 -0.00034 0.00087
F11 -0.00141 0.00234 0.00321
F12 -0.00164 -0.00084 0.00186
F13 0.00457 -0.01622 0.01024
F14 -0.17997 -0.12067 -0.05808
F15 -0.01450 0.19813 -0.23443
F16 -0.01845 -0.14699 -0.30891
F17 -0.00031 -0.00239 0.00276
F18 0.00092 -0.00005 0.00393
F19 -0.00008 0.00587 0.00419
F20 0.00226 -0.00263 0.00703
F21 -0.01068 0.00024 0.00490
F22 0.00623 0.00131 0.00778
F23 -0.00036 -0.00525 -0.00913
F24 -0.00025 0.00130 -0.00584
F25 0.00403 -0.00248 -0.00628
F26 -0.00018 -0.00223 -0.00594
F27 0.00098 0.00126 -0.00400
F28 0.00131 -0.00145 0.00355
F29 -0.01454 0.00654 0.01923
F30 -0.00800 0.00269 0.01502
F31 -0.00338 0.00106 0.00268
F32 -0.00354 -0.00069 0.00691
Si1 0.28457 0.03668 0.66778
Si2 -0.00355 0.00541 -0.01165
Sc1 0.01256 0.01094 -0.05523
Sc2 -0.00901 0.01181 -0.00490
Sc3 -0.00661 -0.00228 -0.01384
As1 0.00120 -0.00858 -0.01426
As2 0.02560 -0.00987 -0.04468
As3 -0.00874 -0.00152 0.03300

Si2 moved by 0.01500 0.00001 -0.00002; energy -48219.201084
F1 -0.00870 -0.00272 0.00060
F2 -0.00065 -0.00007 -0.00053
F3 -0.00304 0.00021 -0.00300
F4 -0.00025 -0.00020 0.00113
F5 -0.00007 -0.00060 0.00226
F6 0.00015 -0.00029 -0.00010
F7 0.00031 0.00063 0.00028
F8 -0.00091 0.00155 -0.00226
F9 -0.00358 0.00148 0.00175
F10 0.06816 -0.02045 -0.08514
F11 0.00032 -0.00025 -0.00143
F12 -0.00101 0.00064 -0.00122
F13 0.00048 -0.00066 -0.00152
F14 0.00068 -0.00073 -0.00108
F15 0.00256 0.00021 -0.00099
F16 0.00024 -0.00014 -0.00125
F17 0.40284 -0.22420 -0.02913
F18 0.05546 0.03950 -0.02597
F19 -0.00076 0.00058 -0.00066
F20 0.00366 0.00040 -0.00225
F21 -0.00077 0.00028 -0.00029
F22 0.00080 0.00033 -0.00023
F23 -0.00190 -0.00079 -0.00064
F24 -0.00619 0.00167 -0.00326
F25 -0.00249 -0.00053 0.00089
F26 -0.00366 0.00020 -0.00129
F27 -0.00722 -0.00190 0.00308
F28 0.31733 0.18730 0.12461
F29 -0.00746 -0.00159 0.00310
F30 -0.00284 0.00193 -0.00053
F31 -0.01234 0.00600 -0.00715
F32 -0.00239 0.00475 -0.00013
Si1 -0.00065 0.00239 0.00424
Si2 -0.84633 0.01469 0.01553
Sc1 -0.00119 -0.00229 0.00472
Sc2 -0.00314 0.00120 -0.00018
Sc3 0.00043 0.00042 -0.00131
As1 0.00820 -0.00226 0.00344
As2 0.03294 -0.00624 0.00341
As3 0.02294 -0.00039 0.00247

Si2 moved by -0.01500 -0.00001 0.00002; energy -48219.201151
F1 0.00865 0.00247 0.00083
F2 0.00076 -0.00035 0.00035
F3 0.00329 -0.00038 0.00296
F4 0.00031 -0.00045 -0.00189
F5 0.00075 0.00023 -0.00267
F6 -0.00068 0.00081 -0.00016
F7 -0.00026 -0.00012 -0.00065
F8 0.00132 -0.00042 0.00056
F9 0.00442 -0.00175 -0.00354
F10 -0.06640 0.01983 0.08384
F11 -0.00025 0.00033 0.00090
F12 0.00161 0.00084 -0.00013
F13 0.00027 -0.00024 0.00013
F14 -0.00035 0.00029 0.00090
F15 -0.00245 -0.00044 0.00109
F16 0.00008 -0.00005 0.00033
F17 -0.37421 0.20063 0.02677
F18 -0.05713 -0.04298 0.02843
F19 0.00137 0.00081 0.00013
F20 -0.00345 -0.00062 0.00265
F21 0.00106 -0.00026 -0.00012
F22 -0.00116 0.00013 -0.00049
F23 0.00156 0.00031 -0.00040
F24 0.00660 -0.00158 0.00293
F25 0.00258 0.00067 -0.00086
F26 0.00358 0.00036 0.00158
F27 0.00721 0.00221 -0.00266
F28 -0.33552 -0.20506 -0.13580
F29 0.00767 0.00138 -0.00271
F30 0.00291 -0.00142 0.00085
F31 0.01229 -0.00658 0.00749
F32 0.00250 -0.00528 0.00139
Si1 0.00030 -0.00013 -0.00216
Si2 0.83491 0.03073 -0.00177
Sc1 0.00069 0.00139 -0.00285
Sc2 0.00239 0.00005 0.00142
Sc3 0.00029 -0.00141 0.00200
As1 -0.01068 0.00079 -0.00035
As2 -0.03380 0.00698 -0.00675
As3 -0.02303 -0.00171 -0.00160

Si2 moved by 0.00459 0.01428 -0.00001; energy -48219.201165
F1 -0.00181 0.00704 0.00178
F2 0.00076 -0.00387 0.00045
F3 -0.00205 -0.00034 -0.00348
F4 -0.00018 -0.00018 -0.00087
F5 -0.00170 -0.00146 0.00249
F6 -0.00027 -0.00143 -0.00080
F7 0.00025 0.00127 0.00028
F8 -0.00032 -0.00084 0.00189
F9 -0.00027 0.00041 -0.00203
F10 0.00143 0.06992 0.08002
F11 0.00008 -0.00017 -0.00134
F12 0.00080 0.00296 -0.00147
F13 -0.00019 0.00041 -0.00033
F14 -0.00371 -0.00582 -0.00098
F15 0.00046 -0.01026 0.00817
F16 -0.00040 -0.00206 0.00267
F17 -0.08262 0.11280 0.00982
F18 0.05786 0.37590 -0.21596
F19 -0.00055 -0.00210 -0.00082
F20 0.00103 0.00606 0.00138
F21 -0.00005 -0.00028 0.00066
F22 -0.00034 -0.00044 0.00256
F23 0.00015 0.00152 0.00206
F24 -0.00032 0.00078 0.00144
F25 -0.00144 -0.00012 0.00176
F26 -0.00013 -0.00089 0.00125
F27 -0.00216 0.00044 0.00345
F28 0.27527 0.23741 0.12284
F29 -0.00709 -0.00299 0.00369
F30 0.00332 0.00046 0.00284
F31 0.00585 -0.00008 0.00373
F32 -0.00052 -0.00793 0.00273
Si1 0.00467 0.02173 -0.00736
Si2 -0.25527 -0.79628 0.00438
Sc1 -0.00282 -0.00299 -0.00700
Sc2 -0.00041 -0.00355 0.00121
Sc3 0.00207 0.00381 -0.00631
As1 0.00228 -0.00030 0.00868
As2 0.00435 0.00167 -0.01346
As3 0.00401 -0.00021 -0.01007

Si2 moved by -0.00459 -0.01428 0.00001; energy -48219.201188
F1 0.00176 -0.00710 -0.00041
F2 -0.00073 0.00353 -0.00066
F3 0.00231 0.00015 0.00344
F4 0.00025 -0.00048 0.00009
F5 0.00233 0.00114 -0.00293
F6 -0.00027 0.00194 0.00057
F7 -0.00020 -0.00076 -0.00066
F8 0.00074 0.00194 -0.00357
F9 0.00114 -0.00070 0.00021
F10 -0.00178 -0.07173 -0.08156
F11 -0.00001 0.00024 0.00081
F12 -0.00020 -0.00149 0.00010
F13 0.00093 -0.00129 -0.00108
F14 0.00401 0.00539 0.00072
F15 -0.00041 0.01026 -0.00833
F16 0.00071 0.00188 -0.00370
F17 0.08348 -0.11200 -0.00927
F18 -0.05626 -0.35093 0.19556
F19 0.00117 0.00348 0.00029
F20 -0.00081 -0.00628 -0.00097
F21 0.00035 0.00030 -0.00109
F22 -0.00001 0.00091 -0.00328
F23 -0.00047 -0.00199 -0.00303
F24 0.00073 -0.00076 -0.00167
F25 0.00161 0.00018 -0.00171
F26 0.00006 0.00137 -0.00097
F27 0.00211 -0.00026 -0.00286
F28 -0.29710 -0.24837 -0.13368
F29 0.00709 0.00290 -0.00321
F30 -0.00321 0.00010 -0.00262
F31 -0.00612 -0.00021 -0.00351
F32 0.00057 0.00751 -0.00149
Si1 -0.00487 -0.01971 0.00978
Si2 0.27424 0.78301 0.02929
Sc1 0.00227 0.00208 0.00899
Sc2 -0.00030 0.00478 0.00000
Sc3 -0.00134 -0.00482 0.00699
As1 -0.00480 -0.00110 -0.00555
As2 -0.00477 -0.00158 0.01030
As3 -0.00419 -0.00153 0.01066

Si2 moved by 0.00470 0.00214 0.01408; energy -48219.200898
F1 -0.00218 0.00316 0.00336
F2 -0.00151 0.00004 -0.00136
F3 -0.00204 -0.00015 -0.00457
F4 -0.00089 -0.00034 -0.00623
F5 0.00044 0.00085 -0.00141
F6 -0.00007 -0.00158 -0.00378
F7 0.00125 0.00101 -0.00389
F8 -0.00005 0.00543 -0.01061
F9 0.00172 -0.00100 -0.00439
F10 -0.06575 0.11601 0.47086
F11 0.00088 -0.00061 -0.00446
F12 -0.00070 0.00024 -0.00366
F13 -0.00060 -0.00078 -0.00867
F14 -0.00352 -0.00388 -0.00273
F15 -0.00027 0.00362 -0.00032
F16 -0.00051 -0.00024 -0.00723
F17 0.06426 -0.02201 0.04804
F18 -0.00194 -0.12924 0.14229
F19 -0.00018 0.00031 -0.00296
F20 0.00148 0.00067 -0.01554
F21 -0.00147 0.00060 -0.00393
F22 0.00161 0.00151 -0.00401
F23 -0.00268 -0.00517 -0.01002
F24 -0.00964 0.00457 -0.00207
F25 0.00314 0.00012 -0.00095
F26 -0.00116 0.00264 0.00196
F27 -0.00147 0.00073 0.00272
F28 0.24557 0.17099 0.16235
F29 -0.00229 0.00073 0.00704
F30 -0.00389 0.00276 0.00013
F31 -0.00108 0.00223 0.00626
F32 -0.00067 -0.00126 0.00323
Si1 0.00694 0.00147 0.00983
Si2 -0.24314 -0.13683 -0.82773
Sc1 0.00510 -0.00717 0.02164
Sc2 -0.00645 0.00679 0.02566
Sc3 -0.00088 -0.00126 0.01521
As1 0.00194 0.00128 0.02196
As2 0.01029 -0.00792 -0.01962
As3 0.01044 -0.00831 0.00759

Si2 moved by -0.00470 -0.00214 -0.01408; energy -48219.201036
F1 0.00218 -0.00328 -0.00205
F2 0.00158 -0.00043 0.00122
F3 0.00231 -0.00001 0.00451
F4 0.00095 -0.00031 0.00544
F5 0.00018 -0.00118 0.00083
F6 -0.00046 0.00216 0.00354
F7 -0.00123 -0.00054 0.00353
F8 0.00045 -0.00430 0.00895
F9 -0.00090 0.00074 0.00257
F10 0.05490 -0.10598 -0.43380
F11 -0.00080 0.00068 0.00391
F12 0.00133 0.00124 0.00229
F13 0.00136 -0.00014 0.00735
F14 0.00379 0.00338 0.00256
F15 0.00037 -0.00379 0.00045
F16 0.00082 0.00005 0.00633
F17 -0.06685 0.02221 -0.04798
F18 0.00268 0.13258 -0.14097
F19 0.00081 0.00108 0.00242
F20 -0.00126 -0.00095 0.01634
F21 0.00180 -0.00060 0.00351
F22 -0.00200 -0.00108 0.00330
F23 0.00234 0.00474 0.00912
F24 0.00982 -0.00442 0.00181
F25 -0.00301 -0.00003 0.00104
F26 0.00106 -0.00208 -0.00161
F27 0.00134 -0.00054 -0.00207
F28 -0.26135 -0.18267 -0.16476
F29 0.00250 -0.00083 -0.00667
F30 0.00414 -0.00229 -0.00005
F31 0.00077 -0.00257 -0.00611
F32 0.00076 0.00080 -0.00207
Si1 -0.00717 0.00076 -0.00786
Si2 0.27085 0.13471 0.79291
Sc1 -0.00581 0.00649 -0.01980
Sc2 0.00587 -0.00568 -0.02470
Sc3 0.00165 0.00026 -0.01445
As1 -0.00446 -0.00277 -0.01878
As2 -0.01106 0.00826 0.01699
As3 -0.01025 0.00632 -0.00722

Sc1 moved by 0.01500 0.00001 -0.00002; energy -48219.205219
F1 -0.00321 -0.00088 0.00391
F2 0.00035 -0.00059 0.00293
F3 0.00380 -0.00557 0.00529
F4 -0.00839 -0.00037 -0.00470
F5 -0.01131 0.00216 -0.00201
F6 -0.00425 0.00962 0.00014
F7 -0.01886 -0.00209 0.00256
F8 -0.00444 0.00076 0.00047
F9 -0.01260 0.00138 -0.00006
F10 0.00023 0.00016 -0.00054
F11 0.00938 -0.00904 -0.00534
F12 -0.00284 -0.02452 -0.00093
F13 0.02143 -0.01938 -0.02050
F14 0.00367 0.00051 0.00019
F15 0.00055 -0.00029 0.00190
F16 0.00870 -0.00065 0.00524
F17 -0.00060 0.00002 -0.00021
F18 0.00046 0.00086 -0.00341
F19 0.00949 0.00729 -0.00083
F20 0.01785 -0.00287 0.01694
F21 0.04423 -0.01197 0.03688
F22 0.06098 0.04445 0.02010
F23 -0.00031 0.00502 0.00553
F24 0.00014 0.00048 0.00058
F25 -0.00226 0.00184 -0.00080
F26 -0.00063 0.00056 0.00062
F27 -0.00055 0.00035 0.00130
F28 0.00133 0.00043 -0.00095
F29 -0.00231 0.00059 0.00244
F30 0.00843 -0.00228 -0.02082
F31 0.00032 -0.00002 0.00519
F32 -0.00243 0.00255 0.00306
Si1 -0.00900 0.00102 -0.00971
Si2 -0.00144 -0.00164 0.00562
Sc1 -0.29359 0.03262 0.01442
Sc2 0.03587 -0.04529 -0.01767
Sc3 0.12220 -0.00733 -0.01706
As1 0.00195 0.03496 0.00372
As2 0.02350 -0.00669 -0.02909
As3 0.00417 -0.00617 -0.00439

Sc1 moved by -0.01500 -0.00001 0.00002; energy -48219.205231
F1 0.00312 0.00072 -0.00257
F2 -0.00023 0.00020 -0.00315
F3 -0.00352 0.00543 -0.00534
F4 0.00844 -0.00023 0.00388
F5 0.01185 -0.00252 0.00128
F6 0.00372 -0.00927 -0.00039
F7 0.01895 0.00282 -0.00286
F8 0.00486 0.00028 -0.00204
F9 0.01343 -0.00160 -0.00173
F10 -0.00052 -0.00002 0.00159
F11 -0.00931 0.00910 0.00483
F12 0.00285 0.02560 -0.00038
F13 -0.02065 0.01796 0.01879
F14 -0.00341 -0.00095 -0.00040
F15 -0.00046 0.00011 -0.00187
F16 -0.00835 0.00049 -0.00632
F17 0.00143 -0.00157 0.00088
F18 -0.00093 -0.00113 0.00397
F19 -0.00883 -0.00584 0.00029
F20 -0.01631 0.00093 -0.01568
F21 -0.05091 0.01465 -0.04075
F22 -0.05385 -0.03893 -0.01965
F23 -0.00001 -0.00556 -0.00654
F24 0.00026 -0.00045 -0.00082
F25 0.00239 -0.00177 0.00089
F26 0.00056 -0.00003 -0.00031
F27 0.00048 -0.00016 -0.00071
F28 -0.00118 -0.00041 0.00165
F29 0.00251 -0.00070 -0.00212
F30 -0.00834 0.00303 0.02187
F31 -0.00060 -0.00033 -0.00493
F32 0.00247 -0.00297 -0.00186
Si1 0.00876 0.00114 0.01208
Si2 0.00043 0.00308 -0.00727
Sc1 0.29227 -0.03876 -0.01146
Sc2 -0.03702 0.04621 0.01878
Sc3 -0.12166 0.00685 0.01772
As1 -0.00466 -0.03685 -0.00055
As2 -0.02375 0.00702 0.02629
As3 -0.00427 0.00442 0.00490

Sc1 moved by 0.00459 0.01428 -0.00001; energy -48219.206014
F1 0.00082 0.00426 0.00084
F2 -0.00067 0.00444 -0.00042
F3 -0.00293 -0.01343 0.00128
F4 -0.00036 -0.01148 0.00052
F5 -0.00347 0.00234 -0.00471
F6 -0.00205 -0.01497 0.00105
F7 0.00351 0.01735 0.00158
F8 -0.00189 -0.00330 0.00490
F9 0.00027 -0.01169 0.00035
F10 0.00000 0.00030 0.00057
F11 -0.00286 -0.01595 -0.00035
F12 -0.00976 -0.02339 0.00019
F13 -0.00590 0.04850 0.04135
F14 0.00185 0.00429 -0.00036
F15 0.00022 0.00035 0.00360
F16 0.00191 0.01188 0.01403
F17 0.00083 -0.00072 0.00092
F18 0.00023 0.00247 0.00060
F19 -0.00554 -0.03049 -0.00105
F20 -0.00193 0.03025 -0.01785
F21 -0.00311 0.01317 0.00037
F22 0.05601 0.05382 0.01609
F23 -0.00089 -0.00782 -0.00781
F24 -0.00025 -0.00180 -0.00027
F25 0.00127 -0.00180 0.00045
F26 0.00003 -0.00031 0.00066
F27 0.00000 -0.00079 -0.00017
F28 0.00064 0.00020 0.00229
F29 0.00025 0.00085 -0.00053
F30 0.00521 0.00366 -0.00603
F31 -0.00010 0.00063 -0.00097
F32 0.00038 0.00062 -0.00074
Si1 -0.00198 -0.02018 -0.01080
Si2 -0.00253 -0.00192 -0.00489
Sc1 -0.06003 -0.17775 -0.03742
Sc2 -0.03965 0.03132 0.01110
Sc3 0.04422 -0.00631 -0.01160
As1 0.02960 0.11060 -0.00211
As2 -0.00260 -0.00778 0.00466
As3 0.00124 0.01058 0.00065

Sc1 moved by -0.00459 -0.01428 0.00001; energy -48219.206041
F1 -0.00091 -0.00450 0.00053
F2 0.00075 -0.00481 0.00025
F3 0.00321 0.01324 -0.00139
F4 0.00055 0.01077 -0.00126
F5 0.00399 -0.00267 0.00422
F6 0.00150 0.01562 -0.00127
F7 -0.00351 -0.01693 -0.00191
F8 0.00224 0.00446 -0.00661
F9 0.00069 0.01137 -0.00216
F10 -0.00029 -0.00017 0.00049
F11 0.00294 0.01601 -0.00016
F12 0.00943 0.02371 -0.00142
F13 0.00804 -0.05085 -0.04496
F14 -0.00154 -0.00474 0.00017
F15 -0.00012 -0.00052 -0.00353
F16 -0.00148 -0.01184 -0.01520
F17 -0.00001 -0.00084 -0.00025
F18 -0.00071 -0.00279 -0.00001
F19 0.00615 0.03262 0.00061
F20 0.00348 -0.03180 0.01915
F21 0.00325 -0.01298 -0.00065
F22 -0.05081 -0.05081 -0.01601
F23 0.00057 0.00736 0.00687
F24 0.00061 0.00187 0.00003
F25 -0.00114 0.00192 -0.00039
F26 -0.00011 0.00086 -0.00037
F27 -0.00008 0.00100 0.00077
F28 -0.00052 -0.00021 -0.00163
F29 -0.00005 -0.00096 0.00089
F30 -0.00511 -0.00304 0.00605
F31 -0.00019 -0.00098 0.00127
F32 -0.00032 -0.00094 0.00196
Si1 0.00167 0.02230 0.01299
Si2 0.00156 0.00346 0.00324
Sc1 0.05124 0.17704 0.04034
Sc2 0.03901 -0.02995 -0.01005
Sc3 -0.04254 0.00513 0.01213
As1 -0.03257 -0.11194 0.00535
As2 0.00240 0.00807 -0.00803
As3 -0.00127 -0.01255 -0.00007

Sc1 moved by 0.00470 0.00214 0.01408; energy -48219.205614
F1 0.00717 0.00495 -0.00444
F2 0.00426 -0.00211 -0.00792
F3 0.00182 -0.00447 0.00650
F4 0.00051 -0.00325 0.00501
F5 0.00822 -0.00240 0.01201
F6 -0.00238 0.00061 0.00509
F7 -0.00272 0.00233 0.00779
F8 -0.00092 0.00075 0.00147
F9 -0.00177 -0.00200 0.00421
F10 -0.00004 0.00046 -0.00629
F11 -0.00228 -0.00464 0.00484
F12 -0.00299 -0.00930 0.00792
F13 0.00188 0.03220 0.07144
F14 -0.00099 -0.00128 -0.00913
F15 0.00037 0.00311 -0.00958
F16 0.00523 0.00215 -0.01814
F17 -0.00053 0.00125 -0.00305
F18 -0.00201 0.00484 -0.00738
F19 0.00013 -0.00740 0.00736
F20 0.00663 -0.00243 0.04481
F21 0.02947 -0.00754 0.03971
F22 0.02600 0.02357 0.02412
F23 0.00138 -0.00237 -0.00104
F24 0.00176 -0.00039 -0.00217
F25 -0.00363 0.00215 -0.00291
F26 -0.00046 -0.00042 -0.00285
F27 0.00058 0.00218 -0.00393
F28 -0.00058 0.00219 -0.00381
F29 0.00396 -0.00139 -0.00515
F30 -0.00669 0.00689 0.05995
F31 0.00066 -0.00061 -0.00981
F32 0.00534 -0.00739 -0.00425
Si1 -0.00655 0.00194 0.05314
Si2 0.00256 -0.00942 0.02124
Sc1 -0.07410 -0.05924 -0.22372
Sc2 -0.01443 0.00819 -0.04882
Sc3 0.05824 -0.00825 -0.03911
As1 0.00630 0.02874 -0.02279
As2 -0.05164 0.01029 0.04581
As3 0.00225 -0.00253 0.01382

Sc1 moved by -0.00470 -0.00214 -0.01408; energy -48219.205594
F1 -0.00717 -0.00510 0.00580
F2 -0.00423 0.00174 0.00776
F3 -0.00151 0.00427 -0.00644
F4 -0.00047 0.00260 -0.00587
F5 -0.00750 0.00204 -0.01238
F6 0.00185 -0.00009 -0.00533
F7 0.00280 -0.00184 -0.00820
F8 0.00135 0.00041 -0.00329
F9 0.00256 0.00175 -0.00597
F10 -0.00024 -0.00029 0.00733
F11 0.00240 0.00471 -0.00542
F12 0.00358 0.01072 -0.00934
F13 0.00068 -0.03647 -0.07576
F14 0.00127 0.00082 0.00903
F15 -0.00028 -0.00331 0.00966
F16 -0.00493 -0.00225 0.01668
F17 0.00133 -0.00278 0.00372
F18 0.00148 -0.00504 0.00787
F19 0.00056 0.00902 -0.00781
F20 -0.00558 0.00108 -0.04398
F21 -0.03201 0.00869 -0.04073
F22 -0.02465 -0.02218 -0.02521
F23 -0.00173 0.00184 -0.00005
F24 -0.00140 0.00045 0.00189
F25 0.00381 -0.00209 0.00295
F26 0.00037 0.00093 0.00312
F27 -0.00064 -0.00196 0.00448
F28 0.00073 -0.00214 0.00449
F29 -0.00375 0.00129 0.00553
F30 0.00418 -0.00554 -0.05473
F31 -0.00087 0.00025 0.01005
F32 -0.00521 0.00694 0.00546
Si1 0.00648 0.00035 -0.05141
Si2 -0.00351 0.01071 -0.02279
Sc1 0.07514 0.05943 0.22450
Sc2 0.01362 -0.00681 0.05018
Sc3 -0.05772 0.00728 0.03986
As1 -0.00888 -0.03023 0.02586
As2 0.05048 -0.00986 -0.04856
As3 -0.00235 0.00067 -0.01301

Sc2 moved by 0.01500 0.00001 -0.00002; energy -48219.205754
F1 -0.00127 -0.00211 0.00002
F2 0.00224 0.00088 -0.00256
F3 -0.00902 0.00178 -0.00144
F4 -0.00206 0.00150 -0.01942
F5 -0.00095 -0.00196 -0.00244
F6 0.01116 0.00412 -0.00706
F7 0.04300 0.03683 -0.01512
F8 0.00040 -0.00343 0.00098
F9 -0.00187 0.00423 0.00484
F10 -0.00034 0.00012 0.00202
F11 -0.02379 0.00155 0.00405
F12 -0.01969 -0.01105 -0.00102
F13 0.03954 -0.01022 0.02626
F14 -0.00141 0.00081 -0.00235
F15 -0.00001 0.00071 -0.00095
F16 -0.00032 0.00527 -0.00328
F17 0.00168 -0.00137 0.00020
F18 0.00046 -0.00005 0.00258
F19 -0.00492 0.01636 -0.00223
F20 0.04130 -0.02007 -0.04199
F21 -0.01149 0.00167 -0.00152
F22 0.01096 0.00396 -0.00242
F23 0.00835 0.00598 0.01279
F24 0.00177 -0.00109 -0.00065
F25 0.00217 -0.00123 0.00031
F26 0.00047 -0.00013 0.00006
F27 0.00041 -0.00009 -0.00049
F28 0.00023 -0.00006 0.00230
F29 0.00087 -0.00027 -0.00107
F30 -0.00637 0.00261 0.00718
F31 -0.00087 -0.00007 0.00004
F32 -0.00008 0.00156 0.00014
Si1 0.00018 -0.00675 0.01135
Si2 -0.00326 0.00156 -0.00663
Sc1 0.03624 -0.05331 -0.01790
Sc2 -0.22214 -0.00105 0.01568
Sc3 0.00371 0.04493 0.00947
As1 0.10330 -0.02771 0.02669
As2 0.00510 -0.00003 -0.00093
As3 -0.00363 0.00560 0.00450

Sc2 moved by -0.01500 -0.00001 0.00002; energy -48219.205773
F1 0.00125 0.00195 0.00131
F2 -0.00219 -0.00125 0.00241
F3 0.00930 -0.00193 0.00132
F4 0.00455 -0.00287 0.01779
F5 0.00163 0.00156 0.00201
F6 -0.01172 -0.00399 0.00677
F7 -0.04223 -0.03380 0.01423
F8 -0.00004 0.00446 -0.00268
F9 0.00384 -0.00475 -0.00575
F10 0.00006 0.00003 -0.00095
F11 0.02412 -0.00133 -0.00469
F12 0.02023 0.01245 -0.00043
F13 -0.04202 0.01205 -0.02959
F14 0.00171 -0.00126 0.00218
F15 0.00010 -0.00091 0.00103
F16 0.00064 -0.00544 0.00238
F17 -0.00086 -0.00018 0.00047
F18 -0.00095 -0.00025 -0.00199
F19 0.00555 -0.01478 0.00163
F20 -0.04205 0.02158 0.04474
F21 0.01189 -0.00175 0.00111
F22 -0.01143 -0.00350 0.00170
F23 -0.00854 -0.00666 -0.01391
F24 -0.00152 0.00114 0.00038
F25 -0.00194 0.00122 -0.00029
F26 -0.00057 0.00064 0.00021
F27 -0.00048 0.00029 0.00095
F28 -0.00009 0.00008 -0.00162
F29 -0.00065 0.00016 0.00142
F30 0.00652 -0.00209 -0.00701
F31 0.00060 -0.00028 0.00015
F32 0.00019 -0.00201 0.00106
Si1 -0.00042 0.00893 -0.00933
Si2 0.00229 -0.00009 0.00496
Sc1 -0.03666 0.05278 0.01999
Sc2 0.21991 -0.00405 -0.01526
Sc3 -0.00287 -0.04526 -0.00870
As1 -0.10507 0.02570 -0.02263
As2 -0.00588 0.00043 -0.00195
As3 0.00380 -0.00704 -0.00346

Sc2 moved by 0.00459 0.01428 -0.00001; energy -48219.205047
F1 0.00018 -0.00006 -0.00020
F2 0.00188 -0.00195 0.00302
F3 -0.00195 0.00202 0.00087
F4 0.00435 0.01013 0.00118
F5 -0.00128 -0.00624 -0.00141
F6 0.01025 0.04742 -0.03212
F7 0.05144 0.06223 -0.02738
F8 -0.00327 -0.01208 0.00089
F9 0.00345 0.01154 0.00293
F10 -0.00004 0.00082 -0.00032
F11 -0.01078 0.00271 0.00415
F12 0.00189 0.01079 -0.00110
F13 -0.00409 0.02032 -0.00804
F14 0.00111 -0.00123 0.00147
F15 0.00057 -0.00220 0.00127
F16 0.00125 -0.00321 0.00209
F17 -0.00011 0.00017 -0.00044
F18 -0.00007 0.00068 -0.00201
F19 0.00191 -0.00182 0.00077
F20 -0.00631 0.02613 0.02279
F21 0.00237 -0.00949 -0.00073
F22 -0.00219 -0.01329 -0.00336
F23 0.00274 0.00947 0.01795
F24 -0.00380 -0.00204 -0.00329
F25 0.00246 -0.00479 -0.00282
F26 -0.00087 -0.00220 -0.00145
F27 0.00027 0.00002 -0.00549
F28 0.00060 0.00125 -0.00047
F29 -0.00016 -0.00056 0.00041
F30 0.00409 -0.00206 -0.00516
F31 0.00015 -0.00070 -0.00026
F32 0.00020 -0.00363 0.00127
Si1 -0.00507 0.00976 -0.00720
Si2 -0.00078 -0.00336 0.00416
Sc1 -0.03271 0.02768 0.01047
Sc2 -0.06816 -0.31123 -0.01545
Sc3 0.03569 0.13253 0.01871
As1 0.00814 -0.02683 -0.00806
As2 -0.00224 0.00648 0.00200
As3 0.00888 0.02684 0.03032

Sc2 moved by -0.00459 -0.01428 0.00001; energy -48219.205036
F1 -0.00022 -0.00004 0.00154
F2 -0.00175 0.00159 -0.00319
F3 0.00228 -0.00225 -0.00092
F4 -0.00435 -0.01078 -0.00185
F5 0.00184 0.00593 0.00078
F6 -0.01258 -0.05606 0.03517
F7 -0.04511 -0.05279 0.02513
F8 0.00367 0.01311 -0.00235
F9 -0.00255 -0.01194 -0.00487
F10 -0.00024 -0.00067 0.00138
F11 0.01114 -0.00272 -0.00474
F12 -0.00131 -0.00929 -0.00028
F13 0.00422 -0.02082 0.00655
F14 -0.00080 0.00081 -0.00168
F15 -0.00047 0.00202 -0.00119
F16 -0.00092 0.00308 -0.00303
F17 0.00093 -0.00173 0.00111
F18 -0.00042 -0.00095 0.00261
F19 -0.00131 0.00310 -0.00131
F20 0.00610 -0.02628 -0.02201
F21 -0.00229 0.00961 0.00029
F22 0.00206 0.01376 0.00259
F23 -0.00311 -0.01035 -0.02021
F24 0.00414 0.00205 0.00304
F25 -0.00231 0.00482 0.00290
F26 0.00078 0.00271 0.00178
F27 -0.00034 0.00017 0.00602
F28 -0.00046 -0.00124 0.00117
F29 0.00038 0.00046 -0.00008
F30 -0.00402 0.00263 0.00544
F31 -0.00042 0.00036 0.00046
F32 -0.00013 0.00319 -0.00009
Si1 0.00473 -0.00768 0.00935
Si2 -0.00021 0.00482 -0.00587
Sc1 0.03207 -0.02912 -0.00862
Sc2 0.06422 0.31302 0.01639
Sc3 -0.03482 -0.13366 -0.01793
As1 -0.01122 0.02575 0.01120
As2 0.00166 -0.00623 -0.00480
As3 -0.00882 -0.02834 -0.02991

Sc2 moved by 0.00470 0.00214 0.01408; energy -48219.205662
F1 -0.00084 -0.00239 -0.00247
F2 -0.00247 0.00373 -0.00262
F3 -0.00690 0.00331 0.00110
F4 0.00542 0.00183 0.02486
F5 -0.00058 -0.00153 -0.00052
F6 0.00070 -0.00917 0.01742
F7 0.01358 0.01363 0.00981
F8 -0.00284 -0.01315 0.01299
F9 -0.01173 0.00998 0.03288
F10 0.00068 -0.00041 -0.00616
F11 -0.00624 0.00090 0.00848
F12 -0.00651 -0.00225 0.00673
F13 0.02203 -0.00048 0.04826
F14 -0.00094 0.00056 -0.00156
F15 -0.00038 0.00114 -0.00262
F16 -0.00081 0.00296 0.00282
F17 0.00021 -0.00093 -0.00520
F18 0.00023 0.00020 -0.00556
F19 -0.00321 0.00771 0.00559
F20 -0.01541 0.01790 0.07720
F21 0.00135 -0.00080 0.00496
F22 -0.00098 -0.00360 0.00487
F23 0.00434 0.01102 0.05501
F24 -0.00794 -0.00459 -0.00628
F25 0.00590 -0.00997 -0.00465
F26 -0.00108 -0.00335 -0.00308
F27 0.00057 -0.00056 -0.01120
F28 0.00037 -0.00043 -0.00520
F29 0.00168 -0.00055 -0.00444
F30 0.00128 -0.00120 -0.00043
F31 -0.00179 0.00015 -0.00445
F32 0.00024 0.00219 -0.00220
Si1 0.00470 -0.00692 0.00734
Si2 -0.00202 0.00121 0.02368
Sc1 -0.01249 0.00549 -0.04897
Sc2 -0.05340 -0.06572 -0.22162
Sc3 0.00311 0.01410 -0.02435
As1 0.05524 -0.02580 -0.04828
As2 0.00015 0.00032 0.01586
As3 0.01681 0.05548 0.05198

Sc2 moved by -0.00470 -0.00214 -0.01408; energy -48219.205617
F1 0.00080 0.00222 0.00385
F2 0.00259 -0.00418 0.00244
F3 0.00714 -0.00348 -0.00109
F4 -0.00507 -0.00254 -0.02548
F5 0.00126 0.00115 0.00018
F6 -0.00128 0.01026 -0.01829
F7 -0.01396 -0.01348 -0.01044
F8 0.00329 0.01446 -0.01489
F9 0.01422 -0.01057 -0.03257
F10 -0.00096 0.00055 0.00723
F11 0.00641 -0.00084 -0.00903
F12 0.00706 0.00370 -0.00802
F13 -0.02303 0.00096 -0.05034
F14 0.00126 -0.00101 0.00134
F15 0.00048 -0.00131 0.00267
F16 0.00114 -0.00314 -0.00387
F17 0.00064 -0.00064 0.00585
F18 -0.00070 -0.00052 0.00615
F19 0.00382 -0.00627 -0.00604
F20 0.01286 -0.01602 -0.07405
F21 -0.00100 0.00082 -0.00540
F22 0.00056 0.00409 -0.00554
F23 -0.00537 -0.01497 -0.06302
F24 0.00835 0.00474 0.00608
F25 -0.00578 0.01016 0.00474
F26 0.00100 0.00392 0.00337
F27 -0.00063 0.00083 0.01179
F28 -0.00022 0.00044 0.00589
F29 -0.00147 0.00044 0.00483
F30 -0.00122 0.00175 0.00077
F31 0.00153 -0.00051 0.00470
F32 -0.00014 -0.00261 0.00343
Si1 -0.00506 0.00915 -0.00507
Si2 0.00098 0.00031 -0.02532
Sc1 0.01211 -0.00654 0.05073
Sc2 0.05609 0.06793 0.22779
Sc3 -0.00238 -0.01514 0.02505
As1 -0.05741 0.02417 0.05061
As2 -0.00085 0.00006 -0.01903
As3 -0.01709 -0.05831 -0.05206

Sc3 moved by 0.01500 0.00001 -0.00002; energy -48219.205300
F1 -0.00075 0.00131 -0.00102
F2 -0.00172 -0.00035 -0.00167
F3 -0.00332 0.00226 -0.00148
F4 -0.00080 -0.00215 -0.00009
F5 0.01002 -0.00323 0.01321
F6 0.01176 0.01087 0.00595
F7 0.01074 0.01046 0.00613
F8 0.01236 0.00271 0.00410
F9 0.00125 -0.00165 -0.00060
F10 -0.00032 0.00002 0.00095
F11 -0.00852 0.00722 0.00398
F12 0.00052 0.01171 -0.00129
F13 -0.00508 -0.00160 -0.00126
F14 -0.00252 -0.00089 0.00060
F15 -0.00069 -0.00028 -0.00080
F16 -0.00756 -0.00159 -0.00293
F17 0.00087 -0.00127 0.00026
F18 -0.00040 -0.00131 0.00186
F19 -0.01071 -0.00375 -0.00076
F20 -0.00372 -0.00559 -0.00036
F21 0.07544 -0.01592 -0.03928
F22 0.06113 -0.01361 -0.02979
F23 0.00156 -0.00007 0.00054
F24 0.00023 0.00133 -0.00171
F25 0.00601 -0.00146 0.00142
F26 0.00103 0.00017 -0.00182
F27 0.00093 0.00007 0.00017
F28 -0.00020 -0.00023 0.00057
F29 0.00107 -0.00014 -0.00286
F30 -0.00649 0.00164 -0.00109
F31 -0.00125 0.00020 -0.00149
F32 -0.00107 -0.00031 -0.00190
Si1 0.00944 0.00327 0.00485
Si2 -0.00040 0.00250 -0.00247
Sc1 0.12166 0.00565 0.02117
Sc2 0.00296 0.03646 -0.00303
Sc3 -0.28327 -0.02008 0.00683
As1 0.01598 -0.01180 -0.00241
As2 0.00756 -0.00357 0.01878
As3 -0.01370 -0.00698 0.00870

Sc3 moved by -0.01500 -0.00001 0.00002; energy -48219.205287
F1 0.00078 -0.00149 0.00239
F2 0.00175 0.00000 0.00153
F3 0.00358 -0.00249 0.00138
F4 0.00098 0.00141 -0.00065
F5 -0.00952 0.00285 -0.01364
F6 -0.01252 -0.01026 -0.00627
F7 -0.01044 -0.00963 -0.00629
F8 -0.01173 -0.00160 -0.00568
F9 -0.00026 0.00130 -0.00121
F10 0.00004 0.00013 0.00010
F11 0.00863 -0.00732 -0.00451
F12 0.00012 -0.01013 -0.00010
F13 0.00573 0.00083 -0.00011
F14 0.00283 0.00047 -0.00073
F15 0.00078 0.00009 0.00093
F16 0.00789 0.00146 0.00221
F17 -0.00006 -0.00027 0.00040
F18 -0.00010 0.00104 -0.00130
F19 0.01127 0.00484 0.00019
F20 0.00387 0.00556 0.00089
F21 -0.06489 0.01272 0.03604
F22 -0.07171 0.01334 0.03223
F23 -0.00186 -0.00032 -0.00155
F24 0.00008 -0.00121 0.00140
F25 -0.00572 0.00152 -0.00136
F26 -0.00111 0.00035 0.00203
F27 -0.00098 0.00014 0.00040
F28 0.00033 0.00025 0.00010
F29 -0.00085 0.00004 0.00328
F30 0.00676 -0.00111 0.00110
F31 0.00100 -0.00055 0.00168
F32 0.00124 -0.00011 0.00311
Si1 -0.00963 -0.00120 -0.00305
Si2 -0.00055 -0.00106 0.00086
Sc1 -0.12229 -0.00706 -0.01917
Sc2 -0.00359 -0.03563 0.00417
Sc3 0.28429 0.02355 -0.00698
As1 -0.01872 0.01080 0.00559
As2 -0.00879 0.00396 -0.02182
As3 0.01339 0.00480 -0.00762

Sc3 moved by 0.00459 0.01428 -0.00001; energy -48219.205215
F1 0.00056 -0.00054 0.00209
F2 -0.00154 0.00109 -0.00172
F3 0.00156 -0.00226 -0.00072
F4 0.00243 -0.00939 0.00112
F5 0.00502 0.00885 -0.00348
F6 0.01894 0.07241 0.03130
F7 -0.00099 0.05337 0.02966
F8 -0.00069 0.01204 -0.01559
F9 -0.00163 -0.00835 0.00015
F10 -0.00019 -0.00068 0.00093
F11 0.00919 -0.00400 -0.00336
F12 0.00111 -0.00770 -0.00044
F13 -0.00416 -0.00600 -0.00143
F14 -0.00028 0.00046 -0.00058
F15 -0.00029 0.00137 -0.00068
F16 -0.00143 0.00149 -0.00276
F17 0.00060 -0.00179 0.00068
F18 -0.00078 -0.00161 0.00199
F19 -0.00392 0.00159 -0.00043
F20 -0.00319 -0.01063 0.00131
F21 -0.00755 0.01402 -0.00165
F22 0.03292 0.00926 -0.01130
F23 -0.00165 -0.00710 0.00316
F24 0.00131 -0.00126 0.00194
F25 -0.00143 -0.00014 0.00312
F26 0.00037 0.00136 0.00336
F27 -0.00032 -0.00112 0.00230
F28 -0.00038 -0.00126 0.00024
F29 0.00037 0.00079 0.00145
F30 -0.00066 0.00179 0.00192
F31 -0.00003 0.00060 0.00032
F32 0.00135 0.00531 0.00015
Si1 0.00340 -0.00425 0.00480
Si2 0.00040 0.00534 -0.00299
Sc1 0.03009 -0.00177 0.00201
Sc2 0.04334 0.13098 -0.01820
Sc3 -0.10624 -0.27483 0.00146
As1 -0.00875 0.02335 0.00355
As2 -0.00740 -0.00783 -0.01005
As3 0.00057 0.00702 -0.02367

Sc3 moved by -0.00459 -0.01428 0.00001; energy -48219.205235
F1 -0.00055 0.00030 -0.00068
F2 0.00165 -0.00150 0.00157
F3 -0.00132 0.00210 0.00064
F4 -0.00245 0.00879 -0.00192
F5 -0.00431 -0.00904 0.00280
F6 -0.01711 -0.06090 -0.02931
F7 -0.00123 -0.06246 -0.03318
F8 0.00107 -0.01106 0.01381
F9 0.00235 0.00813 -0.00199
F10 -0.00010 0.00082 0.00013
F11 -0.00899 0.00406 0.00281
F12 -0.00064 0.00907 -0.00094
F13 0.00508 0.00497 0.00002
F14 0.00061 -0.00091 0.00039
F15 0.00038 -0.00156 0.00075
F16 0.00177 -0.00170 0.00177
F17 0.00021 0.00022 -0.00003
F18 0.00029 0.00128 -0.00141
F19 0.00446 -0.00001 -0.00010
F20 0.00358 0.01027 -0.00083
F21 0.00752 -0.01370 0.00147
F22 -0.03417 -0.00836 0.01076
F23 0.00138 0.00674 -0.00390
F24 -0.00094 0.00139 -0.00221
F25 0.00162 0.00029 -0.00306
F26 -0.00045 -0.00082 -0.00313
F27 0.00026 0.00135 -0.00169
F28 0.00052 0.00127 0.00042
F29 -0.00015 -0.00089 -0.00102
F30 0.00089 -0.00128 -0.00170
F31 -0.00022 -0.00094 -0.00010
F32 -0.00120 -0.00564 0.00107
Si1 -0.00373 0.00649 -0.00267
Si2 -0.00137 -0.00382 0.00138
Sc1 -0.03111 0.00144 -0.00018
Sc2 -0.04429 -0.12967 0.01918
Sc3 0.10876 0.27149 0.00037
As1 0.00649 -0.02495 -0.00027
As2 0.00630 0.00817 0.00665
As3 -0.00084 -0.00939 0.02431

Sc3 moved by 0.00470 0.00214 0.01408; energy -48219.205541
F1 -0.00496 0.00883 -0.00757
F2 -0.00372 -0.00111 -0.00402
F3 0.00068 -0.00094 0.00350
F4 0.00277 -0.00393 0.00604
F5 0.00131 -0.01284 0.05957
F6 0.00686 0.01863 0.02456
F7 0.00276 0.02916 0.02782
F8 0.02228 -0.00138 0.05009
F9 -0.00012 -0.00229 0.00427
F10 0.00022 0.00039 -0.00507
F11 -0.00309 0.00162 0.00612
F12 0.00042 0.00349 0.00344
F13 -0.00398 0.00013 0.00535
F14 0.00022 -0.00122 -0.00237
F15 -0.00047 0.00022 -0.00434
F16 -0.00359 -0.00173 0.00023
F17 0.00056 -0.00004 -0.00317
F18 0.00113 0.00319 -0.00363
F19 -0.00326 -0.00237 0.00355
F20 -0.00284 -0.00070 0.00682
F21 0.00472 0.00064 0.01267
F22 0.00605 0.00293 0.00917
F23 0.00414 0.01115 0.00824
F24 -0.00425 0.00838 -0.00772
F25 0.00941 0.00344 -0.00655
F26 0.00000 -0.00021 -0.01145
F27 0.00161 0.00469 -0.00517
F28 -0.00011 0.00033 -0.00238
F29 0.00163 -0.00047 -0.01350
F30 -0.01426 0.00408 0.00772
F31 -0.00486 0.00100 -0.00630
F32 -0.00776 -0.00514 -0.00817
Si1 0.00713 0.00473 0.01485
Si2 -0.00187 -0.00417 0.01467
Sc1 0.02055 -0.00532 -0.02665
Sc2 0.01556 0.04504 -0.03297
Sc3 -0.08584 -0.04871 -0.23158
As1 0.00268 0.00302 -0.02150
As2 0.05118 -0.01207 0.07214
As3 -0.01886 -0.05044 0.06331

Sc3 moved by -0.00470 -0.00214 -0.01408; energy -48219.205536
F1 0.00490 -0.00898 0.00891
F2 0.00387 0.00074 0.00385
F3 -0.00041 0.00075 -0.00348
F4 -0.00270 0.00327 -0.00684
F5 0.00105 0.01055 -0.05224
F6 -0.00735 -0.01728 -0.02512
F7 -0.00295 -0.03042 -0.02804
F8 -0.02291 0.00516 -0.05874
F9 0.00098 0.00201 -0.00603
F10 -0.00050 -0.00025 0.00612
F11 0.00314 -0.00154 -0.00666
F12 0.00016 -0.00207 -0.00475
F13 0.00473 -0.00105 -0.00682
F14 0.00010 0.00079 0.00215
F15 0.00058 -0.00040 0.00439
F16 0.00398 0.00156 -0.00129
F17 0.00027 -0.00151 0.00384
F18 -0.00160 -0.00347 0.00422
F19 0.00384 0.00381 -0.00403
F20 0.00305 0.00044 -0.00627
F21 -0.00528 -0.00035 -0.01281
F22 -0.00563 -0.00244 -0.01007
F23 -0.00452 -0.01173 -0.00936
F24 0.00458 -0.00833 0.00746
F25 -0.00931 -0.00339 0.00663
F26 -0.00010 0.00067 0.01171
F27 -0.00169 -0.00450 0.00573
F28 0.00026 -0.00031 0.00307
F29 -0.00145 0.00039 0.01386
F30 0.01422 -0.00349 -0.00735
F31 0.00456 -0.00133 0.00650
F32 0.00779 0.00471 0.00931
Si1 -0.00756 -0.00257 -0.01262
Si2 0.00087 0.00563 -0.01633
Sc1 -0.02105 0.00466 0.02836
Sc2 -0.01627 -0.04391 0.03429
Sc3 0.08586 0.04744 0.23138
As1 -0.00513 -0.00447 0.02449
As2 -0.05132 0.01214 -0.07435
As3 0.01895 0.04907 -0.06310

As1 moved by 0.01500 0.00001 -0.00002; energy -48219.201527
F1 0.00169 -0.00008 0.00058
F2 -0.00071 0.00023 0.00028
F3 0.12283 -0.02462 0.14979
F4 0.08699 -0.01168 0.07337
F5 -0.00023 -0.00032 -0.00047
F6 -0.02232 -0.00869 -0.00153
F7 -0.00150 0.01676 -0.00257
F8 -0.00352 0.00169 0.00005
F9 0.13974 -0.03989 -0.07125
F10 -0.00077 -0.00024 -0.00028
F11 0.22990 -0.06362 -0.13863
F12 0.05628 0.04806 -0.00237
F13 -0.01127 -0.00087 -0.00186
F14 0.00026 -0.00041 0.00045
F15 0.00003 -0.00004 0.00037
F16 0.00152 0.00037 0.00020
F17 -0.00242 0.00031 0.00242
F18 -0.00170 0.00022 0.00032
F19 0.07642 0.06922 -0.00322
F20 -0.01689 0.00341 0.00387
F21 0.00177 -0.00795 0.00132
F22 0.00235 0.00906 -0.00001
F23 -0.00664 -0.00496 -0.00715
F24 -0.00382 0.00070 0.00179
F25 -0.00195 -0.00076 -0.00133
F26 -0.00091 0.00058 0.00033
F27 -0.00108 -0.00020 -0.00039
F28 -0.00362 -0.00192 -0.00181
F29 -0.00112 -0.00065 0.00131
F30 0.00136 -0.00480 -0.00218
F31 0.00109 -0.00111 0.00108
F32 -0.00046 -0.00506 0.00261
Si1 0.00007 0.00065 -0.00158
Si2 0.00894 0.00143 -0.00066
Sc1 0.00280 0.03138 0.00319
Sc2 0.10359 -0.02248 0.02917
Sc3 0.01776 -0.01422 0.00078
As1 -0.78455 0.01995 -0.03517
As2 -0.00252 0.00835 -0.00272
As3 0.01263 0.00221 0.00190

As1 moved by -0.01500 -0.00001 0.00002; energy -48219.201557
F1 -0.00173 -0.00003 0.00078
F2 0.00079 -0.00062 -0.00045
F3 -0.12194 0.02342 -0.14364
F4 -0.08962 0.01196 -0.07955
F5 0.00083 0.00002 -0.00006
F6 0.02186 0.00940 0.00141
F7 0.00151 -0.01633 0.00226
F8 0.00394 -0.00058 -0.00169
F9 -0.15275 0.04573 0.07708
F10 0.00049 0.00038 0.00132
F11 -0.21472 0.05749 0.12478
F12 -0.05589 -0.04535 0.00096
F13 0.01208 -0.00017 0.00049
F14 0.00006 -0.00003 -0.00063
F15 0.00007 -0.00015 -0.00030
F16 -0.00119 -0.00058 -0.00116
F17 0.00325 -0.00188 -0.00177
F18 0.00121 -0.00052 0.00025
F19 -0.07553 -0.07024 0.00268
F20 0.01709 -0.00381 -0.00336
F21 -0.00159 0.00805 -0.00177
F22 -0.00257 -0.00851 -0.00068
F23 0.00630 0.00451 0.00625
F24 0.00420 -0.00064 -0.00203
F25 0.00207 0.00087 0.00140
F26 0.00082 -0.00005 -0.00003
F27 0.00101 0.00041 0.00099
F28 0.00376 0.00193 0.00246
F29 0.00134 0.00055 -0.00096
F30 -0.00123 0.00533 0.00245
F31 -0.00136 0.00077 -0.00087
F32 0.00055 0.00466 -0.00143
Si1 -0.00036 0.00153 0.00371
Si2 -0.00992 0.00008 -0.00091
Sc1 -0.00382 -0.03198 -0.00125
Sc2 -0.10479 0.02419 -0.02852
Sc3 -0.01695 0.01292 -0.00017
As1 0.78354 -0.02047 0.04355
As2 0.00187 -0.00812 -0.00023
As3 -0.01270 -0.00413 -0.00137

As1 moved by 0.00459 0.01428 -0.00001; energy -48219.202164
F1 -0.00070 -0.00751 -0.00289
F2 0.00061 -0.00193 -0.00040
F3 0.01351 0.04259 -0.00062
F4 0.01515 0.04136 0.00452
F5 0.00042 -0.00575 -0.00031
F6 -0.00595 0.00575 -0.00143
F7 0.00536 -0.00485 0.00141
F8 0.00022 0.00045 -0.00159
F9 0.00520 0.04412 0.00484
F10 -0.00022 0.00001 0.00024
F11 0.01172 0.04583 0.00228
F12 0.06107 0.22229 -0.00715
F13 -0.00730 -0.00475 0.00132
F14 -0.00120 -0.00236 -0.00014
F15 -0.00008 -0.00051 -0.00118
F16 0.00051 -0.00528 -0.00651
F17 0.00026 -0.00044 -0.00009
F18 -0.00034 -0.00123 0.00006
F19 0.08977 0.21347 -0.00716
F20 -0.00881 -0.00286 0.00190
F21 -0.00366 -0.02234 -0.00057
F22 0.00904 -0.01154 -0.00391
F23 0.00002 0.00219 0.00101
F24 0.00025 0.00069 -0.00030
F25 -0.00136 0.00078 -0.00086
F26 -0.00028 0.00050 -0.00007
F27 -0.00004 0.00094 -0.00038
F28 -0.00068 0.00011 -0.00069
F29 -0.00026 -0.00290 0.00008
F30 -0.00409 -0.01382 0.00000
F31 -0.00074 -0.00280 0.00007
F32 -0.00269 -0.00673 0.00424
Si1 0.00104 0.00929 0.00653
Si2 0.00096 0.00178 0.00164
Sc1 0.03478 0.10952 0.00488
Sc2 0.00635 -0.02479 -0.00464
Sc3 -0.00514 0.02303 0.00364
As1 -0.22018 -0.66447 0.00109
As2 0.00588 0.02688 -0.00106
As3 0.00163 -0.00470 0.00222

As1 moved by -0.00459 -0.01428 0.00001; energy -48219.202187
F1 0.00069 0.00734 0.00417
F2 -0.00053 0.00156 0.00024
F3 -0.01493 -0.04228 -0.00260
F4 -0.01422 -0.04220 -0.00381
F5 0.00024 0.00539 -0.00019
F6 0.00550 -0.00534 0.00121
F7 -0.00521 0.00547 -0.00174
F8 0.00021 0.00062 -0.00006
F9 -0.00313 -0.04502 -0.00742
F10 -0.00006 0.00014 0.00080
F11 -0.01394 -0.04489 -0.00116
F12 -0.05157 -0.19430 0.00464
F13 0.00796 0.00386 -0.00272
F14 0.00152 0.00192 -0.00003
F15 0.00018 0.00031 0.00126
F16 -0.00021 0.00513 0.00564
F17 0.00056 -0.00110 0.00076
F18 -0.00016 0.00096 0.00051
F19 -0.09995 -0.23997 0.00703
F20 0.00890 0.00268 -0.00137
F21 0.00389 0.02237 0.00009
F22 -0.00948 0.01213 0.00326
F23 -0.00038 -0.00268 -0.00202
F24 0.00014 -0.00065 0.00003
F25 0.00150 -0.00070 0.00092
F26 0.00020 0.00002 0.00036
F27 -0.00002 -0.00073 0.00095
F28 0.00081 -0.00008 0.00137
F29 0.00050 0.00279 0.00024
F30 0.00423 0.01436 0.00024
F31 0.00046 0.00245 0.00011
F32 0.00283 0.00630 -0.00310
Si1 -0.00131 -0.00714 -0.00449
Si2 -0.00192 -0.00036 -0.00325
Sc1 -0.03546 -0.11042 -0.00303
Sc2 -0.00661 0.02572 0.00587
Sc3 0.00578 -0.02388 -0.00304
As1 0.22139 0.66384 0.00358
As2 -0.00666 -0.02651 -0.00168
As3 -0.00173 0.00289 -0.00157

As1 moved by 0.00470 0.00214 0.01408; energy -48219.201205
F1 -0.00068 -0.01022 -0.00126
F2 0.00028 -0.00054 -0.00294
F3 0.18399 -0.04714 0.37507
F4 0.06506 -0.00700 0.17733
F5 0.00437 -0.00272 0.01050
F6 -0.00405 -0.00315 0.00920
F7 -0.00179 0.01317 0.00721
F8 0.00035 -0.00126 -0.00086
F9 0.00303 0.01203 0.07211
F10 0.00012 -0.00161 -0.00808
F11 -0.06297 0.03389 0.10619
F12 0.02037 0.03483 0.04087
F13 -0.00305 0.00421 0.00425
F14 0.00046 -0.00031 -0.00304
F15 0.00016 0.00074 -0.00477
F16 0.00043 -0.00412 -0.00443
F17 0.00053 -0.00192 -0.00351
F18 -0.00073 -0.00039 -0.00193
F19 0.03468 0.05544 0.04209
F20 -0.00660 0.00105 0.01310
F21 0.00269 -0.00560 0.00511
F22 -0.00064 -0.00078 0.00663
F23 -0.00648 -0.00394 -0.00785
F24 0.00183 -0.00162 -0.00397
F25 -0.00371 -0.00066 -0.00471
F26 -0.00089 -0.00235 -0.00517
F27 0.00078 0.00180 -0.00636
F28 -0.00478 -0.00389 -0.00561
F29 0.00265 -0.00172 -0.00386
F30 -0.00435 -0.00194 0.00930
F31 -0.00210 -0.00073 -0.00323
F32 0.00171 0.00437 0.00069
Si1 -0.00140 0.00444 0.01713
Si2 0.00410 0.00756 0.01835
Sc1 0.00772 0.02017 -0.02220
Sc2 0.05148 -0.02634 -0.04691
Sc3 0.00040 0.00248 -0.02121
As1 -0.28612 -0.08169 -0.77886
As2 -0.00133 0.00874 -0.00136
As3 0.00451 0.00673 0.02696

As1 moved by -0.00470 -0.00214 -0.01408; energy -48219.201251
F1 0.00065 0.00989 0.00260
F2 -0.00021 0.00017 0.00275
F3 -0.16639 0.04022 -0.34366
F4 -0.07697 0.00972 -0.19544
F5 -0.00369 0.00237 -0.01088
F6 0.00354 0.00362 -0.00946
F7 0.00188 -0.01268 -0.00765
F8 0.00008 0.00241 -0.00093
F9 -0.00196 -0.01250 -0.07461
F10 -0.00042 0.00175 0.00917
F11 0.06492 -0.03408 -0.10638
F12 -0.01995 -0.03381 -0.04263
F13 0.00383 -0.00507 -0.00571
F14 -0.00016 -0.00013 0.00284
F15 -0.00007 -0.00090 0.00483
F16 -0.00012 0.00400 0.00345
F17 0.00029 0.00036 0.00419
F18 0.00023 0.00007 0.00254
F19 -0.03379 -0.05396 -0.04197
F20 0.00679 -0.00128 -0.01253
F21 -0.00245 0.00568 -0.00562
F22 0.00037 0.00122 -0.00732
F23 0.00615 0.00340 0.00675
F24 -0.00148 0.00168 0.00369
F25 0.00390 0.00076 0.00477
F26 0.00081 0.00288 0.00543
F27 -0.00084 -0.00159 0.00690
F28 0.00485 0.00387 0.00627
F29 -0.00243 0.00160 0.00422
F30 0.00442 0.00245 -0.00892
F31 0.00183 0.00036 0.00345
F32 -0.00160 -0.00480 0.00055
Si1 0.00115 -0.00236 -0.01495
Si2 -0.00499 -0.00602 -0.02004
Sc1 -0.00852 -0.02104 0.02411
Sc2 -0.05234 0.02762 0.04842
Sc3 0.00034 -0.00349 0.02196
As1 0.27637 0.08445 0.76774
As2 0.00065 -0.00822 -0.00180
As3 -0.00464 -0.00861 -0.02616

As2 moved by 0.01500 0.00001 -0.00002; energy -48219.202163
F1 0.05499 0.05859 0.00415
F2 0.00521 -0.00098 0.00372
F3 -0.00024 -0.00133 -0.00006
F4 0.00188 -0.00161 0.00091
F5 0.04670 0.00495 -0.01449
F6 0.00181 0.01009 -0.00336
F7 -0.00343 -0.00621 -0.00339
F8 0.00059 0.00423 -0.00957
F9 0.00346 -0.00271 -0.00206
F10 -0.00527 0.00164 0.00017
F11 -0.00208 0.00045 0.00103
F12 0.00479 0.00562 0.00041
F13 -0.00381 0.00615 0.00477
F14 -0.00111 0.00054 0.00500
F15 0.00064 0.00358 0.00521
F16 0.00033 -0.00014 0.00420
F17 -0.00414 -0.00163 0.00042
F18 -0.01554 -0.00071 0.00024
F19 -0.00129 -0.00762 0.00245
F20 -0.00887 0.00676 0.00368
F21 0.01662 -0.00402 0.00116
F22 -0.01966 -0.00436 -0.00053
F23 0.00028 0.00106 -0.00040
F24 0.00187 -0.00062 -0.00082
F25 -0.00091 0.00059 -0.00087
F26 -0.00012 -0.00194 -0.00281
F27 0.00127 0.00002 -0.00043
F28 -0.00491 0.00391 -0.00065
F29 0.23437 -0.03674 -0.14484
F30 0.06028 -0.00074 0.00157
F31 0.22357 -0.01934 0.18668
F32 0.05427 0.04910 -0.00654
Si1 -0.00462 -0.00524 -0.02389
Si2 0.03288 -0.00542 0.00052
Sc1 0.02326 -0.01066 -0.05987
Sc2 0.00515 -0.00322 -0.00020
Sc3 0.00863 -0.01033 0.05357
As1 -0.00346 0.00663 0.00011
As2 -0.70053 -0.03808 -0.01283
As3 -0.00282 -0.00027 0.00762

As2 moved by -0.01500 -0.00001 0.00002; energy -48219.202165
F1 -0.05381 -0.05688 -0.00274
F2 -0.00513 0.00060 -0.00387
F3 0.00053 0.00111 0.00005
F4 -0.00182 0.00095 -0.00169
F5 -0.04900 -0.00496 0.01000
F6 -0.00234 -0.00951 0.00313
F7 0.00345 0.00666 0.00302
F8 -0.00017 -0.00308 0.00781
F9 -0.00261 0.00243 0.00025
F10 0.00500 -0.00146 0.00079
F11 0.00215 -0.00039 -0.00156
F12 -0.00418 -0.00418 -0.00176
F13 0.00460 -0.00712 -0.00617
F14 0.00139 -0.00099 -0.00518
F15 -0.00056 -0.00373 -0.00516
F16 -0.00001 -0.00004 -0.00517
F17 0.00491 0.00019 0.00022
F18 0.01508 0.00070 0.00019
F19 0.00192 0.00899 -0.00295
F20 0.00912 -0.00698 -0.00312
F21 -0.01631 0.00404 -0.00158
F22 0.01927 0.00484 -0.00011
F23 -0.00061 -0.00152 -0.00057
F24 -0.00150 0.00068 0.00056
F25 0.00106 -0.00050 0.00092
F26 0.00004 0.00244 0.00308
F27 -0.00134 0.00018 0.00102
F28 0.00507 -0.00380 0.00130
F29 -0.24895 0.04037 0.16011
F30 -0.05469 0.00003 -0.00699
F31 -0.21346 0.01734 -0.17209
F32 -0.05527 -0.05151 0.00799
Si1 0.00440 0.00736 0.02600
Si2 -0.03383 0.00642 -0.00182
Sc1 -0.02390 0.00985 0.06163
Sc2 -0.00584 0.00441 0.00130
Sc3 -0.00782 0.00930 -0.05284
As1 0.00092 -0.00799 0.00298
As2 0.70152 0.03738 -0.01006
As3 0.00275 -0.00161 -0.00695

As2 moved by 0.00459 0.01428 -0.00001; energy -48219.200447
F1 0.06866 0.36081 0.02049
F2 0.00108 0.00097 -0.00100
F3 -0.00101 -0.00544 -0.00046
F4 -0.00003 -0.00231 -0.00022
F5 0.01526 0.04237 -0.00229
F6 0.00123 0.00046 0.00315
F7 -0.00094 -0.00022 -0.00118
F8 0.00029 0.00105 -0.00279
F9 -0.00101 -0.00580 -0.00202
F10 -0.00092 0.00103 0.00203
F11 -0.00044 -0.00207 -0.00029
F12 0.00080 -0.00334 -0.00396
F13 0.00030 0.00060 -0.00079
F14 0.00071 0.00088 0.00004
F15 0.00151 0.00111 -0.00210
F16 0.00037 0.00013 -0.00110
F17 -0.00301 -0.00678 0.00144
F18 -0.00377 0.00146 0.00168
F19 -0.00345 -0.00449 0.00307
F20 -0.00067 0.00030 -0.00074
F21 0.00246 0.00133 -0.00021
F22 -0.00295 0.00073 -0.00035
F23 0.00002 0.00040 0.00264
F24 -0.00071 -0.00203 0.00064
F25 0.00049 -0.00244 0.00079
F26 -0.00202 -0.00566 -0.00308
F27 -0.00166 -0.00604 0.00672
F28 0.00425 -0.00203 0.00162
F29 0.03813 0.04450 -0.01805
F30 0.01358 0.03890 0.00197
F31 0.04617 0.04481 0.03413
F32 0.06722 0.37736 -0.04883
Si1 -0.00414 -0.00352 0.00480
Si2 0.00329 0.00274 -0.00708
Sc1 0.00036 -0.00932 -0.00422
Sc2 0.00106 0.00591 -0.00045
Sc3 -0.00067 -0.01043 0.00681
As1 0.00595 0.02568 0.00329
As2 -0.25001 -0.89648 0.01138
As3 0.00424 0.01487 -0.00550

As2 moved by -0.00459 -0.01428 0.00001; energy -48219.200432
F1 -0.07446 -0.39847 -0.02209
F2 -0.00100 -0.00132 0.00085
F3 0.00127 0.00527 0.00051
F4 0.00010 0.00165 -0.00052
F5 -0.01455 -0.04267 0.00169
F6 -0.00173 0.00017 -0.00337
F7 0.00097 0.00063 0.00080
F8 0.00013 0.00014 0.00095
F9 0.00185 0.00554 0.00031
F10 0.00067 -0.00094 -0.00100
F11 0.00049 0.00215 -0.00021
F12 -0.00026 0.00473 0.00267
F13 0.00049 -0.00159 -0.00062
F14 -0.00041 -0.00131 -0.00021
F15 -0.00140 -0.00122 0.00213
F16 -0.00006 -0.00030 0.00012
F17 0.00399 0.00515 -0.00083
F18 0.00336 -0.00185 -0.00109
F19 0.00405 0.00596 -0.00353
F20 0.00096 -0.00062 0.00123
F21 -0.00214 -0.00130 -0.00027
F22 0.00255 -0.00025 -0.00038
F23 -0.00036 -0.00088 -0.00366
F24 0.00110 0.00209 -0.00093
F25 -0.00038 0.00255 -0.00077
F26 0.00192 0.00615 0.00328
F27 0.00159 0.00631 -0.00629
F28 -0.00414 0.00199 -0.00096
F29 -0.03598 -0.04456 0.01698
F30 -0.01369 -0.03837 -0.00168
F31 -0.04805 -0.04566 -0.03540
F32 -0.06223 -0.34241 0.04395
Si1 0.00388 0.00552 -0.00269
Si2 -0.00453 -0.00092 0.00552
Sc1 -0.00108 0.00861 0.00645
Sc2 -0.00185 -0.00460 0.00154
Sc3 0.00149 0.00927 -0.00571
As1 -0.00836 -0.02715 -0.00046
As2 0.25015 0.89934 -0.00278
As3 -0.00432 -0.01682 0.00644

As2 moved by 0.00470 0.00214 0.01408; energy -48219.202183
F1 0.03170 0.10905 0.05220
F2 0.00482 -0.00436 -0.01110
F3 0.00152 -0.00133 0.00430
F4 -0.00182 -0.00050 -0.00485
F5 0.03323 0.01056 0.03537
F6 0.00131 0.01387 -0.00582
F7 -0.00468 -0.00875 -0.00812
F8 0.00046 0.01014 -0.02582
F9 0.00060 -0.00181 -0.00029
F10 -0.00401 0.00398 0.00165
F11 0.00116 -0.00072 -0.00225
F12 -0.00150 -0.00882 -0.00239
F13 0.00205 -0.00370 -0.00993
F14 0.00205 -0.00138 -0.00645
F15 0.00221 -0.00259 -0.00617
F16 0.00196 -0.00245 -0.01507
F17 -0.00114 -0.00018 0.00404
F18 -0.00502 0.00130 0.01091
F19 0.00210 0.00761 -0.00060
F20 0.00296 -0.00506 -0.00037
F21 0.00783 -0.00094 -0.01212
F22 -0.00916 -0.00022 -0.00549
F23 -0.00176 -0.00540 -0.01474
F24 0.00085 0.00038 -0.00602
F25 -0.00091 0.00077 -0.00657
F26 -0.00117 -0.00379 -0.00768
F27 0.00175 0.00489 -0.00707
F28 -0.00043 0.00378 0.00570
F29 -0.07352 0.02440 0.11286
F30 -0.01209 0.01050 0.05259
F31 0.23796 -0.01688 0.27336
F32 0.01477 0.00553 0.04700
Si1 -0.01287 0.01360 0.03939
Si2 0.01379 -0.01384 -0.01939
Sc1 -0.01976 0.01015 0.03767
Sc2 0.00182 0.00357 0.01706
Sc3 0.02144 -0.01891 0.08437
As1 -0.00194 0.00580 0.00204
As2 -0.23464 -0.13409 -0.64603
As3 -0.00187 -0.00419 0.04380

As2 moved by -0.00470 -0.00214 -0.01408; energy -48219.202289
F1 -0.03127 -0.10888 -0.04957
F2 -0.00461 0.00390 0.01082
F3 -0.00126 0.00117 -0.00438
F4 0.00187 -0.00015 0.00405
F5 -0.04005 -0.01008 -0.04551
F6 -0.00183 -0.01339 0.00560
F7 0.00475 0.00925 0.00776
F8 -0.00005 -0.00903 0.02412
F9 0.00024 0.00157 -0.00155
F10 0.00371 -0.00383 -0.00053
F11 -0.00108 0.00080 0.00170
F12 0.00209 0.01037 0.00103
F13 -0.00127 0.00275 0.00849
F14 -0.00171 0.00094 0.00628
F15 -0.00207 0.00238 0.00626
F16 -0.00162 0.00226 0.01411
F17 0.00194 -0.00137 -0.00335
F18 0.00453 -0.00156 -0.01038
F19 -0.00148 -0.00621 0.00003
F20 -0.00269 0.00480 0.00081
F21 -0.00760 0.00096 0.01177
F22 0.00885 0.00070 0.00477
F23 0.00144 0.00495 0.01378
F24 -0.00045 -0.00034 0.00577
F25 0.00104 -0.00068 0.00662
F26 0.00106 0.00423 0.00793
F27 -0.00180 -0.00461 0.00763
F28 0.00057 -0.00377 -0.00500
F29 0.07087 -0.02427 -0.11226
F30 0.01435 -0.01042 -0.05421
F31 -0.21607 0.01309 -0.25364
F32 -0.01518 -0.00894 -0.04557
Si1 0.01234 -0.01133 -0.03727
Si2 -0.01472 0.01530 0.01765
Sc1 0.01930 -0.01095 -0.03553
Sc2 -0.00256 -0.00237 -0.01584
Sc3 -0.02100 0.01804 -0.08408
As1 -0.00057 -0.00738 0.00123
As2 0.22022 0.13978 0.63359
As3 0.00179 0.00233 -0.04315

As3 moved by 0.01500 0.00001 -0.00002; energy -48219.200890
F1 0.00061 -0.00133 0.00180
F2 -0.00305 -0.00247 -0.00010
F3 -0.00047 0.00005 0.00140
F4 -0.00511 -0.00065 -0.00514
F5 0.00207 -0.00098 0.00277
F6 0.00341 0.00574 -0.00123
F7 -0.00129 -0.00592 0.00012
F8 0.04740 0.00021 0.00713
F9 0.00027 -0.00024 -0.00266
F10 -0.00819 0.00041 0.00122
F11 -0.00560 0.00188 0.00408
F12 -0.00083 0.00154 -0.00069
F13 0.00326 -0.00253 -0.00047
F14 -0.00544 0.00527 0.00069
F15 -0.01195 -0.00212 0.00086
F16 -0.00754 -0.00047 -0.00065
F17 -0.00629 0.00207 -0.00464
F18 -0.00208 0.00084 -0.00013
F19 -0.00145 0.00055 -0.00084
F20 0.00154 -0.00156 -0.00076
F21 0.00300 0.00124 -0.00391
F22 -0.00305 -0.00136 0.00077
F23 0.04194 0.00680 0.00073
F24 0.31863 -0.10308 -0.01526
F25 0.30776 -0.09877 0.05231
F26 0.07078 0.06296 0.05107
F27 0.08249 0.07059 -0.08053
F28 -0.00506 -0.00178 0.00127
F29 0.00059 -0.00049 0.00001
F30 0.00038 -0.00012 -0.00022
F31 0.00024 -0.00171 0.00086
F32 0.00023 -0.00135 0.00046
Si1 0.03607 -0.00099 -0.00130
Si2 0.02248 -0.00227 0.00283
Sc1 0.00396 -0.00048 0.00199
Sc2 -0.00406 0.01100 0.01808
Sc3 -0.01326 0.00471 -0.01634
As1 0.01140 -0.00302 0.00258
As2 -0.00316 0.00557 -0.00341
As3 -0.87057 0.05227 -0.01476

As3 moved by -0.01500 -0.00001 0.00002; energy -48219.200873
F1 -0.00064 0.00121 -0.00045
F2 0.00307 0.00218 -0.00009
F3 0.00073 -0.00023 -0.00145
F4 0.00521 -0.00004 0.00431
F5 -0.00139 0.00063 -0.00316
F6 -0.00393 -0.00521 0.00106
F7 0.00134 0.00639 -0.00047
F8 -0.04714 0.00053 -0.00817
F9 0.00062 -0.00005 0.00085
F10 0.00789 -0.00032 -0.00005
F11 0.00570 -0.00182 -0.00467
F12 0.00142 -0.00009 -0.00067
F13 -0.00258 0.00170 -0.00091
F14 0.00574 -0.00569 -0.00091
F15 0.01209 0.00213 -0.00083
F16 0.00788 0.00037 -0.00037
F17 0.00714 -0.00366 0.00541
F18 0.00159 -0.00118 0.00076
F19 0.00207 0.00085 0.00030
F20 -0.00138 0.00138 0.00129
F21 -0.00260 -0.00123 0.00347
F22 0.00259 0.00181 -0.00146
F23 -0.04233 -0.00709 -0.00140
F24 -0.34821 0.11617 0.01696
F25 -0.28093 0.08721 -0.04608
F26 -0.06952 -0.06215 -0.05055
F27 -0.08385 -0.06953 0.08020
F28 0.00522 0.00178 -0.00052
F29 -0.00041 0.00040 0.00038
F30 -0.00023 0.00065 0.00043
F31 -0.00050 0.00137 -0.00066
F32 -0.00013 0.00090 0.00076
Si1 -0.03631 0.00275 0.00359
Si2 -0.02350 0.00387 -0.00476
Sc1 -0.00450 -0.00042 -0.00005
Sc2 0.00333 -0.00994 -0.01723
Sc3 0.01392 -0.00559 0.01670
As1 -0.01394 0.00162 0.00065
As2 0.00244 -0.00526 0.00041
As3 0.87403 -0.05640 0.00734

As3 moved by 0.00459 0.01428 -0.00001; energy -48219.201877
F1 -0.00005 -0.00498 0.00322
F2 -0.00338 -0.01066 0.00035
F3 -0.00031 0.00070 -0.00056
F4 -0.00744 0.00066 -0.00668
F5 0.00395 -0.00243 0.00866
F6 0.00485 0.01967 -0.00297
F7 -0.00700 -0.01821 0.00130
F8 0.02194 0.03811 0.01680
F9 -0.00167 0.00072 -0.00327
F10 -0.00357 -0.00038 0.00338
F11 -0.00181 0.00213 -0.00041
F12 -0.00077 -0.00100 -0.00124
F13 0.00715 -0.01365 -0.00508
F14 0.00138 -0.00346 0.00045
F15 -0.00334 -0.00092 0.00017
F16 -0.00245 -0.00272 0.00148
F17 -0.00089 0.00230 0.00093
F18 -0.00094 -0.00183 0.00139
F19 0.00022 0.00462 -0.00085
F20 0.00567 -0.00645 -0.00414
F21 0.00958 -0.00353 0.00398
F22 -0.00774 -0.00308 0.00320
F23 0.02031 0.06197 0.00694
F24 -0.00052 0.05142 0.00067
F25 -0.00143 0.05067 -0.00253
F26 0.07802 0.25570 0.16736
F27 0.09499 0.21803 -0.19498
F28 -0.00277 0.00064 0.00218
F29 0.00005 -0.00299 0.00115
F30 0.00061 -0.00119 0.00016
F31 -0.00104 -0.00454 0.00060
F32 -0.00039 -0.00290 0.00018
Si1 0.01105 0.01847 -0.00191
Si2 0.00720 0.00021 -0.00738
Sc1 -0.00405 0.01276 -0.00066
Sc2 0.00462 0.02943 0.05777
Sc3 -0.00949 0.01113 -0.05479
As1 0.00567 -0.00621 0.00935
As2 -0.00063 0.01747 -0.00804
As3 -0.21559 -0.70570 0.00379

As3 moved by -0.00459 -0.01428 0.00001; energy -48219.201885
F1 0.00004 0.00487 -0.00184
F2 0.00367 0.01018 -0.00053
F3 0.00057 -0.00088 0.00053
F4 0.00747 -0.00131 0.00586
F5 -0.00327 0.00208 -0.00905
F6 -0.00539 -0.01913 0.00272
F7 0.00705 0.01869 -0.00174
F8 -0.02282 -0.03982 -0.01455
F9 0.00254 -0.00100 0.00146
F10 0.00323 0.00056 -0.00229
F11 0.00187 -0.00206 -0.00012
F12 0.00137 0.00248 -0.00012
F13 -0.00641 0.01275 0.00361
F14 -0.00104 0.00296 -0.00065
F15 0.00353 0.00066 -0.00009
F16 0.00283 0.00248 -0.00248
F17 0.00169 -0.00384 -0.00028
F18 0.00044 0.00155 -0.00080
F19 0.00039 -0.00323 0.00032
F20 -0.00551 0.00628 0.00464
F21 -0.00923 0.00351 -0.00441
F22 0.00731 0.00352 -0.00390
F23 -0.01881 -0.05667 -0.00162
F24 0.00354 -0.05263 -0.00102
F25 -0.00080 -0.04944 0.00216
F26 -0.08327 -0.27208 -0.18375
F27 -0.08994 -0.20800 0.18054
F28 0.00291 -0.00061 -0.00149
F29 0.00017 0.00289 -0.00074
F30 -0.00048 0.00173 0.00008
F31 0.00081 0.00420 -0.00032
F32 0.00050 0.00243 0.00105
Si1 -0.01178 -0.01600 0.00410
Si2 -0.00812 0.00117 0.00569
Sc1 0.00347 -0.01359 0.00259
Sc2 -0.00526 -0.02829 -0.05652
Sc3 0.01021 -0.01204 0.05545
As1 -0.00815 0.00474 -0.00622
As2 -0.00015 -0.01713 0.00490
As3 0.21482 0.70804 0.01879

As3 moved by 0.00470 0.00214 0.01408; energy -48219.202049
F1 -0.00015 0.00403 -0.00559
F2 -0.00279 -0.00325 0.00820
F3 -0.00185 0.00050 -0.00784
F4 -0.00809 0.00011 -0.00779
F5 -0.00777 0.00301 -0.02090
F6 0.00009 0.00339 -0.01324
F7 -0.00177 -0.00081 -0.00293
F8 0.00156 -0.00859 0.04903
F9 -0.00311 0.00033 -0.00760
F10 -0.00121 0.00187 0.00271
F11 0.00282 -0.00079 -0.00430
F12 -0.00029 0.00011 -0.00449
F13 0.00882 -0.01220 -0.00310
F14 -0.00081 0.00123 0.00591
F15 -0.00627 -0.00416 0.00798
F16 -0.00053 0.00111 0.01056
F17 -0.00783 0.00387 -0.00400
F18 -0.00101 0.00361 -0.00415
F19 -0.00046 0.00123 -0.00414
F20 0.00661 -0.00580 -0.00962
F21 -0.00829 0.00427 -0.00433
F22 0.00605 0.00138 -0.00494
F23 0.02610 0.04917 0.06630
F24 0.05987 -0.01042 0.04298
F25 0.14240 -0.04143 0.07114
F26 0.07384 0.19754 0.20014
F27 -0.03482 -0.10059 0.16464
F28 0.00030 0.00119 -0.00341
F29 -0.00001 0.00087 -0.00417
F30 0.00716 -0.00139 -0.01535
F31 -0.00293 0.00068 -0.00714
F32 -0.00154 -0.00235 -0.00549
Si1 0.01378 0.00413 -0.03380
Si2 0.00862 -0.01093 0.00773
Sc1 -0.00405 0.00330 0.01554
Sc2 0.00322 0.03643 0.06037
Sc3 0.00296 -0.02366 0.05227
As1 0.00477 -0.00078 0.02881
As2 0.00577 -0.00389 0.03953
As3 -0.27912 -0.09233 -0.65555

As3 moved by -0.00470 -0.00214 -0.01408; energy -48219.202035
F1 0.00011 -0.00423 0.00694
F2 0.00289 0.00286 -0.00837
F3 0.00211 -0.00068 0.00784
F4 0.00809 -0.00079 0.00697
F5 0.00842 -0.00335 0.02045
F6 -0.00061 -0.00284 0.01290
F7 0.00182 0.00127 0.00259
F8 -0.00223 0.00728 -0.04735
F9 0.00396 -0.00061 0.00581
F10 0.00096 -0.00174 -0.00174
F11 -0.00274 0.00086 0.00378
F12 0.00088 0.00134 0.00314
F13 -0.00806 0.01126 0.00173
F14 0.00113 -0.00169 -0.00610
F15 0.00642 0.00400 -0.00798
F16 0.00084 -0.00130 -0.01145
F17 0.00885 -0.00554 0.00469
F18 0.00054 -0.00393 0.00471
F19 0.00107 0.00018 0.00362
F20 -0.00641 0.00558 0.01014
F21 0.00860 -0.00422 0.00391
F22 -0.00644 -0.00092 0.00426
F23 -0.02397 -0.04150 -0.05950
F24 -0.05794 0.01012 -0.04239
F25 -0.13878 0.03971 -0.07202
F26 -0.07836 -0.21481 -0.21050
F27 0.03805 0.10646 -0.16725
F28 -0.00014 -0.00120 0.00406
F29 0.00024 -0.00099 0.00449
F30 -0.00702 0.00192 0.01555
F31 0.00265 -0.00101 0.00729
F32 0.00166 0.00196 0.00669
Si1 -0.01411 -0.00193 0.03596
Si2 -0.00983 0.01256 -0.00918
Sc1 0.00350 -0.00415 -0.01372
Sc2 -0.00385 -0.03485 -0.05907
Sc3 -0.00238 0.02241 -0.05162
As1 -0.00722 -0.00065 -0.02572
As2 -0.00649 0.00422 -0.04235
As3 0.27377 0.09896 0.65874
```

The force constants are Φ(iα, jβ) = −ΔF(jβ)/Δu(iα), with the forces at rest taken off. In the first cell the force on F1 changes by -0.08779 eV/Å along its shift, so its spring that way is 0.08779/0.015 = 5.852 eV/Å² from this one sense. The two senses are averaged, and symmetry supplies the other atoms.

An exact Φ is symmetric, and each row sums to zero over the atoms, since moving the whole crystal costs nothing. The raw one is asymmetric by 0.0017 eV/Å² in root mean square and 0.037 at most, and its sums miss zero by up to 0.0046. Both faults were taken out. That repair, weighted by the masses and applied to a mode's eigenvector, measures the mode's noise, which is taken as no less than the root-mean-square asymmetry divided by the mode's mean mass, weighted by the squared displacements. For the lowest mode its size is 0.000135 eV/Å²/amu, which is worth 521.47 × √0.000135 = 6.1 cm⁻¹. A mode whose frequency is under its own noise can't be told from zero.

Each site's own block of Φ gives the springs that hold it when all other atoms stand still, and the frequencies at which it would rattle alone:

| Site | Atoms | Principal springs (eV/Å²) | Lone frequencies (cm⁻¹) |
| --- | --- | --- | --- |
| F1 | 1 | 5.08 5.49 31.53 | 270 280 672 |
| F2 | 1 | 3.32 4.19 40.20 | 218 245 759 |
| F3 | 1 | 3.95 4.82 33.18 | 238 263 689 |
| F4 | 1 | 5.24 8.28 21.50 | 274 344 555 |
| F5 | 1 | 4.42 5.47 16.52 | 252 280 486 |
| F6 | 1 | 2.35 4.29 15.21 | 183 248 467 |
| F7 | 1 | 2.29 5.45 15.90 | 181 279 477 |
| F8 | 1 | 4.55 6.03 16.16 | 255 294 481 |
| F9 | 1 | 5.25 8.16 20.55 | 274 342 542 |
| F10 | 1 | 3.23 3.56 39.63 | 215 226 753 |
| F11 | 1 | 4.68 5.31 28.58 | 259 276 640 |
| F12 | 1 | 4.66 5.76 23.05 | 258 287 574 |
| F13 | 1 | 3.33 9.64 13.03 | 218 372 432 |
| F14 | 1 | 3.24 3.39 40.82 | 215 220 764 |
| F15 | 1 | 3.43 3.67 40.96 | 222 229 766 |
| F16 | 1 | 4.37 5.40 31.09 | 250 278 667 |
| F17 | 1 | 3.30 3.85 39.41 | 217 235 751 |
| F18 | 1 | 3.57 4.16 38.23 | 226 244 740 |
| F19 | 1 | 4.97 6.32 24.44 | 267 301 592 |
| F20 | 1 | 2.78 7.80 13.18 | 200 334 434 |
| F21 | 1 | 4.12 4.82 15.04 | 243 263 464 |
| F22 | 1 | 2.64 5.86 15.17 | 194 290 466 |
| F23 | 1 | 4.72 5.62 19.11 | 260 284 523 |
| F24 | 1 | 4.88 5.31 30.48 | 264 276 661 |
| F25 | 1 | 4.73 5.13 28.77 | 260 271 642 |
| F26 | 1 | 4.14 4.55 31.92 | 244 255 676 |
| F27 | 1 | 4.13 4.39 33.16 | 243 251 689 |
| F28 | 1 | 3.22 3.41 39.69 | 215 221 754 |
| F29 | 1 | 4.09 5.11 29.79 | 242 271 653 |
| F30 | 1 | 5.36 5.41 18.37 | 277 278 513 |
| F31 | 1 | 4.57 4.72 31.75 | 256 260 674 |
| F32 | 1 | 4.82 4.98 30.37 | 263 267 659 |
| Si1 | 1 | 46.03 57.83 59.72 | 668 748 760 |
| Si2 | 1 | 54.45 56.27 58.00 | 726 738 749 |
| Sc1 | 1 | 10.91 16.53 21.01 | 257 316 356 |
| Sc2 | 1 | 14.14 16.31 22.25 | 292 314 367 |
| Sc3 | 1 | 16.40 17.49 20.26 | 315 325 350 |
| As1 | 1 | 46.62 50.44 56.29 | 411 428 452 |
| As2 | 1 | 45.37 46.41 62.49 | 406 410 476 |
| As3 | 1 | 46.21 49.31 59.67 | 410 423 465 |

### The modes

Dividing Φ by the square roots of the two masses gives the dynamical matrix, whose eigenvalues are the squared frequencies. Three are the crystal's rigid translations, which leaves 117 optical modes. The matrix was first split by the point group's representations, so that each mode has a label however close two frequencies lie. By symmetry the optical modes are 117A, allowed in both Raman and infrared spectra.

For the highest mode the eigenvalue is 4.0031 eV/Å²/amu, and 521.47 × √4.0031 = 1043.3 cm⁻¹. These are transverse frequencies, without the field of a long polar wave. The number of atoms that take part is the inverse of the sum of the squares of their shares of the kinetic energy.

| Mode | cm⁻¹ | THz | Symmetry | Allowed in | Atoms taking part | Kinetic energy and motion |
| --- | --- | --- | --- | --- | --- | --- |
| 1 | 31.4 | 0.94 | A | Raman and infrared | 12.5 | F 77% |
| 2 | 37.2 | 1.12 | A | Raman and infrared | 10.0 | F 81% |
| 3 | 42.0 | 1.26 | A | Raman and infrared | 23.8 | F 82% |
| 4 | 44.5 | 1.33 | A | Raman and infrared | 15.1 | F 71%, As 23% |
| 5 | 50.2 | 1.50 | A | Raman and infrared | 12.7 | F 78% |
| 6 | 53.4 | 1.60 | A | Raman and infrared | 20.4 | F 75%, As 16% |
| 7 | 57.8 | 1.73 | A | Raman and infrared | 20.6 | F 74%, As 17% |
| 8 | 59.8 | 1.79 | A | Raman and infrared | 19.6 | F 81% |
| 9 | 62.1 | 1.86 | A | Raman and infrared | 21.7 | F 74% |
| 10 | 62.4 | 1.87 | A | Raman and infrared | 18.2 | F 86% |
| 11 | 66.8 | 2.00 | A | Raman and infrared | 21.2 | F 77% |
| 12 | 71.0 | 2.13 | A | Raman and infrared | 23.7 | F 73%, As 17% |
| 13 | 77.8 | 2.33 | A | Raman and infrared | 8.6 | F 88%; turns SiF₄ groups |
| 14 | 78.9 | 2.37 | A | Raman and infrared | 18.4 | F 70% |
| 15 | 83.1 | 2.49 | A | Raman and infrared | 13.8 | F 89% |
| 16 | 88.1 | 2.64 | A | Raman and infrared | 10.1 | F 85% |
| 17 | 89.3 | 2.68 | A | Raman and infrared | 27.4 | F 79% |
| 18 | 95.4 | 2.86 | A | Raman and infrared | 21.6 | F 81% |
| 19 | 97.9 | 2.94 | A | Raman and infrared | 29.0 | F 73% |
| 20 | 100.0 | 3.00 | A | Raman and infrared | 17.0 | F 76% |
| 21 | 105.1 | 3.15 | A | Raman and infrared | 20.0 | F 82% |
| 22 | 106.5 | 3.19 | A | Raman and infrared | 24.4 | F 80% |
| 23 | 113.4 | 3.40 | A | Raman and infrared | 23.8 | F 88% |
| 24 | 114.1 | 3.42 | A | Raman and infrared | 16.3 | F 80% |
| 25 | 120.0 | 3.60 | A | Raman and infrared | 22.5 | F 87% |
| 26 | 123.2 | 3.69 | A | Raman and infrared | 20.4 | F 76%, Sc 15% |
| 27 | 131.0 | 3.93 | A | Raman and infrared | 9.6 | F 84% |
| 28 | 137.4 | 4.12 | A | Raman and infrared | 17.3 | F 83% |
| 29 | 148.1 | 4.44 | A | Raman and infrared | 13.6 | F 85% |
| 30 | 152.9 | 4.58 | A | Raman and infrared | 19.5 | F 71%, Sc 22% |
| 31 | 153.8 | 4.61 | A | Raman and infrared | 12.9 | F 65%, Sc 28% |
| 32 | 158.9 | 4.76 | A | Raman and infrared | 12.8 | F 86% |
| 33 | 165.7 | 4.97 | A | Raman and infrared | 9.4 | F 88% |
| 34 | 187.3 | 5.62 | A | Raman and infrared | 4.1 | F 90% |
| 35 | 190.4 | 5.71 | A | Raman and infrared | 9.7 | F 83%, Sc 15% |
| 36 | 195.9 | 5.87 | A | Raman and infrared | 12.7 | F 65%, Sc 34% |
| 37 | 202.8 | 6.08 | A | Raman and infrared | 9.1 | F 71%, Sc 27% |
| 38 | 211.3 | 6.33 | A | Raman and infrared | 13.0 | F 92% |
| 39 | 223.2 | 6.69 | A | Raman and infrared | 11.0 | F 84% |
| 40 | 232.0 | 6.96 | A | Raman and infrared | 17.9 | F 91%; bends AsF₆ groups |
| 41 | 238.5 | 7.15 | A | Raman and infrared | 15.7 | F 95%; bends AsF₆ groups |
| 42 | 238.9 | 7.16 | A | Raman and infrared | 15.2 | F 97%; bends AsF₆ groups |
| 43 | 242.7 | 7.27 | A | Raman and infrared | 9.9 | F 94% |
| 44 | 246.1 | 7.38 | A | Raman and infrared | 10.3 | F 95%; bends AsF₆ groups |
| 45 | 247.0 | 7.41 | A | Raman and infrared | 14.4 | F 93%; bends AsF₆ groups |
| 46 | 248.1 | 7.44 | A | Raman and infrared | 13.2 | F 88% |
| 47 | 253.0 | 7.58 | A | Raman and infrared | 18.4 | F 92%; bends AsF₆ groups |
| 48 | 254.1 | 7.62 | A | Raman and infrared | 20.8 | F 89% |
| 49 | 260.9 | 7.82 | A | Raman and infrared | 16.9 | F 93%; bends AsF₆ groups |
| 50 | 266.3 | 7.98 | A | Raman and infrared | 5.4 | F 99%; bends SiF₄ groups |
| 51 | 272.2 | 8.16 | A | Raman and infrared | 8.6 | F 96%; bends AsF₆ groups |
| 52 | 273.7 | 8.21 | A | Raman and infrared | 5.5 | F 94%; bends SiF₄ groups |
| 53 | 274.8 | 8.24 | A | Raman and infrared | 15.5 | F 79%, Sc 17% |
| 54 | 282.9 | 8.48 | A | Raman and infrared | 8.4 | F 90%; bends SiF₄ groups |
| 55 | 285.7 | 8.57 | A | Raman and infrared | 12.1 | F 73%, Sc 22% |
| 56 | 286.6 | 8.59 | A | Raman and infrared | 18.5 | F 77%, Sc 18% |
| 57 | 319.6 | 9.58 | A | Raman and infrared | 6.4 | F 87% |
| 58 | 329.9 | 9.89 | A | Raman and infrared | 17.7 | F 76% |
| 59 | 334.8 | 10.04 | A | Raman and infrared | 14.4 | F 80% |
| 60 | 336.5 | 10.09 | A | Raman and infrared | 10.6 | F 94%; bends AsF₆ groups |
| 61 | 339.1 | 10.17 | A | Raman and infrared | 18.4 | F 83%; bends AsF₆ groups |
| 62 | 342.9 | 10.28 | A | Raman and infrared | 16.6 | F 74%, As 19%; bends AsF₆ groups |
| 63 | 347.1 | 10.41 | A | Raman and infrared | 26.3 | F 78%; bends AsF₆ groups |
| 64 | 349.3 | 10.47 | A | Raman and infrared | 22.4 | F 78%; bends AsF₆ groups |
| 65 | 350.6 | 10.51 | A | Raman and infrared | 22.5 | F 82%; bends AsF₆ groups |
| 66 | 353.9 | 10.61 | A | Raman and infrared | 15.3 | F 85%; bends AsF₆ groups |
| 67 | 357.8 | 10.73 | A | Raman and infrared | 12.3 | F 92%; bends AsF₆ groups |
| 68 | 359.9 | 10.79 | A | Raman and infrared | 14.6 | F 82%; bends AsF₆ groups |
| 69 | 361.7 | 10.84 | A | Raman and infrared | 14.7 | F 83%; bends AsF₆ groups |
| 70 | 364.7 | 10.93 | A | Raman and infrared | 21.1 | F 75%, As 15%; bends AsF₆ groups |
| 71 | 366.9 | 11.00 | A | Raman and infrared | 10.2 | F 89%; bends AsF₆ groups |
| 72 | 369.6 | 11.08 | A | Raman and infrared | 8.5 | F 85%; bends AsF₆ groups |
| 73 | 374.1 | 11.22 | A | Raman and infrared | 21.5 | F 78% |
| 74 | 374.9 | 11.24 | A | Raman and infrared | 12.8 | F 76%; bends SiF₄ groups |
| 75 | 377.5 | 11.32 | A | Raman and infrared | 12.1 | F 87%; bends AsF₆ groups |
| 76 | 378.3 | 11.34 | A | Raman and infrared | 19.3 | F 77%; bends SiF₄ groups |
| 77 | 381.8 | 11.45 | A | Raman and infrared | 14.1 | F 79%; bends SiF₄ groups |
| 78 | 383.9 | 11.51 | A | Raman and infrared | 14.7 | F 79%; bends SiF₄ groups |
| 79 | 388.4 | 11.64 | A | Raman and infrared | 21.9 | F 77%; bends AsF₆ groups |
| 80 | 393.4 | 11.79 | A | Raman and infrared | 11.9 | F 78%, As 19%; bends AsF₆ groups |
| 81 | 396.0 | 11.87 | A | Raman and infrared | 13.5 | F 73%, As 15%; bends AsF₆ groups |
| 82 | 406.1 | 12.17 | A | Raman and infrared | 9.1 | F 82%; bends AsF₆ groups |
| 83 | 413.5 | 12.40 | A | Raman and infrared | 13.2 | F 79%; stretches Sc–F |
| 84 | 432.0 | 12.95 | A | Raman and infrared | 8.4 | F 52%, Sc 43%; stretches Sc–F |
| 85 | 441.9 | 13.25 | A | Raman and infrared | 6.2 | Sc 63%, F 35%; stretches Sc–F |
| 86 | 454.8 | 13.63 | A | Raman and infrared | 3.5 | F 79%, Sc 20%; stretches Sc–F |
| 87 | 462.1 | 13.85 | A | Raman and infrared | 3.5 | F 75%, Sc 24%; stretches Sc–F |
| 88 | 468.4 | 14.04 | A | Raman and infrared | 9.5 | F 72%, Sc 27%; stretches Sc–F |
| 89 | 480.6 | 14.41 | A | Raman and infrared | 6.3 | F 83%; stretches Sc–F |
| 90 | 481.3 | 14.43 | A | Raman and infrared | 5.3 | F 90%; stretches Sc–F |
| 91 | 510.1 | 15.29 | A | Raman and infrared | 5.9 | F 85%; stretches Sc–F |
| 92 | 518.5 | 15.55 | A | Raman and infrared | 10.9 | F 86%; stretches Sc–F |
| 93 | 533.9 | 16.01 | A | Raman and infrared | 9.2 | F 90%; stretches As–F out of phase |
| 94 | 544.2 | 16.31 | A | Raman and infrared | 6.0 | F 87%; stretches As–F out of phase |
| 95 | 556.2 | 16.67 | A | Raman and infrared | 5.6 | F 95%; stretches As–F out of phase |
| 96 | 597.1 | 17.90 | A | Raman and infrared | 10.9 | F 96%; stretches As–F out of phase |
| 97 | 600.0 | 17.99 | A | Raman and infrared | 8.5 | F 96%; stretches Sc–F |
| 98 | 648.7 | 19.45 | A | Raman and infrared | 4.0 | F 88%; stretches As–F |
| 99 | 663.4 | 19.89 | A | Raman and infrared | 2.5 | F 78%, As 21%; stretches As–F out of phase |
| 100 | 677.1 | 20.30 | A | Raman and infrared | 3.4 | F 95%; stretches As–F |
| 101 | 685.9 | 20.56 | A | Raman and infrared | 3.7 | F 94%; stretches As–F |
| 102 | 714.7 | 21.43 | A | Raman and infrared | 2.1 | F 78%, As 21%; stretches As–F out of phase |
| 103 | 721.5 | 21.63 | A | Raman and infrared | 2.0 | F 81%, As 19%; stretches As–F out of phase |
| 104 | 743.9 | 22.30 | A | Raman and infrared | 2.8 | F 83%, As 17%; stretches As–F |
| 105 | 748.0 | 22.42 | A | Raman and infrared | 2.6 | F 80%, As 20%; stretches As–F out of phase |
| 106 | 759.4 | 22.77 | A | Raman and infrared | 1.9 | F 80%, As 20%; stretches As–F out of phase |
| 107 | 762.3 | 22.85 | A | Raman and infrared | 3.2 | F 71%, As 29%; stretches As–F out of phase |
| 108 | 767.1 | 23.00 | A | Raman and infrared | 5.6 | F 92%; stretches Si–F symmetrically |
| 109 | 771.6 | 23.13 | A | Raman and infrared | 2.5 | F 78%, As 21%; stretches As–F out of phase |
| 110 | 784.1 | 23.51 | A | Raman and infrared | 3.8 | F 72%, As 28%; stretches As–F out of phase |
| 111 | 785.4 | 23.55 | A | Raman and infrared | 4.7 | F 97%; stretches Si–F symmetrically |
| 112 | 924.3 | 27.71 | A | Raman and infrared | 3.5 | F 54%, Si 46%; stretches Si–F out of phase |
| 113 | 997.0 | 29.89 | A | Raman and infrared | 2.9 | F 50%, Si 50%; stretches Si–F out of phase |
| 114 | 1012.1 | 30.34 | A | Raman and infrared | 2.7 | F 50%, Si 50%; stretches Si–F out of phase |
| 115 | 1021.8 | 30.63 | A | Raman and infrared | 2.9 | Si 51%, F 49%; stretches Si–F out of phase |
| 116 | 1032.6 | 30.96 | A | Raman and infrared | 3.0 | Si 50%, F 50%; stretches Si–F out of phase |
| 117 | 1043.3 | 31.28 | A | Raman and infrared | 3.0 | Si 51%, F 49%; stretches Si–F out of phase |

The eigenvectors of the lowest and highest modes follow, weighted by mass and of unit length, with one partner of any degenerate set:

| Atom | 31 cm⁻¹ (A) | 37 cm⁻¹ (A) | 42 cm⁻¹ (A) | 1033 cm⁻¹ (A) | 1043 cm⁻¹ (A) |
| --- | --- | --- | --- | --- | --- |
| F1 | 0.005 -0.006 -0.013 | -0.202 0.086 0.085 | -0.011 0.136 0.060 | -0.001 0.000 0.000 | 0.000 0.002 0.000 |
| F2 | 0.020 -0.064 -0.007 | 0.000 0.065 0.006 | 0.025 -0.096 0.057 | -0.449 0.294 0.030 | -0.071 0.028 0.010 |
| F3 | 0.045 -0.018 0.051 | 0.011 -0.089 0.036 | -0.136 -0.075 0.090 | 0.001 0.000 0.002 | -0.003 0.001 -0.006 |
| F4 | 0.104 -0.039 0.021 | 0.012 -0.114 0.028 | 0.045 0.087 0.019 | 0.001 -0.001 -0.001 | -0.001 0.001 -0.003 |
| F5 | -0.002 -0.053 -0.058 | 0.022 0.106 0.000 | 0.024 0.102 -0.005 | 0.002 0.000 0.003 | -0.002 0.000 -0.004 |
| F6 | 0.084 -0.045 -0.016 | 0.027 -0.058 -0.031 | -0.016 0.010 -0.024 | 0.000 -0.002 0.001 | 0.000 0.001 -0.001 |
| F7 | 0.074 -0.044 -0.040 | 0.046 -0.073 0.003 | -0.077 0.036 -0.050 | 0.003 0.001 0.004 | 0.000 -0.001 -0.001 |
| F8 | 0.036 0.000 -0.048 | -0.022 -0.030 -0.019 | -0.159 0.110 0.033 | 0.005 0.007 -0.007 | 0.002 -0.002 0.006 |
| F9 | 0.062 -0.025 0.010 | 0.018 -0.089 0.023 | -0.064 0.015 0.006 | 0.002 -0.001 0.000 | 0.001 0.000 -0.003 |
| F10 | -0.161 0.036 0.118 | 0.076 0.231 -0.074 | -0.049 -0.150 -0.054 | -0.017 0.021 0.102 | -0.016 0.035 0.096 |
| F11 | 0.099 -0.034 0.070 | 0.012 -0.109 0.035 | -0.002 0.003 0.108 | -0.001 0.000 0.000 | 0.001 0.001 -0.002 |
| F12 | 0.073 -0.029 0.030 | 0.018 -0.104 0.016 | -0.006 -0.008 0.140 | -0.001 -0.002 0.000 | 0.002 0.004 -0.002 |
| F13 | 0.058 -0.056 0.015 | 0.026 -0.044 0.019 | -0.094 -0.138 -0.015 | -0.004 -0.001 0.010 | -0.007 0.002 -0.012 |
| F14 | 0.027 -0.041 -0.030 | 0.007 0.047 0.001 | 0.032 -0.094 -0.095 | -0.192 -0.116 -0.020 | -0.417 -0.294 -0.027 |
| F15 | 0.047 -0.034 -0.002 | -0.012 0.106 0.082 | 0.085 0.004 0.139 | -0.011 0.267 -0.250 | -0.012 -0.323 0.301 |
| F16 | 0.013 -0.047 -0.020 | -0.006 -0.009 0.062 | -0.055 -0.167 0.072 | -0.013 -0.002 -0.028 | -0.011 -0.012 0.010 |
| F17 | -0.025 0.119 0.194 | -0.221 -0.004 -0.173 | 0.083 -0.091 0.028 | 0.000 -0.006 0.007 | -0.067 0.053 0.005 |
| F18 | -0.113 0.034 0.116 | 0.108 0.217 -0.079 | 0.128 -0.067 0.018 | -0.010 -0.078 0.055 | 0.006 0.056 -0.030 |
| F19 | 0.076 -0.033 0.029 | 0.020 -0.107 0.046 | -0.081 0.013 -0.066 | 0.000 0.001 0.000 | 0.000 -0.001 -0.001 |
| F20 | 0.076 -0.025 0.020 | 0.031 -0.073 0.020 | -0.002 0.012 -0.026 | 0.000 -0.001 0.001 | -0.001 0.002 -0.004 |
| F21 | 0.059 -0.027 -0.022 | 0.009 -0.088 0.012 | -0.084 -0.047 0.002 | -0.001 0.001 -0.003 | 0.003 -0.003 -0.004 |
| F22 | 0.051 -0.056 -0.053 | 0.026 -0.094 0.012 | -0.069 -0.016 0.013 | 0.001 0.001 0.001 | -0.002 -0.002 -0.001 |
| F23 | 0.153 -0.040 0.011 | -0.010 -0.025 0.000 | 0.193 -0.020 -0.048 | -0.001 -0.011 -0.009 | 0.002 0.005 0.005 |
| F24 | -0.072 0.183 0.243 | -0.003 -0.009 -0.027 | 0.100 0.255 -0.022 | -0.004 0.000 -0.002 | 0.006 0.004 0.003 |
| F25 | -0.110 -0.029 -0.331 | -0.013 -0.025 0.013 | -0.091 -0.240 0.030 | 0.025 -0.010 0.001 | 0.006 -0.003 0.003 |
| F26 | -0.348 0.203 -0.082 | 0.005 -0.002 -0.028 | -0.196 0.021 0.049 | 0.004 0.006 0.001 | 0.007 0.007 0.007 |
| F27 | -0.233 0.173 -0.019 | 0.014 -0.008 0.007 | 0.184 -0.138 -0.049 | 0.002 -0.004 0.001 | 0.001 0.002 0.001 |
| F28 | -0.013 -0.031 0.099 | -0.237 0.434 -0.061 | 0.118 -0.085 -0.164 | 0.009 0.002 0.011 | 0.057 0.049 0.028 |
| F29 | -0.045 0.009 -0.068 | 0.037 0.262 -0.004 | 0.078 0.231 -0.020 | -0.006 0.003 0.002 | -0.002 -0.003 0.000 |
| F30 | 0.007 -0.012 -0.009 | -0.024 -0.157 0.025 | 0.030 0.031 -0.021 | -0.003 0.001 0.003 | 0.004 -0.001 -0.006 |
| F31 | -0.051 0.053 -0.014 | -0.008 -0.022 0.009 | 0.064 0.131 -0.030 | -0.003 0.000 -0.007 | 0.003 -0.001 0.002 |
| F32 | -0.045 0.001 -0.079 | 0.192 0.013 -0.069 | 0.110 0.112 -0.098 | -0.001 0.004 0.000 | 0.000 -0.007 -0.001 |
| Si1 | 0.038 -0.059 -0.022 | -0.004 0.071 0.035 | 0.028 -0.120 0.034 | 0.546 -0.362 0.223 | 0.419 0.491 -0.242 |
| Si2 | -0.096 0.050 0.160 | -0.085 0.274 -0.122 | 0.087 -0.121 -0.053 | 0.015 0.051 -0.144 | 0.018 -0.158 -0.081 |
| Sc1 | 0.068 -0.081 0.014 | 0.017 -0.109 0.042 | -0.084 -0.080 -0.078 | 0.007 -0.005 -0.004 | 0.001 0.005 0.011 |
| Sc2 | 0.115 -0.049 0.027 | 0.042 -0.086 0.015 | -0.013 -0.005 -0.035 | -0.004 0.009 -0.003 | 0.004 -0.005 0.005 |
| Sc3 | 0.074 -0.044 -0.103 | 0.016 -0.082 -0.044 | -0.111 0.032 0.001 | -0.005 -0.004 -0.001 | -0.003 0.003 0.001 |
| As1 | 0.146 -0.068 0.068 | 0.027 -0.198 0.065 | -0.086 -0.012 0.108 | 0.000 0.001 0.000 | 0.000 -0.002 0.007 |
| As2 | -0.053 0.004 -0.085 | 0.001 0.111 0.007 | 0.113 0.263 -0.048 | 0.006 -0.004 0.001 | -0.001 0.005 0.002 |
| As3 | -0.231 0.194 -0.079 | -0.010 -0.029 -0.016 | 0.008 -0.002 -0.001 | -0.014 0.005 0.004 | -0.011 -0.006 -0.010 |

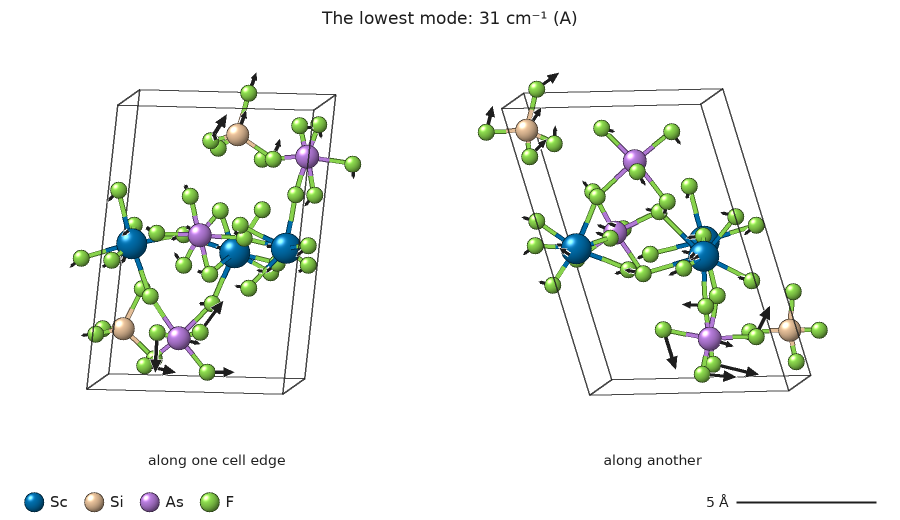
The lowest mode of polymorph S1 of Sc3Si2As3F32, at 31 cm⁻¹ (A). Its kinetic energy and motion: F 77%. The arrows give the atoms' displacements, much enlarged and seen along two edges of the cell. Those under 15% of the largest are left out.

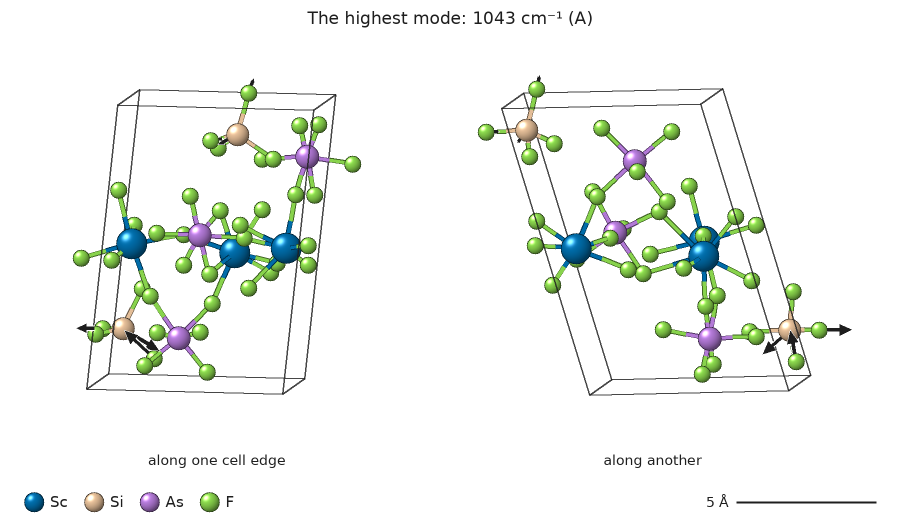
The highest mode of polymorph S1 of Sc3Si2As3F32, at 1043 cm⁻¹ (A). Its kinetic energy and motion: Si 51%, F 49%; stretches Si–F out of phase. The arrows give the atoms' displacements, much enlarged and seen along two edges of the cell. Those under 15% of the largest are left out.

### Convergence and error bars

To test the settings, a mode was frozen in, by 0.03 Å for the atom that moves most, in both senses. The table has its normal coordinate Q in Å √amu, and the returned forces projected on it, in eV/(Å √amu). The frequency is 521.47 times the root of (F₋ − F₊)/2Q.

| Mode | k-mesh | Cutoff (eV) | Q | F₊ | F₋ | cm⁻¹ |
| --- | --- | --- | --- | --- | --- | --- |
| 343 cm⁻¹ (A) | 4×3×2 | 500 | 0.36502 | -0.158547 | 0.157334 | 343.02 |
| 343 cm⁻¹ (A) | 5×5×4 | 500 | 0.36502 | -0.158547 | 0.157334 | 343.02 |
| 343 cm⁻¹ (A) | 4×3×2 | 650 | 0.36502 | -0.158779 | 0.156961 | 342.94 |
| 1043 cm⁻¹ (A) | 4×3×2 | 500 | 0.23061 | -0.903126 | 0.963755 | 1049.14 |
| 1043 cm⁻¹ (A) | 5×5×4 | 500 | 0.23061 | -0.903125 | 0.963754 | 1049.14 |
| 1043 cm⁻¹ (A) | 4×3×2 | 650 | 0.23061 | -0.903663 | 0.964029 | 1049.37 |

So the mode at 343 cm⁻¹ (A) moves by 0.00 for the finer mesh, 0.08 for the higher cutoff, 0.13 for freezing the mode in place of single atoms and 0.11 for the noise in the force constants, which add in quadrature to ±0.2 cm⁻¹.

So the mode at 1043 cm⁻¹ (A) moves by 0.00 for the finer mesh, 0.23 for the higher cutoff, 5.80 for freezing the mode in place of single atoms and 0.09 for the noise in the force constants, which add in quadrature to ±5.9 cm⁻¹.

A frozen mode moves its atoms further than the force constants' step does, so in a stiff bond the change from freezing it is largely that longer step's anharmonicity, and overstates the error.

The error bars are numerical, and rounded up. They leave out the functional's own error, which is usually the larger, and all effects of temperature.

### Against the learned potential

The search for structures calculated the same modes in its learned interatomic potential, which is neither PET-MAD nor PET-OMat, and returned the frequencies in the last column.

| Place | DFT (cm⁻¹) | Potential (cm⁻¹) |
| --- | --- | --- |
| 1 | 31 | 26 |
| 2 | 37 | 29 |
| 3 | 42 | 36 |
| 4 | 45 | 42 |
| 5 | 50 | 43 |
| 6 | 53 | 47 |
| 7 | 58 | 49 |
| 8 | 60 | 52 |
| 9 | 62 | 55 |
| 10 | 62 | 56 |
| 11 | 67 | 59 |
| 12 | 71 | 64 |
| 13 | 78 | 66 |
| 14 | 79 | 70 |
| 15 | 83 | 74 |
| 16 | 88 | 76 |
| 17 | 89 | 83 |
| 18 | 95 | 86 |
| 19 | 98 | 88 |
| 20 | 100 | 94 |
| 21 | 105 | 95 |
| 22 | 106 | 103 |
| 23 | 113 | 107 |
| 24 | 114 | 111 |
| 25 | 120 | 118 |
| 26 | 123 | 118 |
| 27 | 131 | 130 |
| 28 | 137 | 133 |
| 29 | 148 | 145 |
| 30 | 153 | 147 |
| 31 | 154 | 158 |
| 32 | 159 | 163 |
| 33 | 166 | 169 |
| 34 | 187 | 193 |
| 35 | 190 | 197 |
| 36 | 196 | 200 |
| 37 | 203 | 210 |
| 38 | 211 | 214 |
| 39 | 223 | 227 |
| 40 | 232 | 236 |
| 41 | 239 | 245 |
| 42 | 239 | 246 |
| 43 | 243 | 248 |
| 44 | 246 | 253 |
| 45 | 247 | 255 |
| 46 | 248 | 256 |
| 47 | 253 | 260 |
| 48 | 254 | 263 |
| 49 | 261 | 269 |
| 50 | 266 | 270 |
| 51 | 272 | 274 |
| 52 | 274 | 278 |
| 53 | 275 | 279 |
| 54 | 283 | 287 |
| 55 | 286 | 291 |
| 56 | 287 | 295 |
| 57 | 320 | 334 |
| 58 | 330 | 346 |
| 59 | 335 | 348 |
| 60 | 337 | 350 |
| 61 | 339 | 352 |
| 62 | 343 | 354 |
| 63 | 347 | 360 |
| 64 | 349 | 362 |
| 65 | 351 | 363 |
| 66 | 354 | 366 |
| 67 | 358 | 369 |
| 68 | 360 | 372 |
| 69 | 362 | 375 |
| 70 | 365 | 377 |
| 71 | 367 | 379 |
| 72 | 370 | 381 |
| 73 | 374 | 382 |
| 74 | 375 | 386 |
| 75 | 377 | 387 |
| 76 | 378 | 389 |
| 77 | 382 | 392 |
| 78 | 384 | 393 |
| 79 | 388 | 401 |
| 80 | 393 | 406 |
| 81 | 396 | 409 |
| 82 | 406 | 416 |
| 83 | 413 | 425 |
| 84 | 432 | 444 |
| 85 | 442 | 448 |
| 86 | 455 | 463 |
| 87 | 462 | 466 |
| 88 | 468 | 475 |
| 89 | 481 | 490 |
| 90 | 481 | 496 |
| 91 | 510 | 522 |
| 92 | 519 | 527 |
| 93 | 534 | 547 |
| 94 | 544 | 564 |
| 95 | 556 | 570 |
| 96 | 597 | 606 |
| 97 | 600 | 612 |
| 98 | 649 | 673 |
| 99 | 663 | 704 |
| 100 | 677 | 712 |
| 101 | 686 | 729 |
| 102 | 715 | 748 |
| 103 | 721 | 760 |
| 104 | 744 | 773 |
| 105 | 748 | 777 |
| 106 | 759 | 783 |
| 107 | 762 | 795 |
| 108 | 767 | 797 |
| 109 | 772 | 801 |
| 110 | 784 | 806 |
| 111 | 785 | 814 |
| 112 | 924 | 974 |
| 113 | 997 | 1019 |
| 114 | 1012 | 1035 |
| 115 | 1022 | 1042 |
| 116 | 1033 | 1049 |
| 117 | 1043 | 1059 |

Paired in order of frequency, the learned potential's 117 optical modes differ from DFT's by 15 cm⁻¹ in root mean square, and by 50 at most. Above 100 cm⁻¹ the potential is 2.7% higher at the median. Its lowest is 26 cm⁻¹ and its highest 1059. Each method is on its own relaxed cell.

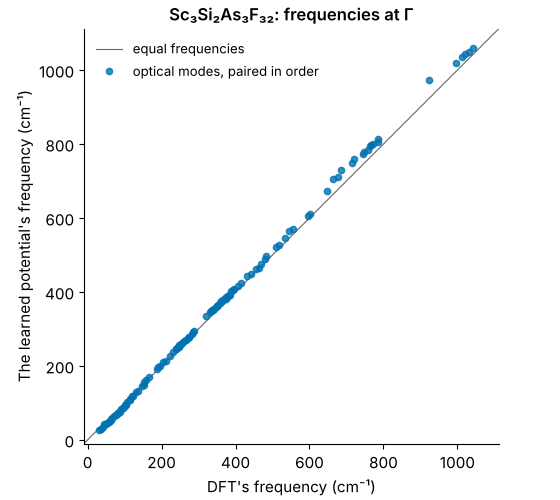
The optical frequencies at Γ of polymorph S1 of Sc3Si2As3F32, in the learned potential against DFT, paired in order of frequency and not by symmetry. An imaginary frequency is drawn as negative.


```
Our DFT code, r²SCAN+rVV10, a relaxation of the cell and the atoms: 40 atoms (P1 at rest), 4×3×2 k-points, 500 eV, 7 s on one NVIDIA H100 GPU
Our DFT code, r²SCAN+rVV10, the forces and stress at rest: 40 atoms (P1 at rest), 4×3×2 k-points, 500 eV, 4 s on one NVIDIA H100 GPU
Our DFT code, r²SCAN+rVV10, the forces of a displaced cell: 40 atoms (P1 at rest), 4×3×2 k-points, 500 eV, 4 s (median of 240 runs) on one NVIDIA H100 GPU
Our DFT code, r²SCAN+rVV10, the forces of a frozen mode: 40 atoms (P1 at rest), 4×3×2 k-points, 500 eV, 4 s (median of 4 runs) on one NVIDIA H100 GPU
Our DFT code, r²SCAN+rVV10, the forces of a frozen mode: 40 atoms (P1 at rest), 5×5×4 k-points, 500 eV, 6 s (median of 4 runs) on one NVIDIA H100 GPU
Our DFT code, r²SCAN+rVV10, the forces of a frozen mode: 40 atoms (P1 at rest), 4×3×2 k-points, 650 eV, 4 s (median of 4 runs) on one NVIDIA H100 GPU
```

### Limits

Only Γ was calculated, so these modes say nothing of distortions that enlarge the cell. They are harmonic, at 0 K.

## The vibrations under pressure: polymorph S1 of Sc3Si2As3F32

The modes are from r²SCAN+rVV10, in our DFT code.

Pressure shortens bonds and usually raises their frequencies, and a mode that falls instead may point to a coming distortion. The elastic constants and the atoms' shifts under strain, from strained cells, gave the cell and the atoms for a small pressure of each sign. Each of those cells then had its force constants calculated as the relaxed one had, by displacements of 0.015 Å in r²SCAN+rVV10, in our DFT code.

### The squeezed cell

Its vectors, as rows in Å, are:

```
 7.3070   0.0138  -0.0118
 2.3705   7.3279  -0.0173
 3.4976   1.5754  10.4020
```

It returned this stress in GPa, positive in tension:

```
-0.2214  -0.0015   0.0002
-0.0015  -0.2183   0.0015
 0.0002   0.0015  -0.2285
```

So its pressure is +0.2230 GPa from the relaxed cell's -0.0003, at a volume -1.20% from it. The largest force left on an atom is 8.4 meV/Å. Its displaced cells returned these forces in eV/Å, with the shifts in Å:

```
at rest
F1 0.00023 0.00604 -0.00060
F2 -0.00289 0.00258 0.00275
F3 -0.00072 -0.00039 -0.00073
F4 0.00037 -0.00027 -0.00014
F5 0.00066 -0.00037 0.00092
F6 -0.00021 0.00032 0.00016
F7 -0.00030 0.00016 0.00011
F8 0.00068 0.00120 -0.00140
F9 0.00054 -0.00045 -0.00121
F10 0.00158 -0.00199 -0.00800
F11 0.00000 0.00025 -0.00022
F12 0.00053 0.00040 -0.00118
F13 0.00058 -0.00053 0.00030
F14 -0.00086 0.00054 0.00303
F15 -0.00029 0.00082 0.00141
F16 0.00047 -0.00006 -0.00262
F17 -0.00399 0.00207 0.00007
F18 -0.00075 -0.00672 0.00462
F19 0.00019 0.00264 -0.00027
F20 0.00034 -0.00004 -0.00061
F21 0.00031 -0.00028 0.00014
F22 -0.00022 -0.00005 -0.00007
F23 -0.00056 -0.00205 -0.00149
F24 0.00462 -0.00138 0.00076
F25 -0.00332 0.00130 -0.00067
F26 0.00170 0.00379 0.00286
F27 -0.00042 -0.00236 0.00353
F28 0.00359 0.00297 0.00253
F29 0.00405 -0.00151 -0.00496
F30 -0.00185 0.00073 0.00185
F31 -0.00056 -0.00098 -0.00233
F32 -0.00117 -0.00568 0.00110
Si1 0.00161 -0.00178 -0.00139
Si2 -0.00034 0.00370 0.00119
Sc1 -0.00041 -0.00260 0.00165
Sc2 -0.00062 0.00101 0.00027
Sc3 0.00006 -0.00024 -0.00029
As1 -0.00079 -0.00011 0.00192
As2 -0.00081 0.00084 -0.00327
As3 -0.00097 -0.00153 0.00031

F1 moved by 0.01500 0.00003 -0.00002
F1 -0.08709 -0.05861 -0.00359
F2 -0.00358 0.00278 0.00244
F3 -0.00083 -0.00069 -0.00078
F4 0.00008 -0.00010 -0.00002
F5 0.00349 -0.01985 0.01988
F6 -0.00032 -0.00061 0.00059
F7 0.00006 0.00066 0.00051
F8 0.00063 0.00087 -0.00058
F9 0.00043 0.00135 0.00077
F10 0.00264 -0.00236 -0.00817
F11 0.00019 0.00020 -0.00031
F12 -0.00026 -0.00067 -0.00195
F13 0.00126 -0.00158 -0.00040
F14 -0.00075 0.00048 0.00241
F15 -0.00036 0.00046 0.00070
F16 0.00043 0.00000 -0.00318
F17 0.00232 0.00475 -0.00245
F18 0.00150 -0.00687 0.00446
F19 0.00031 0.00431 -0.00059
F20 0.00167 -0.00103 -0.00092
F21 -0.00155 0.00020 -0.00014
F22 0.00208 0.00050 -0.00018
F23 -0.00061 -0.00219 -0.00145
F24 0.00429 -0.00126 0.00077
F25 -0.00323 0.00125 -0.00059
F26 0.00167 0.00411 0.00312
F27 -0.00096 -0.00270 0.00434
F28 0.00772 0.00151 0.00370
F29 0.00555 -0.02350 -0.01830
F30 0.02054 0.02413 -0.02461
F31 0.00766 0.02112 0.01234
F32 -0.00460 -0.00407 0.00069
Si1 0.00239 -0.00139 0.00145
Si2 -0.00907 0.00467 0.00148
Sc1 -0.00356 -0.00069 0.01007
Sc2 -0.00189 0.00162 -0.00027
Sc3 -0.00073 0.00061 -0.00550
As1 0.00093 -0.00140 0.00085
As2 0.05193 0.05576 0.00345
As3 -0.00033 -0.00181 -0.00002

F1 moved by -0.01500 -0.00003 0.00002
F1 0.08805 0.07108 0.00258
F2 -0.00221 0.00238 0.00305
F3 -0.00060 -0.00010 -0.00069
F4 0.00067 -0.00045 -0.00028
F5 -0.00200 0.01920 -0.01807
F6 -0.00010 0.00125 -0.00027
F7 -0.00066 -0.00033 -0.00028
F8 0.00073 0.00152 -0.00222
F9 0.00064 -0.00228 -0.00324
F10 0.00051 -0.00161 -0.00781
F11 -0.00019 0.00029 -0.00013
F12 0.00132 0.00149 -0.00041
F13 -0.00010 0.00052 0.00099
F14 -0.00097 0.00060 0.00364
F15 -0.00021 0.00116 0.00211
F16 0.00051 -0.00013 -0.00207
F17 -0.01049 -0.00074 0.00271
F18 -0.00301 -0.00656 0.00479
F19 0.00007 0.00098 0.00004
F20 -0.00099 0.00095 -0.00030
F21 0.00214 -0.00075 0.00042
F22 -0.00250 -0.00060 0.00005
F23 -0.00050 -0.00191 -0.00153
F24 0.00496 -0.00151 0.00076
F25 -0.00342 0.00134 -0.00075
F26 0.00173 0.00345 0.00260
F27 0.00012 -0.00202 0.00270
F28 -0.00044 0.00437 0.00139
F29 0.00260 0.02066 0.00855
F30 -0.02376 -0.02197 0.02764
F31 -0.00863 -0.02265 -0.01655
F32 0.00224 -0.00734 0.00153
Si1 0.00083 -0.00216 -0.00420
Si2 0.00844 0.00269 0.00087
Sc1 0.00273 -0.00450 -0.00675
Sc2 0.00065 0.00039 0.00082
Sc3 0.00084 -0.00107 0.00485
As1 -0.00254 0.00119 0.00304
As2 -0.05478 -0.05559 -0.01019
As3 -0.00161 -0.00125 0.00063

F1 moved by 0.00462 0.01427 -0.00003
F1 -0.09052 -0.47253 -0.02414
F2 -0.00310 0.00293 0.00365
F3 -0.00129 0.00306 0.00247
F4 0.00062 0.00013 0.00099
F5 -0.01202 0.01638 -0.02088
F6 0.00027 0.00253 -0.00022
F7 -0.00046 -0.00150 0.00026
F8 0.00076 0.00226 -0.00303
F9 0.00227 0.00284 0.00363
F10 0.00240 -0.00363 -0.00912
F11 -0.00049 0.00099 0.00077
F12 -0.00106 -0.00044 0.00174
F13 0.00121 -0.00222 0.00012
F14 -0.00117 0.00072 0.00377
F15 -0.00036 0.00217 0.00175
F16 0.00040 0.00031 -0.00247
F17 0.00335 0.00343 -0.00325
F18 0.00041 -0.00962 0.00477
F19 0.00091 0.00636 0.00001
F20 0.00133 -0.00175 -0.00016
F21 0.00050 -0.00058 -0.00069
F22 -0.00043 0.00008 -0.00076
F23 -0.00058 -0.00244 -0.00281
F24 0.00499 -0.00083 0.00011
F25 -0.00382 0.00230 -0.00132
F26 0.00205 0.00518 0.00274
F27 -0.00043 -0.00023 -0.00147
F28 0.00206 0.00207 0.00171
F29 -0.00423 0.01312 0.00433
F30 0.02335 0.01630 -0.02368
F31 0.01271 0.01599 0.00993
F32 -0.00073 0.00077 -0.00132
Si1 0.00234 -0.00408 -0.00453
Si2 -0.00534 0.01203 0.00420
Sc1 -0.00215 0.00270 0.00905
Sc2 -0.00300 0.00186 -0.00169
Sc3 0.00115 -0.00087 0.00691
As1 -0.00033 -0.00821 -0.00763
As2 0.07059 0.39884 0.04060
As3 -0.00211 -0.00642 0.00567

F1 moved by -0.00462 -0.01427 0.00003
F1 0.08525 0.44649 0.01975
F2 -0.00269 0.00223 0.00184
F3 -0.00010 -0.00393 -0.00401
F4 0.00013 -0.00068 -0.00129
F5 0.01284 -0.01689 0.02214
F6 -0.00068 -0.00188 0.00054
F7 -0.00014 0.00182 -0.00003
F8 0.00060 0.00014 0.00022
F9 -0.00126 -0.00379 -0.00618
F10 0.00075 -0.00034 -0.00688
F11 0.00049 -0.00049 -0.00122
F12 0.00212 0.00130 -0.00406
F13 -0.00004 0.00115 0.00046
F14 -0.00055 0.00036 0.00229
F15 -0.00021 -0.00054 0.00105
F16 0.00054 -0.00044 -0.00277
F17 -0.01152 0.00067 0.00349
F18 -0.00190 -0.00381 0.00447
F19 -0.00053 -0.00107 -0.00056
F20 -0.00065 0.00166 -0.00105
F21 0.00010 0.00002 0.00097
F22 0.00000 -0.00018 0.00062
F23 -0.00053 -0.00166 -0.00018
F24 0.00427 -0.00193 0.00141
F25 -0.00283 0.00030 -0.00002
F26 0.00135 0.00241 0.00297
F27 -0.00038 -0.00444 0.00850
F28 0.00507 0.00390 0.00332
F29 0.01188 -0.01591 -0.01387
F30 -0.02601 -0.01443 0.02643
F31 -0.01318 -0.01752 -0.01388
F32 -0.00163 -0.01217 0.00352
Si1 0.00087 0.00052 0.00175
Si2 0.00472 -0.00465 -0.00178
Sc1 0.00133 -0.00784 -0.00569
Sc2 0.00176 0.00015 0.00224
Sc3 -0.00105 0.00041 -0.00748
As1 -0.00129 0.00792 0.01155
As2 -0.06698 -0.36017 -0.04355
As3 0.00015 0.00330 -0.00501

F1 moved by 0.00473 0.00213 0.01407
F1 -0.03940 -0.10119 -0.08463
F2 -0.00334 0.00307 0.00408
F3 -0.00127 0.00126 -0.00045
F4 0.00087 -0.00004 0.00106
F5 0.01291 -0.03014 0.01873
F6 -0.00028 -0.00075 0.00091
F7 0.00025 0.00071 0.00115
F8 0.00058 0.00004 0.00162
F9 0.00193 0.00244 0.00175
F10 0.00224 -0.00270 -0.00836
F11 -0.00040 0.00080 0.00041
F12 -0.00061 0.00252 0.00280
F13 0.00041 -0.00051 0.00150
F14 -0.00104 0.00074 0.00407
F15 -0.00038 0.00137 0.00225
F16 0.00031 0.00025 -0.00074
F17 -0.00327 0.00172 -0.00118
F18 0.00008 -0.00729 0.00327
F19 0.00018 0.00301 -0.00004
F20 0.00026 0.00007 -0.00051
F21 -0.00045 -0.00041 0.00121
F22 0.00064 0.00006 0.00042
F23 -0.00026 -0.00100 0.00117
F24 0.00423 -0.00146 0.00161
F25 -0.00296 0.00084 0.00044
F26 0.00167 0.00403 0.00365
F27 -0.00026 -0.00615 0.01086
F28 0.00481 0.00191 0.00189
F29 -0.00663 0.01709 -0.00308
F30 -0.01236 -0.00749 -0.00017
F31 0.01943 0.02700 0.00915
F32 -0.00180 -0.00262 -0.00365
Si1 0.00251 -0.00357 -0.00670
Si2 -0.00359 0.00639 0.00433
Sc1 0.00154 -0.00209 -0.00104
Sc2 -0.00195 0.00064 -0.00310
Sc3 -0.00160 0.00177 -0.00859
As1 -0.00038 -0.00524 -0.00124
As2 0.02723 0.09502 0.05106
As3 0.00019 -0.00012 -0.00592

F1 moved by -0.00473 -0.00213 -0.01407
F1 0.03996 0.11201 0.08439
F2 -0.00245 0.00209 0.00142
F3 -0.00015 -0.00207 -0.00104
F4 -0.00013 -0.00051 -0.00135
F5 -0.01178 0.02997 -0.01696
F6 -0.00014 0.00138 -0.00060
F7 -0.00086 -0.00038 -0.00092
F8 0.00077 0.00235 -0.00442
F9 -0.00092 -0.00345 -0.00428
F10 0.00092 -0.00128 -0.00763
F11 0.00040 -0.00032 -0.00086
F12 0.00174 -0.00175 -0.00533
F13 0.00075 -0.00053 -0.00090
F14 -0.00069 0.00034 0.00198
F15 -0.00019 0.00026 0.00055
F16 0.00063 -0.00038 -0.00450
F17 -0.00470 0.00244 0.00133
F18 -0.00158 -0.00613 0.00597
F19 0.00020 0.00224 -0.00051
F20 0.00041 -0.00014 -0.00070
F21 0.00106 -0.00014 -0.00092
F22 -0.00110 -0.00017 -0.00055
F23 -0.00085 -0.00310 -0.00414
F24 0.00502 -0.00130 -0.00009
F25 -0.00368 0.00174 -0.00177
F26 0.00174 0.00354 0.00207
F27 -0.00054 0.00129 -0.00352
F28 0.00237 0.00403 0.00316
F29 0.01446 -0.01995 -0.00693
F30 0.00850 0.00880 0.00415
F31 -0.01977 -0.02810 -0.01337
F32 -0.00055 -0.00876 0.00585
Si1 0.00071 0.00002 0.00394
Si2 0.00294 0.00099 -0.00196
Sc1 -0.00234 -0.00317 0.00425
Sc2 0.00073 0.00137 0.00365
Sc3 0.00172 -0.00224 0.00798
As1 -0.00120 0.00509 0.00513
As2 -0.02921 -0.09314 -0.05910
As3 -0.00211 -0.00295 0.00655

F2 moved by 0.01500 0.00003 -0.00002
F1 -0.00046 0.00605 -0.00085
F2 -0.42712 0.24137 0.03359
F3 -0.00070 -0.00044 -0.00085
F4 0.00096 -0.00063 0.00006
F5 0.00074 -0.00037 0.00166
F6 -0.00010 0.00045 0.00061
F7 0.00027 0.00000 0.00288
F8 0.00247 0.00352 0.00007
F9 0.00083 -0.00068 -0.00115
F10 0.00214 -0.00203 -0.00764
F11 -0.00001 0.00012 -0.00038
F12 0.00081 0.00057 -0.00129
F13 -0.00137 0.00241 -0.00508
F14 0.03007 -0.00724 0.00181
F15 0.00154 -0.01058 0.00397
F16 0.00319 -0.01012 -0.01271
F17 -0.00437 0.00191 0.00037
F18 -0.00048 -0.00674 0.00487
F19 0.00023 0.00207 -0.00060
F20 -0.00037 0.00036 -0.00078
F21 0.00222 -0.00060 -0.00065
F22 -0.00148 -0.00003 -0.00018
F23 -0.00080 -0.00343 -0.00121
F24 0.00280 -0.00042 0.00089
F25 0.00024 -0.00016 -0.00018
F26 0.00568 0.00962 0.00223
F27 -0.00020 -0.00266 0.00383
F28 0.00388 0.00264 0.00283
F29 0.00179 -0.00050 -0.00115
F30 -0.00127 0.00056 0.00029
F31 -0.00097 -0.00194 -0.00769
F32 -0.00184 -0.00546 0.00083
Si1 0.38373 -0.21631 -0.01854
Si2 -0.00114 0.00469 -0.00032
Sc1 -0.00016 -0.00342 0.00640
Sc2 0.00174 0.00226 -0.00343
Sc3 -0.00172 -0.00145 -0.00377
As1 -0.00156 0.00078 0.00229
As2 0.00493 0.00020 0.00013
As3 -0.00407 -0.00441 -0.00112

F2 moved by -0.01500 -0.00003 0.00002
F1 0.00091 0.00603 -0.00036
F2 0.44907 -0.25900 -0.03009
F3 -0.00073 -0.00034 -0.00061
F4 -0.00021 0.00007 -0.00034
F5 0.00058 -0.00036 0.00021
F6 -0.00032 0.00020 -0.00029
F7 -0.00088 0.00032 -0.00260
F8 -0.00110 -0.00108 -0.00284
F9 0.00025 -0.00021 -0.00127
F10 0.00102 -0.00196 -0.00837
F11 0.00001 0.00037 -0.00006
F12 0.00025 0.00024 -0.00106
F13 0.00258 -0.00346 0.00563
F14 -0.03304 0.00855 0.00427
F15 -0.00190 0.01223 -0.00113
F16 -0.00208 0.01008 0.00746
F17 -0.00360 0.00222 -0.00022
F18 -0.00101 -0.00669 0.00437
F19 0.00015 0.00321 0.00005
F20 0.00104 -0.00044 -0.00044
F21 -0.00158 0.00005 0.00093
F22 0.00102 -0.00008 0.00005
F23 -0.00033 -0.00066 -0.00176
F24 0.00643 -0.00233 0.00065
F25 -0.00687 0.00276 -0.00116
F26 -0.00221 -0.00191 0.00343
F27 -0.00065 -0.00206 0.00322
F28 0.00331 0.00330 0.00222
F29 0.00630 -0.00251 -0.00874
F30 -0.00242 0.00091 0.00339
F31 -0.00017 -0.00004 0.00295
F32 -0.00051 -0.00590 0.00138
Si1 -0.40759 0.23507 0.01782
Si2 0.00045 0.00275 0.00273
Sc1 -0.00070 -0.00177 -0.00304
Sc2 -0.00293 -0.00025 0.00395
Sc3 0.00185 0.00096 0.00314
As1 -0.00004 -0.00099 0.00154
As2 -0.00647 0.00145 -0.00673
As3 0.00217 0.00125 0.00173

F2 moved by 0.00462 0.01427 -0.00003
F1 0.00021 0.00634 -0.00029
F2 0.10068 -0.12467 -0.00081
F3 -0.00074 -0.00023 -0.00074
F4 0.00005 0.00004 -0.00023
F5 0.00085 -0.00053 0.00178
F6 -0.00003 0.00112 0.00014
F7 -0.00078 -0.00092 -0.00024
F8 0.00270 0.00313 0.00033
F9 0.00033 -0.00025 -0.00131
F10 0.00160 -0.00099 -0.00772
F11 -0.00001 0.00066 -0.00008
F12 0.00074 0.00073 -0.00130
F13 0.00324 -0.00077 -0.00873
F14 0.01718 -0.01059 0.00276
F15 -0.02139 0.01293 -0.00713
F16 -0.01577 0.00317 0.01097
F17 -0.00391 0.00290 -0.00016
F18 -0.00071 -0.00628 0.00463
F19 0.00014 0.00306 0.00002
F20 0.00029 -0.00022 -0.00147
F21 -0.00004 -0.00079 0.00062
F22 -0.00027 -0.00046 0.00049
F23 -0.00028 0.00131 -0.00132
F24 0.00537 0.00028 0.00088
F25 -0.00380 0.00223 -0.00045
F26 0.00656 0.00939 0.00156
F27 -0.00014 0.00042 0.00319
F28 0.00352 0.00364 0.00229
F29 0.00395 -0.00214 -0.00177
F30 -0.00192 0.00068 0.00216
F31 -0.00101 -0.00134 -0.00092
F32 -0.00133 -0.00654 0.00131
Si1 -0.08986 0.11413 0.00465
Si2 -0.00042 0.00024 0.00147
Sc1 -0.00071 0.00201 0.00051
Sc2 0.00115 -0.00079 0.00317
Sc3 -0.00067 0.00081 -0.00247
As1 -0.00062 -0.00177 0.00181
As2 0.00014 0.00214 -0.00649
As3 -0.00423 -0.01212 -0.00108

F2 moved by -0.00462 -0.01427 0.00003
F1 0.00025 0.00575 -0.00092
F2 -0.10558 0.13184 0.00638
F3 -0.00069 -0.00055 -0.00073
F4 0.00071 -0.00059 -0.00005
F5 0.00047 -0.00021 0.00008
F6 -0.00039 -0.00047 0.00018
F7 0.00018 0.00125 0.00047
F8 -0.00130 -0.00071 -0.00308
F9 0.00075 -0.00065 -0.00111
F10 0.00156 -0.00299 -0.00827
F11 0.00000 -0.00018 -0.00036
F12 0.00032 0.00008 -0.00105
F13 -0.00212 -0.00024 0.00941
F14 -0.01893 0.01173 0.00328
F15 0.02041 -0.01113 0.00969
F16 0.01654 -0.00339 -0.01607
F17 -0.00407 0.00124 0.00031
F18 -0.00079 -0.00715 0.00462
F19 0.00024 0.00223 -0.00058
F20 0.00039 0.00014 0.00025
F21 0.00066 0.00024 -0.00035
F22 -0.00019 0.00036 -0.00062
F23 -0.00082 -0.00548 -0.00161
F24 0.00387 -0.00305 0.00066
F25 -0.00282 0.00034 -0.00089
F26 -0.00300 -0.00168 0.00407
F27 -0.00069 -0.00520 0.00386
F28 0.00366 0.00230 0.00276
F29 0.00413 -0.00085 -0.00814
F30 -0.00178 0.00079 0.00153
F31 -0.00012 -0.00061 -0.00373
F32 -0.00101 -0.00482 0.00090
Si1 0.09261 -0.11999 -0.00745
Si2 -0.00026 0.00716 0.00091
Sc1 -0.00011 -0.00723 0.00283
Sc2 -0.00239 0.00279 -0.00268
Sc3 0.00079 -0.00127 0.00189
As1 -0.00097 0.00155 0.00203
As2 -0.00173 -0.00049 -0.00006
As3 0.00228 0.00913 0.00168

F2 moved by 0.00473 0.00213 0.01407
F1 -0.00024 0.00707 0.00065
F2 -0.07720 0.03825 -0.05010
F3 -0.00050 -0.00043 0.00018
F4 0.00058 -0.00034 0.00008
F5 0.00169 -0.00058 0.00489
F6 -0.00015 0.00008 0.00077
F7 0.00092 -0.00003 0.00257
F8 0.00290 0.00410 -0.00228
F9 0.00073 -0.00053 -0.00048
F10 0.00179 -0.00208 -0.00808
F11 -0.00031 0.00042 0.00030
F12 0.00016 0.00010 -0.00060
F13 -0.00428 -0.00452 0.01038
F14 0.01232 -0.00337 -0.00653
F15 0.00938 -0.01642 -0.00180
F16 -0.01991 0.01565 0.00589
F17 -0.00402 0.00190 0.00043
F18 -0.00052 -0.00658 0.00521
F19 0.00011 0.00322 0.00044
F20 0.00050 -0.00016 0.00107
F21 -0.00046 -0.00028 0.00065
F22 0.00027 0.00028 0.00112
F23 -0.00077 -0.00360 -0.00331
F24 0.00410 -0.00093 -0.00032
F25 -0.00243 0.00095 -0.00184
F26 0.00158 0.00360 0.00125
F27 -0.00032 -0.00159 0.00254
F28 0.00381 0.00287 0.00307
F29 0.00360 0.00050 0.00562
F30 -0.00350 0.00122 0.00506
F31 -0.00295 0.00041 0.00215
F32 -0.00188 -0.00613 0.00251
Si1 0.07599 -0.03189 0.04048
Si2 -0.00097 0.00408 -0.00039
Sc1 0.00252 -0.00346 -0.00597
Sc2 -0.00210 0.00498 -0.00270
Sc3 -0.00209 -0.00161 -0.00490
As1 -0.00064 -0.00057 -0.00093
As2 0.00459 -0.00121 -0.01504
As3 -0.00224 -0.00338 0.00804

F2 moved by -0.00473 -0.00213 -0.01407
F1 0.00070 0.00500 -0.00186
F2 0.06859 -0.03164 0.05448
F3 -0.00094 -0.00035 -0.00165
F4 0.00017 -0.00021 -0.00037
F5 -0.00037 -0.00015 -0.00305
F6 -0.00026 0.00057 -0.00045
F7 -0.00149 0.00035 -0.00227
F8 -0.00150 -0.00164 -0.00052
F9 0.00035 -0.00036 -0.00194
F10 0.00137 -0.00190 -0.00790
F11 0.00030 0.00006 -0.00074
F12 0.00090 0.00070 -0.00175
F13 0.00528 0.00338 -0.00962
F14 -0.01405 0.00442 0.01275
F15 -0.00995 0.01826 0.00472
F16 0.02059 -0.01555 -0.01108
F17 -0.00396 0.00224 -0.00027
F18 -0.00098 -0.00686 0.00404
F19 0.00027 0.00206 -0.00099
F20 0.00018 0.00008 -0.00228
F21 0.00109 -0.00027 -0.00038
F22 -0.00072 -0.00039 -0.00125
F23 -0.00035 -0.00052 0.00032
F24 0.00513 -0.00183 0.00185
F25 -0.00419 0.00163 0.00050
F26 0.00180 0.00395 0.00447
F27 -0.00052 -0.00315 0.00451
F28 0.00337 0.00307 0.00199
F29 0.00439 -0.00356 -0.01587
F30 -0.00019 0.00025 -0.00138
F31 0.00192 -0.00242 -0.00693
F32 -0.00046 -0.00522 -0.00030
Si1 -0.06955 0.02667 -0.04227
Si2 0.00030 0.00334 0.00274
Sc1 -0.00333 -0.00177 0.00931
Sc2 0.00086 -0.00294 0.00322
Sc3 0.00220 0.00111 0.00432
As1 -0.00095 0.00036 0.00478
As2 -0.00626 0.00288 0.00851
As3 0.00031 0.00033 -0.00737

F3 moved by 0.01500 0.00003 -0.00002
F1 0.00012 0.00545 -0.00107
F2 -0.00288 0.00255 0.00298
F3 -0.14946 0.02196 -0.17148
F4 -0.00012 -0.00094 0.00430
F5 0.00100 -0.00053 0.00049
F6 0.00239 0.00125 -0.00030
F7 -0.00002 -0.00124 0.00062
F8 0.00090 0.00092 -0.00100
F9 0.03226 -0.01388 0.01815
F10 0.00191 -0.00168 -0.00732
F11 -0.00362 -0.00134 -0.01819
F12 -0.00724 0.00156 -0.00057
F13 0.00101 -0.00060 0.00053
F14 -0.00081 0.00056 0.00330
F15 -0.00022 0.00060 0.00180
F16 0.00025 0.00006 -0.00186
F17 -0.00302 0.00190 -0.00008
F18 -0.00031 -0.00653 0.00458
F19 0.00819 0.01985 0.02010
F20 0.00277 0.00030 -0.00198
F21 0.00172 0.00062 0.00058
F22 -0.00148 -0.00148 -0.00115
F23 -0.00015 -0.00134 -0.00043
F24 0.00482 -0.00140 0.00086
F25 -0.00318 0.00131 -0.00029
F26 0.00171 0.00385 0.00319
F27 -0.00048 -0.00241 0.00395
F28 0.00693 0.00556 0.00602
F29 0.00447 -0.00149 -0.00528
F30 -0.00176 0.00120 0.00088
F31 -0.00092 -0.00082 -0.00273
F32 -0.00078 -0.00490 0.00056
Si1 0.00152 -0.00162 -0.00281
Si2 -0.00355 0.00241 0.00011
Sc1 0.00332 -0.00707 0.00282
Sc2 -0.00972 0.00168 -0.00424
Sc3 -0.00346 0.00244 0.00107
As1 0.12072 -0.02477 0.14702
As2 -0.00122 -0.00020 -0.00152
As3 -0.00155 -0.00180 -0.00156

F3 moved by -0.01500 -0.00003 0.00002
F1 0.00035 0.00662 -0.00014
F2 -0.00291 0.00261 0.00252
F3 0.14969 -0.02382 0.17687
F4 0.00095 0.00038 -0.00457
F5 0.00033 -0.00020 0.00137
F6 -0.00280 -0.00063 0.00059
F7 -0.00057 0.00158 -0.00041
F8 0.00045 0.00148 -0.00181
F9 -0.03255 0.01363 -0.02115
F10 0.00125 -0.00229 -0.00866
F11 0.00354 0.00182 0.01786
F12 0.00837 -0.00096 -0.00157
F13 0.00012 -0.00045 0.00006
F14 -0.00092 0.00053 0.00276
F15 -0.00036 0.00103 0.00102
F16 0.00069 -0.00018 -0.00337
F17 -0.00494 0.00224 0.00024
F18 -0.00118 -0.00690 0.00467
F19 -0.00790 -0.01508 -0.02109
F20 -0.00210 -0.00033 0.00074
F21 -0.00110 -0.00120 -0.00029
F22 0.00102 0.00137 0.00100
F23 -0.00096 -0.00277 -0.00255
F24 0.00442 -0.00136 0.00068
F25 -0.00347 0.00128 -0.00104
F26 0.00169 0.00372 0.00253
F27 -0.00036 -0.00232 0.00310
F28 0.00032 0.00046 -0.00086
F29 0.00363 -0.00154 -0.00465
F30 -0.00194 0.00026 0.00281
F31 -0.00020 -0.00115 -0.00194
F32 -0.00156 -0.00646 0.00165
Si1 0.00170 -0.00194 0.00001
Si2 0.00285 0.00497 0.00223
Sc1 -0.00406 0.00188 0.00050
Sc2 0.00852 0.00031 0.00491
Sc3 0.00356 -0.00288 -0.00161
As1 -0.12274 0.02564 -0.14952
As2 -0.00043 0.00188 -0.00501
As3 -0.00036 -0.00126 0.00217

F3 moved by 0.00462 0.01427 -0.00003
F1 -0.00010 0.00948 0.00051
F2 -0.00294 0.00275 0.00277
F3 -0.02484 -0.06886 -0.00500
F4 -0.00028 -0.00327 0.00017
F5 0.00050 0.00043 0.00068
F6 0.00019 -0.00068 0.00026
F7 -0.00068 0.00086 0.00004
F8 0.00067 0.00112 -0.00127
F9 -0.00340 -0.00596 -0.00198
F10 0.00167 -0.00184 -0.00786
F11 -0.00246 -0.00756 -0.00004
F12 -0.00397 0.02747 -0.02909
F13 0.00124 0.00000 0.00001
F14 -0.00076 0.00073 0.00303
F15 -0.00027 0.00083 0.00152
F16 0.00042 0.00039 -0.00198
F17 -0.00385 0.00206 0.00013
F18 -0.00067 -0.00634 0.00457
F19 0.02234 0.02081 0.02787
F20 0.00160 0.00091 -0.00130
F21 0.00102 0.00341 0.00027
F22 -0.00105 0.00202 0.00116
F23 -0.00059 -0.00234 -0.00169
F24 0.00463 -0.00148 0.00078
F25 -0.00323 0.00119 -0.00060
F26 0.00170 0.00367 0.00282
F27 -0.00044 -0.00251 0.00361
F28 0.00583 0.00417 0.00512
F29 0.00398 -0.00080 -0.00485
F30 -0.00126 0.00228 0.00171
F31 -0.00033 -0.00043 -0.00228
F32 -0.00052 -0.00448 0.00063
Si1 0.00151 -0.00251 -0.00185
Si2 -0.00104 0.00295 0.00076
Sc1 -0.00452 -0.01568 0.00108
Sc2 -0.00165 0.00276 0.00146
Sc3 0.00133 -0.00231 -0.00105
As1 0.01342 0.04207 0.00256
As2 -0.00211 -0.00449 -0.00285
As3 -0.00101 -0.00085 0.00020

F3 moved by -0.00462 -0.01427 0.00003
F1 0.00053 0.00268 -0.00168
F2 -0.00285 0.00241 0.00273
F3 0.02268 0.06827 0.00191
F4 0.00107 0.00271 -0.00040
F5 0.00081 -0.00116 0.00115
F6 -0.00060 0.00135 0.00005
F7 0.00007 -0.00056 0.00019
F8 0.00068 0.00128 -0.00153
F9 0.00468 0.00498 -0.00027
F10 0.00149 -0.00213 -0.00812
F11 0.00247 0.00805 -0.00016
F12 0.00482 -0.02595 0.02593
F13 -0.00006 -0.00108 0.00058
F14 -0.00097 0.00035 0.00303
F15 -0.00030 0.00080 0.00130
F16 0.00051 -0.00051 -0.00325
F17 -0.00412 0.00208 0.00002
F18 -0.00082 -0.00710 0.00468
F19 -0.02265 -0.01597 -0.02924
F20 -0.00088 -0.00099 0.00006
F21 -0.00041 -0.00396 0.00001
F22 0.00061 -0.00215 -0.00132
F23 -0.00052 -0.00175 -0.00126
F24 0.00461 -0.00128 0.00076
F25 -0.00342 0.00141 -0.00073
F26 0.00170 0.00391 0.00291
F27 -0.00040 -0.00222 0.00345
F28 0.00142 0.00181 0.00001
F29 0.00411 -0.00222 -0.00507
F30 -0.00244 -0.00082 0.00197
F31 -0.00079 -0.00154 -0.00238
F32 -0.00183 -0.00689 0.00158
Si1 0.00171 -0.00105 -0.00096
Si2 0.00034 0.00445 0.00160
Sc1 0.00368 0.01049 0.00225
Sc2 0.00035 -0.00071 -0.00097
Sc3 -0.00120 0.00182 0.00050
As1 -0.01363 -0.04275 0.00403
As2 0.00049 0.00616 -0.00368
As3 -0.00091 -0.00223 0.00037

F3 moved by 0.00473 0.00213 0.01407
F1 0.00010 0.00961 -0.00074
F2 -0.00301 0.00263 0.00376
F3 -0.20029 0.04118 -0.40888
F4 0.00593 -0.00251 0.00489
F5 -0.00037 -0.00006 -0.00302
F6 0.00068 0.00091 -0.00113
F7 0.00019 -0.00073 0.00013
F8 0.00020 0.00096 0.00047
F9 0.01138 -0.00565 0.00248
F10 0.00194 -0.00131 -0.00594
F11 -0.00397 -0.00036 0.02471
F12 0.00005 -0.01271 0.00408
F13 -0.00015 -0.00121 0.00037
F14 -0.00076 0.00057 0.00411
F15 -0.00018 0.00031 0.00292
F16 0.00035 0.00063 -0.00040
F17 -0.00313 0.00225 0.00057
F18 -0.00024 -0.00625 0.00456
F19 0.01864 0.02162 0.01788
F20 0.00136 0.00024 -0.00323
F21 0.00244 -0.00004 0.00080
F22 -0.00163 0.00029 -0.00176
F23 -0.00037 -0.00106 0.00068
F24 0.00387 -0.00104 0.00226
F25 -0.00303 0.00125 0.00060
F26 0.00169 0.00448 0.00457
F27 -0.00089 -0.00280 0.00533
F28 0.00907 0.00710 0.00767
F29 0.00372 -0.00111 -0.00444
F30 -0.00014 0.00069 -0.00271
F31 -0.00049 -0.00077 -0.00230
F32 -0.00154 -0.00679 0.00037
Si1 0.00156 -0.00197 -0.00715
Si2 -0.00411 0.00075 -0.00240
Sc1 0.00495 -0.00606 0.00663
Sc2 -0.00451 0.00274 0.00044
Sc3 -0.00200 -0.00010 0.00390
As1 0.16368 -0.04247 0.34685
As2 -0.00116 -0.00075 0.00164
As3 0.00023 -0.00250 -0.00854

F3 moved by -0.00473 -0.00213 -0.01407
F1 0.00035 0.00248 -0.00047
F2 -0.00278 0.00253 0.00174
F3 0.21641 -0.04864 0.43997
F4 -0.00521 0.00198 -0.00517
F5 0.00168 -0.00067 0.00487
F6 -0.00110 -0.00026 0.00146
F7 -0.00080 0.00105 0.00011
F8 0.00116 0.00142 -0.00326
F9 -0.01060 0.00493 -0.00473
F10 0.00122 -0.00266 -0.01005
F11 0.00448 0.00079 -0.02635
F12 0.00111 0.01392 -0.00638
F13 0.00132 0.00015 0.00023
F14 -0.00096 0.00051 0.00194
F15 -0.00039 0.00131 -0.00010
F16 0.00058 -0.00076 -0.00484
F17 -0.00484 0.00190 -0.00042
F18 -0.00125 -0.00718 0.00467
F19 -0.01916 -0.01744 -0.01906
F20 -0.00069 -0.00034 0.00203
F21 -0.00185 -0.00054 -0.00053
F22 0.00120 -0.00037 0.00166
F23 -0.00073 -0.00303 -0.00365
F24 0.00539 -0.00172 -0.00074
F25 -0.00361 0.00134 -0.00194
F26 0.00171 0.00309 0.00114
F27 0.00005 -0.00193 0.00173
F28 -0.00170 -0.00102 -0.00243
F29 0.00438 -0.00191 -0.00550
F30 -0.00355 0.00077 0.00641
F31 -0.00063 -0.00120 -0.00237
F32 -0.00080 -0.00455 0.00183
Si1 0.00165 -0.00157 0.00437
Si2 0.00342 0.00663 0.00479
Sc1 -0.00583 0.00094 -0.00337
Sc2 0.00326 -0.00073 0.00004
Sc3 0.00217 -0.00037 -0.00453
As1 -0.18238 0.04927 -0.37409
As2 -0.00047 0.00242 -0.00815
As3 -0.00217 -0.00057 0.00915

F4 moved by 0.01500 0.00003 -0.00002
F1 -0.00006 0.00639 -0.00003
F2 -0.00232 0.00205 0.00285
F3 -0.00129 -0.00092 0.00544
F4 -0.15111 0.03168 -0.08318
F5 -0.00010 0.00001 -0.00001
F6 0.00718 0.00666 -0.00287
F7 -0.00021 -0.01754 -0.00291
F8 0.00189 0.00174 -0.00222
F9 -0.01020 -0.00229 -0.02272
F10 0.00146 -0.00194 -0.00749
F11 0.04677 -0.01563 0.01682
F12 0.01479 0.01895 0.01571
F13 0.00672 -0.00449 0.00085
F14 -0.00079 0.00050 0.00293
F15 -0.00028 0.00077 0.00137
F16 0.00048 -0.00096 -0.00367
F17 -0.00395 0.00210 0.00023
F18 -0.00068 -0.00691 0.00467
F19 -0.00651 -0.00642 0.00611
F20 0.00631 -0.00562 -0.00663
F21 -0.00223 0.00092 -0.00111
F22 0.00200 -0.00249 -0.00040
F23 0.01293 0.00314 0.01029
F24 0.00691 -0.00113 0.00118
F25 -0.00320 0.00247 0.00024
F26 0.00211 0.00404 0.00317
F27 -0.00014 -0.00223 0.00476
F28 0.00391 0.00317 0.00283
F29 0.00380 -0.00143 -0.00457
F30 -0.00204 0.00099 0.00337
F31 -0.00039 -0.00100 -0.00169
F32 -0.00152 -0.00575 0.00146
Si1 0.00094 -0.00065 -0.00056
Si2 -0.00063 0.00358 0.00033
Sc1 -0.00861 -0.00050 0.00457
Sc2 -0.00516 0.00690 0.00616
Sc3 -0.00094 0.00283 0.00243
As1 0.08939 -0.01344 0.05367
As2 0.00100 0.00013 -0.00578
As3 -0.00617 -0.00766 -0.00556

F4 moved by -0.01500 -0.00003 0.00002
F1 0.00052 0.00568 -0.00118
F2 -0.00348 0.00312 0.00265
F3 -0.00023 0.00014 -0.00693
F4 0.14975 -0.03194 0.07637
F5 0.00144 -0.00075 0.00190
F6 -0.00771 -0.00622 0.00330
F7 -0.00022 0.01808 0.00317
F8 -0.00054 0.00063 -0.00060
F9 0.01166 0.00130 0.01983
F10 0.00170 -0.00204 -0.00850
F11 -0.04493 0.01540 -0.01671
F12 -0.01364 -0.01777 -0.01771
F13 -0.00569 0.00357 -0.00029
F14 -0.00094 0.00058 0.00313
F15 -0.00030 0.00087 0.00144
F16 0.00045 0.00086 -0.00156
F17 -0.00402 0.00204 -0.00009
F18 -0.00081 -0.00653 0.00459
F19 0.00666 0.01214 -0.00697
F20 -0.00575 0.00571 0.00562
F21 0.00288 -0.00147 0.00139
F22 -0.00250 0.00240 0.00028
F23 -0.01455 -0.00739 -0.01373
F24 0.00229 -0.00164 0.00033
F25 -0.00341 0.00010 -0.00159
F26 0.00130 0.00352 0.00253
F27 -0.00069 -0.00250 0.00226
F28 0.00327 0.00278 0.00223
F29 0.00430 -0.00159 -0.00536
F30 -0.00167 0.00051 0.00033
F31 -0.00073 -0.00096 -0.00298
F32 -0.00082 -0.00559 0.00074
Si1 0.00230 -0.00295 -0.00221
Si2 -0.00006 0.00383 0.00203
Sc1 0.00794 -0.00494 -0.00133
Sc2 0.00170 -0.00434 -0.00521
Sc3 0.00101 -0.00321 -0.00304
As1 -0.08804 0.01229 -0.04370
As2 -0.00265 0.00154 -0.00075
As3 0.00425 0.00474 0.00636

F4 moved by 0.00462 0.01427 -0.00003
F1 0.00030 0.00650 -0.00030
F2 -0.00305 0.00284 0.00276
F3 -0.00153 -0.00334 -0.00050
F4 -0.01522 -0.08103 -0.00416
F5 0.00084 0.00015 0.00122
F6 0.00365 0.00184 -0.00124
F7 -0.00941 0.01818 0.00309
F8 0.00102 0.00191 -0.00199
F9 -0.00441 -0.01061 0.00449
F10 0.00156 -0.00205 -0.00797
F11 -0.00106 -0.00723 0.00025
F12 0.02123 0.01472 0.01815
F13 0.00130 -0.00051 0.00028
F14 -0.00062 0.00092 0.00304
F15 -0.00031 0.00099 0.00156
F16 0.00031 0.00075 -0.00208
F17 -0.00399 0.00204 0.00018
F18 -0.00076 -0.00667 0.00467
F19 -0.01025 0.03114 -0.02821
F20 0.00122 -0.00024 -0.00110
F21 0.00104 0.00187 0.00010
F22 -0.00174 0.00118 0.00060
F23 0.00373 -0.00277 0.00141
F24 0.00495 -0.00131 0.00090
F25 -0.00247 0.00152 0.00007
F26 0.00193 0.00393 0.00300
F27 -0.00036 -0.00252 0.00389
F28 0.00360 0.00293 0.00262
F29 0.00406 -0.00132 -0.00490
F30 -0.00130 0.00251 0.00175
F31 -0.00051 -0.00083 -0.00230
F32 -0.00097 -0.00526 0.00086
Si1 0.00163 -0.00335 -0.00217
Si2 -0.00031 0.00377 0.00089
Sc1 -0.00299 -0.01315 0.00130
Sc2 0.00061 0.01240 0.00189
Sc3 -0.00189 -0.00787 -0.00126
As1 0.01450 0.04129 0.00390
As2 -0.00148 -0.00096 -0.00356
As3 -0.00281 -0.00238 -0.00113

F4 moved by -0.00462 -0.01427 0.00003
F1 0.00016 0.00558 -0.00091
F2 -0.00274 0.00232 0.00274
F3 0.00006 0.00257 -0.00101
F4 0.01621 0.08046 0.00436
F5 0.00048 -0.00089 0.00064
F6 -0.00416 -0.00119 0.00161
F7 0.00847 -0.01735 -0.00277
F8 0.00033 0.00048 -0.00081
F9 0.00554 0.00959 -0.00735
F10 0.00160 -0.00193 -0.00804
F11 0.00086 0.00777 -0.00080
F12 -0.01958 -0.01350 -0.01988
F13 -0.00013 -0.00058 0.00032
F14 -0.00110 0.00016 0.00301
F15 -0.00027 0.00065 0.00124
F16 0.00064 -0.00089 -0.00316
F17 -0.00398 0.00210 -0.00004
F18 -0.00073 -0.00677 0.00457
F19 0.01092 -0.02660 0.02856
F20 -0.00051 0.00013 -0.00012
F21 -0.00042 -0.00242 0.00018
F22 0.00129 -0.00128 -0.00073
F23 -0.00490 -0.00131 -0.00440
F24 0.00429 -0.00146 0.00063
F25 -0.00419 0.00106 -0.00143
F26 0.00147 0.00364 0.00271
F27 -0.00048 -0.00221 0.00316
F28 0.00358 0.00301 0.00243
F29 0.00403 -0.00170 -0.00504
F30 -0.00241 -0.00104 0.00195
F31 -0.00061 -0.00113 -0.00237
F32 -0.00137 -0.00609 0.00135
Si1 0.00158 -0.00020 -0.00060
Si2 -0.00037 0.00364 0.00153
Sc1 0.00214 0.00796 0.00199
Sc2 -0.00166 -0.01047 -0.00160
Sc3 0.00202 0.00737 0.00066
As1 -0.01676 -0.04146 -0.00133
As2 -0.00014 0.00263 -0.00299
As3 0.00091 -0.00068 0.00178

F4 moved by 0.00473 0.00213 0.01407
F1 0.00028 0.00730 0.00059
F2 -0.00258 0.00233 0.00297
F3 0.00320 -0.00204 0.00476
F4 -0.12358 0.01755 -0.29709
F5 -0.00013 0.00015 -0.00012
F6 0.00203 0.00212 -0.00329
F7 -0.00168 -0.00487 -0.00555
F8 0.00174 0.00287 -0.00414
F9 -0.01865 0.00801 0.05091
F10 0.00105 -0.00166 -0.00532
F11 0.01471 -0.00549 0.00037
F12 0.02020 0.01680 0.01040
F13 0.00337 -0.00237 -0.00195
F14 -0.00122 0.00045 0.00319
F15 -0.00045 0.00091 0.00203
F16 0.00033 0.00042 -0.00396
F17 -0.00471 0.00255 0.00175
F18 -0.00096 -0.00701 0.00580
F19 0.00414 -0.02022 0.00870
F20 0.00328 -0.00262 -0.00500
F21 -0.00211 0.00076 -0.00243
F22 0.00242 -0.00120 -0.00113
F23 0.01388 0.00158 0.00670
F24 0.00586 -0.00065 0.00156
F25 -0.00142 0.00244 0.00101
F26 0.00237 0.00457 0.00387
F27 -0.00023 -0.00262 0.00546
F28 0.00383 0.00336 0.00383
F29 0.00327 -0.00127 -0.00356
F30 -0.00212 0.00074 0.00352
F31 0.00018 -0.00108 -0.00069
F32 -0.00162 -0.00662 0.00206
Si1 0.00219 -0.00234 -0.00209
Si2 0.00107 0.00273 -0.00536
Sc1 -0.00709 -0.00132 0.00892
Sc2 -0.01883 0.01127 0.03176
Sc3 -0.00022 0.00097 0.00641
As1 0.10445 -0.01842 0.19082
As2 0.00080 0.00005 -0.00890
As3 -0.00702 -0.00810 -0.00678

F4 moved by -0.00473 -0.00213 -0.01407
F1 0.00017 0.00479 -0.00181
F2 -0.00321 0.00283 0.00254
F3 -0.00462 0.00124 -0.00623
F4 0.11323 -0.01476 0.27806
F5 0.00143 -0.00087 0.00193
F6 -0.00239 -0.00141 0.00358
F7 0.00117 0.00490 0.00575
F8 -0.00039 -0.00051 0.00138
F9 0.01860 -0.00850 -0.05121
F10 0.00211 -0.00231 -0.01068
F11 -0.01446 0.00584 -0.00099
F12 -0.01842 -0.01524 -0.01234
F13 -0.00215 0.00126 0.00256
F14 -0.00051 0.00063 0.00287
F15 -0.00012 0.00072 0.00079
F16 0.00061 -0.00056 -0.00126
F17 -0.00327 0.00159 -0.00159
F18 -0.00054 -0.00642 0.00344
F19 -0.00383 0.02500 -0.00925
F20 -0.00257 0.00251 0.00373
F21 0.00269 -0.00130 0.00269
F22 -0.00284 0.00110 0.00099
F23 -0.01545 -0.00572 -0.00983
F24 0.00337 -0.00212 -0.00003
F25 -0.00526 0.00012 -0.00238
F26 0.00103 0.00300 0.00185
F27 -0.00061 -0.00211 0.00159
F28 0.00335 0.00259 0.00122
F29 0.00482 -0.00174 -0.00637
F30 -0.00157 0.00074 0.00017
F31 -0.00130 -0.00088 -0.00397
F32 -0.00072 -0.00474 0.00014
Si1 0.00102 -0.00120 -0.00073
Si2 -0.00173 0.00466 0.00776
Sc1 0.00616 -0.00391 -0.00557
Sc2 0.01730 -0.00921 -0.03140
Sc3 0.00036 -0.00139 -0.00697
As1 -0.09413 0.01469 -0.17019
As2 -0.00241 0.00160 0.00238
As3 0.00513 0.00509 0.00740

F5 moved by 0.01500 0.00003 -0.00002
F1 0.00284 -0.00789 0.01367
F2 -0.00281 0.00275 0.00378
F3 -0.00039 -0.00066 -0.00189
F4 -0.00039 0.00017 -0.00078
F5 -0.11581 0.00544 -0.07516
F6 -0.00322 -0.00593 0.00083
F7 0.00168 0.00610 0.00327
F8 0.00071 -0.00364 0.00921
F9 -0.00064 0.00021 -0.00229
F10 0.00166 -0.00179 -0.00769
F11 0.00118 -0.00046 -0.00100
F12 0.00025 -0.00070 -0.00228
F13 0.00191 -0.00144 0.00019
F14 -0.00093 0.00068 0.00379
F15 -0.00042 0.00075 0.00245
F16 0.00082 0.00022 -0.00119
F17 -0.00493 0.00285 0.00025
F18 0.00099 -0.00545 0.00291
F19 0.00100 0.00335 -0.00138
F20 0.00275 -0.00078 -0.00190
F21 -0.00411 0.00094 -0.00532
F22 0.01608 0.00169 0.00596
F23 -0.00054 -0.00188 0.00035
F24 0.00489 -0.00204 0.00207
F25 -0.00374 0.00107 0.00046
F26 0.00181 0.00423 0.00478
F27 -0.00070 -0.00320 0.00524
F28 0.00415 0.00305 0.00254
F29 -0.00106 -0.00140 -0.00729
F30 0.03596 -0.00673 -0.00341
F31 0.00308 -0.00198 0.00267
F32 0.01261 0.01206 0.02153
Si1 0.00160 -0.00243 -0.00569
Si2 -0.00080 0.00171 0.00176
Sc1 -0.01192 -0.00278 0.01388
Sc2 -0.00192 -0.00025 -0.00014
Sc3 0.00968 0.00148 -0.00365
As1 -0.00131 0.00023 0.00627
As2 0.04934 0.00080 0.02264
As3 0.00073 0.00165 -0.00942

F5 moved by -0.01500 -0.00003 0.00002
F1 -0.00261 0.01978 -0.01482
F2 -0.00298 0.00241 0.00171
F3 -0.00105 -0.00011 0.00042
F4 0.00114 -0.00071 0.00049
F5 0.11344 -0.00585 0.07251
F6 0.00282 0.00649 -0.00047
F7 -0.00226 -0.00577 -0.00306
F8 0.00062 0.00601 -0.01198
F9 0.00172 -0.00110 -0.00013
F10 0.00150 -0.00218 -0.00829
F11 -0.00119 0.00095 0.00056
F12 0.00080 0.00151 -0.00007
F13 -0.00073 0.00036 0.00038
F14 -0.00080 0.00040 0.00226
F15 -0.00015 0.00088 0.00035
F16 0.00012 -0.00035 -0.00406
F17 -0.00304 0.00128 -0.00010
F18 -0.00252 -0.00802 0.00639
F19 -0.00063 0.00196 0.00083
F20 -0.00204 0.00066 0.00066
F21 0.00465 -0.00149 0.00558
F22 -0.01680 -0.00177 -0.00635
F23 -0.00058 -0.00222 -0.00333
F24 0.00436 -0.00072 -0.00054
F25 -0.00290 0.00152 -0.00180
F26 0.00159 0.00334 0.00093
F27 -0.00014 -0.00153 0.00181
F28 0.00303 0.00289 0.00252
F29 0.00909 -0.00162 -0.00282
F30 -0.03793 0.00786 0.00712
F31 -0.00423 0.00001 -0.00732
F32 -0.01482 -0.02281 -0.01888
Si1 0.00162 -0.00110 0.00295
Si2 0.00012 0.00573 0.00057
Sc1 0.01122 -0.00238 -0.01038
Sc2 0.00065 0.00233 0.00070
Sc3 -0.00958 -0.00201 0.00330
As1 -0.00026 -0.00050 -0.00242
As2 -0.04852 0.00057 -0.02524
As3 -0.00267 -0.00470 0.01003

F5 moved by 0.00462 0.01427 -0.00003
F1 -0.01740 0.02422 -0.02360
F2 -0.00288 0.00247 0.00287
F3 -0.00077 0.00038 -0.00084
F4 0.00050 0.00026 -0.00001
F5 -0.02934 -0.07419 0.00275
F6 -0.00059 0.00810 -0.00630
F7 0.00119 0.00085 0.00308
F8 0.00076 0.00138 -0.00138
F9 0.00056 0.00086 -0.00089
F10 0.00163 -0.00188 -0.00834
F11 -0.00030 0.00079 -0.00009
F12 0.00000 0.00208 -0.00056
F13 0.00061 -0.00049 0.00041
F14 -0.00091 0.00045 0.00307
F15 -0.00037 0.00069 0.00163
F16 0.00052 -0.00011 -0.00248
F17 -0.00393 0.00289 -0.00012
F18 0.00037 -0.00607 0.00344
F19 0.00079 0.00354 -0.00054
F20 0.00075 0.00040 -0.00016
F21 0.00069 -0.00239 -0.00089
F22 0.00129 -0.00137 0.00144
F23 -0.00051 -0.00190 -0.00204
F24 0.00464 -0.00122 0.00066
F25 -0.00331 0.00147 -0.00077
F26 0.00185 0.00421 0.00312
F27 -0.00028 -0.00189 0.00292
F28 0.00340 0.00346 0.00245
F29 0.00280 -0.00698 -0.00547
F30 0.00179 -0.00502 0.00172
F31 -0.00042 -0.00449 -0.00151
F32 0.02411 0.01117 0.02791
Si1 0.00173 -0.00133 -0.00189
Si2 -0.00086 0.00192 0.00268
Sc1 -0.00176 -0.00085 0.00215
Sc2 -0.00271 -0.00491 0.00020
Sc3 0.00006 0.00994 -0.01372
As1 -0.00110 -0.00554 0.00149
As2 0.01870 0.04175 0.00647
As3 -0.00125 -0.00266 0.00119

F5 moved by -0.00462 -0.01427 0.00003
F1 0.01830 -0.01255 0.02291
F2 -0.00292 0.00269 0.00263
F3 -0.00066 -0.00116 -0.00062
F4 0.00025 -0.00081 -0.00028
F5 0.02985 0.07369 -0.00245
F6 0.00015 -0.00727 0.00644
F7 -0.00181 -0.00053 -0.00290
F8 0.00059 0.00100 -0.00141
F9 0.00053 -0.00177 -0.00153
F10 0.00153 -0.00209 -0.00764
F11 0.00029 -0.00030 -0.00034
F12 0.00108 -0.00129 -0.00180
F13 0.00055 -0.00056 0.00018
F14 -0.00081 0.00064 0.00298
F15 -0.00020 0.00093 0.00118
F16 0.00042 -0.00001 -0.00276
F17 -0.00405 0.00125 0.00028
F18 -0.00189 -0.00737 0.00583
F19 -0.00041 0.00174 -0.00001
F20 -0.00009 -0.00047 -0.00105
F21 -0.00009 0.00183 0.00120
F22 -0.00175 0.00127 -0.00158
F23 -0.00060 -0.00221 -0.00095
F24 0.00461 -0.00155 0.00086
F25 -0.00333 0.00112 -0.00057
F26 0.00155 0.00336 0.00259
F27 -0.00056 -0.00284 0.00413
F28 0.00377 0.00248 0.00261
F29 0.00524 0.00396 -0.00461
F30 -0.00566 0.00648 0.00199
F31 -0.00073 0.00252 -0.00318
F32 -0.02559 -0.02185 -0.02481
Si1 0.00149 -0.00221 -0.00085
Si2 0.00019 0.00549 -0.00033
Sc1 0.00098 -0.00438 0.00109
Sc2 0.00148 0.00692 0.00036
Sc3 0.00009 -0.01082 0.01388
As1 -0.00051 0.00534 0.00236
As2 -0.02054 -0.04028 -0.01323
As3 -0.00068 -0.00040 -0.00055

F5 moved by 0.00473 0.00213 0.01407
F1 0.01625 -0.02227 0.01567
F2 -0.00218 0.00323 0.00669
F3 -0.00105 -0.00045 -0.00483
F4 -0.00070 0.00049 -0.00109
F5 -0.10761 0.01423 -0.21361
F6 -0.00373 -0.01674 0.00148
F7 0.00588 0.01400 0.00627
F8 0.00021 -0.01064 0.02461
F9 -0.00102 0.00031 -0.00432
F10 0.00133 -0.00214 -0.00608
F11 0.00157 -0.00050 -0.00162
F12 0.00037 0.00244 -0.00324
F13 0.00212 -0.00108 0.00126
F14 -0.00149 0.00122 0.00661
F15 -0.00050 0.00133 0.00519
F16 0.00031 0.00072 0.00264
F17 -0.00556 0.00248 0.00075
F18 -0.00129 -0.00727 0.00357
F19 0.00049 0.00130 -0.00264
F20 0.00282 -0.00024 -0.00417
F21 -0.01893 0.00354 0.00731
F22 0.02269 0.00236 0.00279
F23 -0.00035 -0.00137 0.00352
F24 0.00561 -0.00309 0.00415
F25 -0.00433 0.00064 0.00259
F26 0.00207 0.00482 0.00758
F27 -0.00103 -0.00458 0.00773
F28 0.00386 0.00256 0.00237
F29 0.00496 -0.00075 0.03176
F30 0.02150 -0.00483 -0.01760
F31 0.00880 -0.00291 0.00421
F32 0.02937 0.02161 0.02223
Si1 0.00189 -0.00561 -0.01910
Si2 0.00177 0.00479 -0.00044
Sc1 -0.00515 -0.00622 0.01786
Sc2 -0.00333 -0.00060 0.00037
Sc3 0.01458 -0.00494 0.04635
As1 -0.00118 -0.00072 0.01357
As2 0.00889 0.00804 0.05455
As3 0.00214 0.00683 -0.02489

F5 moved by -0.00473 -0.00213 -0.01407
F1 -0.01570 0.03369 -0.01695
F2 -0.00361 0.00192 -0.00120
F3 -0.00037 -0.00033 0.00341
F4 0.00147 -0.00106 0.00084
F5 0.10258 -0.01618 0.21205
F6 0.00340 0.01759 -0.00099
F7 -0.00663 -0.01404 -0.00617
F8 0.00114 0.01329 -0.02799
F9 0.00211 -0.00119 0.00195
F10 0.00183 -0.00183 -0.00996
F11 -0.00160 0.00101 0.00123
F12 0.00068 -0.00160 0.00094
F13 -0.00098 0.00002 -0.00065
F14 -0.00024 -0.00014 -0.00056
F15 -0.00007 0.00032 -0.00240
F16 0.00062 -0.00084 -0.00790
F17 -0.00242 0.00168 -0.00063
F18 -0.00018 -0.00611 0.00560
F19 -0.00013 0.00399 0.00213
F20 -0.00216 0.00017 0.00304
F21 0.01997 -0.00418 -0.00707
F22 -0.02366 -0.00248 -0.00289
F23 -0.00075 -0.00270 -0.00650
F24 0.00361 0.00037 -0.00266
F25 -0.00227 0.00197 -0.00396
F26 0.00133 0.00274 -0.00194
F27 0.00020 -0.00012 -0.00073
F28 0.00332 0.00340 0.00267
F29 0.00297 -0.00224 -0.04030
F30 -0.02542 0.00631 0.02120
F31 -0.00988 0.00092 -0.00889
F32 -0.03092 -0.03194 -0.01973
Si1 0.00135 0.00204 0.01637
Si2 -0.00246 0.00252 0.00297
Sc1 0.00448 0.00107 -0.01489
Sc2 0.00213 0.00270 0.00001
Sc3 -0.01621 0.00617 -0.05416
As1 -0.00040 0.00044 -0.00991
As2 -0.00291 -0.00727 -0.05119
As3 -0.00416 -0.01009 0.02582

F6 moved by 0.01500 0.00003 -0.00002
F1 0.00012 0.00659 -0.00073
F2 -0.00278 0.00273 0.00275
F3 0.00188 -0.00081 -0.00058
F4 0.00786 0.00148 -0.00058
F5 -0.00239 0.00027 -0.00201
F6 -0.04842 -0.04313 -0.00632
F7 0.00504 0.00994 0.00152
F8 -0.00073 0.00180 0.00613
F9 0.01242 0.00651 0.00259
F10 0.00158 -0.00199 -0.00809
F11 0.01818 -0.00398 -0.00036
F12 0.00238 0.00011 -0.00159
F13 -0.00237 0.00113 -0.00022
F14 -0.00081 0.00061 0.00295
F15 -0.00023 0.00084 0.00142
F16 0.00081 0.00010 -0.00252
F17 -0.00416 0.00218 0.00022
F18 -0.00076 -0.00654 0.00454
F19 0.00896 0.00221 -0.00011
F20 -0.00200 0.00007 0.00099
F21 -0.00179 -0.00390 -0.00005
F22 0.00584 0.00364 -0.00002
F23 -0.00373 -0.00323 -0.00526
F24 0.00431 -0.00191 0.00110
F25 -0.00412 0.00093 -0.00086
F26 0.00149 0.00367 0.00343
F27 -0.00060 -0.00253 0.00328
F28 0.00347 0.00286 0.00243
F29 0.00376 -0.00155 -0.00506
F30 -0.00199 0.00053 0.00193
F31 -0.00049 -0.00110 -0.00217
F32 -0.00147 -0.00671 0.00160
Si1 0.00111 -0.00218 -0.00133
Si2 0.00009 0.00356 0.00128
Sc1 -0.00439 -0.00315 0.00083
Sc2 0.01048 0.00952 -0.00388
Sc3 0.01243 0.01599 0.00114
As1 -0.02302 0.00099 0.00515
As2 0.00133 0.00169 -0.00236
As3 0.00275 0.00274 -0.00119

F6 moved by -0.01500 -0.00003 0.00002
F1 0.00034 0.00551 -0.00048
F2 -0.00300 0.00242 0.00275
F3 -0.00331 0.00004 -0.00087
F4 -0.00705 -0.00192 0.00022
F5 0.00369 -0.00096 0.00381
F6 0.04781 0.04359 0.00630
F7 -0.00572 -0.00962 -0.00127
F8 0.00213 0.00059 -0.00893
F9 -0.01113 -0.00713 -0.00486
F10 0.00158 -0.00199 -0.00790
F11 -0.01874 0.00462 -0.00020
F12 -0.00131 0.00075 -0.00076
F13 0.00355 -0.00220 0.00081
F14 -0.00092 0.00047 0.00311
F15 -0.00034 0.00079 0.00140
F16 0.00013 -0.00023 -0.00273
F17 -0.00381 0.00197 -0.00007
F18 -0.00074 -0.00689 0.00470
F19 -0.00832 0.00300 -0.00041
F20 0.00272 -0.00019 -0.00222
F21 0.00238 0.00330 0.00030
F22 -0.00631 -0.00383 -0.00013
F23 0.00260 -0.00089 0.00240
F24 0.00496 -0.00085 0.00043
F25 -0.00253 0.00167 -0.00048
F26 0.00192 0.00390 0.00229
F27 -0.00024 -0.00219 0.00378
F28 0.00371 0.00309 0.00262
F29 0.00433 -0.00147 -0.00487
F30 -0.00172 0.00094 0.00177
F31 -0.00063 -0.00087 -0.00249
F32 -0.00087 -0.00466 0.00061
Si1 0.00209 -0.00137 -0.00144
Si2 -0.00077 0.00384 0.00110
Sc1 0.00355 -0.00200 0.00249
Sc2 -0.01193 -0.00800 0.00465
Sc3 -0.01185 -0.01605 -0.00161
As1 0.02141 -0.00131 -0.00138
As2 -0.00292 -0.00002 -0.00417
As3 -0.00469 -0.00583 0.00174

F6 moved by 0.00462 0.01427 -0.00003
F1 -0.00069 0.00868 -0.00179
F2 -0.00275 0.00339 0.00233
F3 0.00101 -0.00185 -0.00020
F4 0.00888 -0.00029 -0.00045
F5 -0.00615 0.00934 -0.01661
F6 -0.05576 -0.22304 0.01100
F7 0.02670 0.05739 0.00620
F8 0.00187 -0.00253 0.01966
F9 0.01966 0.00412 0.00381
F10 0.00166 -0.00180 -0.00807
F11 0.00220 -0.00351 0.00007
F12 0.00255 0.00349 -0.00151
F13 -0.00971 0.01030 -0.00158
F14 -0.00108 0.00101 0.00275
F15 -0.00025 0.00076 0.00141
F16 0.00037 0.00097 -0.00189
F17 -0.00385 0.00225 0.00049
F18 -0.00047 -0.00575 0.00482
F19 0.00081 -0.00347 -0.00009
F20 -0.00933 0.01741 0.00576
F21 -0.01840 0.00894 0.00200
F22 0.01794 0.00697 -0.00160
F23 -0.00342 -0.00968 -0.02079
F24 0.00413 -0.00371 0.00093
F25 -0.00388 -0.00097 -0.00033
F26 0.00145 0.00307 0.00430
F27 -0.00058 -0.00323 0.00209
F28 0.00358 0.00318 0.00318
F29 0.00397 -0.00140 -0.00683
F30 -0.00454 0.00184 0.00288
F31 -0.00111 -0.00068 -0.00279
F32 -0.00258 -0.00704 -0.00002
Si1 0.00156 -0.00404 -0.00072
Si2 -0.00072 0.00213 -0.00033
Sc1 0.00751 -0.02094 0.00152
Sc2 0.00788 0.06029 -0.02228
Sc3 0.01339 0.06421 0.00476
As1 -0.01639 0.00881 0.00122
As2 0.00914 -0.00193 0.00811
As3 0.00545 0.01727 -0.00140

F6 moved by -0.00462 -0.01427 0.00003
F1 0.00116 0.00337 0.00060
F2 -0.00305 0.00178 0.00314
F3 -0.00239 0.00102 -0.00127
F4 -0.00796 -0.00040 0.00018
F5 0.00762 -0.01019 0.01888
F6 0.05557 0.22551 -0.00537
F7 -0.02723 -0.05729 -0.00609
F8 -0.00049 0.00514 -0.02269
F9 -0.01817 -0.00498 -0.00602
F10 0.00150 -0.00219 -0.00794
F11 -0.00191 0.00391 -0.00052
F12 -0.00151 -0.00281 -0.00083
F13 0.01060 -0.01124 0.00212
F14 -0.00065 0.00008 0.00329
F15 -0.00033 0.00089 0.00138
F16 0.00056 -0.00106 -0.00338
F17 -0.00412 0.00187 -0.00035
F18 -0.00103 -0.00770 0.00444
F19 -0.00057 0.00879 -0.00047
F20 0.00978 -0.01730 -0.00674
F21 0.01935 -0.00947 -0.00176
F22 -0.01873 -0.00704 0.00154
F23 0.00226 0.00532 0.01779
F24 0.00510 0.00096 0.00060
F25 -0.00273 0.00356 -0.00099
F26 0.00196 0.00451 0.00140
F27 -0.00025 -0.00150 0.00496
F28 0.00359 0.00274 0.00186
F29 0.00413 -0.00160 -0.00309
F30 0.00080 -0.00034 0.00088
F31 -0.00001 -0.00127 -0.00188
F32 0.00024 -0.00420 0.00219
Si1 0.00168 0.00041 -0.00198
Si2 0.00007 0.00534 0.00271
Sc1 -0.00812 0.01555 0.00167
Sc2 -0.00729 -0.04894 0.01938
Sc3 -0.01568 -0.07567 -0.00749
As1 0.01461 -0.00859 0.00266
As2 -0.01086 0.00341 -0.01478
As3 -0.00743 -0.02040 0.00195

F6 moved by 0.00473 0.00213 0.01407
F1 0.00047 0.00608 -0.00012
F2 -0.00242 0.00258 0.00318
F3 -0.00018 -0.00049 -0.00181
F4 0.00071 -0.00028 -0.00270
F5 -0.00057 -0.00526 -0.00050
F6 -0.02753 -0.03416 -0.05890
F7 0.00220 0.00722 0.00246
F8 0.00365 0.00673 0.01252
F9 0.01282 0.00575 -0.00104
F10 0.00150 -0.00186 -0.00683
F11 0.00840 -0.00197 -0.00278
F12 0.00181 0.00124 -0.00262
F13 -0.00006 -0.00039 -0.00129
F14 -0.00090 0.00067 0.00334
F15 -0.00024 0.00071 0.00214
F16 0.00068 0.00018 -0.00268
F17 -0.00396 0.00234 0.00105
F18 -0.00080 -0.00669 0.00516
F19 0.00404 0.00176 -0.00179
F20 -0.00081 0.00503 -0.00264
F21 -0.00492 0.00174 -0.00155
F22 0.00415 0.00072 -0.00208
F23 -0.00212 -0.00852 0.01018
F24 0.00558 -0.00196 0.00206
F25 -0.00448 0.00151 0.00050
F26 0.00180 0.00415 0.00470
F27 -0.00065 -0.00278 0.00519
F28 0.00362 0.00342 0.00346
F29 0.00358 -0.00179 -0.00394
F30 -0.00109 0.00023 0.00077
F31 0.00004 -0.00149 -0.00131
F32 -0.00076 -0.00809 0.00271
Si1 0.00095 -0.00222 -0.00320
Si2 -0.00026 0.00269 -0.00260
Sc1 -0.00008 -0.00435 0.00641
Sc2 -0.00320 -0.02096 0.02139
Sc3 0.01158 0.04302 0.01993
As1 -0.01047 0.00066 0.01265
As2 -0.00183 0.00494 -0.00670
As3 -0.00019 -0.00014 -0.01270

F6 moved by -0.00473 -0.00213 -0.01407
F1 -0.00001 0.00600 -0.00109
F2 -0.00337 0.00257 0.00232
F3 -0.00125 -0.00030 0.00033
F4 -0.00002 -0.00027 0.00239
F5 0.00187 0.00447 0.00234
F6 0.02705 0.03615 0.05873
F7 -0.00288 -0.00696 -0.00225
F8 -0.00244 -0.00464 -0.01581
F9 -0.01148 -0.00646 -0.00137
F10 0.00166 -0.00211 -0.00916
F11 -0.00849 0.00250 0.00236
F12 -0.00074 -0.00041 0.00025
F13 0.00126 -0.00071 0.00189
F14 -0.00082 0.00041 0.00272
F15 -0.00034 0.00092 0.00068
F16 0.00025 -0.00031 -0.00254
F17 -0.00402 0.00181 -0.00090
F18 -0.00070 -0.00674 0.00408
F19 -0.00364 0.00352 0.00121
F20 0.00150 -0.00511 0.00137
F21 0.00552 -0.00228 0.00183
F22 -0.00458 -0.00083 0.00195
F23 0.00109 0.00466 -0.01350
F24 0.00366 -0.00079 -0.00053
F25 -0.00215 0.00108 -0.00183
F26 0.00161 0.00342 0.00100
F27 -0.00019 -0.00195 0.00186
F28 0.00356 0.00253 0.00160
F29 0.00450 -0.00123 -0.00599
F30 -0.00259 0.00123 0.00290
F31 -0.00115 -0.00048 -0.00334
F32 -0.00156 -0.00331 -0.00046
Si1 0.00228 -0.00133 0.00038
Si2 -0.00041 0.00469 0.00497
Sc1 -0.00076 -0.00083 -0.00307
Sc2 0.00194 0.02236 -0.02025
Sc3 -0.01140 -0.04421 -0.01990
As1 0.00885 -0.00087 -0.00869
As2 0.00020 -0.00320 0.00017
As3 -0.00178 -0.00299 0.01336

F7 moved by 0.01500 0.00003 -0.00002
F1 0.00059 0.00575 -0.00009
F2 -0.00231 0.00189 0.00393
F3 -0.00045 -0.00087 -0.00022
F4 0.00033 -0.00967 -0.00026
F5 0.00263 0.00058 0.00679
F6 0.00511 0.02687 -0.00295
F7 -0.09588 -0.05744 0.01296
F8 0.00002 0.00527 -0.00595
F9 -0.00273 -0.00168 -0.00056
F10 0.00160 -0.00207 -0.00825
F11 0.00138 -0.00041 -0.00078
F12 0.00604 -0.00337 0.00078
F13 0.02024 -0.00114 0.00144
F14 0.00005 0.00049 0.00329
F15 -0.00010 0.00065 0.00164
F16 0.00130 -0.00091 -0.00236
F17 -0.00414 0.00210 -0.00004
F18 -0.00086 -0.00685 0.00419
F19 0.00101 0.00283 0.00021
F20 0.00971 -0.00142 -0.00773
F21 0.02104 0.00716 0.00308
F22 0.00256 -0.01422 -0.00730
F23 0.00049 0.00301 0.00441
F24 0.00481 -0.00053 0.00079
F25 -0.00362 0.00234 -0.00083
F26 0.00165 0.00409 0.00250
F27 -0.00044 -0.00201 0.00409
F28 0.00361 0.00297 0.00213
F29 0.00393 -0.00144 -0.00414
F30 -0.00001 0.00033 0.00095
F31 -0.00031 -0.00102 -0.00211
F32 -0.00069 -0.00529 0.00149
Si1 -0.00071 0.00003 -0.00363
Si2 -0.00005 0.00385 0.00244
Sc1 -0.01937 0.00713 0.00341
Sc2 0.04199 0.03772 -0.00525
Sc3 0.01048 -0.00309 -0.00023
As1 -0.00229 0.00588 -0.00052
As2 -0.00423 0.00093 -0.00720
As3 -0.00234 -0.00848 -0.00011

F7 moved by -0.01500 -0.00003 0.00002
F1 -0.00013 0.00633 -0.00112
F2 -0.00346 0.00326 0.00156
F3 -0.00099 0.00009 -0.00124
F4 0.00034 0.00906 -0.00006
F5 -0.00134 -0.00131 -0.00497
F6 -0.00557 -0.02654 0.00330
F7 0.09659 0.06049 -0.01338
F8 0.00131 -0.00295 0.00321
F9 0.00377 0.00085 -0.00188
F10 0.00155 -0.00190 -0.00774
F11 -0.00140 0.00089 0.00034
F12 -0.00483 0.00406 -0.00303
F13 -0.01976 -0.00005 -0.00097
F14 -0.00177 0.00060 0.00275
F15 -0.00047 0.00098 0.00117
F16 -0.00035 0.00079 -0.00288
F17 -0.00383 0.00204 0.00019
F18 -0.00063 -0.00658 0.00506
F19 -0.00062 0.00248 -0.00075
F20 -0.00917 0.00129 0.00671
F21 -0.01998 -0.00737 -0.00275
F22 -0.00296 0.01436 0.00732
F23 -0.00161 -0.00714 -0.00743
F24 0.00444 -0.00224 0.00074
F25 -0.00303 0.00025 -0.00051
F26 0.00175 0.00347 0.00322
F27 -0.00040 -0.00273 0.00296
F28 0.00357 0.00298 0.00293
F29 0.00417 -0.00158 -0.00579
F30 -0.00371 0.00115 0.00278
F31 -0.00081 -0.00095 -0.00255
F32 -0.00166 -0.00607 0.00072
Si1 0.00388 -0.00360 0.00087
Si2 -0.00063 0.00354 -0.00008
Sc1 0.01843 -0.01247 -0.00021
Sc2 -0.04401 -0.03820 0.00620
Sc3 -0.01050 0.00256 -0.00041
As1 0.00081 -0.00607 0.00438
As2 0.00264 0.00073 0.00065
As3 0.00043 0.00548 0.00071

F7 moved by 0.00462 0.01427 -0.00003
F1 0.00082 0.00412 0.00022
F2 -0.00284 0.00132 0.00315
F3 -0.00198 0.00062 -0.00120
F4 -0.01639 0.01989 -0.00296
F5 0.00696 -0.00126 0.01530
F6 0.01068 0.06292 -0.00488
F7 -0.08397 -0.22535 -0.01606
F8 0.00252 0.01687 -0.01917
F9 -0.00718 0.00737 -0.00817
F10 0.00144 -0.00209 -0.00777
F11 -0.00220 0.00201 -0.00083
F12 -0.00132 -0.00371 -0.00167
F13 0.01811 -0.01034 0.00140
F14 -0.00043 -0.00003 0.00321
F15 -0.00026 0.00080 0.00128
F16 0.00054 -0.00126 -0.00377
F17 -0.00414 0.00201 -0.00020
F18 -0.00098 -0.00750 0.00448
F19 -0.00019 0.00978 -0.00098
F20 0.01325 -0.00986 -0.01020
F21 0.02886 0.00160 0.00218
F22 -0.02627 0.00505 0.00962
F23 0.00338 0.01003 0.01140
F24 0.00474 0.00117 0.00034
F25 -0.00245 0.00358 -0.00114
F26 0.00190 0.00451 0.00141
F27 -0.00020 -0.00140 0.00460
F28 0.00357 0.00288 0.00205
F29 0.00410 -0.00158 -0.00352
F30 0.00005 -0.00009 0.00146
F31 -0.00017 -0.00121 -0.00196
F32 -0.00003 -0.00437 0.00189
Si1 0.00132 0.00128 -0.00139
Si2 0.00012 0.00465 0.00209
Sc1 -0.00867 0.01816 0.00237
Sc2 0.04403 0.05606 -0.00583
Sc3 0.01420 0.05972 0.02070
As1 0.01451 -0.00869 0.01065
As2 -0.00800 0.00250 -0.01181
As3 -0.00739 -0.02020 0.00375

F7 moved by -0.00462 -0.01427 0.00003
F1 -0.00036 0.00793 -0.00142
F2 -0.00287 0.00380 0.00240
F3 0.00054 -0.00137 -0.00027
F4 0.01757 -0.02082 0.00259
F5 -0.00558 0.00040 -0.01324
F6 -0.01098 -0.06214 0.00530
F7 0.08690 0.22517 0.01122
F8 -0.00120 -0.01430 0.01600
F9 0.00838 -0.00822 0.00586
F10 0.00171 -0.00188 -0.00820
F11 0.00215 -0.00148 0.00042
F12 0.00226 0.00464 -0.00073
F13 -0.01704 0.00957 -0.00089
F14 -0.00129 0.00111 0.00285
F15 -0.00030 0.00080 0.00155
F16 0.00043 0.00112 -0.00149
F17 -0.00384 0.00214 0.00035
F18 -0.00052 -0.00593 0.00477
F19 0.00058 -0.00446 0.00044
F20 -0.01264 0.01010 0.00915
F21 -0.02763 -0.00223 -0.00192
F22 0.02549 -0.00542 -0.00971
F23 -0.00451 -0.01423 -0.01463
F24 0.00447 -0.00392 0.00115
F25 -0.00416 -0.00102 -0.00022
F26 0.00149 0.00304 0.00427
F27 -0.00063 -0.00332 0.00242
F28 0.00362 0.00307 0.00302
F29 0.00399 -0.00144 -0.00637
F30 -0.00375 0.00155 0.00225
F31 -0.00094 -0.00076 -0.00268
F32 -0.00230 -0.00700 0.00033
Si1 0.00178 -0.00473 -0.00143
Si2 -0.00079 0.00272 0.00024
Sc1 0.00764 -0.02327 0.00101
Sc2 -0.05150 -0.06301 0.00819
Sc3 -0.01183 -0.05069 -0.01805
As1 -0.01603 0.00806 -0.00677
As2 0.00632 -0.00077 0.00514
As3 0.00545 0.01721 -0.00287

F7 moved by 0.00473 0.00213 0.01407
F1 0.00079 0.00570 0.00056
F2 -0.00019 0.00104 0.00483
F3 -0.00035 -0.00061 -0.00079
F4 -0.00506 0.00411 -0.00584
F5 0.00515 0.00182 0.00964
F6 0.00416 0.02257 -0.00038
F7 -0.02688 -0.06791 -0.04043
F8 -0.00026 -0.00019 -0.00530
F9 0.00224 -0.00650 -0.00040
F10 0.00135 -0.00185 -0.00673
F11 -0.00025 0.00042 -0.00140
F12 0.00358 -0.00242 -0.00148
F13 0.01373 -0.00145 -0.00319
F14 -0.00033 0.00022 0.00333
F15 0.00008 0.00004 0.00211
F16 0.00133 -0.00098 -0.00400
F17 -0.00416 0.00203 0.00079
F18 -0.00100 -0.00722 0.00552
F19 0.00030 0.00410 -0.00129
F20 -0.00157 -0.00400 -0.00339
F21 0.01076 0.00131 -0.00240
F22 -0.01268 0.00486 -0.00051
F23 0.00082 0.00165 0.00067
F24 0.00508 -0.00107 0.00113
F25 -0.00358 0.00180 -0.00051
F26 0.00169 0.00373 0.00301
F27 -0.00045 -0.00233 0.00437
F28 0.00364 0.00297 0.00312
F29 0.00371 -0.00131 -0.00292
F30 -0.00076 0.00057 0.00171
F31 0.00012 -0.00104 -0.00108
F32 -0.00037 -0.00514 0.00228
Si1 -0.00243 0.00192 -0.00319
Si2 0.00025 0.00419 -0.00228
Sc1 -0.00416 0.00401 0.00922
Sc2 0.00386 -0.00213 0.01577
Sc3 0.01096 0.03819 0.02422
As1 -0.00120 0.00252 0.01034
As2 -0.00585 0.00111 -0.01267
As3 -0.00200 -0.00474 -0.00245

F7 moved by -0.00473 -0.00213 -0.01407
F1 -0.00033 0.00637 -0.00177
F2 -0.00566 0.00414 0.00062
F3 -0.00109 -0.00017 -0.00068
F4 0.00574 -0.00451 0.00557
F5 -0.00374 -0.00245 -0.00762
F6 -0.00454 -0.02172 0.00069
F7 0.02576 0.06592 0.04095
F8 0.00162 0.00259 0.00249
F9 -0.00117 0.00551 -0.00199
F10 0.00180 -0.00212 -0.00927
F11 0.00024 0.00007 0.00096
F12 -0.00247 0.00318 -0.00086
F13 -0.01271 0.00036 0.00387
F14 -0.00141 0.00087 0.00274
F15 -0.00066 0.00160 0.00070
F16 -0.00040 0.00086 -0.00123
F17 -0.00382 0.00212 -0.00065
F18 -0.00050 -0.00621 0.00372
F19 0.00008 0.00120 0.00074
F20 0.00229 0.00389 0.00212
F21 -0.01008 -0.00185 0.00261
F22 0.01217 -0.00500 0.00027
F23 -0.00195 -0.00577 -0.00362
F24 0.00417 -0.00169 0.00040
F25 -0.00306 0.00079 -0.00082
F26 0.00171 0.00384 0.00270
F27 -0.00039 -0.00241 0.00269
F28 0.00354 0.00297 0.00192
F29 0.00439 -0.00171 -0.00700
F30 -0.00292 0.00090 0.00196
F31 -0.00123 -0.00093 -0.00358
F32 -0.00196 -0.00620 -0.00007
Si1 0.00570 -0.00551 0.00038
Si2 -0.00092 0.00322 0.00467
Sc1 0.00326 -0.00918 -0.00593
Sc2 -0.00465 0.00466 -0.01526
Sc3 -0.01066 -0.03712 -0.02511
As1 -0.00032 -0.00278 -0.00643
As2 0.00415 0.00058 0.00608
As3 0.00006 0.00167 0.00306

F8 moved by 0.01500 0.00003 -0.00002
F1 0.00018 0.00615 -0.00071
F2 -0.00112 0.00409 0.00425
F3 -0.00049 -0.00047 -0.00131
F4 0.00159 -0.00031 0.00059
F5 0.00066 -0.00028 0.00032
F6 -0.00167 0.00199 0.00361
F7 -0.00093 0.00238 -0.00101
F8 -0.08824 -0.01102 0.00548
F9 0.00075 -0.00041 -0.00111
F10 0.00211 -0.00191 -0.00812
F11 0.00294 -0.00161 -0.00249
F12 0.00069 -0.00059 -0.00131
F13 0.00027 0.00026 0.00019
F14 0.00044 0.00029 0.00337
F15 0.00137 0.00015 0.00195
F16 0.00588 0.00145 -0.00174
F17 -0.00376 0.00206 0.00028
F18 -0.00065 -0.00665 0.00451
F19 0.00092 0.00291 -0.00036
F20 0.00010 0.00040 -0.00050
F21 0.00554 -0.00360 0.00503
F22 0.00092 0.00157 -0.00292
F23 -0.00030 0.01088 -0.00078
F24 0.00768 -0.02064 0.01770
F25 0.02836 0.01320 -0.02770
F26 -0.00448 0.00453 0.00330
F27 -0.00272 -0.00010 0.00168
F28 0.00381 0.00312 0.00238
F29 0.00400 -0.00150 -0.00491
F30 -0.00164 0.00070 0.00178
F31 -0.00065 -0.00094 -0.00238
F32 -0.00122 -0.00576 0.00107
Si1 -0.00661 -0.00199 -0.00596
Si2 -0.00149 0.00349 0.00134
Sc1 -0.00504 -0.00330 0.00211
Sc2 -0.00042 -0.00278 -0.00262
Sc3 0.01190 -0.00495 0.02044
As1 -0.00458 0.00111 0.00318
As2 -0.00040 0.00078 -0.00309
As3 0.04637 0.00727 -0.01550

F8 moved by -0.01500 -0.00003 0.00002
F1 0.00028 0.00593 -0.00050
F2 -0.00469 0.00102 0.00121
F3 -0.00094 -0.00031 -0.00015
F4 -0.00085 -0.00024 -0.00088
F5 0.00062 -0.00045 0.00148
F6 0.00121 -0.00135 -0.00331
F7 0.00034 -0.00205 0.00124
F8 0.08915 0.01230 -0.00637
F9 0.00032 -0.00048 -0.00131
F10 0.00106 -0.00207 -0.00787
F11 -0.00299 0.00214 0.00210
F12 0.00037 0.00141 -0.00104
F13 0.00091 -0.00134 0.00041
F14 -0.00218 0.00078 0.00267
F15 -0.00193 0.00148 0.00084
F16 -0.00515 -0.00165 -0.00350
F17 -0.00421 0.00207 -0.00012
F18 -0.00084 -0.00679 0.00474
F19 -0.00055 0.00238 -0.00018
F20 0.00059 -0.00049 -0.00072
F21 -0.00483 0.00296 -0.00463
F22 -0.00137 -0.00170 0.00285
F23 -0.00089 -0.01489 -0.00220
F24 0.00162 0.01813 -0.01633
F25 -0.03367 -0.01022 0.02533
F26 0.00783 0.00299 0.00261
F27 0.00184 -0.00465 0.00539
F28 0.00337 0.00283 0.00268
F29 0.00410 -0.00152 -0.00502
F30 -0.00207 0.00077 0.00193
F31 -0.00047 -0.00103 -0.00228
F32 -0.00112 -0.00559 0.00114
Si1 0.00988 -0.00150 0.00328
Si2 0.00080 0.00391 0.00103
Sc1 0.00423 -0.00187 0.00115
Sc2 -0.00083 0.00485 0.00318
Sc3 -0.01228 0.00462 -0.02159
As1 0.00303 -0.00136 0.00063
As2 -0.00121 0.00088 -0.00345
As3 -0.04843 -0.00994 0.01558

F8 moved by 0.00462 0.01427 -0.00003
F1 -0.00010 0.00724 -0.00188
F2 -0.00020 0.00424 0.00518
F3 -0.00091 -0.00041 -0.00106
F4 0.00129 0.00025 0.00155
F5 -0.00397 0.00131 -0.01014
F6 -0.00008 -0.00324 0.00740
F7 0.00338 0.01507 -0.00500
F8 -0.03816 -0.10744 0.07007
F9 0.00053 -0.00003 -0.00112
F10 0.00119 -0.00139 -0.00956
F11 -0.00073 0.00027 0.00088
F12 0.00088 0.00195 -0.00118
F13 -0.00014 0.00259 0.00206
F14 0.00002 0.00039 0.00388
F15 0.00074 -0.00108 0.00227
F16 0.00398 0.00022 0.00015
F17 -0.00441 0.00232 -0.00123
F18 -0.00068 -0.00581 0.00343
F19 0.00013 0.00091 -0.00021
F20 -0.00032 0.00190 -0.00047
F21 -0.00734 0.00088 -0.00084
F22 0.00644 0.00163 -0.00367
F23 0.01419 0.03419 0.00395
F24 -0.00732 0.01387 -0.01953
F25 0.01590 0.00068 -0.01477
F26 -0.00006 -0.00157 0.00566
F27 0.00146 0.00070 -0.00132
F28 0.00349 0.00308 0.00157
F29 0.00432 -0.00149 -0.00643
F30 -0.00164 0.00071 0.00019
F31 -0.00111 -0.00077 -0.00337
F32 -0.00171 -0.00645 0.00008
Si1 -0.00532 0.00074 -0.00832
Si2 0.00034 0.00190 0.00610
Sc1 -0.00160 -0.00673 0.00253
Sc2 -0.00425 -0.01149 -0.01162
Sc3 0.00571 0.00906 0.00026
As1 -0.00090 -0.00011 0.00022
As2 0.00279 0.00012 0.00538
As3 0.01423 0.04180 -0.02106

F8 moved by -0.00462 -0.01427 0.00003
F1 0.00056 0.00485 0.00067
F2 -0.00567 0.00087 0.00026
F3 -0.00051 -0.00038 -0.00041
F4 -0.00051 -0.00082 -0.00182
F5 0.00527 -0.00206 0.01196
F6 -0.00036 0.00382 -0.00703
F7 -0.00399 -0.01499 0.00545
F8 0.03804 0.10630 -0.06860
F9 0.00056 -0.00087 -0.00129
F10 0.00197 -0.00259 -0.00644
F11 0.00075 0.00021 -0.00133
F12 0.00019 -0.00115 -0.00117
F13 0.00127 -0.00363 -0.00145
F14 -0.00175 0.00070 0.00218
F15 -0.00132 0.00273 0.00053
F16 -0.00309 -0.00033 -0.00538
F17 -0.00356 0.00182 0.00137
F18 -0.00082 -0.00763 0.00581
F19 0.00026 0.00437 -0.00033
F20 0.00098 -0.00197 -0.00073
F21 0.00791 -0.00138 0.00109
F22 -0.00688 -0.00171 0.00358
F23 -0.01461 -0.03665 -0.00692
F24 0.01611 -0.01647 0.02067
F25 -0.02227 0.00167 0.01329
F26 0.00343 0.00908 0.00028
F27 -0.00231 -0.00546 0.00836
F28 0.00369 0.00287 0.00348
F29 0.00378 -0.00153 -0.00350
F30 -0.00207 0.00076 0.00352
F31 -0.00001 -0.00119 -0.00129
F32 -0.00063 -0.00490 0.00212
Si1 0.00859 -0.00435 0.00557
Si2 -0.00101 0.00551 -0.00372
Sc1 0.00083 0.00149 0.00075
Sc2 0.00306 0.01361 0.01195
Sc3 -0.00564 -0.00952 -0.00099
As1 -0.00075 -0.00007 0.00362
As2 -0.00440 0.00153 -0.01191
As3 -0.01502 -0.04256 0.01782

F8 moved by 0.00473 0.00213 0.01407
F1 0.00095 0.00438 0.00224
F2 -0.00065 0.00447 0.00200
F3 -0.00030 -0.00041 0.00079
F4 0.00006 -0.00055 -0.00218
F5 0.01008 -0.00329 0.02281
F6 0.00659 0.01921 0.01135
F7 -0.00424 -0.01309 -0.00108
F8 -0.02464 0.04829 -0.18475
F9 0.00180 -0.00054 -0.00081
F10 0.00215 -0.00261 -0.00557
F11 -0.00193 0.00157 0.00002
F12 0.00023 -0.00098 -0.00088
F13 0.00007 -0.00150 -0.00331
F14 -0.00092 0.00100 0.00168
F15 0.00018 0.00251 0.00087
F16 0.00202 0.00076 -0.00893
F17 -0.00297 0.00129 0.00242
F18 -0.00082 -0.00812 0.00701
F19 0.00061 0.00447 -0.00013
F20 0.00004 -0.00070 0.00013
F21 0.01592 -0.00588 0.00108
F22 -0.01254 -0.00328 0.00320
F23 -0.00312 -0.00602 -0.01772
F24 0.01621 -0.03209 0.01828
F25 -0.01993 -0.00332 -0.00170
F26 -0.00432 0.00076 0.04220
F27 -0.00451 -0.00897 0.00679
F28 0.00395 0.00286 0.00452
F29 0.00341 -0.00125 -0.00108
F30 -0.00255 0.00093 0.00595
F31 0.00100 -0.00099 0.00082
F32 0.00013 -0.00437 0.00405
Si1 -0.00164 -0.00616 0.00645
Si2 -0.00197 0.00653 -0.00784
Sc1 -0.00067 0.00186 0.00308
Sc2 0.00060 -0.00075 0.01093
Sc3 0.00955 -0.01747 0.06427
As1 -0.00092 -0.00084 0.00176
As2 -0.00851 0.00143 -0.02452
As3 0.02165 0.02083 0.03584

F8 moved by -0.00473 -0.00213 -0.01407
F1 -0.00048 0.00766 -0.00341
F2 -0.00514 0.00066 0.00350
F3 -0.00113 -0.00037 -0.00227
F4 0.00067 -0.00001 0.00183
F5 -0.00855 0.00249 -0.02047
F6 -0.00678 -0.01793 -0.01063
F7 0.00355 0.01318 0.00117
F8 0.02428 -0.04628 0.18013
F9 -0.00070 -0.00035 -0.00163
F10 0.00101 -0.00137 -0.01038
F11 0.00194 -0.00108 -0.00050
F12 0.00083 0.00175 -0.00148
F13 0.00110 0.00041 0.00382
F14 -0.00081 0.00010 0.00438
F15 -0.00077 -0.00086 0.00196
F16 -0.00104 -0.00086 0.00365
F17 -0.00501 0.00285 -0.00224
F18 -0.00068 -0.00534 0.00227
F19 -0.00021 0.00086 -0.00043
F20 0.00065 0.00059 -0.00137
F21 -0.01496 0.00520 -0.00086
F22 0.01178 0.00312 -0.00331
F23 0.00183 0.00144 0.01457
F24 -0.00728 0.03001 -0.01681
F25 0.01301 0.00578 0.00081
F26 0.00797 0.00673 -0.03820
F27 0.00369 0.00422 0.00034
F28 0.00322 0.00308 0.00056
F29 0.00466 -0.00176 -0.00877
F30 -0.00113 0.00053 -0.00224
F31 -0.00210 -0.00099 -0.00544
F32 -0.00244 -0.00697 -0.00180
Si1 0.00483 0.00252 -0.00928
Si2 0.00131 0.00091 0.01008
Sc1 -0.00017 -0.00698 0.00034
Sc2 -0.00182 0.00279 -0.01002
Sc3 -0.00866 0.01452 -0.05869
As1 -0.00072 0.00062 0.00221
As2 0.00673 0.00029 0.01765
As3 -0.02242 -0.02119 -0.03906

F9 moved by 0.01500 0.00003 -0.00002
F1 0.00011 0.00791 0.00067
F2 -0.00261 0.00227 0.00290
F3 0.03229 -0.01543 0.00254
F4 -0.01074 -0.00199 -0.01588
F5 -0.00051 0.00002 -0.00038
F6 0.01143 0.01620 0.00663
F7 -0.00348 -0.00693 0.00410
F8 0.00090 0.00111 -0.00014
F9 -0.23384 0.05464 0.08295
F10 0.00208 -0.00204 -0.00841
F11 0.00668 -0.00269 -0.00716
F12 0.03678 0.02287 -0.01798
F13 0.00874 -0.00665 0.00069
F14 -0.00064 0.00045 0.00302
F15 -0.00016 0.00078 0.00129
F16 0.00069 -0.00091 -0.00322
F17 -0.00290 0.00153 -0.00162
F18 -0.00011 -0.00708 0.00402
F19 0.00099 -0.01288 -0.00655
F20 0.01476 -0.00879 -0.00084
F21 -0.00294 0.00126 -0.00068
F22 0.00296 -0.00174 -0.00052
F23 -0.00041 0.00155 0.00404
F24 0.00527 -0.00138 0.00091
F25 -0.00416 0.00182 -0.00047
F26 0.00160 0.00391 0.00316
F27 -0.00053 -0.00226 0.00416
F28 0.00517 0.00367 0.00277
F29 0.00389 -0.00125 -0.00499
F30 -0.00231 0.00102 0.00326
F31 -0.00072 -0.00066 -0.00221
F32 -0.00169 -0.00458 0.00085
Si1 0.00078 -0.00066 -0.00113
Si2 -0.00446 0.00430 0.00385
Sc1 -0.01335 0.00131 0.00311
Sc2 -0.00369 0.00512 -0.01321
Sc3 0.00074 -0.00252 -0.00080
As1 0.15231 -0.04592 -0.04188
As2 0.00227 -0.00172 -0.00373
As3 -0.00117 -0.00368 -0.00307

F9 moved by -0.01500 -0.00003 0.00002
F1 0.00033 0.00413 -0.00188
F2 -0.00318 0.00289 0.00260
F3 -0.03247 0.01402 -0.00355
F4 0.01111 0.00153 0.01606
F5 0.00185 -0.00077 0.00227
F6 -0.01209 -0.01599 -0.00650
F7 0.00299 0.00725 -0.00383
F8 0.00046 0.00128 -0.00268
F9 0.22126 -0.04973 -0.07685
F10 0.00107 -0.00193 -0.00757
F11 -0.00675 0.00317 0.00669
F12 -0.03464 -0.02121 0.01501
F13 -0.00767 0.00568 -0.00011
F14 -0.00109 0.00063 0.00303
F15 -0.00042 0.00085 0.00152
F16 0.00024 0.00080 -0.00203
F17 -0.00505 0.00260 0.00178
F18 -0.00138 -0.00635 0.00523
F19 -0.00084 0.01826 0.00603
F20 -0.01444 0.00896 -0.00039
F21 0.00354 -0.00179 0.00095
F22 -0.00341 0.00166 0.00039
F23 -0.00070 -0.00574 -0.00714
F24 0.00397 -0.00138 0.00062
F25 -0.00246 0.00076 -0.00087
F26 0.00180 0.00365 0.00255
F27 -0.00031 -0.00247 0.00287
F28 0.00201 0.00228 0.00230
F29 0.00422 -0.00177 -0.00495
F30 -0.00143 0.00047 0.00049
F31 -0.00041 -0.00131 -0.00246
F32 -0.00065 -0.00674 0.00135
Si1 0.00244 -0.00291 -0.00163
Si2 0.00375 0.00309 -0.00153
Sc1 0.01259 -0.00675 0.00018
Sc2 0.00135 -0.00289 0.01291
Sc3 -0.00063 0.00217 0.00022
As1 -0.14026 0.03950 0.03800
As2 -0.00387 0.00343 -0.00282
As3 -0.00076 0.00066 0.00377

F9 moved by 0.00462 0.01427 -0.00003
F1 0.00195 0.00941 0.00181
F2 -0.00303 0.00276 0.00275
F3 -0.00394 -0.00611 -0.00055
F4 -0.00468 -0.01029 0.00542
F5 0.00092 0.00087 0.00091
F6 0.00973 0.00764 0.00572
F7 -0.00256 0.00621 -0.00566
F8 0.00078 0.00159 -0.00119
F9 -0.01984 -0.07899 -0.01387
F10 0.00154 -0.00200 -0.00786
F11 -0.00098 -0.00227 -0.00006
F12 0.03287 0.01162 -0.01444
F13 0.00190 -0.00083 0.00004
F14 -0.00080 0.00069 0.00307
F15 -0.00029 0.00088 0.00150
F16 0.00038 0.00036 -0.00209
F17 -0.00410 0.00194 0.00026
F18 -0.00083 -0.00670 0.00477
F19 -0.01576 0.03042 0.01146
F20 -0.00047 -0.00009 -0.00119
F21 0.00084 0.00197 0.00022
F22 -0.00129 0.00128 0.00019
F23 -0.00046 -0.00236 -0.00144
F24 0.00461 -0.00141 0.00085
F25 -0.00320 0.00124 -0.00054
F26 0.00172 0.00377 0.00291
F27 -0.00044 -0.00250 0.00370
F28 0.00355 0.00283 0.00257
F29 0.00413 -0.00083 -0.00490
F30 -0.00130 0.00210 0.00158
F31 -0.00034 -0.00027 -0.00225
F32 -0.00061 -0.00319 0.00011
Si1 0.00171 -0.00252 -0.00185
Si2 -0.00002 0.00393 0.00059
Sc1 -0.00292 -0.01347 0.00159
Sc2 0.00289 0.01262 0.00371
Sc3 -0.00111 -0.00874 -0.00095
As1 0.00295 0.04460 0.00712
As2 -0.00232 -0.00487 -0.00359
As3 -0.00112 -0.00130 -0.00037

F9 moved by -0.00462 -0.01427 0.00003
F1 -0.00143 0.00275 -0.00294
F2 -0.00276 0.00240 0.00276
F3 0.00235 0.00541 -0.00087
F4 0.00532 0.00989 -0.00528
F5 0.00040 -0.00159 0.00094
F6 -0.01047 -0.00718 -0.00559
F7 0.00190 -0.00579 0.00573
F8 0.00058 0.00081 -0.00163
F9 0.02111 0.07785 0.01095
F10 0.00161 -0.00197 -0.00812
F11 0.00091 0.00278 -0.00034
F12 -0.03095 -0.01057 0.01170
F13 -0.00071 -0.00026 0.00054
F14 -0.00093 0.00039 0.00299
F15 -0.00028 0.00075 0.00132
F16 0.00056 -0.00048 -0.00315
F17 -0.00389 0.00221 -0.00009
F18 -0.00067 -0.00673 0.00449
F19 0.01664 -0.02600 -0.01239
F20 0.00114 0.00001 -0.00006
F21 -0.00023 -0.00252 0.00005
F22 0.00085 -0.00139 -0.00032
F23 -0.00064 -0.00173 -0.00152
F24 0.00464 -0.00135 0.00069
F25 -0.00344 0.00135 -0.00079
F26 0.00168 0.00380 0.00281
F27 -0.00040 -0.00223 0.00336
F28 0.00362 0.00311 0.00249
F29 0.00395 -0.00218 -0.00502
F30 -0.00239 -0.00064 0.00211
F31 -0.00077 -0.00170 -0.00240
F32 -0.00174 -0.00822 0.00213
Si1 0.00151 -0.00104 -0.00094
Si2 -0.00062 0.00346 0.00175
Sc1 0.00210 0.00828 0.00174
Sc2 -0.00405 -0.01050 -0.00285
Sc3 0.00123 0.00826 0.00040
As1 -0.00553 -0.04419 -0.00261
As2 0.00068 0.00652 -0.00298
As3 -0.00084 -0.00179 0.00097

F9 moved by 0.00473 0.00213 0.01407
F1 0.00237 0.01136 0.00189
F2 -0.00278 0.00241 0.00352
F3 0.02617 -0.01213 -0.00146
F4 -0.02275 0.01000 0.05120
F5 -0.00064 0.00056 -0.00234
F6 0.00786 0.00937 0.00119
F7 -0.00085 -0.00791 0.00198
F8 0.00084 0.00128 -0.00065
F9 0.01124 -0.03492 -0.15313
F10 0.00124 -0.00162 -0.00636
F11 -0.00169 0.00021 -0.00388
F12 0.00467 0.00492 -0.01077
F13 0.00537 -0.00533 0.00014
F14 -0.00087 0.00047 0.00372
F15 -0.00033 0.00054 0.00236
F16 0.00045 -0.00009 -0.00194
F17 -0.00513 0.00280 0.00188
F18 -0.00097 -0.00651 0.00480
F19 -0.00633 0.00833 -0.00423
F20 0.00291 -0.00222 -0.00494
F21 -0.00052 0.00031 -0.00070
F22 0.00027 -0.00051 -0.00117
F23 0.00085 0.00063 0.00276
F24 0.00493 -0.00116 0.00165
F25 -0.00298 0.00169 0.00035
F26 0.00194 0.00424 0.00397
F27 -0.00049 -0.00268 0.00511
F28 0.00385 0.00348 0.00319
F29 0.00318 -0.00104 -0.00388
F30 -0.00001 0.00065 -0.00095
F31 0.00039 -0.00074 -0.00127
F32 -0.00160 -0.00778 0.00140
Si1 0.00160 -0.00145 -0.00484
Si2 0.00118 0.00197 -0.00221
Sc1 -0.00343 -0.00216 0.00665
Sc2 0.00382 0.00616 0.02743
Sc3 0.00035 -0.00113 0.00435
As1 -0.03007 0.02350 0.08430
As2 -0.00132 -0.00167 -0.00236
As3 -0.00270 -0.00387 -0.00669

F9 moved by -0.00473 -0.00213 -0.01407
F1 -0.00183 0.00087 -0.00300
F2 -0.00301 0.00275 0.00199
F3 -0.02727 0.01116 -0.00001
F4 0.02447 -0.01090 -0.05361
F5 0.00196 -0.00129 0.00417
F6 -0.00847 -0.00894 -0.00090
F7 0.00028 0.00838 -0.00178
F8 0.00051 0.00111 -0.00215
F9 -0.00944 0.03397 0.15375
F10 0.00191 -0.00236 -0.00963
F11 0.00163 0.00030 0.00352
F12 -0.00400 -0.00430 0.00854
F13 -0.00435 0.00440 0.00045
F14 -0.00085 0.00062 0.00234
F15 -0.00025 0.00109 0.00046
F16 0.00048 -0.00003 -0.00328
F17 -0.00287 0.00135 -0.00169
F18 -0.00053 -0.00692 0.00445
F19 0.00665 -0.00285 0.00386
F20 -0.00231 0.00220 0.00375
F21 0.00116 -0.00088 0.00100
F22 -0.00076 0.00042 0.00105
F23 -0.00197 -0.00477 -0.00579
F24 0.00432 -0.00161 -0.00012
F25 -0.00366 0.00089 -0.00169
F26 0.00146 0.00332 0.00174
F27 -0.00035 -0.00205 0.00194
F28 0.00331 0.00246 0.00186
F29 0.00491 -0.00198 -0.00604
F30 -0.00367 0.00082 0.00460
F31 -0.00150 -0.00121 -0.00338
F32 -0.00074 -0.00359 0.00080
Si1 0.00162 -0.00212 0.00205
Si2 -0.00182 0.00543 0.00458
Sc1 0.00275 -0.00312 -0.00339
Sc2 -0.00688 -0.00380 -0.02872
Sc3 -0.00025 0.00067 -0.00493
As1 0.02897 -0.02366 -0.07995
As2 -0.00034 0.00331 -0.00413
As3 0.00078 0.00084 0.00733

F10 moved by 0.01500 0.00003 -0.00002
F1 0.00130 0.00656 -0.00034
F2 -0.00234 0.00242 0.00281
F3 -0.00038 -0.00041 -0.00046
F4 0.00025 -0.00026 -0.00066
F5 0.00074 -0.00034 0.00062
F6 -0.00021 0.00041 0.00006
F7 -0.00028 0.00001 -0.00011
F8 0.00121 0.00061 -0.00088
F9 0.00104 -0.00065 -0.00171
F10 -0.06808 0.02246 0.08461
F11 -0.00015 0.00030 -0.00012
F12 0.00058 0.00037 -0.00120
F13 0.00068 -0.00056 0.00033
F14 0.00015 0.00245 0.00402
F15 -0.00055 0.00071 0.00164
F16 0.00059 0.00008 -0.00240
F17 0.00368 -0.01199 -0.02396
F18 -0.00940 -0.00531 -0.00304
F19 0.00027 0.00274 -0.00031
F20 0.00009 -0.00025 -0.00073
F21 0.00033 -0.00027 0.00007
F22 -0.00026 -0.00005 -0.00020
F23 0.00032 -0.00172 -0.00157
F24 0.01128 -0.00432 0.00253
F25 -0.00240 0.00187 -0.00110
F26 0.00267 0.00380 0.00282
F27 0.00343 -0.00071 0.00233
F28 -0.00060 0.01291 0.02214
F29 0.00563 -0.00149 -0.00549
F30 -0.00193 0.00072 0.00236
F31 0.00359 -0.00307 0.00113
F32 -0.00064 -0.00678 0.00156
Si1 0.00043 -0.00262 -0.00210
Si2 0.06663 -0.01514 -0.08424
Sc1 -0.00004 -0.00257 0.00162
Sc2 -0.00084 0.00118 0.00121
Sc3 -0.00012 -0.00022 0.00015
As1 -0.00143 0.00000 0.00244
As2 -0.00599 0.00164 -0.00585
As3 -0.00926 -0.00250 0.00200

F10 moved by -0.01500 -0.00003 0.00002
F1 -0.00084 0.00552 -0.00088
F2 -0.00346 0.00274 0.00269
F3 -0.00105 -0.00037 -0.00100
F4 0.00050 -0.00029 0.00039
F5 0.00058 -0.00039 0.00123
F6 -0.00021 0.00024 0.00026
F7 -0.00033 0.00031 0.00035
F8 0.00015 0.00176 -0.00190
F9 0.00003 -0.00024 -0.00071
F10 0.07310 -0.02646 -0.10253
F11 0.00014 0.00019 -0.00031
F12 0.00048 0.00044 -0.00115
F13 0.00048 -0.00050 0.00027
F14 -0.00187 -0.00132 0.00205
F15 -0.00003 0.00095 0.00116
F16 0.00034 -0.00020 -0.00284
F17 -0.01150 0.01575 0.02362
F18 0.00776 -0.00812 0.01245
F19 0.00011 0.00254 -0.00023
F20 0.00059 0.00018 -0.00046
F21 0.00029 -0.00028 0.00022
F22 -0.00019 -0.00006 0.00008
F23 -0.00142 -0.00236 -0.00138
F24 -0.00191 0.00147 -0.00092
F25 -0.00426 0.00070 -0.00023
F26 0.00073 0.00376 0.00289
F27 -0.00438 -0.00406 0.00473
F28 0.00785 -0.00706 -0.01713
F29 0.00245 -0.00153 -0.00444
F30 -0.00176 0.00075 0.00133
F31 -0.00477 0.00115 -0.00585
F32 -0.00171 -0.00457 0.00064
Si1 0.00279 -0.00097 -0.00066
Si2 -0.06928 0.02309 0.08884
Sc1 -0.00080 -0.00263 0.00164
Sc2 -0.00039 0.00082 -0.00072
Sc3 0.00025 -0.00025 -0.00076
As1 -0.00017 -0.00023 0.00136
As2 0.00437 0.00004 -0.00066
As3 0.00735 -0.00053 -0.00141

F10 moved by 0.00462 0.01427 -0.00003
F1 0.00020 0.00467 -0.00089
F2 -0.00275 0.00354 0.00253
F3 -0.00032 -0.00034 -0.00008
F4 0.00039 -0.00034 0.00002
F5 0.00087 -0.00031 0.00061
F6 -0.00021 0.00055 0.00022
F7 -0.00038 0.00003 0.00022
F8 0.00092 0.00160 -0.00198
F9 0.00064 -0.00051 -0.00097
F10 0.00302 -0.06973 -0.09179
F11 -0.00003 0.00025 0.00000
F12 0.00044 0.00004 -0.00098
F13 0.00082 -0.00069 0.00057
F14 0.00259 0.00494 0.00450
F15 -0.00044 0.00568 -0.00062
F16 0.00087 0.00082 -0.00277
F17 -0.01285 -0.00331 0.00820
F18 0.00061 -0.00936 -0.02022
F19 0.00033 0.00306 -0.00015
F20 0.00021 -0.00081 -0.00051
F21 0.00030 -0.00015 0.00017
F22 -0.00020 0.00005 -0.00037
F23 -0.00067 -0.00263 -0.00227
F24 0.00407 -0.00141 0.00025
F25 -0.00242 0.00175 -0.00116
F26 0.00188 0.00437 0.00283
F27 0.00121 -0.00199 0.00283
F28 0.00704 0.00547 0.02859
F29 0.00466 -0.00137 -0.00562
F30 -0.00212 0.00058 0.00143
F31 -0.00235 -0.00077 -0.00395
F32 -0.00113 -0.00457 0.00065
Si1 -0.00132 -0.00855 0.00066
Si2 0.00243 0.07197 0.07524
Sc1 -0.00021 -0.00239 0.00201
Sc2 -0.00065 0.00183 -0.00001
Sc3 -0.00005 -0.00099 0.00034
As1 -0.00128 -0.00005 0.00052
As2 -0.00087 0.00160 -0.00069
As3 -0.00318 -0.00255 0.00267

F10 moved by -0.00462 -0.01427 0.00003
F1 0.00025 0.00741 -0.00032
F2 -0.00303 0.00162 0.00297
F3 -0.00111 -0.00044 -0.00138
F4 0.00036 -0.00021 -0.00029
F5 0.00045 -0.00042 0.00125
F6 -0.00021 0.00010 0.00009
F7 -0.00023 0.00029 0.00001
F8 0.00044 0.00080 -0.00081
F9 0.00043 -0.00038 -0.00144
F10 0.00038 0.06366 0.07346
F11 0.00002 0.00024 -0.00042
F12 0.00062 0.00077 -0.00137
F13 0.00035 -0.00037 0.00004
F14 -0.00421 -0.00372 0.00163
F15 -0.00011 -0.00415 0.00344
F16 0.00008 -0.00093 -0.00245
F17 0.00490 0.00760 -0.00796
F18 -0.00214 -0.00411 0.02927
F19 0.00005 0.00223 -0.00040
F20 0.00047 0.00073 -0.00069
F21 0.00031 -0.00040 0.00011
F22 -0.00025 -0.00016 0.00024
F23 -0.00044 -0.00147 -0.00070
F24 0.00516 -0.00133 0.00126
F25 -0.00424 0.00083 -0.00017
F26 0.00152 0.00320 0.00287
F27 -0.00207 -0.00274 0.00421
F28 -0.00001 0.00050 -0.02400
F29 0.00344 -0.00166 -0.00432
F30 -0.00158 0.00088 0.00228
F31 0.00124 -0.00121 -0.00071
F32 -0.00121 -0.00678 0.00155
Si1 0.00449 0.00498 -0.00346
Si2 -0.00325 -0.06262 -0.07000
Sc1 -0.00062 -0.00282 0.00126
Sc2 -0.00059 0.00019 0.00051
Sc3 0.00017 0.00051 -0.00094
As1 -0.00030 -0.00018 0.00327
As2 -0.00078 0.00009 -0.00586
As3 0.00128 -0.00053 -0.00202

F10 moved by 0.00473 0.00213 0.01407
F1 0.00034 0.00493 -0.00072
F2 -0.00238 0.00284 0.00250
F3 0.00006 -0.00046 0.00130
F4 0.00082 -0.00039 0.00229
F5 0.00101 -0.00079 0.00272
F6 -0.00030 0.00034 0.00134
F7 -0.00055 0.00040 0.00138
F8 0.00075 -0.00041 0.00132
F9 0.00029 -0.00025 0.00043
F10 0.06482 -0.11183 -0.49086
F11 -0.00029 0.00035 0.00135
F12 0.00076 0.00055 -0.00001
F13 0.00081 -0.00015 0.00239
F14 0.00211 0.00405 0.00375
F15 0.00012 0.00106 -0.00025
F16 0.00087 0.00014 -0.00122
F17 -0.01270 0.00527 0.00170
F18 -0.00923 -0.01316 0.02394
F19 0.00033 0.00253 0.00084
F20 -0.00013 0.00027 0.00277
F21 0.00058 -0.00031 0.00141
F22 -0.00057 -0.00022 0.00127
F23 0.00003 -0.00100 0.00062
F24 0.01095 -0.00451 0.00128
F25 -0.00472 0.00126 -0.00100
F26 0.00175 0.00278 0.00129
F27 0.00036 -0.00183 0.00138
F28 0.00779 0.01817 0.02950
F29 0.00439 -0.00199 -0.00634
F30 -0.00179 0.00050 0.00339
F31 0.00166 -0.00268 -0.00201
F32 -0.00100 -0.00540 0.00107
Si1 -0.00185 -0.00372 -0.00042
Si2 -0.05771 0.10280 0.43512
Sc1 -0.00132 -0.00220 -0.00486
Sc2 0.00080 -0.00013 -0.00657
Sc3 0.00040 -0.00013 -0.00585
As1 -0.00186 -0.00009 -0.00674
As2 -0.00259 0.00275 -0.00268
As3 -0.00284 0.00066 0.00317

F10 moved by -0.00473 -0.00213 -0.01407
F1 0.00011 0.00716 -0.00048
F2 -0.00341 0.00232 0.00299
F3 -0.00150 -0.00033 -0.00276
F4 -0.00007 -0.00016 -0.00255
F5 0.00032 0.00005 -0.00085
F6 -0.00012 0.00030 -0.00102
F7 -0.00006 -0.00007 -0.00114
F8 0.00061 0.00279 -0.00412
F9 0.00077 -0.00064 -0.00283
F10 -0.07242 0.11710 0.51096
F11 0.00028 0.00014 -0.00178
F12 0.00030 0.00026 -0.00233
F13 0.00035 -0.00090 -0.00179
F14 -0.00378 -0.00288 0.00231
F15 -0.00069 0.00062 0.00303
F16 0.00007 -0.00026 -0.00403
F17 0.00471 -0.00103 -0.00128
F18 0.00801 -0.00009 -0.01504
F19 0.00005 0.00275 -0.00138
F20 0.00081 -0.00035 -0.00398
F21 0.00003 -0.00025 -0.00112
F22 0.00012 0.00011 -0.00140
F23 -0.00114 -0.00311 -0.00360
F24 -0.00161 0.00171 0.00024
F25 -0.00193 0.00133 -0.00036
F26 0.00165 0.00478 0.00440
F27 -0.00117 -0.00288 0.00564
F28 -0.00079 -0.01284 -0.02537
F29 0.00371 -0.00103 -0.00358
F30 -0.00193 0.00097 0.00034
F31 -0.00277 0.00073 -0.00263
F32 -0.00134 -0.00596 0.00114
Si1 0.00503 0.00012 -0.00229
Si2 0.06755 -0.10436 -0.46788
Sc1 0.00050 -0.00301 0.00814
Sc2 -0.00203 0.00214 0.00708
Sc3 -0.00028 -0.00034 0.00525
As1 0.00028 -0.00013 0.01052
As2 0.00094 -0.00108 -0.00396
As3 0.00088 -0.00374 -0.00243

F11 moved by 0.01500 0.00003 -0.00002
F1 0.00042 0.00546 -0.00101
F2 -0.00291 0.00258 0.00243
F3 -0.00414 -0.00188 -0.00396
F4 0.04526 -0.01576 0.00214
F5 0.00185 -0.00106 0.00234
F6 0.01859 -0.00359 0.00363
F7 0.00110 -0.00255 -0.00020
F8 0.00367 -0.00058 -0.00424
F9 0.00731 -0.00363 -0.00473
F10 0.00143 -0.00197 -0.00826
F11 -0.28136 0.07623 0.14930
F12 -0.00289 -0.01191 -0.00702
F13 0.00185 0.00537 0.00093
F14 -0.00106 0.00060 0.00281
F15 -0.00042 0.00081 0.00109
F16 -0.00011 0.00046 -0.00229
F17 -0.00399 0.00206 -0.00028
F18 -0.00082 -0.00666 0.00458
F19 0.02115 0.01768 -0.01433
F20 0.00103 0.00152 -0.00007
F21 0.00258 -0.00049 0.00125
F22 -0.00464 -0.00503 0.00175
F23 0.00275 -0.00100 -0.00144
F24 0.00623 -0.00177 -0.00134
F25 -0.00218 0.00127 -0.00081
F26 0.00207 0.00330 0.00194
F27 0.00024 -0.00209 0.00283
F28 0.00329 0.00287 0.00234
F29 0.00448 -0.00160 -0.00543
F30 -0.00189 0.00133 0.00102
F31 -0.00070 -0.00096 -0.00289
F32 -0.00063 -0.00523 0.00060
Si1 0.00236 -0.00186 -0.00009
Si2 -0.00002 0.00365 0.00197
Sc1 0.00895 -0.00877 -0.00305
Sc2 -0.02453 -0.00298 0.00209
Sc3 -0.00871 0.01247 -0.00267
As1 0.21401 -0.05568 -0.12489
As2 -0.00295 0.00112 -0.00138
As3 -0.00666 -0.00171 0.00536

F11 moved by -0.01500 -0.00003 0.00002
F1 0.00004 0.00661 -0.00020
F2 -0.00289 0.00259 0.00307
F3 0.00297 0.00106 0.00230
F4 -0.04639 0.01593 -0.00292
F5 -0.00053 0.00032 -0.00046
F6 -0.01833 0.00403 -0.00311
F7 -0.00169 0.00291 0.00044
F8 -0.00226 0.00291 0.00134
F9 -0.00613 0.00273 0.00235
F10 0.00172 -0.00201 -0.00774
F11 0.29758 -0.08196 -0.16297
F12 0.00422 0.01265 0.00462
F13 -0.00073 -0.00628 -0.00037
F14 -0.00067 0.00049 0.00325
F15 -0.00016 0.00082 0.00172
F16 0.00105 -0.00055 -0.00293
F17 -0.00399 0.00208 0.00043
F18 -0.00068 -0.00677 0.00466
F19 -0.02147 -0.01308 0.01433
F20 -0.00037 -0.00153 -0.00110
F21 -0.00194 -0.00010 -0.00097
F22 0.00411 0.00502 -0.00189
F23 -0.00385 -0.00312 -0.00162
F24 0.00298 -0.00099 0.00285
F25 -0.00445 0.00131 -0.00054
F26 0.00133 0.00427 0.00376
F27 -0.00108 -0.00264 0.00420
F28 0.00388 0.00307 0.00271
F29 0.00362 -0.00142 -0.00450
F30 -0.00182 0.00013 0.00269
F31 -0.00042 -0.00101 -0.00177
F32 -0.00171 -0.00612 0.00161
Si1 0.00087 -0.00173 -0.00272
Si2 -0.00064 0.00376 0.00041
Sc1 -0.00974 0.00357 0.00635
Sc2 0.02316 0.00475 -0.00165
Sc3 0.00882 -0.01274 0.00204
As1 -0.23044 0.06177 0.14211
As2 0.00132 0.00059 -0.00518
As3 0.00474 -0.00132 -0.00459

F11 moved by 0.00462 0.01427 -0.00003
F1 0.00024 0.00661 -0.00026
F2 -0.00301 0.00303 0.00280
F3 -0.00319 -0.00819 -0.00083
F4 -0.00010 -0.00793 0.00026
F5 0.00036 0.00018 0.00071
F6 0.00139 -0.00324 0.00067
F7 -0.00049 0.00125 0.00011
F8 -0.00018 0.00126 -0.00042
F9 -0.00012 -0.00307 -0.00118
F10 0.00159 -0.00200 -0.00800
F11 -0.01464 -0.07789 -0.00267
F12 -0.01689 0.03408 0.01679
F13 0.00338 0.00528 -0.00026
F14 -0.00057 0.00108 0.00313
F15 -0.00026 0.00090 0.00173
F16 0.00101 0.00231 -0.00082
F17 -0.00396 0.00204 0.00012
F18 -0.00071 -0.00655 0.00464
F19 0.02631 0.01273 -0.01481
F20 0.00172 0.00179 -0.00029
F21 0.00050 0.00248 0.00009
F22 -0.00070 0.01265 -0.00330
F23 -0.00046 -0.00272 -0.00226
F24 0.00461 -0.00172 0.00068
F25 -0.00315 0.00106 -0.00057
F26 0.00174 0.00370 0.00295
F27 -0.00041 -0.00250 0.00353
F28 0.00364 0.00297 0.00266
F29 0.00405 -0.00129 -0.00497
F30 -0.00145 0.00239 0.00199
F31 -0.00053 -0.00079 -0.00232
F32 -0.00099 -0.00524 0.00076
Si1 0.00140 -0.00393 -0.00290
Si2 -0.00052 0.00356 0.00090
Sc1 -0.00617 -0.01776 0.00036
Sc2 -0.00665 0.00204 0.00089
Sc3 0.00447 -0.00267 -0.00077
As1 0.01083 0.04541 0.00401
As2 -0.00106 -0.00134 -0.00328
As3 -0.00097 -0.00001 0.00015

F11 moved by -0.00462 -0.01427 0.00003
F1 0.00021 0.00546 -0.00095
F2 -0.00277 0.00212 0.00269
F3 0.00191 0.00736 -0.00085
F4 0.00124 0.00727 -0.00057
F5 0.00097 -0.00092 0.00115
F6 -0.00180 0.00389 -0.00035
F7 -0.00010 -0.00096 0.00011
F8 0.00156 0.00112 -0.00241
F9 0.00128 0.00214 -0.00127
F10 0.00157 -0.00198 -0.00800
F11 0.01352 0.07888 0.00283
F12 0.01735 -0.03234 -0.01860
F13 -0.00212 -0.00617 0.00081
F14 -0.00116 0.00000 0.00292
F15 -0.00031 0.00074 0.00108
F16 -0.00010 -0.00249 -0.00447
F17 -0.00402 0.00210 0.00002
F18 -0.00078 -0.00689 0.00461
F19 -0.02668 -0.00766 0.01468
F20 -0.00102 -0.00187 -0.00091
F21 0.00011 -0.00303 0.00019
F22 0.00029 -0.01322 0.00335
F23 -0.00062 -0.00136 -0.00071
F24 0.00465 -0.00104 0.00084
F25 -0.00349 0.00153 -0.00077
F26 0.00167 0.00386 0.00276
F27 -0.00042 -0.00222 0.00352
F28 0.00353 0.00297 0.00239
F29 0.00404 -0.00173 -0.00496
F30 -0.00226 -0.00092 0.00172
F31 -0.00059 -0.00118 -0.00234
F32 -0.00134 -0.00611 0.00145
Si1 0.00182 0.00037 0.00016
Si2 -0.00014 0.00385 0.00149
Sc1 0.00541 0.01254 0.00291
Sc2 0.00522 0.00001 -0.00033
Sc3 -0.00439 0.00223 0.00018
As1 -0.01059 -0.04632 -0.00159
As2 -0.00057 0.00301 -0.00329
As3 -0.00101 -0.00306 0.00052

F11 moved by 0.00473 0.00213 0.01407
F1 0.00020 0.00698 -0.00016
F2 -0.00306 0.00283 0.00321
F3 -0.01923 0.00370 0.02946
F4 0.02826 -0.01020 -0.00329
F5 0.00020 -0.00011 0.00003
F6 0.00497 -0.00094 -0.00145
F7 -0.00047 -0.00086 -0.00091
F8 -0.00079 0.00251 -0.00129
F9 -0.00425 0.00054 -0.00403
F10 0.00163 -0.00180 -0.00656
F11 0.06744 -0.04084 -0.13012
F12 -0.00872 0.01642 -0.00175
F13 0.00066 -0.00149 -0.00153
F14 -0.00075 0.00069 0.00356
F15 -0.00024 0.00080 0.00229
F16 0.00115 0.00210 -0.00149
F17 -0.00384 0.00215 0.00078
F18 -0.00063 -0.00679 0.00516
F19 -0.00099 0.00243 -0.00775
F20 0.00172 0.00032 -0.00215
F21 -0.00027 0.00061 -0.00116
F22 -0.00009 -0.00195 -0.00188
F23 -0.00074 -0.00219 -0.00139
F24 0.00252 -0.00063 0.00318
F25 -0.00313 0.00132 -0.00017
F26 0.00156 0.00446 0.00385
F27 -0.00097 -0.00272 0.00463
F28 0.00443 0.00362 0.00357
F29 0.00366 -0.00132 -0.00420
F30 -0.00158 0.00103 0.00159
F31 -0.00032 -0.00096 -0.00168
F32 -0.00140 -0.00614 0.00136
Si1 0.00161 -0.00320 -0.00458
Si2 -0.00140 0.00296 -0.00238
Sc1 -0.00345 -0.00505 0.00670
Sc2 -0.00388 0.00317 0.00771
Sc3 0.00239 -0.00160 0.00474
As1 -0.06358 0.03286 0.10694
As2 -0.00022 0.00009 -0.00512
As3 0.00164 -0.00281 -0.00369

F11 moved by -0.00473 -0.00213 -0.01407
F1 0.00026 0.00511 -0.00106
F2 -0.00272 0.00232 0.00229
F3 0.01723 -0.00439 -0.02962
F4 -0.02774 0.00977 0.00306
F5 0.00112 -0.00062 0.00181
F6 -0.00530 0.00156 0.00176
F7 -0.00012 0.00118 0.00114
F8 0.00218 -0.00015 -0.00152
F9 0.00535 -0.00145 0.00157
F10 0.00153 -0.00217 -0.00943
F11 -0.06488 0.04074 0.12932
F12 0.00969 -0.01549 -0.00077
F13 0.00049 0.00042 0.00215
F14 -0.00098 0.00039 0.00250
F15 -0.00034 0.00083 0.00052
F16 -0.00024 -0.00229 -0.00376
F17 -0.00414 0.00199 -0.00063
F18 -0.00087 -0.00664 0.00408
F19 0.00155 0.00292 0.00706
F20 -0.00104 -0.00038 0.00094
F21 0.00089 -0.00116 0.00145
F22 -0.00038 0.00187 0.00173
F23 -0.00034 -0.00189 -0.00157
F24 0.00678 -0.00215 -0.00173
F25 -0.00351 0.00127 -0.00116
F26 0.00184 0.00311 0.00186
F27 0.00014 -0.00200 0.00242
F28 0.00275 0.00233 0.00148
F29 0.00444 -0.00170 -0.00574
F30 -0.00211 0.00044 0.00207
F31 -0.00080 -0.00101 -0.00299
F32 -0.00094 -0.00522 0.00083
Si1 0.00161 -0.00034 0.00181
Si2 0.00072 0.00443 0.00478
Sc1 0.00267 -0.00018 -0.00344
Sc2 0.00259 -0.00114 -0.00721
Sc3 -0.00230 0.00115 -0.00538
As1 0.06001 -0.03281 -0.10356
As2 -0.00142 0.00158 -0.00138
As3 -0.00363 -0.00026 0.00432

F12 moved by 0.01500 0.00003 -0.00002
F1 -0.00056 0.00460 -0.00138
F2 -0.00262 0.00271 0.00224
F3 -0.00851 -0.00219 0.00149
F4 0.01452 0.01642 0.01290
F5 0.00038 -0.00084 0.00094
F6 0.00162 0.00185 0.00066
F7 0.00506 -0.00344 0.00201
F8 0.00083 0.00152 -0.00183
F9 0.03567 0.02115 -0.01159
F10 0.00163 -0.00210 -0.00776
F11 -0.00366 -0.01648 -0.00624
F12 -0.10676 -0.07226 0.00791
F13 0.01273 -0.00116 -0.00636
F14 -0.00099 0.00066 0.00255
F15 -0.00030 0.00109 0.00105
F16 0.00050 0.00059 -0.00382
F17 -0.00350 0.00173 -0.00023
F18 -0.00045 -0.00701 0.00510
F19 -0.00061 0.00983 -0.00013
F20 0.01631 -0.00266 -0.00014
F21 -0.00606 0.00282 -0.00087
F22 0.00545 0.00196 0.00038
F23 0.00069 -0.00206 -0.00098
F24 0.00486 -0.00136 0.00070
F25 -0.00308 0.00153 -0.00056
F26 0.00181 0.00385 0.00279
F27 -0.00035 -0.00235 0.00357
F28 0.00381 0.00277 0.00285
F29 0.00413 -0.00154 -0.00515
F30 -0.00385 0.00607 0.00876
F31 -0.00092 -0.00096 -0.00193
F32 -0.00151 -0.00426 0.00122
Si1 0.00157 -0.00285 0.00091
Si2 -0.00168 0.00466 0.00034
Sc1 -0.00322 -0.01178 0.00046
Sc2 -0.02065 0.00917 -0.00154
Sc3 0.00027 0.00059 -0.00037
As1 0.05582 0.04193 -0.00155
As2 0.00373 0.00006 -0.00659
As3 -0.00207 -0.00230 0.00021

F12 moved by -0.01500 -0.00003 0.00002
F1 0.00102 0.00745 0.00016
F2 -0.00317 0.00246 0.00325
F3 0.00708 0.00179 -0.00316
F4 -0.01389 -0.01733 -0.01361
F5 0.00093 0.00011 0.00092
F6 -0.00207 -0.00123 -0.00035
F7 -0.00580 0.00384 -0.00187
F8 0.00052 0.00089 -0.00098
F9 -0.03577 -0.02287 0.00980
F10 0.00152 -0.00188 -0.00823
F11 0.00344 0.01715 0.00584
F12 0.10850 0.07473 -0.01015
F13 -0.01126 0.00011 0.00668
F14 -0.00074 0.00042 0.00349
F15 -0.00028 0.00054 0.00176
F16 0.00044 -0.00069 -0.00144
F17 -0.00448 0.00241 0.00038
F18 -0.00104 -0.00643 0.00416
F19 0.00108 -0.00440 -0.00040
F20 -0.01512 0.00255 -0.00100
F21 0.00656 -0.00345 0.00117
F22 -0.00575 -0.00198 -0.00050
F23 -0.00180 -0.00207 -0.00202
F24 0.00438 -0.00140 0.00083
F25 -0.00356 0.00106 -0.00078
F26 0.00160 0.00372 0.00292
F27 -0.00050 -0.00238 0.00348
F28 0.00336 0.00316 0.00221
F29 0.00397 -0.00148 -0.00478
F30 0.00008 -0.00452 -0.00493
F31 -0.00020 -0.00101 -0.00272
F32 -0.00084 -0.00708 0.00099
Si1 0.00166 -0.00074 -0.00365
Si2 0.00102 0.00275 0.00201
Sc1 0.00259 0.00694 0.00274
Sc2 0.01930 -0.00700 0.00217
Sc3 -0.00016 -0.00111 -0.00021
As1 -0.05745 -0.04392 0.00540
As2 -0.00528 0.00163 -0.00001
As3 0.00016 -0.00076 0.00043

F12 moved by 0.00462 0.01427 -0.00003
F1 -0.00104 0.00501 0.00171
F2 -0.00265 0.00289 0.00219
F3 -0.00188 0.02510 -0.01754
F4 0.02192 0.01327 0.01273
F5 -0.00048 0.00151 0.00304
F6 0.00006 0.00407 0.00077
F7 -0.00211 -0.00403 -0.00046
F8 -0.00023 0.00315 -0.00289
F9 0.03213 0.01064 -0.00735
F10 0.00156 -0.00237 -0.00771
F11 -0.01252 0.03170 0.01219
F12 -0.09794 -0.31902 0.01542
F13 0.01215 -0.00581 -0.00582
F14 -0.00073 0.00087 0.00230
F15 -0.00028 0.00150 0.00091
F16 0.00117 0.00149 -0.00442
F17 -0.00373 0.00150 -0.00016
F18 -0.00053 -0.00744 0.00541
F19 0.00560 0.01965 0.00036
F20 0.01288 -0.00685 -0.00041
F21 -0.00907 0.03209 -0.01218
F22 0.00890 0.00633 0.00098
F23 0.00075 -0.00216 -0.00073
F24 0.00415 -0.00102 0.00121
F25 -0.00326 0.00187 -0.00073
F26 0.00172 0.00407 0.00274
F27 -0.00055 -0.00249 0.00379
F28 0.00332 0.00200 0.00257
F29 0.00376 -0.00105 -0.00442
F30 -0.00192 0.01295 0.01647
F31 -0.00059 -0.00066 -0.00087
F32 -0.00136 -0.00247 0.00168
Si1 0.00098 -0.00423 0.00144
Si2 -0.00089 0.00627 0.00008
Sc1 -0.02465 -0.02110 0.00153
Sc2 -0.01802 0.01697 -0.00170
Sc3 0.01069 -0.01165 0.00084
As1 0.05796 0.19600 -0.00780
As2 0.00531 -0.00483 -0.01484
As3 -0.00050 -0.00373 -0.00029

F12 moved by -0.00462 -0.01427 0.00003
F1 0.00148 0.00697 -0.00297
F2 -0.00313 0.00226 0.00330
F3 0.00069 -0.02635 0.01677
F4 -0.02168 -0.01402 -0.01357
F5 0.00178 -0.00225 -0.00116
F6 -0.00046 -0.00338 -0.00045
F7 0.00161 0.00427 0.00072
F8 0.00158 -0.00075 0.00006
F9 -0.03180 -0.01155 0.00526
F10 0.00160 -0.00161 -0.00828
F11 0.01310 -0.03191 -0.01311
F12 0.10715 0.34535 -0.01850
F13 -0.01094 0.00455 0.00633
F14 -0.00100 0.00020 0.00375
F15 -0.00030 0.00013 0.00189
F16 -0.00023 -0.00161 -0.00087
F17 -0.00425 0.00264 0.00031
F18 -0.00096 -0.00601 0.00385
F19 -0.00523 -0.01428 -0.00090
F20 -0.01218 0.00661 -0.00079
F21 0.00931 -0.03156 0.01188
F22 -0.00903 -0.00633 -0.00107
F23 -0.00186 -0.00193 -0.00225
F24 0.00509 -0.00174 0.00032
F25 -0.00339 0.00073 -0.00062
F26 0.00168 0.00351 0.00297
F27 -0.00029 -0.00223 0.00326
F28 0.00385 0.00394 0.00248
F29 0.00434 -0.00198 -0.00551
F30 -0.00175 -0.01115 -0.01229
F31 -0.00054 -0.00132 -0.00377
F32 -0.00100 -0.00886 0.00054
Si1 0.00225 0.00070 -0.00417
Si2 0.00022 0.00116 0.00230
Sc1 0.02447 0.01703 0.00159
Sc2 0.01670 -0.01500 0.00221
Sc3 -0.01053 0.01128 -0.00142
As1 -0.06813 -0.22275 0.01281
As2 -0.00677 0.00662 0.00817
As3 -0.00142 0.00063 0.00095

F12 moved by 0.00473 0.00213 0.01407
F1 -0.00092 0.00865 0.00346
F2 -0.00289 0.00257 0.00315
F3 -0.00247 -0.02456 0.00658
F4 0.02272 0.01964 0.00918
F5 -0.00064 0.00074 -0.00065
F6 -0.00006 0.00108 -0.00089
F7 0.00264 -0.00247 -0.00021
F8 0.00046 0.00161 -0.00140
F9 -0.00044 -0.00068 -0.00829
F10 0.00157 -0.00187 -0.00675
F11 -0.00827 0.01962 -0.00146
F12 -0.03528 -0.05478 -0.06433
F13 -0.00177 -0.00279 -0.00066
F14 -0.00106 0.00042 0.00342
F15 -0.00033 0.00073 0.00196
F16 0.00052 0.00032 -0.00269
F17 -0.00388 0.00197 0.00052
F18 -0.00056 -0.00693 0.00522
F19 0.00030 0.00608 -0.00337
F20 0.00930 -0.00150 -0.00297
F21 -0.00151 -0.00483 -0.00164
F22 0.00247 0.00139 -0.00090
F23 0.00046 -0.00156 -0.00036
F24 0.00435 -0.00113 0.00141
F25 -0.00295 0.00142 -0.00005
F26 0.00179 0.00412 0.00353
F27 -0.00059 -0.00269 0.00451
F28 0.00414 0.00313 0.00330
F29 0.00344 -0.00088 -0.00412
F30 -0.00006 0.00888 0.00719
F31 -0.00023 -0.00064 -0.00123
F32 -0.00158 -0.00499 0.00136
Si1 0.00197 -0.00184 -0.00320
Si2 -0.00130 0.00373 -0.00194
Sc1 -0.00526 -0.00719 0.00987
Sc2 -0.00884 0.00527 0.00694
Sc3 0.00113 -0.00130 0.00407
As1 0.02257 0.03788 0.04247
As2 0.00229 -0.00403 -0.00739
As3 -0.00120 -0.00261 -0.00363

F12 moved by -0.00473 -0.00213 -0.01407
F1 0.00133 0.00349 -0.00451
F2 -0.00290 0.00259 0.00235
F3 0.00104 0.02346 -0.00795
F4 -0.02278 -0.02093 -0.00995
F5 0.00194 -0.00146 0.00249
F6 -0.00035 -0.00043 0.00121
F7 -0.00331 0.00282 0.00043
F8 0.00090 0.00079 -0.00140
F9 0.00174 -0.00005 0.00589
F10 0.00159 -0.00211 -0.00924
F11 0.00847 -0.01924 0.00114
F12 0.03657 0.05587 0.06148
F13 0.00292 0.00171 0.00127
F14 -0.00067 0.00066 0.00263
F15 -0.00025 0.00090 0.00086
F16 0.00042 -0.00044 -0.00255
F17 -0.00410 0.00216 -0.00038
F18 -0.00093 -0.00651 0.00403
F19 0.00012 -0.00071 0.00285
F20 -0.00846 0.00138 0.00173
F21 0.00212 0.00426 0.00194
F22 -0.00288 -0.00148 0.00077
F23 -0.00158 -0.00254 -0.00262
F24 0.00489 -0.00164 0.00012
F25 -0.00370 0.00117 -0.00129
F26 0.00161 0.00345 0.00218
F27 -0.00025 -0.00204 0.00255
F28 0.00303 0.00281 0.00175
F29 0.00465 -0.00213 -0.00580
F30 -0.00358 -0.00715 -0.00332
F31 -0.00089 -0.00132 -0.00342
F32 -0.00077 -0.00635 0.00085
Si1 0.00125 -0.00172 0.00041
Si2 0.00062 0.00369 0.00431
Sc1 0.00422 0.00185 -0.00652
Sc2 0.00760 -0.00323 -0.00647
Sc3 -0.00100 0.00080 -0.00463
As1 -0.02398 -0.03763 -0.03822
As2 -0.00388 0.00564 0.00080
As3 -0.00072 -0.00045 0.00426

F13 moved by 0.01500 0.00003 -0.00002
F1 0.00091 0.00648 -0.00108
F2 -0.00490 0.00604 -0.00222
F3 -0.00027 0.00014 -0.00174
F4 0.00660 -0.00154 0.00090
F5 0.00199 -0.00076 0.00221
F6 -0.00318 -0.00946 0.00192
F7 0.01999 0.01231 0.00576
F8 0.00036 0.00056 -0.00176
F9 0.00877 -0.00173 0.00143
F10 0.00168 -0.00178 -0.00782
F11 0.00131 0.00271 -0.00094
F12 0.01239 0.00860 -0.00883
F13 -0.09079 0.04601 -0.01257
F14 -0.00056 -0.00197 0.00842
F15 -0.00105 0.00044 0.00223
F16 -0.00355 -0.00524 0.00129
F17 -0.00406 0.00216 0.00024
F18 -0.00082 -0.00640 0.00490
F19 0.00051 -0.00140 -0.00040
F20 -0.01300 0.00588 0.01673
F21 0.01117 -0.00519 -0.00074
F22 -0.00813 -0.00046 0.00120
F23 0.00068 -0.01679 -0.01358
F24 0.00274 -0.00130 0.00023
F25 -0.00163 -0.00062 -0.00134
F26 0.00158 0.00355 0.00256
F27 -0.00052 -0.00259 0.00233
F28 0.00351 0.00304 0.00281
F29 0.00404 -0.00153 -0.00494
F30 0.00306 -0.00002 -0.00560
F31 -0.00056 -0.00102 -0.00320
F32 -0.00075 -0.00637 0.00094
Si1 0.01066 0.00057 -0.00928
Si2 -0.00024 0.00304 0.00015
Sc1 0.02045 -0.01633 -0.00215
Sc2 0.04237 -0.01807 0.01464
Sc3 -0.00529 -0.00338 -0.00263
As1 -0.01255 -0.00425 0.00286
As2 -0.00496 0.00202 -0.00031
As3 0.00210 0.00462 0.00741

F13 moved by -0.01500 -0.00003 0.00002
F1 -0.00044 0.00562 -0.00013
F2 -0.00094 -0.00087 0.00772
F3 -0.00115 -0.00094 0.00029
F4 -0.00580 0.00097 -0.00119
F5 -0.00066 0.00003 -0.00032
F6 0.00268 0.00994 -0.00159
F7 -0.01997 -0.01169 -0.00536
F8 0.00099 0.00183 -0.00108
F9 -0.00762 0.00082 -0.00379
F10 0.00148 -0.00220 -0.00818
F11 -0.00128 -0.00226 0.00050
F12 -0.01156 -0.00789 0.00672
F13 0.08898 -0.04461 0.01121
F14 -0.00114 0.00308 -0.00242
F15 0.00048 0.00118 0.00061
F16 0.00457 0.00491 -0.00642
F17 -0.00392 0.00198 -0.00009
F18 -0.00068 -0.00704 0.00434
F19 -0.00012 0.00664 -0.00015
F20 0.01330 -0.00584 -0.01820
F21 -0.01055 0.00470 0.00107
F22 0.00760 0.00032 -0.00135
F23 -0.00184 0.01246 0.01041
F24 0.00649 -0.00145 0.00130
F25 -0.00500 0.00319 -0.00001
F26 0.00182 0.00402 0.00315
F27 -0.00032 -0.00214 0.00471
F28 0.00367 0.00291 0.00224
F29 0.00405 -0.00148 -0.00498
F30 -0.00670 0.00148 0.00917
F31 -0.00055 -0.00095 -0.00146
F32 -0.00159 -0.00500 0.00127
Si1 -0.00753 -0.00401 0.00627
Si2 -0.00043 0.00435 0.00223
Sc1 -0.02120 0.01136 0.00577
Sc2 -0.04068 0.01757 -0.01232
Sc3 0.00548 0.00284 0.00203
As1 0.01084 0.00417 0.00098
As2 0.00327 -0.00033 -0.00627
As3 -0.00399 -0.00767 -0.00671

F13 moved by 0.00462 0.01427 -0.00003
F1 -0.00056 0.00481 -0.00020
F2 -0.00070 0.00245 -0.00359
F3 -0.00066 0.00035 -0.00179
F4 -0.00157 0.00062 -0.00056
F5 0.00021 -0.00018 0.00099
F6 0.00047 0.00761 -0.00122
F7 0.00535 -0.00597 0.00256
F8 0.00133 0.00385 -0.00315
F9 -0.00282 0.00078 -0.00360
F10 0.00158 -0.00208 -0.00754
F11 0.00583 0.00486 -0.00381
F12 0.00363 -0.00200 -0.00490
F13 0.01678 -0.10056 -0.03221
F14 -0.00244 -0.00119 0.00144
F15 -0.00049 0.00135 -0.00058
F16 -0.00282 0.02321 -0.01796
F17 -0.00389 0.00201 0.00017
F18 -0.00066 -0.00727 0.00482
F19 0.00125 0.00844 -0.00052
F20 0.00166 -0.01623 -0.00611
F21 -0.00693 0.00186 -0.00081
F22 0.00805 0.00521 0.00264
F23 -0.00752 0.01251 0.01041
F24 0.00507 0.00005 0.00175
F25 -0.00499 0.00359 -0.00007
F26 0.00179 0.00477 0.00325
F27 -0.00066 -0.00207 0.00501
F28 0.00357 0.00283 0.00255
F29 0.00386 -0.00163 -0.00492
F30 -0.00875 0.00158 0.01367
F31 -0.00063 -0.00108 -0.00128
F32 -0.00156 -0.00461 0.00141
Si1 0.00398 0.00223 0.01213
Si2 -0.00052 0.00445 0.00048
Sc1 -0.01244 0.04993 0.03397
Sc2 0.00158 0.01939 0.00360
Sc3 -0.00271 -0.00630 0.00074
As1 -0.00481 -0.00584 0.00760
As2 0.00423 0.00043 -0.00757
As3 -0.00205 -0.01217 -0.00681

F13 moved by -0.00462 -0.01427 0.00003
F1 0.00101 0.00726 -0.00101
F2 -0.00507 0.00265 0.00904
F3 -0.00078 -0.00111 0.00034
F4 0.00229 -0.00116 0.00026
F5 0.00111 -0.00055 0.00085
F6 -0.00085 -0.00692 0.00153
F7 -0.00594 0.00622 -0.00234
F8 0.00002 -0.00147 0.00035
F9 0.00388 -0.00166 0.00119
F10 0.00158 -0.00190 -0.00846
F11 -0.00601 -0.00452 0.00347
F12 -0.00258 0.00288 0.00256
F13 -0.01443 0.09741 0.03161
F14 0.00073 0.00222 0.00467
F15 -0.00008 0.00027 0.00337
F16 0.00358 -0.02243 0.01221
F17 -0.00409 0.00213 -0.00003
F18 -0.00083 -0.00617 0.00442
F19 -0.00089 -0.00316 -0.00002
F20 -0.00109 0.01622 0.00439
F21 0.00751 -0.00243 0.00106
F22 -0.00840 -0.00523 -0.00269
F23 0.00666 -0.01677 -0.01355
F24 0.00418 -0.00282 -0.00023
F25 -0.00165 -0.00101 -0.00127
F26 0.00161 0.00280 0.00246
F27 -0.00018 -0.00266 0.00203
F28 0.00362 0.00312 0.00250
F29 0.00422 -0.00138 -0.00500
F30 0.00498 -0.00009 -0.00982
F31 -0.00048 -0.00089 -0.00336
F32 -0.00078 -0.00674 0.00080
Si1 -0.00079 -0.00551 -0.01494
Si2 -0.00015 0.00294 0.00192
Sc1 0.01034 -0.05376 -0.02854
Sc2 -0.00262 -0.01757 -0.00308
Sc3 0.00279 0.00590 -0.00129
As1 0.00331 0.00550 -0.00383
As2 -0.00580 0.00125 0.00097
As3 0.00012 0.00913 0.00747

F13 moved by 0.00473 0.00213 0.01407
F1 -0.00036 0.00602 0.00074
F2 -0.00798 -0.00373 0.01314
F3 -0.00037 -0.00048 -0.00113
F4 0.00229 -0.00067 -0.00233
F5 0.00085 -0.00030 0.00222
F6 -0.00138 -0.00286 -0.00076
F7 0.00704 0.00322 -0.00208
F8 0.00057 0.00317 -0.00553
F9 0.00261 -0.00097 -0.00110
F10 0.00164 -0.00169 -0.00583
F11 0.00186 0.00090 -0.00290
F12 -0.00186 -0.00173 -0.00216
F13 -0.03298 -0.03202 -0.18299
F14 0.00295 -0.00436 0.01089
F15 -0.00020 -0.00142 0.00312
F16 0.00030 -0.01130 -0.00557
F17 -0.00373 0.00186 0.00152
F18 -0.00054 -0.00690 0.00698
F19 0.00098 0.00578 -0.00099
F20 0.01515 -0.00949 0.05428
F21 -0.00299 0.00010 -0.00406
F22 0.00571 0.00448 -0.00069
F23 -0.00704 0.00548 -0.00188
F24 0.00348 -0.00014 0.00110
F25 -0.00313 0.00164 -0.00058
F26 0.00142 0.00391 0.00316
F27 -0.00082 -0.00242 0.00444
F28 0.00373 0.00285 0.00450
F29 0.00300 -0.00109 -0.00257
F30 -0.00695 0.00164 0.01079
F31 -0.00043 -0.00085 0.00000
F32 -0.00165 -0.00536 0.00242
Si1 0.00136 0.01664 -0.01413
Si2 -0.00115 0.00421 -0.00712
Sc1 -0.01565 0.05191 0.07862
Sc2 0.03856 -0.01742 0.04761
Sc3 -0.00232 -0.00247 0.00552
As1 -0.00575 0.00018 0.00797
As2 0.00394 -0.00057 -0.01385
As3 -0.00008 -0.00577 -0.00075

F13 moved by -0.00473 -0.00213 -0.01407
F1 0.00081 0.00606 -0.00196
F2 0.00243 0.00905 -0.00788
F3 -0.00107 -0.00029 -0.00036
F4 -0.00154 0.00013 0.00204
F5 0.00045 -0.00043 -0.00041
F6 0.00096 0.00355 0.00106
F7 -0.00766 -0.00295 0.00225
F8 0.00078 -0.00079 0.00276
F9 -0.00157 0.00010 -0.00134
F10 0.00152 -0.00229 -0.01016
F11 -0.00182 -0.00037 0.00244
F12 0.00298 0.00258 -0.00025
F13 0.03358 0.02946 0.17829
F14 -0.00486 0.00562 -0.00512
F15 -0.00036 0.00308 -0.00031
F16 0.00069 0.01118 0.00052
F17 -0.00424 0.00228 -0.00137
F18 -0.00096 -0.00653 0.00227
F19 -0.00059 -0.00043 0.00044
F20 -0.01394 0.00894 -0.05314
F21 0.00357 -0.00065 0.00432
F22 -0.00611 -0.00455 0.00055
F23 0.00600 -0.00955 -0.00097
F24 0.00579 -0.00264 0.00044
F25 -0.00352 0.00096 -0.00074
F26 0.00199 0.00367 0.00256
F27 -0.00002 -0.00231 0.00262
F28 0.00344 0.00309 0.00056
F29 0.00510 -0.00193 -0.00738
F30 0.00328 -0.00018 -0.00710
F31 -0.00069 -0.00112 -0.00467
F32 -0.00069 -0.00600 -0.00022
Si1 0.00179 -0.02056 0.01141
Si2 0.00048 0.00321 0.00948
Sc1 0.01267 -0.05352 -0.07261
Sc2 -0.03776 0.01769 -0.04648
Sc3 0.00248 0.00204 -0.00607
As1 0.00409 -0.00050 -0.00409
As2 -0.00556 0.00225 0.00736
As3 -0.00190 0.00268 0.00126

F14 moved by 0.01500 0.00003 -0.00002
F1 0.00034 0.00568 -0.00078
F2 0.02926 0.01148 0.00492
F3 -0.00066 -0.00030 -0.00066
F4 0.00045 -0.00005 -0.00058
F5 0.00059 -0.00040 0.00029
F6 -0.00015 0.00009 0.00013
F7 0.00060 0.00031 0.00037
F8 0.00198 0.00171 -0.00197
F9 0.00076 -0.00045 -0.00130
F10 0.00258 0.00123 -0.00570
F11 -0.00020 0.00062 -0.00009
F12 0.00040 0.00059 -0.00137
F13 0.00085 -0.00227 0.00460
F14 -0.44139 -0.27395 -0.03133
F15 0.00041 0.01166 -0.00097
F16 0.00156 0.00903 0.00613
F17 -0.00446 0.00305 0.00027
F18 -0.00080 -0.00631 0.00545
F19 0.00008 0.00310 -0.00011
F20 0.00053 -0.00015 0.00000
F21 -0.00019 -0.00095 -0.00176
F22 0.00044 0.00000 0.00051
F23 -0.00025 -0.00352 -0.00241
F24 0.00486 -0.00111 0.00067
F25 0.00009 -0.00355 -0.00077
F26 0.00322 0.00408 0.00299
F27 0.00001 -0.00320 0.00396
F28 0.00377 0.00360 0.00306
F29 0.00539 -0.00230 -0.00832
F30 -0.00188 0.00070 0.00184
F31 -0.00006 -0.00129 -0.00282
F32 -0.00099 -0.00571 0.00085
Si1 0.40406 0.24673 0.02582
Si2 0.00010 -0.00065 -0.00239
Sc1 0.00315 -0.00195 -0.00080
Sc2 -0.00216 0.00255 -0.00062
Sc3 -0.00264 0.00012 0.00061
As1 -0.00071 -0.00157 0.00244
As2 -0.00225 0.00188 -0.00080
As3 -0.00666 0.00143 0.00067

F14 moved by -0.01500 -0.00003 0.00002
F1 0.00011 0.00641 -0.00043
F2 -0.03380 -0.00605 0.00064
F3 -0.00077 -0.00048 -0.00081
F4 0.00030 -0.00050 0.00030
F5 0.00073 -0.00034 0.00158
F6 -0.00026 0.00057 0.00018
F7 -0.00122 0.00000 -0.00012
F8 -0.00063 0.00070 -0.00082
F9 0.00032 -0.00044 -0.00112
F10 0.00056 -0.00528 -0.01033
F11 0.00019 -0.00013 -0.00035
F12 0.00066 0.00022 -0.00098
F13 0.00028 0.00122 -0.00401
F14 0.41340 0.25195 0.03470
F15 -0.00119 -0.01002 0.00381
F16 -0.00081 -0.00911 -0.01139
F17 -0.00350 0.00108 -0.00012
F18 -0.00069 -0.00713 0.00378
F19 0.00030 0.00218 -0.00044
F20 0.00015 0.00007 -0.00123
F21 0.00082 0.00040 0.00205
F22 -0.00090 -0.00011 -0.00064
F23 -0.00087 -0.00057 -0.00056
F24 0.00436 -0.00164 0.00086
F25 -0.00670 0.00619 -0.00055
F26 0.00018 0.00352 0.00274
F27 -0.00086 -0.00152 0.00309
F28 0.00341 0.00234 0.00199
F29 0.00266 -0.00071 -0.00160
F30 -0.00181 0.00077 0.00184
F31 -0.00108 -0.00068 -0.00185
F32 -0.00136 -0.00565 0.00135
Si1 -0.37541 -0.22750 -0.02598
Si2 -0.00081 0.00809 0.00481
Sc1 -0.00400 -0.00325 0.00417
Sc2 0.00095 -0.00053 0.00114
Sc3 0.00277 -0.00061 -0.00122
As1 -0.00088 0.00136 0.00140
As2 0.00069 -0.00022 -0.00575
As3 0.00474 -0.00459 -0.00007

F14 moved by 0.00462 0.01427 -0.00003
F1 0.00021 0.00613 -0.00047
F2 -0.00084 -0.00354 0.00331
F3 -0.00069 -0.00018 -0.00072
F4 0.00035 0.00019 -0.00042
F5 0.00077 -0.00051 0.00138
F6 -0.00012 0.00070 0.00019
F7 -0.00008 -0.00034 -0.00004
F8 0.00085 0.00126 -0.00103
F9 0.00052 -0.00027 -0.00131
F10 0.00363 0.00270 -0.00499
F11 -0.00001 0.00088 -0.00012
F12 0.00061 0.00076 -0.00144
F13 -0.00176 -0.00198 -0.00252
F14 -0.39638 -0.31019 -0.02928
F15 0.02020 0.01943 -0.00713
F16 0.01589 0.00902 0.01514
F17 -0.00423 0.00373 0.00011
F18 -0.00067 -0.00612 0.00546
F19 0.00014 0.00338 0.00008
F20 0.00042 -0.00021 -0.00088
F21 -0.00033 -0.00110 -0.00009
F22 0.00040 -0.00035 0.00092
F23 -0.00082 -0.00070 -0.00061
F24 0.00450 0.00021 0.00081
F25 -0.00834 0.00565 -0.00073
F26 0.00189 0.00398 0.00277
F27 -0.00079 -0.00134 0.00295
F28 0.00389 0.00417 0.00295
F29 0.00331 -0.00232 -0.00451
F30 -0.00196 0.00067 0.00216
F31 -0.00038 -0.00120 -0.00221
F32 -0.00131 -0.00643 0.00120
Si1 0.36083 0.28032 0.02411
Si2 -0.00076 -0.00318 -0.00267
Sc1 0.00140 0.00199 -0.00115
Sc2 -0.00006 0.00011 0.00066
Sc3 -0.00145 0.00077 -0.00095
As1 -0.00094 -0.00268 0.00232
As2 -0.00043 0.00208 -0.00414
As3 0.00258 -0.00553 0.00091

F14 moved by -0.00462 -0.01427 0.00003
F1 0.00025 0.00596 -0.00074
F2 -0.00527 0.00853 0.00217
F3 -0.00075 -0.00060 -0.00075
F4 0.00039 -0.00074 0.00013
F5 0.00054 -0.00022 0.00047
F6 -0.00029 -0.00005 0.00012
F7 -0.00053 0.00067 0.00027
F8 0.00051 0.00111 -0.00177
F9 0.00055 -0.00062 -0.00111
F10 -0.00057 -0.00681 -0.01110
F11 0.00000 -0.00039 -0.00031
F12 0.00045 0.00005 -0.00091
F13 0.00290 0.00096 0.00306
F14 0.36583 0.29630 0.03292
F15 -0.02011 -0.01722 0.00957
F16 -0.01457 -0.00898 -0.01993
F17 -0.00373 0.00041 0.00002
F18 -0.00082 -0.00731 0.00377
F19 0.00023 0.00190 -0.00063
F20 0.00026 0.00013 -0.00034
F21 0.00094 0.00055 0.00035
F22 -0.00084 0.00024 -0.00105
F23 -0.00028 -0.00339 -0.00236
F24 0.00479 -0.00300 0.00072
F25 0.00165 -0.00300 -0.00060
F26 0.00152 0.00357 0.00294
F27 -0.00004 -0.00340 0.00411
F28 0.00328 0.00177 0.00209
F29 0.00474 -0.00068 -0.00536
F30 -0.00174 0.00080 0.00153
F31 -0.00075 -0.00076 -0.00244
F32 -0.00103 -0.00494 0.00100
Si1 -0.32934 -0.26948 -0.02450
Si2 0.00010 0.01058 0.00515
Sc1 -0.00221 -0.00718 0.00448
Sc2 -0.00116 0.00188 -0.00012
Sc3 0.00155 -0.00124 0.00039
As1 -0.00064 0.00246 0.00150
As2 -0.00116 -0.00041 -0.00244
As3 -0.00460 0.00254 -0.00029

F14 moved by 0.00473 0.00213 0.01407
F1 -0.00032 0.00687 0.00047
F2 0.00471 0.00412 -0.00594
F3 -0.00044 -0.00042 0.00030
F4 0.00030 -0.00010 -0.00012
F5 0.00138 -0.00058 0.00418
F6 -0.00025 0.00007 0.00053
F7 0.00023 0.00023 0.00035
F8 0.00139 0.00208 -0.00308
F9 0.00059 -0.00038 -0.00057
F10 0.00307 0.00067 -0.00669
F11 -0.00027 0.00061 0.00041
F12 0.00007 -0.00006 -0.00064
F13 0.00548 -0.00450 0.00791
F14 -0.20578 -0.13777 -0.05901
F15 -0.00896 -0.00891 -0.00394
F16 0.02078 0.02219 0.01100
F17 -0.00429 0.00251 0.00057
F18 -0.00047 -0.00623 0.00566
F19 0.00015 0.00362 0.00053
F20 0.00079 -0.00043 0.00120
F21 -0.00178 0.00030 0.00181
F22 0.00103 0.00018 0.00134
F23 -0.00071 -0.00318 -0.00321
F24 0.00436 -0.00113 -0.00017
F25 -0.00375 0.00121 -0.00216
F26 0.00186 0.00335 0.00187
F27 -0.00036 -0.00208 0.00264
F28 0.00398 0.00327 0.00331
F29 -0.00093 -0.00056 0.00088
F30 -0.00331 0.00113 0.00472
F31 -0.00108 -0.00093 -0.00199
F32 -0.00194 -0.00624 0.00224
Si1 0.18560 0.12171 0.05603
Si2 -0.00128 0.00088 -0.00250
Sc1 0.00114 -0.00213 -0.00876
Sc2 -0.00317 0.00356 -0.00104
Sc3 -0.00029 -0.00066 -0.00257
As1 -0.00029 -0.00117 -0.00101
As2 0.00406 -0.00011 -0.01070
As3 -0.00123 -0.00102 0.00616

F14 moved by -0.00473 -0.00213 -0.01407
F1 0.00078 0.00520 -0.00168
F2 -0.01060 0.00098 0.01127
F3 -0.00099 -0.00036 -0.00177
F4 0.00045 -0.00045 -0.00017
F5 -0.00007 -0.00015 -0.00235
F6 -0.00016 0.00058 -0.00022
F7 -0.00083 0.00010 -0.00013
F8 -0.00002 0.00032 0.00026
F9 0.00049 -0.00051 -0.00185
F10 0.00005 -0.00474 -0.00933
F11 0.00026 -0.00012 -0.00085
F12 0.00099 0.00087 -0.00172
F13 -0.00419 0.00334 -0.00715
F14 0.19990 0.13560 0.06772
F15 0.00823 0.01039 0.00682
F16 -0.01925 -0.02153 -0.01583
F17 -0.00368 0.00161 -0.00042
F18 -0.00103 -0.00722 0.00358
F19 0.00023 0.00167 -0.00108
F20 -0.00011 0.00035 -0.00242
F21 0.00238 -0.00084 -0.00152
F22 -0.00147 -0.00028 -0.00148
F23 -0.00040 -0.00093 0.00022
F24 0.00489 -0.00163 0.00169
F25 -0.00285 0.00134 0.00082
F26 0.00154 0.00422 0.00385
F27 -0.00048 -0.00265 0.00442
F28 0.00320 0.00266 0.00174
F29 0.00911 -0.00247 -0.01090
F30 -0.00039 0.00034 -0.00102
F31 -0.00003 -0.00104 -0.00266
F32 -0.00040 -0.00511 -0.00004
Si1 -0.17874 -0.12243 -0.06184
Si2 0.00061 0.00660 0.00489
Sc1 -0.00194 -0.00306 0.01205
Sc2 0.00192 -0.00154 0.00160
Sc3 0.00040 0.00019 0.00202
As1 -0.00130 0.00093 0.00486
As2 -0.00570 0.00178 0.00415
As3 -0.00073 -0.00204 -0.00554

F15 moved by 0.01500 0.00003 -0.00002
F1 0.00015 0.00599 -0.00067
F2 -0.00112 -0.02007 0.01590
F3 -0.00065 -0.00040 -0.00065
F4 0.00039 -0.00030 -0.00032
F5 0.00052 -0.00041 0.00074
F6 -0.00015 0.00035 0.00019
F7 -0.00012 0.00012 0.00045
F8 0.00231 0.00173 -0.00150
F9 0.00067 -0.00050 -0.00129
F10 0.00132 -0.00206 -0.00746
F11 -0.00014 0.00031 -0.00013
F12 0.00052 0.00042 -0.00122
F13 -0.00019 -0.00048 0.00062
F14 -0.00011 0.02132 -0.00951
F15 -0.05431 -0.00452 0.00897
F16 -0.00833 -0.00014 -0.00255
F17 -0.00431 0.00433 -0.00138
F18 -0.00099 -0.00653 0.00481
F19 0.00019 0.00269 -0.00030
F20 0.00030 -0.00004 -0.00050
F21 0.00036 -0.00036 -0.00026
F22 -0.00035 -0.00003 -0.00007
F23 0.00029 -0.00339 -0.00194
F24 0.00849 0.00181 0.00225
F25 0.00867 -0.00287 -0.00317
F26 0.00702 0.00554 0.00415
F27 0.00070 -0.00264 0.00379
F28 0.00331 0.00216 0.00321
F29 0.00257 -0.00208 -0.00538
F30 -0.00162 0.00059 0.00143
F31 -0.00062 -0.00127 -0.00288
F32 -0.00124 -0.00608 0.00067
Si1 0.04971 0.00422 -0.00533
Si2 0.00212 0.00326 0.00010
Sc1 0.00007 -0.00263 0.00195
Sc2 -0.00066 0.00157 -0.00026
Sc3 -0.00068 -0.00035 -0.00060
As1 -0.00082 -0.00023 0.00210
As2 -0.00011 0.00232 -0.00131
As3 -0.01312 -0.00135 -0.00261

F15 moved by -0.01500 -0.00003 0.00002
F1 0.00030 0.00610 -0.00054
F2 -0.00465 0.02486 -0.01026
F3 -0.00079 -0.00038 -0.00082
F4 0.00036 -0.00025 0.00004
F5 0.00079 -0.00032 0.00111
F6 -0.00026 0.00030 0.00013
F7 -0.00049 0.00020 -0.00022
F8 -0.00098 0.00064 -0.00126
F9 0.00041 -0.00040 -0.00113
F10 0.00184 -0.00191 -0.00853
F11 0.00013 0.00018 -0.00030
F12 0.00054 0.00039 -0.00113
F13 0.00134 -0.00056 -0.00004
F14 -0.00163 -0.02058 0.01569
F15 0.05367 0.00303 -0.00317
F16 0.00927 0.00013 -0.00293
F17 -0.00366 -0.00014 0.00149
F18 -0.00051 -0.00690 0.00443
F19 0.00019 0.00258 -0.00025
F20 0.00038 -0.00004 -0.00072
F21 0.00027 -0.00019 0.00053
F22 -0.00011 -0.00008 -0.00008
F23 -0.00140 -0.00067 -0.00100
F24 0.00083 -0.00447 -0.00066
F25 -0.01561 0.00557 0.00201
F26 -0.00347 0.00205 0.00157
F27 -0.00153 -0.00207 0.00325
F28 0.00386 0.00380 0.00182
F29 0.00549 -0.00090 -0.00450
F30 -0.00207 0.00088 0.00225
F31 -0.00051 -0.00069 -0.00179
F32 -0.00110 -0.00529 0.00152
Si1 -0.04636 -0.00429 -0.00075
Si2 -0.00279 0.00406 0.00231
Sc1 -0.00090 -0.00261 0.00143
Sc2 -0.00058 0.00042 0.00079
Sc3 0.00080 -0.00011 0.00002
As1 -0.00077 0.00001 0.00176
As2 -0.00148 -0.00063 -0.00524
As3 0.01119 -0.00176 0.00319

F15 moved by 0.00462 0.01427 -0.00003
F1 -0.00013 0.00749 -0.00017
F2 -0.01315 0.01121 -0.00939
F3 -0.00091 -0.00031 -0.00116
F4 0.00033 -0.00010 -0.00012
F5 0.00056 -0.00048 0.00140
F6 -0.00017 0.00026 0.00006
F7 -0.00041 0.00020 -0.00053
F8 0.00056 -0.00034 0.00074
F9 0.00054 -0.00038 -0.00151
F10 0.00136 0.00302 -0.00833
F11 -0.00005 0.00035 -0.00022
F12 0.00079 0.00101 -0.00145
F13 -0.00001 0.00015 -0.00186
F14 0.00942 0.02161 -0.01601
F15 -0.02031 -0.32822 0.26042
F16 -0.00221 -0.00647 -0.00277
F17 -0.00210 0.00742 -0.00418
F18 -0.00068 -0.00480 0.00383
F19 0.00010 0.00214 -0.00048
F20 0.00016 0.00029 -0.00153
F21 0.00078 -0.00068 -0.00051
F22 -0.00049 -0.00028 -0.00043
F23 0.00048 -0.00032 0.00042
F24 0.01137 0.00190 0.00316
F25 -0.00372 0.00039 0.00019
F26 0.00383 0.00320 0.00325
F27 0.00016 -0.00167 0.00344
F28 0.00268 0.00487 0.00074
F29 0.00083 0.00335 0.00223
F30 -0.00164 0.00062 0.00134
F31 -0.00125 -0.00083 -0.00190
F32 -0.00158 -0.00717 0.00125
Si1 0.01922 0.29238 -0.23418
Si2 0.00073 -0.00706 0.00613
Sc1 -0.00046 -0.00215 0.00501
Sc2 0.00015 -0.00120 0.00146
Sc3 -0.00034 0.00128 -0.00029
As1 -0.00074 -0.00056 0.00281
As2 0.00329 0.00145 -0.00678
As3 -0.00694 -0.00158 -0.00407

F15 moved by -0.00462 -0.01427 0.00003
F1 0.00059 0.00460 -0.00104
F2 0.00759 -0.00601 0.01507
F3 -0.00053 -0.00047 -0.00031
F4 0.00042 -0.00045 -0.00017
F5 0.00076 -0.00025 0.00044
F6 -0.00024 0.00039 0.00025
F7 -0.00020 0.00013 0.00076
F8 0.00080 0.00272 -0.00354
F9 0.00054 -0.00051 -0.00091
F10 0.00177 -0.00685 -0.00769
F11 0.00004 0.00014 -0.00022
F12 0.00027 -0.00020 -0.00090
F13 0.00118 -0.00118 0.00245
F14 -0.01158 -0.02123 0.02274
F15 0.01793 0.34417 -0.27672
F16 0.00319 0.00654 -0.00288
F17 -0.00577 -0.00312 0.00416
F18 -0.00081 -0.00860 0.00539
F19 0.00028 0.00313 -0.00007
F20 0.00052 -0.00036 0.00030
F21 -0.00015 0.00013 0.00078
F22 0.00003 0.00018 0.00028
F23 -0.00157 -0.00377 -0.00338
F24 -0.00192 -0.00455 -0.00154
F25 -0.00283 0.00216 -0.00154
F26 -0.00041 0.00434 0.00246
F27 -0.00099 -0.00307 0.00362
F28 0.00447 0.00110 0.00427
F29 0.00729 -0.00648 -0.01228
F30 -0.00206 0.00085 0.00235
F31 0.00012 -0.00113 -0.00276
F32 -0.00077 -0.00418 0.00096
Si1 -0.01435 -0.30998 0.25026
Si2 -0.00138 0.01432 -0.00363
Sc1 -0.00038 -0.00311 -0.00163
Sc2 -0.00139 0.00321 -0.00092
Sc3 0.00047 -0.00175 -0.00027
As1 -0.00085 0.00036 0.00104
As2 -0.00490 0.00017 0.00021
As3 0.00490 -0.00139 0.00465

F15 moved by 0.00473 0.00213 0.01407
F1 -0.00050 0.00680 0.00043
F2 -0.00158 -0.01132 0.00166
F3 -0.00035 -0.00039 0.00061
F4 0.00033 -0.00008 0.00041
F5 0.00160 -0.00049 0.00442
F6 -0.00018 0.00034 0.00087
F7 -0.00004 -0.00005 0.00077
F8 0.00163 0.00181 -0.00196
F9 0.00046 -0.00032 -0.00031
F10 0.00171 -0.00335 -0.00928
F11 -0.00034 0.00070 0.00072
F12 0.00023 0.00012 -0.00051
F13 0.00106 -0.00262 0.00184
F14 -0.00129 0.00198 -0.00685
F15 -0.01215 0.21829 -0.25746
F16 -0.00358 -0.01586 0.03510
F17 -0.00539 -0.00098 0.00160
F18 -0.00054 -0.00735 0.00512
F19 0.00012 0.00368 0.00081
F20 0.00060 -0.00051 0.00086
F21 -0.00144 -0.00027 0.00136
F22 0.00100 0.00007 0.00168
F23 -0.00031 -0.00248 -0.00199
F24 0.00810 0.00100 0.00047
F25 -0.00466 0.00172 -0.00227
F26 0.00250 0.00349 0.00123
F27 0.00018 -0.00203 0.00213
F28 0.00414 0.00068 0.00400
F29 0.00085 0.00502 0.00079
F30 -0.00351 0.00130 0.00481
F31 -0.00145 -0.00069 -0.00258
F32 -0.00198 -0.00482 0.00241
Si1 0.01612 -0.20036 0.23048
Si2 -0.00051 0.01037 0.00038
Sc1 0.00150 0.00050 -0.00860
Sc2 -0.00146 0.00236 -0.00225
Sc3 -0.00104 -0.00050 -0.00439
As1 -0.00048 -0.00159 -0.00261
As2 0.00498 -0.00254 -0.01055
As3 -0.00428 -0.00163 0.00665

F15 moved by -0.00473 -0.00213 -0.01407
F1 0.00096 0.00528 -0.00164
F2 -0.00426 0.01640 0.00364
F3 -0.00108 -0.00039 -0.00208
F4 0.00041 -0.00046 -0.00072
F5 -0.00028 -0.00025 -0.00258
F6 -0.00024 0.00032 -0.00057
F7 -0.00056 0.00037 -0.00055
F8 -0.00027 0.00060 -0.00088
F9 0.00061 -0.00057 -0.00211
F10 0.00145 -0.00061 -0.00667
F11 0.00033 -0.00021 -0.00116
F12 0.00082 0.00068 -0.00185
F13 0.00011 0.00154 -0.00127
F14 -0.00035 -0.00065 0.01270
F15 0.01317 -0.20504 0.25420
F16 0.00434 0.01526 -0.03906
F17 -0.00255 0.00518 -0.00146
F18 -0.00096 -0.00608 0.00413
F19 0.00026 0.00162 -0.00136
F20 0.00009 0.00042 -0.00209
F21 0.00203 -0.00028 -0.00109
F22 -0.00143 -0.00018 -0.00181
F23 -0.00080 -0.00163 -0.00101
F24 0.00120 -0.00370 0.00107
F25 -0.00192 0.00084 0.00091
F26 0.00089 0.00407 0.00448
F27 -0.00103 -0.00271 0.00494
F28 0.00302 0.00533 0.00101
F29 0.00727 -0.00820 -0.01078
F30 -0.00019 0.00016 -0.00112
F31 0.00034 -0.00128 -0.00206
F32 -0.00035 -0.00655 -0.00022
Si1 -0.01450 0.18559 -0.22790
Si2 -0.00018 -0.00310 0.00196
Sc1 -0.00232 -0.00566 0.01187
Sc2 0.00021 -0.00035 0.00283
Sc3 0.00116 0.00003 0.00387
As1 -0.00110 0.00135 0.00649
As2 -0.00663 0.00424 0.00399
As3 0.00235 -0.00141 -0.00603

F16 moved by 0.01500 0.00003 -0.00002
F1 0.00019 0.00598 -0.00076
F2 -0.00025 -0.01549 -0.01713
F3 -0.00094 -0.00037 -0.00078
F4 0.00039 -0.00045 -0.00027
F5 0.00101 -0.00043 0.00066
F6 0.00014 0.00012 0.00031
F7 0.00052 -0.00006 0.00079
F8 0.00628 0.00316 -0.00192
F9 0.00076 -0.00061 -0.00127
F10 0.00170 -0.00161 -0.00767
F11 -0.00058 0.00103 0.00061
F12 0.00056 0.00113 -0.00124
F13 -0.00352 -0.00242 0.00169
F14 0.00032 0.01606 0.02149
F15 -0.00911 0.00082 0.00015
F16 -0.06579 0.00040 -0.00194
F17 -0.00413 0.00220 0.00009
F18 -0.00074 -0.00667 0.00479
F19 -0.00016 0.00147 -0.00132
F20 -0.00012 0.00031 -0.00044
F21 0.01332 0.00139 -0.00926
F22 0.00182 -0.00044 0.00577
F23 0.00000 -0.00257 -0.00178
F24 0.00541 -0.00069 0.00025
F25 0.00430 -0.00186 0.00135
F26 0.00301 0.00439 0.00301
F27 0.00027 -0.00309 0.00395
F28 0.00361 0.00305 0.00260
F29 0.00367 -0.00156 -0.00529
F30 -0.00155 0.00060 0.00099
F31 -0.00063 -0.00108 -0.00306
F32 -0.00120 -0.00568 0.00090
Si1 0.05085 0.00140 -0.00001
Si2 -0.00028 0.00305 0.00057
Sc1 0.00837 -0.00342 0.00425
Sc2 -0.00106 0.00230 -0.00085
Sc3 -0.00783 0.00057 -0.00187
As1 0.00063 -0.00014 0.00174
As2 -0.00063 0.00102 -0.00132
As3 -0.00857 -0.00182 0.00226

F16 moved by -0.01500 -0.00003 0.00002
F1 0.00027 0.00610 -0.00045
F2 -0.00552 0.02031 0.02236
F3 -0.00049 -0.00041 -0.00067
F4 0.00036 -0.00009 -0.00002
F5 0.00032 -0.00030 0.00122
F6 -0.00055 0.00055 0.00001
F7 -0.00113 0.00036 -0.00056
F8 -0.00474 -0.00070 -0.00092
F9 0.00031 -0.00028 -0.00114
F10 0.00145 -0.00237 -0.00832
F11 0.00058 -0.00052 -0.00103
F12 0.00050 -0.00032 -0.00111
F13 0.00462 0.00152 -0.00120
F14 -0.00206 -0.01525 -0.01565
F15 0.00850 0.00084 0.00285
F16 0.06702 -0.00167 -0.00614
F17 -0.00385 0.00194 0.00007
F18 -0.00076 -0.00677 0.00446
F19 0.00054 0.00383 0.00079
F20 0.00080 -0.00040 -0.00078
F21 -0.01311 -0.00204 0.00988
F22 -0.00226 0.00032 -0.00578
F23 -0.00111 -0.00151 -0.00119
F24 0.00384 -0.00205 0.00126
F25 -0.01110 0.00454 -0.00279
F26 0.00038 0.00317 0.00269
F27 -0.00111 -0.00163 0.00309
F28 0.00358 0.00289 0.00246
F29 0.00441 -0.00145 -0.00462
F30 -0.00215 0.00087 0.00272
F31 -0.00049 -0.00088 -0.00160
F32 -0.00115 -0.00567 0.00131
Si1 -0.04753 -0.00350 0.00012
Si2 -0.00040 0.00437 0.00179
Sc1 -0.00918 -0.00169 -0.00096
Sc2 -0.00015 -0.00031 0.00139
Sc3 0.00797 -0.00105 0.00125
As1 -0.00221 -0.00012 0.00208
As2 -0.00099 0.00064 -0.00529
As3 0.00664 -0.00129 -0.00157

F16 moved by 0.00462 0.01427 -0.00003
F1 0.00028 0.00638 -0.00041
F2 -0.01158 0.00353 0.01468
F3 -0.00067 0.00003 -0.00014
F4 -0.00049 0.00078 0.00045
F5 0.00104 -0.00052 0.00155
F6 0.00006 0.00122 0.00025
F7 -0.00086 -0.00082 -0.00020
F8 0.00388 0.00158 -0.00119
F9 -0.00021 0.00019 -0.00109
F10 0.00175 -0.00104 -0.00787
F11 0.00030 0.00277 0.00179
F12 0.00115 0.00200 -0.00122
F13 -0.00547 0.02284 -0.01250
F14 0.00796 0.01144 0.02669
F15 -0.00315 -0.00569 -0.01374
F16 -0.01927 -0.15308 -0.14589
F17 -0.00408 0.00250 -0.00005
F18 -0.00072 -0.00638 0.00470
F19 -0.00053 0.00397 0.00223
F20 -0.00005 -0.00002 -0.00181
F21 0.00662 -0.00163 -0.00393
F22 0.00077 -0.00204 0.00273
F23 -0.00028 -0.00008 -0.00008
F24 0.00660 -0.00049 -0.00002
F25 -0.00483 0.00169 -0.00150
F26 0.00167 0.00306 0.00202
F27 -0.00007 -0.00162 0.00295
F28 0.00364 0.00333 0.00248
F29 0.00357 -0.00160 -0.00404
F30 -0.00140 0.00044 0.00133
F31 -0.00053 -0.00094 -0.00181
F32 -0.00125 -0.00621 0.00136
Si1 0.01860 0.11304 0.13284
Si2 -0.00037 0.00149 0.00119
Sc1 0.00182 0.00979 0.00263
Sc2 0.00444 -0.00343 0.00208
Sc3 -0.00388 0.00212 -0.00226
As1 0.00010 -0.00565 -0.00171
As2 -0.00082 0.00116 -0.00511
As3 -0.00369 -0.00412 0.00263

F16 moved by -0.00462 -0.01427 0.00003
F1 0.00018 0.00571 -0.00080
F2 0.00593 0.00176 -0.00924
F3 -0.00076 -0.00081 -0.00131
F4 0.00123 -0.00131 -0.00072
F5 0.00028 -0.00021 0.00031
F6 -0.00047 -0.00058 0.00006
F7 0.00025 0.00116 0.00042
F8 -0.00246 0.00081 -0.00162
F9 0.00128 -0.00107 -0.00132
F10 0.00141 -0.00294 -0.00813
F11 -0.00030 -0.00220 -0.00216
F12 -0.00009 -0.00116 -0.00113
F13 0.00684 -0.02472 0.01347
F14 -0.01005 -0.01063 -0.02131
F15 0.00255 0.00730 0.01670
F16 0.01951 0.15355 0.14507
F17 -0.00390 0.00163 0.00020
F18 -0.00078 -0.00706 0.00455
F19 0.00090 0.00132 -0.00274
F20 0.00072 -0.00005 0.00060
F21 -0.00606 0.00111 0.00425
F22 -0.00123 0.00190 -0.00288
F23 -0.00083 -0.00402 -0.00291
F24 0.00269 -0.00226 0.00152
F25 -0.00178 0.00087 0.00016
F26 0.00173 0.00450 0.00368
F27 -0.00076 -0.00311 0.00410
F28 0.00354 0.00261 0.00258
F29 0.00451 -0.00141 -0.00587
F30 -0.00230 0.00102 0.00238
F31 -0.00059 -0.00102 -0.00284
F32 -0.00109 -0.00515 0.00085
Si1 -0.01461 -0.11625 -0.14029
Si2 -0.00030 0.00594 0.00118
Sc1 -0.00266 -0.01505 0.00106
Sc2 -0.00571 0.00542 -0.00155
Sc3 0.00398 -0.00256 0.00168
As1 -0.00165 0.00537 0.00547
As2 -0.00080 0.00050 -0.00148
As3 0.00170 0.00108 -0.00195

F16 moved by 0.00473 0.00213 0.01407
F1 -0.00029 0.00639 0.00139
F2 -0.01295 0.01436 0.00852
F3 -0.00005 0.00008 0.00126
F4 -0.00075 0.00069 -0.00126
F5 0.00217 -0.00070 0.00581
F6 0.00002 0.00111 -0.00001
F7 0.00008 -0.00126 -0.00105
F8 0.00344 0.00423 -0.00849
F9 -0.00008 0.00031 -0.00047
F10 0.00184 -0.00197 -0.00651
F11 0.00019 0.00256 0.00108
F12 -0.00049 -0.00056 -0.00069
F13 0.00219 -0.01351 -0.00322
F14 0.00889 0.02079 0.01988
F15 -0.00277 -0.00004 0.03528
F16 -0.01947 -0.15997 -0.37065
F17 -0.00428 0.00120 0.00161
F18 -0.00056 -0.00742 0.00664
F19 -0.00086 0.00885 0.00461
F20 0.00265 -0.00314 0.00037
F21 -0.00997 -0.00098 0.00157
F22 0.01146 -0.00021 0.01330
F23 -0.00090 -0.00455 -0.00651
F24 0.00352 -0.00131 -0.00096
F25 0.00272 -0.00161 -0.00144
F26 0.00134 0.00267 0.00159
F27 -0.00016 -0.00265 0.00306
F28 0.00417 0.00244 0.00435
F29 0.00186 -0.00023 -0.00068
F30 -0.00622 0.00212 0.00960
F31 -0.00045 -0.00078 0.00034
F32 -0.00189 -0.00533 0.00341
Si1 0.01646 0.12619 0.30574
Si2 -0.00112 0.00654 -0.00609
Sc1 0.00755 0.01111 -0.01727
Sc2 -0.00265 0.00409 0.00413
Sc3 -0.00518 -0.00114 0.00100
As1 0.00029 -0.00742 -0.00181
As2 0.00386 -0.00115 -0.01918
As3 -0.00355 0.00017 0.01174

F16 moved by -0.00473 -0.00213 -0.01407
F1 0.00075 0.00569 -0.00259
F2 0.00721 -0.00912 -0.00277
F3 -0.00138 -0.00085 -0.00272
F4 0.00148 -0.00123 0.00093
F5 -0.00084 -0.00004 -0.00395
F6 -0.00043 -0.00045 0.00030
F7 -0.00069 0.00157 0.00125
F8 -0.00210 -0.00183 0.00561
F9 0.00114 -0.00119 -0.00196
F10 0.00131 -0.00201 -0.00946
F11 -0.00017 -0.00202 -0.00151
F12 0.00153 0.00136 -0.00167
F13 -0.00108 0.01261 0.00355
F14 -0.01086 -0.02027 -0.01416
F15 0.00236 0.00177 -0.03349
F16 0.01868 0.17550 0.39402
F17 -0.00369 0.00295 -0.00145
F18 -0.00094 -0.00603 0.00262
F19 0.00119 -0.00340 -0.00501
F20 -0.00192 0.00298 -0.00161
F21 0.01058 0.00043 -0.00144
F22 -0.01148 0.00009 -0.01292
F23 -0.00022 0.00043 0.00350
F24 0.00570 -0.00146 0.00249
F25 -0.00937 0.00421 0.00010
F26 0.00207 0.00490 0.00414
F27 -0.00068 -0.00210 0.00401
F28 0.00300 0.00351 0.00072
F29 0.00623 -0.00279 -0.00922
F30 0.00246 -0.00063 -0.00581
F31 -0.00066 -0.00119 -0.00496
F32 -0.00045 -0.00602 -0.00119
Si1 -0.01170 -0.14524 -0.33697
Si2 0.00045 0.00086 0.00840
Sc1 -0.00834 -0.01634 0.02107
Sc2 0.00143 -0.00206 -0.00347
Sc3 0.00517 0.00065 -0.00143
As1 -0.00187 0.00710 0.00571
As2 -0.00545 0.00282 0.01252
As3 0.00162 -0.00320 -0.01113

F17 moved by 0.01500 0.00003 -0.00002
F1 0.00672 0.01189 -0.00292
F2 -0.00328 0.00279 0.00281
F3 0.00024 -0.00055 -0.00013
F4 0.00040 -0.00029 -0.00093
F5 -0.00030 0.00001 -0.00049
F6 -0.00038 0.00052 0.00022
F7 -0.00046 0.00006 0.00000
F8 0.00090 0.00068 -0.00031
F9 0.00161 -0.00091 -0.00271
F10 0.00921 -0.01373 -0.01797
F11 -0.00001 0.00027 -0.00007
F12 0.00102 0.00052 -0.00124
F13 0.00051 -0.00040 0.00057
F14 -0.00134 0.00044 0.00288
F15 -0.00061 0.00287 -0.00033
F16 0.00033 -0.00011 -0.00289
F17 -0.43155 0.22884 0.03395
F18 -0.00013 -0.01882 0.00678
F19 0.00051 0.00249 -0.00032
F20 -0.00022 0.00006 0.00091
F21 0.00064 -0.00040 0.00009
F22 -0.00055 -0.00019 0.00025
F23 0.00004 -0.00148 -0.00051
F24 0.00560 -0.00164 0.00445
F25 -0.00184 0.00103 -0.00026
F26 0.00350 0.00298 0.00492
F27 0.00262 -0.00228 0.00500
F28 0.03856 -0.00443 0.00749
F29 0.00390 -0.00058 -0.00468
F30 0.00052 0.00053 0.00044
F31 0.00187 -0.00150 -0.00093
F32 -0.00114 -0.00751 0.00114
Si1 0.00325 -0.00233 -0.00109
Si2 0.37738 -0.19540 -0.02759
Sc1 -0.00146 -0.00182 0.00087
Sc2 0.00069 0.00002 -0.00024
Sc3 0.00054 -0.00019 -0.00029
As1 -0.00372 0.00069 0.00294
As2 -0.00553 -0.00159 -0.00307
As3 -0.00798 -0.00057 -0.00671

F17 moved by -0.01500 -0.00003 0.00002
F1 -0.00608 0.00040 0.00160
F2 -0.00252 0.00238 0.00269
F3 -0.00168 -0.00023 -0.00135
F4 0.00034 -0.00026 0.00064
F5 0.00160 -0.00073 0.00232
F6 -0.00003 0.00013 0.00009
F7 -0.00015 0.00026 0.00023
F8 0.00045 0.00171 -0.00248
F9 -0.00055 0.00002 0.00028
F10 -0.00600 0.00995 0.00211
F11 0.00000 0.00022 -0.00038
F12 0.00004 0.00029 -0.00111
F13 0.00065 -0.00065 0.00003
F14 -0.00038 0.00065 0.00317
F15 0.00005 -0.00122 0.00312
F16 0.00061 -0.00001 -0.00236
F17 0.45210 -0.24662 -0.03687
F18 -0.00109 0.00531 0.00252
F19 -0.00013 0.00279 -0.00023
F20 0.00091 -0.00015 -0.00211
F21 -0.00003 -0.00015 0.00019
F22 0.00011 0.00008 -0.00038
F23 -0.00115 -0.00262 -0.00244
F24 0.00359 -0.00111 -0.00290
F25 -0.00479 0.00155 -0.00106
F26 -0.00007 0.00456 0.00085
F27 -0.00338 -0.00245 0.00214
F28 -0.03272 0.01060 -0.00269
F29 0.00417 -0.00242 -0.00524
F30 -0.00419 0.00095 0.00323
F31 -0.00297 -0.00045 -0.00372
F32 -0.00121 -0.00384 0.00107
Si1 -0.00002 -0.00126 -0.00165
Si2 -0.40585 0.22424 0.03320
Sc1 0.00061 -0.00338 0.00244
Sc2 -0.00193 0.00198 0.00075
Sc3 -0.00041 -0.00028 -0.00029
As1 0.00216 -0.00091 0.00094
As2 0.00393 0.00314 -0.00348
As3 0.00605 -0.00248 0.00717

F17 moved by 0.00462 0.01427 -0.00003
F1 0.00489 0.00837 -0.00266
F2 -0.00316 0.00352 0.00252
F3 -0.00058 -0.00040 -0.00032
F4 0.00041 -0.00032 0.00009
F5 0.00111 0.00032 0.00055
F6 -0.00016 0.00055 0.00039
F7 -0.00032 0.00005 0.00003
F8 0.00074 0.00129 -0.00190
F9 0.00037 -0.00056 -0.00077
F10 -0.00919 -0.00693 -0.00331
F11 -0.00001 0.00023 -0.00009
F12 0.00036 -0.00002 -0.00111
F13 0.00065 -0.00058 0.00015
F14 -0.00008 0.00186 0.00292
F15 0.00168 0.00596 -0.00357
F16 0.00055 0.00031 -0.00368
F17 0.08624 -0.11471 -0.00488
F18 -0.02545 0.01302 -0.00397
F19 0.00022 0.00300 -0.00017
F20 0.00034 -0.00089 -0.00103
F21 0.00033 -0.00020 -0.00003
F22 -0.00017 0.00008 -0.00058
F23 -0.00063 -0.00229 -0.00161
F24 0.00460 -0.00231 0.00080
F25 -0.00324 0.00098 -0.00084
F26 0.00084 0.00367 0.00176
F27 -0.00008 -0.00310 0.00385
F28 0.02241 -0.00891 0.00577
F29 0.00562 0.00007 -0.00571
F30 -0.00243 0.00143 0.00147
F31 -0.00117 -0.00030 -0.00264
F32 -0.00105 -0.00145 0.00121
Si1 0.00086 -0.00647 0.00131
Si2 -0.07928 0.11093 0.01095
Sc1 0.00002 -0.00254 0.00323
Sc2 -0.00079 0.00186 -0.00003
Sc3 -0.00027 -0.00108 0.00076
As1 -0.00063 0.00010 0.00073
As2 -0.00320 -0.00546 -0.00137
As3 -0.00027 0.00087 0.00181

F17 moved by -0.00462 -0.01427 0.00003
F1 -0.00428 0.00376 0.00138
F2 -0.00262 0.00163 0.00299
F3 -0.00085 -0.00038 -0.00114
F4 0.00034 -0.00023 -0.00038
F5 0.00020 -0.00106 0.00128
F6 -0.00025 0.00011 -0.00008
F7 -0.00029 0.00027 0.00020
F8 0.00062 0.00110 -0.00091
F9 0.00071 -0.00033 -0.00165
F10 0.01239 0.00277 -0.01271
F11 0.00001 0.00026 -0.00035
F12 0.00070 0.00083 -0.00124
F13 0.00052 -0.00048 0.00045
F14 -0.00165 -0.00079 0.00314
F15 -0.00234 -0.00445 0.00654
F16 0.00039 -0.00044 -0.00154
F17 -0.09399 0.12101 0.00542
F18 0.02338 -0.02602 0.01292
F19 0.00017 0.00229 -0.00038
F20 0.00034 0.00080 -0.00017
F21 0.00028 -0.00036 0.00031
F22 -0.00027 -0.00019 0.00044
F23 -0.00048 -0.00181 -0.00137
F24 0.00463 -0.00044 0.00070
F25 -0.00340 0.00161 -0.00050
F26 0.00259 0.00391 0.00397
F27 -0.00074 -0.00163 0.00321
F28 -0.01522 0.01493 -0.00077
F29 0.00248 -0.00307 -0.00422
F30 -0.00126 0.00003 0.00221
F31 0.00007 -0.00168 -0.00201
F32 -0.00127 -0.01002 0.00096
Si1 0.00237 0.00294 -0.00413
Si2 0.07880 -0.10587 -0.00862
Sc1 -0.00085 -0.00265 0.00008
Sc2 -0.00045 0.00015 0.00057
Sc3 0.00040 0.00061 -0.00132
As1 -0.00096 -0.00033 0.00312
As2 0.00155 0.00719 -0.00518
As3 -0.00168 -0.00398 -0.00121

F17 moved by 0.00473 0.00213 0.01407
F1 0.00021 0.00539 -0.00157
F2 -0.00276 0.00246 0.00303
F3 -0.00058 -0.00033 0.00002
F4 0.00054 -0.00022 0.00129
F5 0.00064 -0.00041 0.00117
F6 -0.00011 0.00078 0.00108
F7 -0.00045 -0.00012 0.00086
F8 0.00095 -0.00028 0.00129
F9 -0.00078 0.00010 0.00065
F10 -0.02045 0.00937 -0.00327
F11 -0.00034 0.00041 0.00064
F12 0.00035 0.00024 -0.00061
F13 0.00073 -0.00045 0.00173
F14 -0.00069 0.00070 0.00341
F15 -0.00142 -0.00154 0.00272
F16 0.00045 -0.00014 -0.00130
F17 -0.07797 0.03344 -0.04492
F18 0.00515 -0.02144 -0.00265
F19 0.00015 0.00304 0.00028
F20 0.00058 -0.00049 0.00176
F21 0.00060 -0.00040 0.00083
F22 -0.00051 -0.00024 0.00062
F23 0.00051 -0.00062 0.00113
F24 0.00901 -0.00288 0.00769
F25 -0.00319 0.00114 -0.00025
F26 0.00292 0.00251 0.00334
F27 0.00150 -0.00247 0.00392
F28 0.02709 -0.00184 -0.00461
F29 0.00475 -0.00121 -0.00643
F30 -0.00153 0.00069 0.00193
F31 -0.00051 -0.00105 -0.00345
F32 -0.00110 -0.00408 0.00068
Si1 0.00129 -0.00101 -0.00330
Si2 0.06616 -0.01836 0.04900
Sc1 -0.00116 -0.00163 -0.00166
Sc2 -0.00043 0.00011 -0.00539
Sc3 0.00006 0.00002 -0.00369
As1 0.00048 -0.00097 -0.00238
As2 -0.00236 0.00040 0.00064
As3 -0.00771 0.00137 -0.00422

F17 moved by -0.00473 -0.00213 -0.01407
F1 0.00023 0.00669 0.00037
F2 -0.00303 0.00271 0.00246
F3 -0.00084 -0.00045 -0.00148
F4 0.00021 -0.00033 -0.00159
F5 0.00068 -0.00032 0.00069
F6 -0.00030 -0.00013 -0.00077
F7 -0.00015 0.00044 -0.00063
F8 0.00042 0.00265 -0.00408
F9 0.00188 -0.00100 -0.00311
F10 0.02337 -0.01325 -0.01266
F11 0.00033 0.00008 -0.00107
F12 0.00071 0.00058 -0.00174
F13 0.00043 -0.00060 -0.00114
F14 -0.00103 0.00038 0.00264
F15 0.00083 0.00316 0.00008
F16 0.00048 0.00002 -0.00394
F17 0.06698 -0.02762 0.04368
F18 -0.00653 0.00804 0.01206
F19 0.00023 0.00224 -0.00083
F20 0.00009 0.00042 -0.00298
F21 0.00002 -0.00016 -0.00055
F22 0.00007 0.00014 -0.00074
F23 -0.00160 -0.00347 -0.00409
F24 0.00035 0.00009 -0.00583
F25 -0.00344 0.00144 -0.00109
F26 0.00051 0.00504 0.00239
F27 -0.00229 -0.00225 0.00315
F28 -0.02021 0.00778 0.00986
F29 0.00333 -0.00180 -0.00349
F30 -0.00216 0.00078 0.00176
F31 -0.00059 -0.00092 -0.00121
F32 -0.00124 -0.00731 0.00153
Si1 0.00194 -0.00256 0.00053
Si2 -0.06351 0.02405 -0.04599
Sc1 0.00034 -0.00359 0.00495
Sc2 -0.00082 0.00189 0.00593
Sc3 0.00006 -0.00048 0.00310
As1 -0.00208 0.00075 0.00622
As2 0.00072 0.00128 -0.00721
As3 0.00569 -0.00440 0.00483

F18 moved by 0.01500 0.00003 -0.00002
F1 0.00249 0.00651 -0.00055
F2 -0.00263 0.00254 0.00292
F3 -0.00028 -0.00045 -0.00033
F4 0.00043 -0.00031 -0.00039
F5 0.00243 0.00027 -0.00037
F6 -0.00022 0.00062 0.00006
F7 -0.00042 -0.00005 -0.00009
F8 0.00078 0.00125 -0.00153
F9 0.00118 -0.00074 -0.00161
F10 -0.00695 0.00232 -0.01503
F11 -0.00007 0.00030 -0.00008
F12 0.00082 0.00053 -0.00110
F13 0.00051 -0.00042 0.00052
F14 -0.00092 0.00064 0.00333
F15 -0.00053 0.00097 0.00168
F16 0.00048 -0.00003 -0.00244
F17 -0.00348 -0.02383 0.01004
F18 -0.06950 -0.05416 0.03164
F19 0.00030 0.00248 -0.00019
F20 -0.00101 0.00064 0.00092
F21 0.00078 -0.00040 0.00020
F22 -0.00080 -0.00015 -0.00027
F23 -0.00042 -0.00199 -0.00150
F24 0.00502 -0.00145 0.00106
F25 -0.00311 0.00136 -0.00074
F26 0.00206 0.00376 0.00302
F27 0.00020 -0.00224 0.00334
F28 0.00601 0.02781 -0.00328
F29 0.01624 0.00272 -0.00359
F30 0.00350 -0.00068 0.00480
F31 0.01101 -0.00443 -0.00255
F32 0.00017 -0.00626 0.00102
Si1 0.00137 -0.00229 -0.00259
Si2 0.05581 0.04655 -0.02612
Sc1 0.00032 -0.00234 -0.00049
Sc2 0.00007 0.00097 0.00054
Sc3 -0.00010 -0.00075 0.00131
As1 -0.00224 0.00025 0.00185
As2 -0.01637 0.00211 -0.00345
As3 -0.00287 -0.00166 0.00010

F18 moved by -0.01500 -0.00003 0.00002
F1 -0.00202 0.00555 -0.00066
F2 -0.00316 0.00262 0.00259
F3 -0.00115 -0.00033 -0.00114
F4 0.00031 -0.00024 0.00009
F5 -0.00108 -0.00098 0.00218
F6 -0.00019 0.00003 0.00025
F7 -0.00019 0.00037 0.00031
F8 0.00058 0.00115 -0.00129
F9 -0.00010 -0.00015 -0.00081
F10 0.01022 -0.00617 -0.00106
F11 0.00006 0.00019 -0.00036
F12 0.00024 0.00027 -0.00125
F13 0.00066 -0.00064 0.00007
F14 -0.00081 0.00045 0.00272
F15 -0.00005 0.00067 0.00113
F16 0.00046 -0.00009 -0.00281
F17 -0.00452 0.02767 -0.00983
F18 0.06676 0.03790 -0.02058
F19 0.00008 0.00281 -0.00036
F20 0.00171 -0.00072 -0.00210
F21 -0.00016 -0.00016 0.00007
F22 0.00035 0.00004 0.00013
F23 -0.00069 -0.00211 -0.00148
F24 0.00421 -0.00131 0.00047
F25 -0.00353 0.00123 -0.00060
F26 0.00135 0.00382 0.00270
F27 -0.00104 -0.00249 0.00372
F28 0.00118 -0.02230 0.00836
F29 -0.00778 -0.00553 -0.00620
F30 -0.00737 0.00220 -0.00126
F31 -0.01244 0.00257 -0.00198
F32 -0.00251 -0.00507 0.00118
Si1 0.00186 -0.00128 -0.00020
Si2 -0.05526 -0.03612 0.02652
Sc1 -0.00116 -0.00285 0.00383
Sc2 -0.00131 0.00104 0.00000
Sc3 0.00023 0.00027 -0.00183
As1 0.00066 -0.00048 0.00201
As2 0.01471 -0.00044 -0.00304
As3 0.00094 -0.00142 0.00055

F18 moved by 0.00462 0.01427 -0.00003
F1 0.00078 0.00332 -0.00069
F2 -0.00284 0.00301 0.00288
F3 -0.00041 -0.00008 -0.00026
F4 0.00021 -0.00018 -0.00047
F5 0.00244 0.00008 -0.00051
F6 -0.00004 0.00134 -0.00004
F7 -0.00047 -0.00066 -0.00031
F8 0.00077 0.00210 -0.00301
F9 0.00038 -0.00041 -0.00103
F10 0.00033 -0.00358 -0.01687
F11 0.00003 0.00042 -0.00030
F12 0.00035 -0.00018 -0.00118
F13 0.00087 -0.00115 0.00018
F14 -0.00049 0.00104 0.00342
F15 -0.00019 0.00270 0.00051
F16 0.00052 0.00027 -0.00333
F17 -0.01523 0.01731 -0.01131
F18 -0.06350 -0.40823 0.22328
F19 0.00034 0.00376 -0.00038
F20 0.00077 -0.00107 0.00285
F21 0.00055 -0.00030 -0.00041
F22 -0.00027 -0.00005 -0.00200
F23 -0.00077 -0.00256 -0.00265
F24 0.00394 -0.00092 0.00000
F25 -0.00310 0.00165 -0.00112
F26 0.00153 0.00461 0.00265
F27 -0.00010 -0.00208 0.00265
F28 0.01836 0.03140 -0.00763
F29 0.01401 0.00078 -0.00390
F30 -0.00327 -0.00005 0.00138
F31 -0.00042 -0.00257 -0.00194
F32 -0.00054 -0.00372 0.00072
Si1 0.00076 -0.00500 -0.00131
Si2 0.05296 0.36065 -0.19358
Sc1 0.00076 -0.00012 0.00532
Sc2 -0.00030 0.00176 0.00049
Sc3 -0.00114 -0.00147 0.00410
As1 -0.00084 -0.00127 0.00177
As2 -0.00620 0.00322 -0.00195
As3 -0.00051 -0.00378 0.00398

F18 moved by -0.00462 -0.01427 0.00003
F1 -0.00032 0.00874 -0.00052
F2 -0.00295 0.00215 0.00262
F3 -0.00103 -0.00069 -0.00123
F4 0.00054 -0.00037 0.00018
F5 -0.00109 -0.00081 0.00234
F6 -0.00037 -0.00068 0.00035
F7 -0.00014 0.00096 0.00053
F8 0.00059 0.00030 0.00020
F9 0.00068 -0.00048 -0.00139
F10 0.00293 -0.00014 0.00073
F11 -0.00004 0.00008 -0.00014
F12 0.00071 0.00100 -0.00118
F13 0.00030 0.00009 0.00043
F14 -0.00123 0.00004 0.00264
F15 -0.00038 -0.00107 0.00231
F16 0.00042 -0.00040 -0.00190
F17 0.00754 -0.01329 0.01170
F18 0.06387 0.42130 -0.23500
F19 0.00004 0.00153 -0.00017
F20 -0.00009 0.00101 -0.00404
F21 0.00007 -0.00026 0.00069
F22 -0.00018 -0.00007 0.00184
F23 -0.00034 -0.00153 -0.00032
F24 0.00530 -0.00183 0.00153
F25 -0.00354 0.00095 -0.00022
F26 0.00187 0.00297 0.00307
F27 -0.00074 -0.00265 0.00441
F28 -0.01181 -0.02650 0.01305
F29 -0.00567 -0.00377 -0.00596
F30 -0.00039 0.00149 0.00234
F31 -0.00060 0.00056 -0.00271
F32 -0.00179 -0.00764 0.00149
Si1 0.00245 0.00145 -0.00150
Si2 -0.05561 -0.37889 0.21641
Sc1 -0.00158 -0.00503 -0.00203
Sc2 -0.00093 0.00023 0.00002
Sc3 0.00124 0.00101 -0.00464
As1 -0.00071 0.00101 0.00211
As2 0.00445 -0.00147 -0.00461
As3 -0.00141 0.00068 -0.00337

F18 moved by 0.00473 0.00213 0.01407
F1 0.00076 0.00595 -0.00192
F2 -0.00258 0.00256 0.00333
F3 -0.00060 -0.00040 -0.00058
F4 0.00041 -0.00023 0.00090
F5 -0.00023 -0.00079 0.00001
F6 -0.00026 0.00077 0.00063
F7 -0.00076 -0.00002 0.00104
F8 0.00061 0.00021 0.00090
F9 0.00012 -0.00020 -0.00097
F10 -0.00829 -0.02341 0.01440
F11 -0.00006 0.00031 0.00036
F12 0.00102 0.00098 -0.00080
F13 0.00087 -0.00047 0.00258
F14 -0.00004 0.00123 0.00386
F15 -0.00016 0.00032 0.00190
F16 0.00063 0.00003 -0.00073
F17 -0.00356 -0.01157 -0.00575
F18 -0.00397 0.13864 -0.14331
F19 0.00021 0.00214 0.00007
F20 0.00115 0.00479 0.01010
F21 0.00084 -0.00048 0.00109
F22 -0.00096 -0.00072 0.00158
F23 -0.00010 -0.00078 0.00095
F24 0.00580 -0.00195 0.00142
F25 -0.00387 0.00131 -0.00016
F26 0.00186 0.00357 0.00306
F27 -0.00041 -0.00262 0.00377
F28 0.00772 0.01463 -0.00967
F29 0.01113 0.00074 -0.00660
F30 0.00478 -0.00102 0.00246
F31 -0.00077 -0.00123 -0.00464
F32 -0.00062 -0.00589 -0.00032
Si1 -0.00010 -0.00233 -0.00478
Si2 -0.00125 -0.12380 0.13688
Sc1 -0.00348 -0.00078 -0.00506
Sc2 0.00177 -0.00185 -0.00571
Sc3 0.00132 0.00060 -0.00377
As1 -0.00121 -0.00038 -0.00038
As2 -0.00583 0.00281 0.00734
As3 -0.00183 -0.00066 -0.00345

F18 moved by -0.00473 -0.00213 -0.01407
F1 -0.00031 0.00611 0.00073
F2 -0.00321 0.00260 0.00217
F3 -0.00083 -0.00038 -0.00087
F4 0.00034 -0.00032 -0.00119
F5 0.00156 0.00006 0.00186
F6 -0.00015 -0.00012 -0.00032
F7 0.00016 0.00035 -0.00082
F8 0.00074 0.00219 -0.00373
F9 0.00096 -0.00069 -0.00144
F10 0.01110 0.01889 -0.02975
F11 0.00005 0.00018 -0.00079
F12 0.00003 -0.00018 -0.00155
F13 0.00029 -0.00058 -0.00201
F14 -0.00169 -0.00014 0.00219
F15 -0.00042 0.00133 0.00089
F16 0.00030 -0.00015 -0.00453
F17 -0.00448 0.01576 0.00567
F18 0.00408 -0.14855 0.15342
F19 0.00018 0.00316 -0.00062
F20 -0.00052 -0.00509 -0.01169
F21 -0.00023 -0.00007 -0.00081
F22 0.00052 0.00063 -0.00175
F23 -0.00101 -0.00333 -0.00396
F24 0.00344 -0.00081 0.00010
F25 -0.00278 0.00128 -0.00119
F26 0.00154 0.00400 0.00264
F27 -0.00042 -0.00211 0.00327
F28 -0.00048 -0.00850 0.01472
F29 -0.00290 -0.00370 -0.00332
F30 -0.00870 0.00255 0.00120
F31 -0.00028 -0.00077 -0.00001
F32 -0.00173 -0.00546 0.00254
Si1 0.00332 -0.00125 0.00204
Si2 -0.00064 0.12809 -0.13533
Sc1 0.00270 -0.00445 0.00842
Sc2 -0.00305 0.00390 0.00628
Sc3 -0.00122 -0.00108 0.00321
As1 -0.00038 0.00015 0.00420
As2 0.00423 -0.00112 -0.01403
As3 -0.00009 -0.00240 0.00416

F19 moved by 0.01500 0.00003 -0.00002
F1 0.00036 0.00677 -0.00077
F2 -0.00285 0.00252 0.00266
F3 0.00737 0.02088 0.01377
F4 -0.00615 -0.00926 0.00763
F5 0.00148 0.00000 0.00093
F6 0.00828 -0.00170 0.00163
F7 0.00052 -0.00051 0.00006
F8 0.00141 0.00089 -0.00117
F9 0.00147 -0.01767 -0.00575
F10 0.00166 -0.00186 -0.00790
F11 0.02170 0.02155 -0.01218
F12 -0.00033 0.00638 -0.00169
F13 0.00089 0.00052 0.00088
F14 -0.00097 0.00053 0.00302
F15 -0.00029 0.00072 0.00135
F16 0.00012 -0.00070 -0.00348
F17 -0.00367 0.00199 -0.00007
F18 -0.00064 -0.00659 0.00458
F19 -0.12967 -0.09031 -0.00381
F20 0.00086 0.00009 -0.00090
F21 0.00891 0.01308 0.00663
F22 0.01796 -0.01354 -0.00181
F23 -0.00005 -0.00190 -0.00100
F24 0.00517 -0.00159 0.00046
F25 -0.00299 0.00118 -0.00041
F26 0.00182 0.00367 0.00287
F27 -0.00028 -0.00238 0.00361
F28 0.00426 0.00347 0.00295
F29 0.00449 -0.00120 -0.00538
F30 -0.00238 0.00427 -0.00092
F31 -0.00079 -0.00060 -0.00289
F32 -0.00013 -0.00439 -0.00150
Si1 0.00189 -0.00153 -0.00111
Si2 -0.00140 0.00312 0.00110
Sc1 0.00895 -0.01225 -0.00035
Sc2 -0.00578 0.00437 -0.00226
Sc3 -0.01111 -0.00105 -0.00020
As1 0.07523 0.07659 0.00169
As2 -0.00250 -0.00253 -0.00025
As3 -0.00273 -0.00106 0.00002

F19 moved by -0.01500 -0.00003 0.00002
F1 0.00010 0.00531 -0.00044
F2 -0.00294 0.00264 0.00285
F3 -0.00869 -0.02126 -0.01474
F4 0.00702 0.00847 -0.00785
F5 -0.00016 -0.00074 0.00094
F6 -0.00901 0.00246 -0.00137
F7 -0.00112 0.00079 0.00016
F8 -0.00006 0.00151 -0.00165
F9 -0.00037 0.01691 0.00343
F10 0.00150 -0.00211 -0.00809
F11 -0.02091 -0.02040 0.01119
F12 0.00136 -0.00561 -0.00065
F13 0.00027 -0.00156 -0.00028
F14 -0.00076 0.00056 0.00304
F15 -0.00029 0.00091 0.00147
F16 0.00081 0.00059 -0.00174
F17 -0.00431 0.00215 0.00022
F18 -0.00086 -0.00684 0.00466
F19 0.12977 0.09284 0.00336
F20 -0.00018 -0.00017 -0.00031
F21 -0.00842 -0.01399 -0.00657
F22 -0.01786 0.01294 0.00164
F23 -0.00105 -0.00219 -0.00197
F24 0.00408 -0.00117 0.00107
F25 -0.00365 0.00141 -0.00093
F26 0.00158 0.00391 0.00285
F27 -0.00056 -0.00235 0.00345
F28 0.00292 0.00247 0.00211
F29 0.00360 -0.00182 -0.00454
F30 -0.00126 -0.00280 0.00461
F31 -0.00032 -0.00137 -0.00177
F32 -0.00222 -0.00698 0.00376
Si1 0.00132 -0.00204 -0.00169
Si2 0.00073 0.00428 0.00128
Sc1 -0.01002 0.00701 0.00365
Sc2 0.00443 -0.00242 0.00281
Sc3 0.01129 0.00064 -0.00035
As1 -0.07740 -0.07421 0.00215
As2 0.00087 0.00425 -0.00633
As3 0.00079 -0.00202 0.00063

F19 moved by 0.00462 0.01427 -0.00003
F1 0.00183 0.00946 -0.00127
F2 -0.00342 0.00315 0.00340
F3 0.01861 0.01921 0.01624
F4 -0.01078 0.02899 -0.02291
F5 0.00156 0.00044 -0.00075
F6 0.00215 -0.00633 0.00078
F7 0.00010 0.00703 0.00045
F8 0.00116 -0.00070 0.00069
F9 -0.01430 0.02755 0.00321
F10 0.00170 -0.00156 -0.00817
F11 0.02148 0.01221 -0.00997
F12 0.00698 0.01699 -0.00239
F13 -0.00310 0.00678 0.00378
F14 -0.00046 0.00114 0.00377
F15 -0.00023 0.00028 0.00249
F16 -0.00075 0.00146 0.00342
F17 -0.00403 0.00245 0.00042
F18 -0.00088 -0.00552 0.00397
F19 -0.13163 -0.35324 0.00608
F20 -0.00451 0.00674 -0.00136
F21 0.02283 0.02093 0.01263
F22 -0.01818 0.00257 0.00118
F23 -0.00159 -0.00331 -0.00296
F24 0.00501 -0.00207 0.00041
F25 -0.00291 0.00043 -0.00032
F26 0.00175 0.00338 0.00307
F27 -0.00033 -0.00258 0.00348
F28 0.00450 0.00414 0.00321
F29 0.00451 -0.00104 -0.00547
F30 0.00531 0.01445 -0.01482
F31 -0.00044 -0.00050 -0.00384
F32 0.00005 -0.00653 -0.00146
Si1 0.00170 -0.00317 -0.00650
Si2 -0.00074 0.00071 0.00125
Sc1 0.00866 -0.03805 -0.00414
Sc2 0.01284 -0.00519 0.00276
Sc3 -0.00743 0.00165 -0.00234
As1 0.09403 0.23801 0.00413
As2 -0.00933 -0.00296 0.00772
As3 -0.00166 0.00260 0.00016

F19 moved by -0.00462 -0.01427 0.00003
F1 -0.00140 0.00261 0.00007
F2 -0.00237 0.00201 0.00210
F3 -0.01946 -0.01975 -0.01697
F4 0.01115 -0.02903 0.02181
F5 -0.00026 -0.00116 0.00262
F6 -0.00245 0.00697 -0.00044
F7 -0.00071 -0.00671 -0.00022
F8 0.00019 0.00311 -0.00350
F9 0.01483 -0.02777 -0.00532
F10 0.00146 -0.00241 -0.00782
F11 -0.02089 -0.01164 0.00918
F12 -0.00597 -0.01624 0.00004
F13 0.00436 -0.00795 -0.00332
F14 -0.00127 -0.00005 0.00228
F15 -0.00034 0.00136 0.00032
F16 0.00170 -0.00154 -0.00867
F17 -0.00394 0.00169 -0.00027
F18 -0.00062 -0.00792 0.00528
F19 0.12149 0.33185 -0.00597
F20 0.00529 -0.00692 0.00018
F21 -0.02309 -0.02217 -0.01297
F22 0.01772 -0.00241 -0.00129
F23 0.00048 -0.00081 -0.00003
F24 0.00423 -0.00070 0.00112
F25 -0.00372 0.00216 -0.00101
F26 0.00166 0.00419 0.00265
F27 -0.00051 -0.00215 0.00357
F28 0.00268 0.00180 0.00185
F29 0.00359 -0.00196 -0.00446
F30 -0.00916 -0.01340 0.01913
F31 -0.00069 -0.00145 -0.00080
F32 -0.00237 -0.00474 0.00363
Si1 0.00151 -0.00043 0.00372
Si2 0.00006 0.00670 0.00111
Sc1 -0.00957 0.03201 0.00744
Sc2 -0.01420 0.00742 -0.00223
Sc3 0.00767 -0.00227 0.00171
As1 -0.08455 -0.21113 -0.00059
As2 0.00781 0.00448 -0.01438
As3 -0.00028 -0.00565 0.00047

F19 moved by 0.00473 0.00213 0.01407
F1 0.00021 0.00712 -0.00047
F2 -0.00326 0.00304 0.00358
F3 0.02410 0.03067 0.01461
F4 0.00318 -0.02811 0.00999
F5 -0.00003 -0.00008 -0.00138
F6 0.00259 -0.00107 -0.00091
F7 0.00043 0.00015 -0.00088
F8 0.00086 0.00092 -0.00086
F9 -0.00739 0.01269 -0.00597
F10 0.00158 -0.00175 -0.00689
F11 -0.00461 -0.00262 -0.00612
F12 0.00137 0.00504 -0.00475
F13 0.00000 0.00062 0.00033
F14 -0.00067 0.00092 0.00384
F15 -0.00030 0.00052 0.00267
F16 -0.00077 0.00272 0.00269
F17 -0.00395 0.00223 0.00064
F18 -0.00066 -0.00663 0.00485
F19 -0.05706 -0.06654 -0.07251
F20 -0.00039 0.00115 -0.00234
F21 0.01228 0.01402 0.00434
F22 0.00116 -0.00284 -0.00393
F23 -0.00011 -0.00193 -0.00099
F24 0.00457 -0.00139 0.00119
F25 -0.00259 0.00104 0.00008
F26 0.00188 0.00405 0.00368
F27 -0.00048 -0.00270 0.00441
F28 0.00447 0.00370 0.00349
F29 0.00352 -0.00152 -0.00431
F30 -0.00240 -0.00386 0.00140
F31 -0.00032 -0.00111 -0.00189
F32 -0.00280 -0.00760 0.00306
Si1 0.00183 -0.00329 -0.00648
Si2 -0.00106 0.00267 -0.00136
Sc1 0.00291 -0.01081 0.00821
Sc2 -0.00178 0.00256 0.00611
Sc3 -0.00451 -0.00017 0.00336
As1 0.03029 0.04774 0.04549
As2 0.00004 0.00164 -0.00248
As3 -0.00207 -0.00120 -0.00350

F19 moved by -0.00473 -0.00213 -0.01407
F1 0.00025 0.00496 -0.00074
F2 -0.00252 0.00211 0.00192
F3 -0.02453 -0.03041 -0.01535
F4 -0.00243 0.02802 -0.01040
F5 0.00134 -0.00065 0.00323
F6 -0.00304 0.00175 0.00124
F7 -0.00104 0.00016 0.00112
F8 0.00049 0.00148 -0.00194
F9 0.00833 -0.01356 0.00348
F10 0.00158 -0.00222 -0.00910
F11 0.00447 0.00294 0.00572
F12 -0.00034 -0.00429 0.00237
F13 0.00118 -0.00171 0.00025
F14 -0.00106 0.00016 0.00221
F15 -0.00027 0.00112 0.00014
F16 0.00176 -0.00294 -0.00809
F17 -0.00402 0.00192 -0.00049
F18 -0.00084 -0.00680 0.00439
F19 0.05752 0.07085 0.07229
F20 0.00110 -0.00125 0.00113
F21 -0.01201 -0.01503 -0.00419
F22 -0.00171 0.00281 0.00378
F23 -0.00100 -0.00216 -0.00198
F24 0.00468 -0.00136 0.00034
F25 -0.00406 0.00156 -0.00142
F26 0.00152 0.00352 0.00204
F27 -0.00036 -0.00203 0.00264
F28 0.00272 0.00225 0.00157
F29 0.00457 -0.00150 -0.00561
F30 -0.00132 0.00530 0.00230
F31 -0.00080 -0.00086 -0.00277
F32 0.00041 -0.00377 -0.00080
Si1 0.00139 -0.00025 0.00373
Si2 0.00038 0.00472 0.00373
Sc1 -0.00386 0.00580 -0.00491
Sc2 0.00048 -0.00051 -0.00557
Sc3 0.00470 -0.00032 -0.00394
As1 -0.03210 -0.04794 -0.04232
As2 -0.00168 0.00004 -0.00405
As3 0.00015 -0.00188 0.00410

F20 moved by 0.01500 0.00003 -0.00002
F1 0.00155 0.00665 -0.00121
F2 -0.00361 0.00275 0.00314
F3 0.00173 0.00011 -0.00052
F4 0.00638 -0.00132 0.00108
F5 0.00305 -0.00070 0.00283
F6 -0.00257 -0.00892 0.00115
F7 0.00918 0.01076 -0.00681
F8 0.00044 0.00060 -0.00156
F9 0.01525 -0.00609 -0.00251
F10 0.00133 -0.00205 -0.00841
F11 0.00072 0.00145 0.00083
F12 0.01600 0.00844 0.00172
F13 -0.01242 0.00515 0.01940
F14 -0.00067 0.00057 0.00344
F15 -0.00032 0.00064 0.00171
F16 0.00001 -0.00032 -0.00001
F17 -0.00456 0.00226 0.00049
F18 -0.00212 -0.00584 0.00580
F19 0.00073 -0.00266 -0.00044
F20 -0.07880 0.04034 0.02197
F21 0.01228 -0.00287 0.00233
F22 -0.00919 0.00174 -0.00097
F23 -0.00418 -0.00942 -0.01330
F24 0.00338 -0.00166 0.00014
F25 -0.00249 0.00024 -0.00112
F26 0.00159 0.00339 0.00244
F27 -0.00030 -0.00241 0.00212
F28 0.00252 0.00328 0.00055
F29 0.00450 -0.00162 -0.00516
F30 0.00834 -0.00611 -0.00777
F31 -0.00034 -0.00108 -0.00357
F32 -0.00017 -0.00727 0.00057
Si1 0.00209 -0.00174 -0.00389
Si2 0.00338 0.00351 0.00157
Sc1 0.01616 -0.01002 0.00337
Sc2 0.04183 -0.01997 -0.02708
Sc3 -0.00370 -0.00265 -0.00179
As1 -0.01773 -0.00381 0.00113
As2 -0.00982 0.00276 0.00239
As3 0.00060 0.00388 0.00601

F20 moved by -0.01500 -0.00003 0.00002
F1 -0.00110 0.00543 0.00001
F2 -0.00219 0.00240 0.00237
F3 -0.00313 -0.00092 -0.00092
F4 -0.00569 0.00076 -0.00142
F5 -0.00175 -0.00003 -0.00098
F6 0.00211 0.00960 -0.00079
F7 -0.00965 -0.01032 0.00684
F8 0.00092 0.00180 -0.00124
F9 -0.01393 0.00504 0.00006
F10 0.00183 -0.00193 -0.00760
F11 -0.00069 -0.00098 -0.00128
F12 -0.01539 -0.00775 -0.00420
F13 0.01387 -0.00629 -0.01848
F14 -0.00105 0.00051 0.00262
F15 -0.00025 0.00099 0.00109
F16 0.00093 0.00017 -0.00525
F17 -0.00343 0.00189 -0.00035
F18 0.00061 -0.00761 0.00338
F19 -0.00033 0.00795 -0.00011
F20 0.07946 -0.04033 -0.02060
F21 -0.01167 0.00233 -0.00204
F22 0.00872 -0.00195 0.00089
F23 0.00303 0.00525 0.01020
F24 0.00586 -0.00110 0.00139
F25 -0.00415 0.00234 -0.00022
F26 0.00181 0.00418 0.00327
F27 -0.00053 -0.00231 0.00491
F28 0.00468 0.00267 0.00447
F29 0.00358 -0.00140 -0.00476
F30 -0.01218 0.00774 0.01161
F31 -0.00077 -0.00089 -0.00108
F32 -0.00218 -0.00408 0.00164
Si1 0.00113 -0.00178 0.00111
Si2 -0.00404 0.00387 0.00092
Sc1 -0.01788 0.00618 -0.00076
Sc2 -0.04217 0.02070 0.02571
Sc3 0.00389 0.00211 0.00118
As1 0.01605 0.00373 0.00276
As2 0.00825 -0.00110 -0.00901
As3 -0.00251 -0.00691 -0.00534

F20 moved by 0.00462 0.01427 -0.00003
F1 -0.00030 0.00483 -0.00016
F2 -0.00273 0.00233 0.00266
F3 0.00031 0.00062 -0.00060
F4 -0.00316 0.00096 -0.00078
F5 0.00072 0.00018 0.00146
F6 -0.00079 0.01471 0.00289
F7 0.00134 -0.00618 -0.00413
F8 0.00102 0.00281 -0.00254
F9 -0.00344 0.00055 -0.00140
F10 0.00130 -0.00271 -0.00764
F11 0.00164 0.00198 -0.00023
F12 0.00289 -0.00301 0.00001
F13 0.00216 -0.01686 -0.00222
F14 -0.00091 0.00041 0.00282
F15 -0.00030 0.00108 0.00097
F16 0.00066 -0.00024 -0.00503
F17 -0.00407 0.00125 -0.00016
F18 -0.00051 -0.00769 0.00997
F19 0.00046 0.00781 -0.00017
F20 0.01475 -0.07169 -0.00405
F21 -0.01069 0.00210 -0.00222
F22 0.01073 0.02062 -0.00791
F23 0.00112 0.00196 0.00430
F24 0.00514 -0.00098 0.00113
F25 -0.00368 0.00207 -0.00053
F26 0.00177 0.00412 0.00294
F27 -0.00043 -0.00228 0.00416
F28 0.00337 0.00184 0.00003
F29 0.00403 -0.00142 -0.00472
F30 -0.00937 0.00363 0.00889
F31 -0.00074 -0.00097 -0.00157
F32 -0.00152 -0.00400 0.00151
Si1 0.00142 -0.00120 0.00047
Si2 0.00129 0.00983 0.00112
Sc1 0.00253 0.02674 -0.00402
Sc2 -0.00786 0.02767 0.01145
Sc3 -0.00660 -0.00964 0.00184
As1 -0.00245 -0.00539 0.00229
As2 0.00292 -0.00003 -0.00848
As3 -0.00198 -0.00582 -0.00234

F20 moved by -0.00462 -0.01427 0.00003
F1 0.00076 0.00724 -0.00105
F2 -0.00306 0.00282 0.00285
F3 -0.00178 -0.00140 -0.00086
F4 0.00388 -0.00150 0.00049
F5 0.00061 -0.00092 0.00042
F6 0.00047 -0.01421 -0.00268
F7 -0.00193 0.00642 0.00432
F8 0.00034 -0.00040 -0.00031
F9 0.00446 -0.00139 -0.00101
F10 0.00186 -0.00127 -0.00835
F11 -0.00169 -0.00148 -0.00021
F12 -0.00184 0.00386 -0.00236
F13 -0.00087 0.01567 0.00327
F14 -0.00081 0.00067 0.00324
F15 -0.00027 0.00055 0.00184
F16 0.00028 0.00010 -0.00024
F17 -0.00391 0.00289 0.00031
F18 -0.00098 -0.00575 -0.00067
F19 -0.00009 -0.00251 -0.00037
F20 -0.01343 0.06976 0.00339
F21 0.01117 -0.00263 0.00246
F22 -0.01093 -0.01996 0.00748
F23 -0.00220 -0.00600 -0.00719
F24 0.00412 -0.00177 0.00040
F25 -0.00296 0.00053 -0.00081
F26 0.00163 0.00346 0.00277
F27 -0.00041 -0.00245 0.00290
F28 0.00381 0.00412 0.00503
F29 0.00406 -0.00161 -0.00520
F30 0.00560 -0.00217 -0.00514
F31 -0.00038 -0.00100 -0.00309
F32 -0.00082 -0.00736 0.00071
Si1 0.00179 -0.00231 -0.00325
Si2 -0.00196 -0.00243 0.00131
Sc1 -0.00433 -0.03081 0.00664
Sc2 0.00678 -0.02551 -0.01101
Sc3 0.00665 0.00927 -0.00236
As1 0.00098 0.00506 0.00154
As2 -0.00454 0.00173 0.00188
As3 0.00003 0.00269 0.00297

F20 moved by 0.00473 0.00213 0.01407
F1 0.00022 0.00657 -0.00060
F2 -0.00321 0.00180 0.00468
F3 -0.00117 -0.00036 -0.00283
F4 -0.00424 0.00099 -0.00253
F5 0.00010 0.00045 -0.00183
F6 0.00055 0.00566 -0.00252
F7 -0.00430 -0.00529 -0.00169
F8 0.00077 0.00136 -0.00089
F9 0.00368 -0.00230 -0.00579
F10 0.00134 -0.00198 -0.00463
F11 0.00092 0.00097 -0.00166
F12 0.00551 0.00215 -0.00269
F13 0.01351 -0.01159 0.05359
F14 -0.00024 0.00009 0.00479
F15 -0.00019 -0.00013 0.00301
F16 0.00053 -0.00138 -0.00112
F17 -0.00272 0.00111 0.00219
F18 0.00037 -0.00355 0.01592
F19 0.00010 0.00130 -0.00184
F20 0.00016 -0.01016 -0.17369
F21 0.00379 -0.00100 0.00006
F22 -0.00140 0.00137 -0.00506
F23 0.00075 0.00198 0.00457
F24 0.00508 -0.00103 0.00197
F25 -0.00349 0.00169 0.00034
F26 0.00180 0.00412 0.00388
F27 -0.00074 -0.00271 0.00536
F28 0.00229 0.00157 0.00840
F29 0.00418 -0.00117 -0.00440
F30 -0.00464 0.00335 -0.00035
F31 -0.00092 -0.00066 -0.00190
F32 -0.00130 -0.00540 0.00111
Si1 0.00094 0.00189 -0.00899
Si2 -0.00151 0.00641 -0.01464
Sc1 0.01957 -0.02264 0.04404
Sc2 -0.03004 0.03431 0.07789
Sc3 -0.00250 -0.00099 0.00615
As1 -0.00227 -0.00136 0.01324
As2 0.00049 -0.00075 -0.00383
As3 -0.00173 -0.00472 -0.00767

F20 moved by -0.00473 -0.00213 -0.01407
F1 0.00024 0.00552 -0.00062
F2 -0.00257 0.00337 0.00081
F3 -0.00024 -0.00041 0.00135
F4 0.00508 -0.00156 0.00226
F5 0.00121 -0.00118 0.00364
F6 -0.00099 -0.00500 0.00286
F7 0.00366 0.00562 0.00199
F8 0.00059 0.00101 -0.00187
F9 -0.00258 0.00141 0.00336
F10 0.00181 -0.00200 -0.01132
F11 -0.00092 -0.00048 0.00124
F12 -0.00446 -0.00129 0.00035
F13 -0.01286 0.01098 -0.05538
F14 -0.00149 0.00101 0.00126
F15 -0.00038 0.00176 -0.00019
F16 0.00040 0.00128 -0.00407
F17 -0.00524 0.00301 -0.00201
F18 -0.00182 -0.00968 -0.00626
F19 0.00029 0.00397 0.00129
F20 -0.00080 0.01010 0.17707
F21 -0.00311 0.00043 0.00023
F22 0.00088 -0.00165 0.00495
F23 -0.00185 -0.00603 -0.00748
F24 0.00417 -0.00174 -0.00043
F25 -0.00316 0.00090 -0.00167
F26 0.00160 0.00345 0.00185
F27 -0.00010 -0.00203 0.00170
F28 0.00482 0.00432 -0.00321
F29 0.00392 -0.00185 -0.00553
F30 0.00097 -0.00191 0.00396
F31 -0.00021 -0.00130 -0.00277
F32 -0.00104 -0.00596 0.00108
Si1 0.00227 -0.00552 0.00620
Si2 0.00085 0.00104 0.01683
Sc1 -0.02138 0.01905 -0.04112
Sc2 0.03158 -0.03438 -0.07976
Sc3 0.00268 0.00054 -0.00673
As1 0.00058 0.00109 -0.00943
As2 -0.00216 0.00242 -0.00261
As3 -0.00021 0.00166 0.00822

F21 moved by 0.01500 0.00003 -0.00002
F1 -0.00162 0.00683 -0.00091
F2 -0.00101 0.00160 0.00142
F3 0.00069 -0.00007 0.00100
F4 -0.00216 0.00131 -0.00208
F5 -0.00365 0.00140 -0.01851
F6 -0.00217 -0.01874 -0.00180
F7 0.02002 0.02298 0.00081
F8 0.00587 -0.00837 0.01457
F9 -0.00266 0.00116 -0.00126
F10 0.00160 -0.00200 -0.00770
F11 0.00221 -0.00025 -0.00149
F12 -0.00577 -0.00692 0.00008
F13 0.01147 -0.01173 -0.00525
F14 -0.00141 0.00003 0.00108
F15 -0.00025 0.00128 -0.00053
F16 0.01382 0.00236 -0.01860
F17 -0.00365 0.00199 0.00029
F18 -0.00028 -0.00662 0.00503
F19 0.00881 0.02412 0.00661
F20 0.01245 -0.01559 0.00140
F21 -0.21716 0.03632 -0.00929
F22 0.04844 0.01670 -0.00556
F23 -0.00085 -0.00464 -0.00183
F24 0.00610 -0.00316 0.00199
F25 -0.00550 0.00091 0.00063
F26 0.00174 0.00377 0.00468
F27 -0.00059 -0.00290 0.00407
F28 0.00374 0.00292 0.00304
F29 0.00376 -0.00151 -0.00658
F30 -0.00941 0.00260 0.01632
F31 -0.00117 -0.00080 -0.00128
F32 -0.00318 -0.00556 0.00076
Si1 -0.00046 0.00090 0.01068
Si2 -0.00125 0.00380 -0.00030
Sc1 0.05135 -0.02227 0.02308
Sc2 -0.01237 0.00721 0.00449
Sc3 0.06649 -0.02970 -0.01275
As1 0.00075 -0.00481 0.00478
As2 0.01557 -0.00194 -0.00011
As3 0.00174 0.00739 -0.01094

F21 moved by -0.01500 -0.00003 0.00002
F1 0.00207 0.00522 -0.00029
F2 -0.00480 0.00356 0.00406
F3 -0.00214 -0.00068 -0.00252
F4 0.00295 -0.00188 0.00178
F5 0.00516 -0.00217 0.02053
F6 0.00195 0.01959 0.00211
F7 -0.02093 -0.02315 -0.00066
F8 -0.00455 0.01095 -0.01773
F9 0.00382 -0.00207 -0.00117
F10 0.00155 -0.00197 -0.00827
F11 -0.00230 0.00079 0.00110
F12 0.00680 0.00815 -0.00256
F13 -0.01025 0.01048 0.00567
F14 -0.00040 0.00105 0.00501
F15 -0.00034 0.00035 0.00334
F16 -0.01258 -0.00236 0.01291
F17 -0.00432 0.00215 -0.00013
F18 -0.00122 -0.00682 0.00425
F19 -0.00849 -0.01861 -0.00703
F20 -0.01155 0.01512 -0.00253
F21 0.22056 -0.03794 0.00383
F22 -0.04922 -0.01683 0.00549
F23 -0.00024 0.00049 -0.00122
F24 0.00314 0.00041 -0.00048
F25 -0.00102 0.00161 -0.00190
F26 0.00169 0.00380 0.00102
F27 -0.00023 -0.00185 0.00299
F28 0.00343 0.00303 0.00203
F29 0.00433 -0.00150 -0.00333
F30 0.00551 -0.00108 -0.01255
F31 0.00005 -0.00117 -0.00337
F32 0.00084 -0.00578 0.00145
Si1 0.00392 -0.00442 -0.01344
Si2 0.00059 0.00362 0.00260
Sc1 -0.04487 0.01466 -0.01642
Sc2 0.01092 -0.00496 -0.00382
Sc3 -0.07630 0.03254 0.01493
As1 -0.00235 0.00447 -0.00087
As2 -0.01722 0.00361 -0.00644
As3 -0.00391 -0.01043 0.01167

F21 moved by 0.00462 0.01427 -0.00003
F1 0.00012 0.00585 -0.00093
F2 -0.00262 0.00186 0.00250
F3 0.00060 0.00311 -0.00070
F4 0.00071 0.00200 -0.00035
F5 0.00049 -0.00229 -0.00124
F6 -0.00433 0.00477 0.00121
F7 0.01271 0.00688 -0.00032
F8 -0.00085 0.00034 -0.00129
F9 0.00096 0.00184 -0.00137
F10 0.00159 -0.00187 -0.00796
F11 0.00052 0.00289 -0.00010
F12 0.00155 0.02848 -0.01080
F13 -0.00079 -0.00025 0.00005
F14 -0.00165 -0.00023 0.00330
F15 -0.00035 0.00058 0.00090
F16 0.00622 -0.00126 -0.00848
F17 -0.00400 0.00217 0.00004
F18 -0.00072 -0.00666 0.00457
F19 0.01600 0.02696 0.00984
F20 0.00153 -0.00155 -0.00037
F21 -0.03201 -0.06019 0.00457
F22 -0.00249 -0.00169 0.00053
F23 -0.00060 -0.00117 -0.00102
F24 0.00459 -0.00125 0.00075
F25 -0.00449 0.00212 -0.00229
F26 0.00144 0.00364 0.00265
F27 -0.00056 -0.00202 0.00326
F28 0.00360 0.00307 0.00250
F29 0.00400 -0.00167 -0.00516
F30 -0.00226 -0.00062 0.00201
F31 -0.00061 -0.00111 -0.00237
F32 -0.00142 -0.00622 0.00125
Si1 0.00239 0.00179 0.00120
Si2 -0.00036 0.00334 0.00130
Sc1 0.00176 0.00875 0.00114
Sc2 -0.00261 -0.00721 0.00180
Sc3 0.00832 0.00838 -0.00228
As1 -0.00789 -0.02138 0.00266
As2 0.00048 0.00249 -0.00231
As3 0.00110 -0.00266 0.00134

F21 moved by -0.00462 -0.01427 0.00003
F1 0.00034 0.00625 -0.00029
F2 -0.00317 0.00330 0.00300
F3 -0.00199 -0.00390 -0.00069
F4 0.00002 -0.00254 0.00005
F5 0.00084 0.00157 0.00302
F6 0.00381 -0.00406 -0.00085
F7 -0.01370 -0.00667 0.00055
F8 0.00221 0.00201 -0.00147
F9 0.00006 -0.00270 -0.00104
F10 0.00157 -0.00211 -0.00803
F11 -0.00048 -0.00242 -0.00038
F12 -0.00039 -0.02861 0.00891
F13 0.00193 -0.00076 0.00058
F14 -0.00007 0.00131 0.00275
F15 -0.00022 0.00105 0.00191
F16 -0.00520 0.00109 0.00319
F17 -0.00397 0.00198 0.00011
F18 -0.00078 -0.00677 0.00467
F19 -0.01501 -0.02094 -0.00989
F20 -0.00089 0.00156 -0.00085
F21 0.03182 0.05995 -0.00448
F22 0.00214 0.00158 -0.00069
F23 -0.00051 -0.00293 -0.00196
F24 0.00466 -0.00152 0.00078
F25 -0.00217 0.00048 0.00092
F26 0.00196 0.00393 0.00307
F27 -0.00028 -0.00270 0.00379
F28 0.00358 0.00288 0.00255
F29 0.00409 -0.00135 -0.00478
F30 -0.00144 0.00209 0.00160
F31 -0.00051 -0.00085 -0.00230
F32 -0.00092 -0.00515 0.00095
Si1 0.00082 -0.00534 -0.00399
Si2 -0.00031 0.00404 0.00109
Sc1 -0.00341 -0.01376 0.00176
Sc2 0.00143 0.00918 -0.00128
Sc3 -0.00705 -0.00913 0.00138
As1 0.00633 0.02114 0.00124
As2 -0.00211 -0.00081 -0.00415
As3 -0.00300 -0.00039 -0.00072

F21 moved by 0.00473 0.00213 0.01407
F1 -0.00055 0.00550 0.00053
F2 -0.00308 0.00293 0.00302
F3 0.00027 0.00022 0.00027
F4 -0.00144 0.00083 -0.00291
F5 -0.00573 0.00047 0.00417
F6 -0.00153 -0.00234 -0.00215
F7 0.00990 0.00854 -0.00330
F8 0.00632 -0.00391 0.00278
F9 -0.00104 0.00066 -0.00189
F10 0.00152 -0.00192 -0.00663
F11 0.00173 0.00011 -0.00215
F12 -0.00197 -0.00891 -0.00205
F13 0.00246 -0.00416 -0.00504
F14 -0.00289 0.00065 0.00473
F15 -0.00065 0.00040 0.00224
F16 -0.00411 -0.00072 -0.00299
F17 -0.00394 0.00191 0.00085
F18 -0.00055 -0.00724 0.00574
F19 0.01115 0.02284 0.00365
F20 0.00584 -0.00742 -0.00036
F21 -0.07163 0.00760 -0.06604
F22 0.01467 0.00587 -0.00113
F23 -0.00074 -0.00434 -0.00333
F24 0.00508 -0.00236 0.00146
F25 -0.00177 -0.00131 0.00225
F26 0.00224 0.00380 0.00430
F27 -0.00030 -0.00349 0.00467
F28 0.00381 0.00284 0.00345
F29 0.00325 -0.00128 -0.00341
F30 -0.00179 0.00022 0.01511
F31 -0.00037 -0.00098 -0.00026
F32 -0.00177 -0.00494 0.00229
Si1 0.00587 -0.00173 -0.00425
Si2 -0.00068 0.00456 -0.00303
Sc1 0.05124 -0.01753 0.03697
Sc2 -0.00531 0.00134 0.00723
Sc3 -0.01519 0.00263 0.01859
As1 0.00005 -0.00532 0.00778
As2 0.00515 0.00000 -0.01470
As3 -0.00344 0.00598 -0.00641

F21 moved by -0.00473 -0.00213 -0.01407
F1 0.00099 0.00658 -0.00174
F2 -0.00271 0.00223 0.00249
F3 -0.00170 -0.00099 -0.00174
F4 0.00218 -0.00138 0.00262
F5 0.00691 -0.00120 -0.00230
F6 0.00113 0.00287 0.00245
F7 -0.01052 -0.00819 0.00362
F8 -0.00511 0.00639 -0.00558
F9 0.00211 -0.00154 -0.00053
F10 0.00164 -0.00206 -0.00936
F11 -0.00172 0.00038 0.00171
F12 0.00301 0.00980 -0.00038
F13 -0.00129 0.00306 0.00559
F14 0.00120 0.00043 0.00129
F15 0.00008 0.00124 0.00057
F16 0.00502 0.00061 -0.00216
F17 -0.00403 0.00223 -0.00070
F18 -0.00094 -0.00620 0.00351
F19 -0.01048 -0.01708 -0.00412
F20 -0.00511 0.00727 -0.00083
F21 0.06839 -0.00720 0.06594
F22 -0.01481 -0.00586 0.00095
F23 -0.00036 0.00025 0.00038
F24 0.00416 -0.00039 0.00007
F25 -0.00489 0.00395 -0.00363
F26 0.00115 0.00377 0.00142
F27 -0.00054 -0.00123 0.00238
F28 0.00337 0.00310 0.00160
F29 0.00485 -0.00173 -0.00652
F30 -0.00181 0.00120 -0.01101
F31 -0.00075 -0.00098 -0.00439
F32 -0.00059 -0.00641 -0.00009
Si1 -0.00270 -0.00187 0.00143
Si2 0.00000 0.00286 0.00541
Sc1 -0.04932 0.01114 -0.03332
Sc2 0.00401 0.00074 -0.00671
Sc3 0.01595 -0.00343 -0.01954
As1 -0.00163 0.00505 -0.00393
As2 -0.00663 0.00165 0.00815
As3 0.00153 -0.00908 0.00702

F22 moved by 0.01500 0.00003 -0.00002
F1 0.00252 0.00506 -0.00029
F2 -0.00414 0.00295 0.00365
F3 -0.00193 -0.00090 -0.00173
F4 0.00265 -0.00260 0.00224
F5 0.01724 -0.00409 0.02085
F6 0.00586 0.01785 0.00017
F7 0.00237 -0.02815 -0.00986
F8 0.00175 0.00785 -0.01586
F9 0.00373 -0.00260 -0.00139
F10 0.00154 -0.00194 -0.00837
F11 -0.00433 0.00104 0.00128
F12 0.00606 0.00788 -0.00134
F13 -0.00719 0.01062 0.00749
F14 -0.00018 0.00098 0.00407
F15 -0.00040 0.00058 0.00278
F16 0.00256 0.00037 0.00883
F17 -0.00433 0.00224 -0.00015
F18 -0.00132 -0.00655 0.00398
F19 0.01787 -0.02167 -0.00101
F20 -0.00852 0.01437 -0.00093
F21 0.04944 -0.01861 0.00215
F22 -0.22378 -0.02871 0.02277
F23 -0.00026 0.00021 -0.00116
F24 0.00358 0.00000 -0.00017
F25 -0.00142 0.00152 -0.00147
F26 0.00173 0.00376 0.00130
F27 -0.00024 -0.00195 0.00309
F28 0.00344 0.00316 0.00202
F29 0.00455 -0.00157 -0.00342
F30 0.01138 -0.00148 -0.01212
F31 0.00023 -0.00117 -0.00349
F32 0.00140 -0.00539 0.00152
Si1 0.00269 -0.00343 -0.00853
Si2 0.00066 0.00314 0.00293
Sc1 0.05336 0.03275 0.00359
Sc2 0.01052 -0.00493 -0.00349
Sc3 0.07343 0.01441 -0.02099
As1 0.00166 0.00934 -0.00082
As2 -0.02036 0.00411 -0.00708
As3 -0.00379 -0.00849 0.00901

F22 moved by -0.01500 -0.00003 0.00002
F1 -0.00207 0.00699 -0.00089
F2 -0.00165 0.00222 0.00186
F3 0.00057 0.00003 0.00030
F4 -0.00186 0.00203 -0.00254
F5 -0.01571 0.00329 -0.01859
F6 -0.00623 -0.01682 0.00017
F7 -0.00319 0.02811 0.00995
F8 -0.00049 -0.00537 0.01284
F9 -0.00265 0.00172 -0.00100
F10 0.00162 -0.00203 -0.00764
F11 0.00444 -0.00083 -0.00170
F12 -0.00512 -0.00736 -0.00099
F13 0.00856 -0.01180 -0.00702
F14 -0.00152 0.00012 0.00199
F15 -0.00017 0.00105 0.00004
F16 -0.00153 -0.00045 -0.01406
F17 -0.00366 0.00192 0.00029
F18 -0.00017 -0.00684 0.00521
F19 -0.01800 0.02767 0.00052
F20 0.00944 -0.01430 -0.00022
F21 -0.04837 0.01789 -0.00195
F22 0.22079 0.03213 -0.01865
F23 -0.00085 -0.00431 -0.00184
F24 0.00565 -0.00274 0.00169
F25 -0.00521 0.00107 0.00012
F26 0.00167 0.00381 0.00440
F27 -0.00060 -0.00278 0.00396
F28 0.00375 0.00280 0.00303
F29 0.00352 -0.00145 -0.00648
F30 -0.01517 0.00298 0.01605
F31 -0.00134 -0.00080 -0.00114
F32 -0.00374 -0.00593 0.00071
Si1 0.00049 -0.00019 0.00566
Si2 -0.00134 0.00419 -0.00048
Sc1 -0.06172 -0.04257 -0.00148
Sc2 -0.01176 0.00670 0.00394
Sc3 -0.06328 -0.01392 0.01728
As1 -0.00366 -0.00917 0.00466
As2 0.01874 -0.00245 0.00030
As3 0.00187 0.00537 -0.00827

F22 moved by 0.00462 0.01427 -0.00003
F1 0.00145 0.00571 -0.00057
F2 -0.00326 0.00228 0.00342
F3 -0.00247 0.00199 -0.00062
F4 -0.00127 0.00099 -0.00009
F5 0.00731 -0.00336 0.00914
F6 0.00524 0.01153 -0.00115
F7 -0.01298 0.00121 0.00515
F8 0.00257 0.00438 -0.00976
F9 -0.00010 0.00074 -0.00148
F10 0.00157 -0.00187 -0.00830
F11 -0.00624 0.01523 -0.00235
F12 0.00409 0.00844 -0.00126
F13 -0.00219 0.00818 0.00635
F14 -0.00060 0.00037 0.00361
F15 -0.00030 0.00051 0.00199
F16 0.00076 -0.00177 0.00118
F17 -0.00422 0.00230 -0.00017
F18 -0.00101 -0.00662 0.00376
F19 -0.00685 0.00154 -0.00012
F20 -0.00073 0.02369 -0.00264
F21 0.03120 -0.01260 0.00233
F22 -0.09505 -0.09498 -0.00137
F23 -0.00008 0.00047 -0.00011
F24 0.00444 -0.00058 0.00015
F25 -0.00229 0.00157 -0.00111
F26 0.00173 0.00373 0.00194
F27 -0.00024 -0.00201 0.00335
F28 0.00371 0.00335 0.00208
F29 0.00433 -0.00169 -0.00421
F30 0.00602 -0.00154 -0.00761
F31 -0.00010 -0.00121 -0.00305
F32 -0.00004 -0.00637 0.00130
Si1 0.00175 -0.00057 -0.00495
Si2 0.00006 0.00281 0.00313
Sc1 0.05412 0.04719 0.00625
Sc2 0.00625 -0.01544 -0.00370
Sc3 0.00920 0.01675 -0.00125
As1 0.00871 -0.01165 -0.00054
As2 -0.01111 0.00364 -0.00372
As3 -0.00334 -0.00640 0.00503

F22 moved by -0.00462 -0.01427 0.00003
F1 -0.00100 0.00638 -0.00064
F2 -0.00253 0.00289 0.00208
F3 0.00102 -0.00277 -0.00082
F4 0.00200 -0.00154 -0.00020
F5 -0.00610 0.00261 -0.00735
F6 -0.00556 -0.01086 0.00143
F7 0.01246 -0.00073 -0.00496
F8 -0.00122 -0.00202 0.00696
F9 0.00118 -0.00164 -0.00094
F10 0.00159 -0.00210 -0.00770
F11 0.00610 -0.01431 0.00175
F12 -0.00308 -0.00769 -0.00108
F13 0.00341 -0.00940 -0.00590
F14 -0.00112 0.00072 0.00245
F15 -0.00027 0.00112 0.00084
F16 0.00024 0.00168 -0.00632
F17 -0.00376 0.00185 0.00032
F18 -0.00047 -0.00679 0.00547
F19 0.00730 0.00360 -0.00043
F20 0.00136 -0.02459 0.00163
F21 -0.03084 0.01223 -0.00214
F22 0.09926 0.09761 0.00222
F23 -0.00103 -0.00459 -0.00290
F24 0.00481 -0.00219 0.00138
F25 -0.00435 0.00102 -0.00023
F26 0.00167 0.00383 0.00377
F27 -0.00060 -0.00272 0.00370
F28 0.00348 0.00260 0.00298
F29 0.00376 -0.00133 -0.00572
F30 -0.00979 0.00305 0.01145
F31 -0.00102 -0.00076 -0.00160
F32 -0.00232 -0.00499 0.00090
Si1 0.00145 -0.00304 0.00213
Si2 -0.00075 0.00455 -0.00075
Sc1 -0.06021 -0.05463 -0.00363
Sc2 -0.00771 0.01737 0.00432
Sc3 -0.00811 -0.01742 0.00043
As1 -0.01018 0.01161 0.00435
As2 0.00959 -0.00199 -0.00283
As3 0.00142 0.00338 -0.00439

F22 moved by 0.00473 0.00213 0.01407
F1 0.00092 0.00508 0.00010
F2 -0.00339 0.00321 0.00422
F3 -0.00234 0.00140 -0.00261
F4 0.00042 0.00004 -0.00056
F5 0.01200 -0.00220 0.00847
F6 0.00228 0.00507 -0.00185
F7 -0.00832 0.00453 -0.00160
F8 -0.00143 0.00076 -0.00193
F9 0.00087 -0.00046 -0.00233
F10 0.00144 -0.00221 -0.00671
F11 -0.00037 -0.00118 -0.00191
F12 0.00297 0.00452 -0.00235
F13 -0.00077 0.00598 0.00179
F14 -0.00011 0.00142 0.00450
F15 -0.00031 0.00036 0.00365
F16 0.00636 0.00084 0.01191
F17 -0.00381 0.00155 0.00065
F18 -0.00113 -0.00851 0.00634
F19 0.00239 -0.00246 -0.00401
F20 -0.00308 0.00015 -0.00464
F21 0.01282 -0.00473 0.00139
F22 -0.05413 -0.03030 -0.03845
F23 -0.00069 -0.00164 -0.00143
F24 0.00433 -0.00134 0.00111
F25 -0.00294 0.00098 -0.00017
F26 0.00174 0.00392 0.00341
F27 -0.00053 -0.00269 0.00421
F28 0.00346 0.00266 0.00291
F29 0.00416 -0.00144 -0.00346
F30 0.00064 -0.00104 -0.00337
F31 -0.00021 -0.00109 -0.00198
F32 -0.00019 -0.00518 0.00180
Si1 0.00133 -0.00478 -0.01144
Si2 0.00010 0.00635 -0.00221
Sc1 0.04244 0.02494 0.02043
Sc2 0.00142 -0.00532 0.00488
Sc3 -0.01109 0.00453 0.01451
As1 0.00168 -0.00299 0.00843
As2 -0.00787 0.00224 -0.00951
As3 -0.00105 -0.00098 -0.00218

F22 moved by -0.00473 -0.00213 -0.01407
F1 -0.00046 0.00699 -0.00131
F2 -0.00239 0.00194 0.00128
F3 0.00089 -0.00216 0.00112
F4 0.00033 -0.00060 0.00027
F5 -0.01043 0.00143 -0.00653
F6 -0.00270 -0.00446 0.00213
F7 0.00774 -0.00412 0.00194
F8 0.00281 0.00163 -0.00084
F9 0.00020 -0.00043 -0.00010
F10 0.00172 -0.00176 -0.00927
F11 0.00040 0.00160 0.00149
F12 -0.00193 -0.00374 -0.00002
F13 0.00192 -0.00716 -0.00122
F14 -0.00163 -0.00035 0.00155
F15 -0.00026 0.00127 -0.00086
F16 -0.00570 -0.00095 -0.01766
F17 -0.00416 0.00259 -0.00050
F18 -0.00037 -0.00495 0.00292
F19 -0.00191 0.00768 0.00350
F20 0.00381 -0.00013 0.00340
F21 -0.01240 0.00425 -0.00109
F22 0.05584 0.03100 0.03761
F23 -0.00042 -0.00245 -0.00153
F24 0.00492 -0.00142 0.00042
F25 -0.00371 0.00161 -0.00116
F26 0.00166 0.00365 0.00231
F27 -0.00031 -0.00204 0.00286
F28 0.00372 0.00328 0.00214
F29 0.00393 -0.00158 -0.00646
F30 -0.00433 0.00252 0.00707
F31 -0.00091 -0.00088 -0.00268
F32 -0.00215 -0.00616 0.00041
Si1 0.00186 0.00127 0.00872
Si2 -0.00077 0.00108 0.00457
Sc1 -0.04456 -0.03089 -0.01654
Sc2 -0.00271 0.00730 -0.00438
Sc3 0.01043 -0.00506 -0.01472
As1 -0.00326 0.00283 -0.00451
As2 0.00622 -0.00056 0.00293
As3 -0.00087 -0.00208 0.00274

F23 moved by 0.01500 0.00003 -0.00002
F1 0.00018 0.00603 -0.00027
F2 -0.00313 0.00294 0.00255
F3 -0.00031 -0.00056 -0.00065
F4 0.01436 -0.00014 0.01103
F5 0.00068 -0.00032 0.00112
F6 -0.00336 -0.00161 -0.00028
F7 0.00074 0.00399 0.00068
F8 0.00099 0.01621 -0.00638
F9 0.00068 -0.00039 0.00025
F10 0.00245 -0.00239 -0.00761
F11 0.00330 -0.00075 -0.00139
F12 0.00179 0.00139 -0.00065
F13 0.00184 -0.00834 -0.00585
F14 -0.00056 0.00016 0.00282
F15 0.00055 0.00162 0.00126
F16 0.00102 0.00005 -0.00318
F17 -0.00339 0.00180 0.00103
F18 -0.00061 -0.00699 0.00510
F19 0.00069 0.00138 0.00022
F20 -0.00328 0.00289 0.00155
F21 0.00000 -0.00022 0.00003
F22 0.00008 0.00035 -0.00037
F23 -0.08662 -0.01834 -0.03347
F24 0.03464 0.01614 0.02768
F25 0.00091 -0.02164 -0.01406
F26 -0.00072 0.00654 0.00439
F27 -0.00710 -0.00246 0.00200
F28 0.00383 0.00301 0.00296
F29 0.00384 -0.00151 -0.00458
F30 -0.00217 0.00088 0.00237
F31 -0.00053 -0.00103 -0.00203
F32 -0.00123 -0.00569 0.00141
Si1 -0.00019 -0.00251 -0.00044
Si2 -0.00216 0.00464 -0.00105
Sc1 -0.00056 -0.00330 0.00349
Sc2 0.00768 0.00104 0.00175
Sc3 0.00180 -0.00244 0.00416
As1 -0.00729 0.00222 -0.00316
As2 -0.00035 0.00089 -0.00517
As3 0.04159 0.00644 0.01276

F23 moved by -0.01500 -0.00003 0.00002
F1 0.00028 0.00604 -0.00093
F2 -0.00266 0.00221 0.00295
F3 -0.00112 -0.00022 -0.00081
F4 -0.01313 -0.00037 -0.01094
F5 0.00064 -0.00041 0.00073
F6 0.00295 0.00228 0.00051
F7 -0.00134 -0.00364 -0.00043
F8 0.00043 -0.01396 0.00361
F9 0.00038 -0.00049 -0.00265
F10 0.00070 -0.00158 -0.00839
F11 -0.00330 0.00123 0.00097
F12 -0.00071 -0.00055 -0.00169
F13 -0.00067 0.00739 0.00648
F14 -0.00117 0.00093 0.00324
F15 -0.00113 0.00001 0.00155
F16 -0.00009 -0.00018 -0.00206
F17 -0.00459 0.00234 -0.00089
F18 -0.00089 -0.00645 0.00415
F19 -0.00031 0.00388 -0.00076
F20 0.00393 -0.00295 -0.00276
F21 0.00061 -0.00033 0.00024
F22 -0.00052 -0.00046 0.00024
F23 0.08603 0.01533 0.03186
F24 -0.02668 -0.01947 -0.02721
F25 -0.00756 0.02390 0.01258
F26 0.00417 0.00106 0.00134
F27 0.00629 -0.00218 0.00525
F28 0.00335 0.00293 0.00210
F29 0.00425 -0.00151 -0.00535
F30 -0.00153 0.00059 0.00133
F31 -0.00059 -0.00094 -0.00263
F32 -0.00111 -0.00567 0.00080
Si1 0.00343 -0.00106 -0.00233
Si2 0.00150 0.00277 0.00343
Sc1 -0.00027 -0.00191 -0.00017
Sc2 -0.00894 0.00071 -0.00188
Sc3 -0.00168 0.00193 -0.00471
As1 0.00568 -0.00243 0.00690
As2 -0.00127 0.00079 -0.00140
As3 -0.04332 -0.00961 -0.01225

F23 moved by 0.00462 0.01427 -0.00003
F1 0.00008 0.00569 0.00066
F2 -0.00431 0.00654 0.00098
F3 0.00010 -0.00095 0.00014
F4 0.00960 -0.00262 0.00559
F5 0.00083 -0.00024 0.00159
F6 -0.00227 -0.00735 -0.00527
F7 0.00483 0.01192 0.00087
F8 0.01262 0.03647 -0.01538
F9 0.00407 -0.00188 0.00102
F10 0.00215 -0.00279 -0.00681
F11 0.00203 -0.00107 -0.00093
F12 0.00092 0.00057 -0.00051
F13 -0.01308 0.01626 0.00787
F14 -0.00218 0.00221 0.00203
F15 -0.00132 0.00321 0.00103
F16 0.00012 0.00210 -0.00546
F17 -0.00326 0.00157 0.00169
F18 -0.00064 -0.00734 0.00612
F19 0.00048 0.00097 0.00014
F20 -0.00776 0.00712 0.00552
F21 -0.00223 0.00141 -0.00165
F22 0.00201 0.00191 -0.00074
F23 -0.04184 -0.14711 -0.10350
F24 0.02668 0.00410 0.01834
F25 -0.02087 0.02600 0.01669
F26 0.00363 0.00923 0.00765
F27 -0.00218 -0.00708 0.00771
F28 0.00357 0.00274 0.00398
F29 0.00363 -0.00147 -0.00408
F30 -0.00398 0.00138 0.00517
F31 -0.00027 -0.00121 -0.00113
F32 -0.00129 -0.00553 0.00205
Si1 0.00674 -0.01147 0.00371
Si2 -0.00146 0.00593 -0.00458
Sc1 0.00457 -0.01201 -0.00012
Sc2 0.00824 0.00949 0.01214
Sc3 0.00067 -0.00792 0.01350
As1 -0.00738 0.00450 -0.00248
As2 0.00053 0.00113 -0.00954
As3 0.01828 0.05554 0.03599

F23 moved by -0.00462 -0.01427 0.00003
F1 0.00038 0.00638 -0.00186
F2 -0.00151 -0.00132 0.00448
F3 -0.00152 0.00017 -0.00160
F4 -0.00884 0.00200 -0.00589
F5 0.00050 -0.00049 0.00029
F6 0.00187 0.00808 0.00547
F7 -0.00540 -0.01153 -0.00056
F8 -0.01190 -0.03567 0.01290
F9 -0.00295 0.00096 -0.00343
F10 0.00100 -0.00119 -0.00918
F11 -0.00201 0.00155 0.00047
F12 0.00014 0.00022 -0.00184
F13 0.01396 -0.01715 -0.00712
F14 0.00044 -0.00114 0.00402
F15 0.00075 -0.00157 0.00176
F16 0.00081 -0.00222 0.00022
F17 -0.00471 0.00257 -0.00154
F18 -0.00085 -0.00611 0.00314
F19 -0.00010 0.00432 -0.00069
F20 0.00837 -0.00713 -0.00670
F21 0.00285 -0.00195 0.00193
F22 -0.00246 -0.00200 0.00062
F23 0.04298 0.14919 0.10587
F24 -0.01787 -0.00664 -0.01709
F25 0.01489 -0.02381 -0.01842
F26 -0.00022 -0.00162 -0.00194
F27 0.00138 0.00253 -0.00038
F28 0.00361 0.00320 0.00108
F29 0.00446 -0.00155 -0.00585
F30 0.00027 0.00009 -0.00145
F31 -0.00085 -0.00076 -0.00352
F32 -0.00106 -0.00582 0.00016
Si1 -0.00349 0.00790 -0.00646
Si2 0.00080 0.00148 0.00694
Sc1 -0.00535 0.00677 0.00339
Sc2 -0.00932 -0.00707 -0.01060
Sc3 -0.00064 0.00728 -0.01424
As1 0.00576 -0.00469 0.00637
As2 -0.00216 0.00057 0.00294
As3 -0.02195 -0.06383 -0.04165

F23 moved by 0.00473 0.00213 0.01407
F1 0.00024 0.00469 0.00252
F2 -0.00289 0.00330 0.00053
F3 0.00052 -0.00106 0.00133
F4 0.01697 -0.00137 0.00832
F5 0.00243 -0.00143 0.00568
F6 -0.00498 -0.01949 0.01517
F7 0.00636 0.01416 -0.00106
F8 0.00329 0.01597 -0.02206
F9 0.00645 -0.00234 0.00230
F10 0.00181 -0.00295 -0.00543
F11 0.00130 -0.00102 -0.00048
F12 0.00142 0.00129 -0.00007
F13 -0.01246 0.01533 0.00061
F14 -0.00185 0.00183 0.00122
F15 -0.00066 0.00340 0.00067
F16 0.00028 0.00178 -0.00836
F17 -0.00281 0.00152 0.00296
F18 -0.00070 -0.00802 0.00762
F19 0.00083 0.00045 0.00050
F20 -0.01308 0.01123 0.00935
F21 -0.00045 0.00056 -0.00202
F22 0.00051 0.00164 -0.00051
F23 -0.05979 -0.11989 -0.22077
F24 0.04260 0.01671 0.02011
F25 -0.01821 0.02479 0.00257
F26 0.00403 0.01339 0.00647
F27 -0.00156 0.00700 0.04572
F28 0.00321 0.00284 0.00551
F29 0.00336 -0.00182 -0.00248
F30 -0.00526 0.00160 0.00793
F31 0.00036 -0.00191 0.00077
F32 -0.00112 -0.00603 0.00347
Si1 0.00428 -0.00911 0.00854
Si2 -0.00115 0.00688 -0.01024
Sc1 0.00600 -0.01330 0.00101
Sc2 0.01611 0.01955 0.05960
Sc3 0.00167 0.00121 0.01102
As1 -0.01002 0.00477 -0.00596
As2 -0.00045 0.00412 -0.01959
As3 0.01346 0.00972 0.06754

F23 moved by -0.00473 -0.00213 -0.01407
F1 0.00022 0.00741 -0.00371
F2 -0.00285 0.00181 0.00498
F3 -0.00193 0.00026 -0.00279
F4 -0.01576 0.00081 -0.00850
F5 -0.00110 0.00069 -0.00381
F6 0.00440 0.01958 -0.01450
F7 -0.00680 -0.01350 0.00120
F8 -0.00176 -0.01313 0.01914
F9 -0.00519 0.00138 -0.00467
F10 0.00134 -0.00102 -0.01050
F11 -0.00125 0.00148 0.00000
F12 -0.00034 -0.00047 -0.00229
F13 0.01347 -0.01635 -0.00029
F14 0.00012 -0.00074 0.00483
F15 0.00008 -0.00178 0.00215
F16 0.00066 -0.00189 0.00306
F17 -0.00517 0.00262 -0.00278
F18 -0.00080 -0.00542 0.00167
F19 -0.00044 0.00481 -0.00106
F20 0.01335 -0.01099 -0.01030
F21 0.00105 -0.00109 0.00225
F22 -0.00095 -0.00171 0.00035
F23 0.06107 0.12104 0.22029
F24 -0.03468 -0.01983 -0.01890
F25 0.01170 -0.02205 -0.00350
F26 -0.00060 -0.00586 -0.00071
F27 0.00095 -0.01189 -0.04052
F28 0.00397 0.00310 -0.00041
F29 0.00472 -0.00119 -0.00740
F30 0.00153 -0.00011 -0.00419
F31 -0.00146 -0.00005 -0.00539
F32 -0.00122 -0.00534 -0.00124
Si1 -0.00109 0.00557 -0.01128
Si2 0.00047 0.00052 0.01244
Sc1 -0.00670 0.00793 0.00245
Sc2 -0.01636 -0.01433 -0.05248
Sc3 -0.00154 -0.00178 -0.01125
As1 0.00825 -0.00488 0.00988
As2 -0.00117 -0.00247 0.01287
As3 -0.01812 -0.02118 -0.07503

F24 moved by 0.01500 0.00003 -0.00002
F1 -0.00011 0.00653 -0.00099
F2 -0.00471 0.00396 0.00261
F3 -0.00052 -0.00045 -0.00160
F4 0.00269 -0.00067 0.00048
F5 0.00093 -0.00043 0.00190
F6 -0.00054 -0.00009 0.00135
F7 -0.00011 0.00026 0.00052
F8 0.00358 -0.01209 0.01209
F9 0.00119 -0.00067 -0.00106
F10 0.00807 -0.00461 -0.00320
F11 0.00164 -0.00032 -0.00295
F12 0.00078 -0.00017 -0.00146
F13 -0.00131 0.00054 -0.00047
F14 -0.00061 0.00030 0.00270
F15 0.00350 0.00650 0.00290
F16 0.00125 0.00172 -0.00430
F17 -0.00295 0.00173 0.00439
F18 -0.00033 -0.00756 0.00586
F19 0.00073 0.00287 -0.00055
F20 -0.00091 0.00091 0.00015
F21 0.00178 -0.00079 0.00021
F22 -0.00125 0.00009 -0.00006
F23 0.03070 0.01186 0.02795
F24 -0.41798 0.13348 0.01316
F25 0.00294 -0.00250 0.00195
F26 0.00552 -0.00647 -0.00054
F27 0.02606 -0.00155 -0.01067
F28 0.00562 0.00346 0.00329
F29 0.00309 -0.00112 -0.00412
F30 -0.00156 0.00074 0.00143
F31 -0.00094 -0.00059 -0.00308
F32 -0.00146 -0.00550 0.00110
Si1 0.00145 -0.00891 0.00039
Si2 -0.00706 0.00531 -0.00739
Sc1 -0.00049 -0.00301 0.00344
Sc2 0.00113 -0.00381 -0.00836
Sc3 0.00014 0.00088 -0.00509
As1 -0.00484 0.00124 0.00483
As2 0.00098 -0.00075 -0.00290
As3 0.34388 -0.12031 -0.03391

F24 moved by -0.01500 -0.00003 0.00002
F1 0.00056 0.00556 -0.00023
F2 -0.00107 0.00119 0.00289
F3 -0.00091 -0.00033 0.00014
F4 -0.00193 0.00012 -0.00075
F5 0.00039 -0.00030 -0.00005
F6 0.00011 0.00072 -0.00103
F7 -0.00049 0.00008 -0.00029
F8 -0.00244 0.01428 -0.01472
F9 -0.00011 -0.00022 -0.00135
F10 -0.00513 0.00078 -0.01296
F11 -0.00161 0.00080 0.00252
F12 0.00029 0.00098 -0.00089
F13 0.00245 -0.00160 0.00105
F14 -0.00111 0.00076 0.00336
F15 -0.00415 -0.00501 -0.00015
F16 -0.00032 -0.00188 -0.00092
F17 -0.00496 0.00240 -0.00423
F18 -0.00115 -0.00588 0.00337
F19 -0.00035 0.00241 0.00001
F20 0.00157 -0.00097 -0.00136
F21 -0.00117 0.00024 0.00007
F22 0.00081 -0.00020 -0.00008
F23 -0.03064 -0.01523 -0.02970
F24 0.39675 -0.12334 -0.00957
F25 -0.00964 0.00507 -0.00328
F26 -0.00230 0.01380 0.00610
F27 -0.02592 -0.00290 0.01686
F28 0.00157 0.00248 0.00175
F29 0.00500 -0.00190 -0.00580
F30 -0.00214 0.00073 0.00227
F31 -0.00018 -0.00137 -0.00159
F32 -0.00089 -0.00585 0.00110
Si1 0.00173 0.00545 -0.00317
Si2 0.00629 0.00211 0.00984
Sc1 -0.00034 -0.00219 -0.00013
Sc2 -0.00231 0.00578 0.00880
Sc3 -0.00001 -0.00137 0.00456
As1 0.00321 -0.00145 -0.00102
As2 -0.00259 0.00241 -0.00365
As3 -0.31682 0.10384 0.03225

F24 moved by 0.00462 0.01427 -0.00003
F1 0.00024 0.00670 -0.00092
F2 -0.00254 0.00438 0.00265
F3 -0.00067 -0.00050 -0.00063
F4 0.00133 -0.00040 0.00071
F5 0.00011 -0.00002 -0.00038
F6 -0.00081 -0.00197 0.00042
F7 0.00057 0.00248 -0.00007
F8 -0.01676 0.01819 -0.02555
F9 0.00074 -0.00055 -0.00093
F10 0.00083 -0.00197 -0.00886
F11 0.00013 -0.00014 -0.00014
F12 0.00063 0.00058 -0.00107
F13 0.00008 0.00121 0.00110
F14 -0.00054 0.00200 0.00287
F15 0.00379 0.00478 0.00287
F16 0.00134 0.00116 -0.00337
F17 -0.00393 0.00111 0.00011
F18 -0.00069 -0.00650 0.00438
F19 0.00016 0.00209 -0.00022
F20 -0.00030 0.00073 0.00000
F21 -0.00094 0.00025 -0.00037
F22 0.00076 0.00037 -0.00052
F23 0.02598 0.00195 0.02034
F24 0.00200 -0.07966 -0.00211
F25 -0.00477 -0.00221 -0.00091
F26 -0.01935 0.01858 0.01575
F27 0.01967 -0.00830 -0.00834
F28 0.00392 0.00277 0.00223
F29 0.00418 -0.00104 -0.00516
F30 -0.00194 0.00094 0.00188
F31 -0.00038 -0.00031 -0.00234
F32 -0.00108 -0.00525 0.00115
Si1 -0.00173 -0.00900 -0.00028
Si2 -0.00067 0.00438 0.00272
Sc1 0.00002 -0.00473 0.00188
Sc2 -0.00121 -0.00209 -0.00637
Sc3 0.00134 -0.00162 0.00665
As1 -0.00139 0.00078 0.00083
As2 -0.00100 -0.00162 -0.00230
As3 -0.00704 0.05242 0.00235

F24 moved by -0.00462 -0.01427 0.00003
F1 0.00022 0.00538 -0.00028
F2 -0.00323 0.00078 0.00285
F3 -0.00076 -0.00028 -0.00083
F4 -0.00059 -0.00015 -0.00100
F5 0.00121 -0.00071 0.00222
F6 0.00039 0.00262 -0.00012
F7 -0.00117 -0.00215 0.00030
F8 0.01848 -0.01595 0.02312
F9 0.00034 -0.00034 -0.00148
F10 0.00230 -0.00201 -0.00716
F11 -0.00014 0.00063 -0.00029
F12 0.00043 0.00023 -0.00128
F13 0.00110 -0.00227 -0.00049
F14 -0.00119 -0.00090 0.00319
F15 -0.00452 -0.00327 -0.00014
F16 -0.00043 -0.00131 -0.00184
F17 -0.00403 0.00303 0.00005
F18 -0.00080 -0.00694 0.00486
F19 0.00022 0.00319 -0.00033
F20 0.00099 -0.00081 -0.00122
F21 0.00155 -0.00080 0.00065
F22 -0.00120 -0.00048 0.00039
F23 -0.02670 -0.00618 -0.02302
F24 0.00833 0.07644 0.00332
F25 -0.00193 0.00483 -0.00045
F26 0.02316 -0.01129 -0.01041
F27 -0.02036 0.00346 0.01519
F28 0.00325 0.00317 0.00282
F29 0.00392 -0.00198 -0.00477
F30 -0.00176 0.00052 0.00182
F31 -0.00074 -0.00166 -0.00231
F32 -0.00126 -0.00610 0.00105
Si1 0.00496 0.00545 -0.00252
Si2 0.00002 0.00304 -0.00027
Sc1 -0.00084 -0.00048 0.00141
Sc2 -0.00004 0.00412 0.00694
Sc3 -0.00121 0.00114 -0.00719
As1 -0.00019 -0.00101 0.00299
As2 -0.00064 0.00330 -0.00425
As3 0.00292 -0.05426 -0.00149

F24 moved by 0.00473 0.00213 0.01407
F1 0.00015 0.00563 0.00020
F2 -0.00322 0.00329 0.00156
F3 -0.00057 -0.00044 0.00053
F4 0.00154 -0.00040 0.00081
F5 0.00188 -0.00082 0.00406
F6 -0.00007 -0.00007 0.00170
F7 -0.00009 0.00013 0.00062
F8 0.01503 -0.02514 0.01463
F9 0.00088 -0.00049 -0.00030
F10 0.00481 -0.00370 -0.00671
F11 -0.00152 0.00060 0.00212
F12 0.00055 0.00074 -0.00064
F13 -0.00051 0.00116 0.00054
F14 -0.00083 0.00077 0.00200
F15 0.00268 0.00479 0.00099
F16 0.00034 0.00000 -0.00466
F17 -0.00030 0.00079 0.00684
F18 -0.00035 -0.00775 0.00561
F19 0.00005 0.00236 0.00022
F20 -0.00068 0.00088 0.00101
F21 0.00168 -0.00073 0.00045
F22 -0.00123 -0.00028 0.00056
F23 0.03806 0.01163 0.01924
F24 -0.09498 0.01534 -0.07177
F25 -0.00323 0.00023 -0.00426
F26 -0.01340 0.02077 0.00523
F27 -0.01442 -0.00581 0.00234
F28 0.00449 0.00301 0.00333
F29 0.00375 -0.00152 -0.00415
F30 -0.00277 0.00096 0.00391
F31 -0.00023 -0.00105 -0.00151
F32 -0.00107 -0.00537 0.00193
Si1 0.00136 -0.00490 0.00487
Si2 -0.00517 0.00677 -0.00197
Sc1 0.00028 -0.00341 -0.00007
Sc2 -0.00074 -0.00374 -0.00868
Sc3 -0.00120 0.00237 -0.00806
As1 -0.00012 -0.00039 -0.00188
As2 -0.00106 0.00107 -0.00886
As3 0.07025 -0.01724 0.03821

F24 moved by -0.00473 -0.00213 -0.01407
F1 0.00032 0.00645 -0.00140
F2 -0.00256 0.00187 0.00394
F3 -0.00086 -0.00034 -0.00198
F4 -0.00078 -0.00015 -0.00109
F5 -0.00056 0.00009 -0.00221
F6 -0.00035 0.00070 -0.00139
F7 -0.00051 0.00020 -0.00039
F8 -0.01345 0.02688 -0.01725
F9 0.00020 -0.00041 -0.00212
F10 -0.00178 -0.00021 -0.00934
F11 0.00149 -0.00010 -0.00248
F12 0.00051 0.00008 -0.00171
F13 0.00167 -0.00221 0.00005
F14 -0.00089 0.00032 0.00406
F15 -0.00334 -0.00326 0.00180
F16 0.00060 -0.00012 -0.00057
F17 -0.00779 0.00338 -0.00702
F18 -0.00115 -0.00567 0.00363
F19 0.00033 0.00292 -0.00077
F20 0.00135 -0.00095 -0.00222
F21 -0.00107 0.00017 -0.00017
F22 0.00078 0.00017 -0.00069
F23 -0.03786 -0.01523 -0.02170
F24 0.10440 -0.01805 0.07366
F25 -0.00348 0.00238 0.00287
F26 0.01687 -0.01334 0.00055
F27 0.01346 0.00113 0.00483
F28 0.00266 0.00293 0.00173
F29 0.00435 -0.00150 -0.00578
F30 -0.00094 0.00051 -0.00020
F31 -0.00088 -0.00092 -0.00314
F32 -0.00127 -0.00599 0.00028
Si1 0.00183 0.00137 -0.00767
Si2 0.00458 0.00062 0.00434
Sc1 -0.00111 -0.00180 0.00337
Sc2 -0.00049 0.00573 0.00917
Sc3 0.00133 -0.00284 0.00749
As1 -0.00147 0.00017 0.00571
As2 -0.00059 0.00062 0.00228
As3 -0.07350 0.01442 -0.03841

F25 moved by 0.01500 0.00003 -0.00002
F1 0.00033 0.00549 -0.00017
F2 0.00067 0.00090 0.00275
F3 -0.00057 -0.00033 -0.00048
F4 0.00048 0.00060 0.00173
F5 0.00024 -0.00022 -0.00005
F6 -0.00099 -0.00002 -0.00077
F7 -0.00059 0.00115 -0.00021
F8 0.03107 0.01092 -0.03029
F9 -0.00031 -0.00004 -0.00062
F10 0.00251 -0.00133 -0.00990
F11 0.00113 0.00006 -0.00037
F12 0.00077 0.00040 -0.00086
F13 0.00227 -0.00284 0.00029
F14 0.00251 -0.00587 0.00236
F15 0.01206 -0.00366 -0.00360
F16 0.00830 -0.00422 0.00194
F17 -0.00251 0.00168 -0.00023
F18 -0.00054 -0.00655 0.00394
F19 0.00052 0.00296 0.00035
F20 0.00117 -0.00069 -0.00097
F21 -0.00194 -0.00075 0.00259
F22 0.00167 0.00042 -0.00036
F23 0.00377 -0.02206 -0.01566
F24 0.01095 -0.00491 -0.00067
F25 -0.36386 0.11652 -0.04985
F26 0.02718 0.00713 0.01903
F27 0.00259 -0.01123 0.00923
F28 0.00360 0.00336 0.00170
F29 0.00498 -0.00208 -0.00581
F30 -0.00236 0.00081 0.00275
F31 -0.00035 -0.00103 -0.00172
F32 -0.00087 -0.00544 0.00128
Si1 -0.01887 0.01159 -0.00114
Si2 -0.00290 0.00287 0.00548
Sc1 -0.00269 -0.00058 -0.00197
Sc2 0.00130 0.00291 0.00545
Sc3 0.00588 -0.00374 0.00825
As1 -0.00277 -0.00097 -0.00126
As2 -0.00193 0.00163 -0.00409
As3 0.27818 -0.09284 0.06196

F25 moved by -0.01500 -0.00003 0.00002
F1 0.00013 0.00658 -0.00103
F2 -0.00644 0.00422 0.00275
F3 -0.00086 -0.00044 -0.00098
F4 0.00026 -0.00114 -0.00202
F5 0.00109 -0.00052 0.00192
F6 0.00059 0.00069 0.00108
F7 -0.00001 -0.00085 0.00044
F8 -0.03096 -0.00906 0.02873
F9 0.00139 -0.00085 -0.00180
F10 0.00065 -0.00263 -0.00611
F11 -0.00114 0.00044 -0.00006
F12 0.00029 0.00042 -0.00150
F13 -0.00110 0.00175 0.00031
F14 -0.00428 0.00682 0.00368
F15 -0.01222 0.00515 0.00614
F16 -0.00711 0.00394 -0.00699
F17 -0.00546 0.00247 0.00038
F18 -0.00096 -0.00688 0.00530
F19 -0.00015 0.00233 -0.00090
F20 -0.00049 0.00060 -0.00025
F21 0.00253 0.00022 -0.00236
F22 -0.00212 -0.00053 0.00024
F23 -0.00469 0.01828 0.01287
F24 -0.00162 0.00216 0.00220
F25 0.38432 -0.12527 0.05440
F26 -0.02460 0.00004 -0.01419
F27 -0.00318 0.00659 -0.00228
F28 0.00357 0.00259 0.00335
F29 0.00311 -0.00095 -0.00412
F30 -0.00134 0.00066 0.00095
F31 -0.00077 -0.00095 -0.00293
F32 -0.00147 -0.00593 0.00093
Si1 0.02191 -0.01486 -0.00160
Si2 0.00225 0.00452 -0.00309
Sc1 0.00192 -0.00460 0.00523
Sc2 -0.00254 -0.00084 -0.00486
Sc3 -0.00588 0.00328 -0.00887
As1 0.00120 0.00072 0.00509
As2 0.00030 0.00008 -0.00247
As3 -0.30604 0.10172 -0.06757

F25 moved by 0.00462 0.01427 -0.00003
F1 0.00022 0.00689 -0.00107
F2 -0.00318 0.00346 0.00266
F3 -0.00066 -0.00049 -0.00069
F4 0.00154 -0.00014 0.00125
F5 0.00031 -0.00008 -0.00002
F6 -0.00080 -0.00194 0.00053
F7 0.00060 0.00245 -0.00011
F8 0.02130 0.00026 -0.01817
F9 0.00078 -0.00054 -0.00076
F10 0.00243 -0.00150 -0.00885
F11 0.00033 -0.00004 -0.00020
F12 0.00083 0.00090 -0.00110
F13 -0.00071 0.00164 0.00081
F14 -0.00441 0.00435 0.00343
F15 -0.00055 -0.00013 0.00164
F16 -0.00020 0.00007 -0.00337
F17 -0.00378 0.00171 -0.00005
F18 -0.00062 -0.00634 0.00436
F19 0.00019 0.00191 -0.00018
F20 -0.00040 0.00085 -0.00015
F21 -0.00073 0.00050 -0.00178
F22 0.00058 0.00030 -0.00058
F23 -0.02118 0.02388 0.02052
F24 0.00298 -0.00483 0.00080
F25 -0.00364 -0.07925 0.00046
F26 0.02408 0.00055 0.01746
F27 -0.01843 0.00822 -0.01209
F28 0.00392 0.00290 0.00221
F29 0.00387 -0.00107 -0.00486
F30 -0.00186 0.00092 0.00169
F31 -0.00045 -0.00030 -0.00241
F32 -0.00114 -0.00536 0.00121
Si1 0.00444 -0.00205 -0.00102
Si2 -0.00173 0.00339 0.00276
Sc1 0.00061 -0.00439 0.00255
Sc2 -0.00115 -0.00289 -0.00729
Sc3 0.00042 -0.00102 0.00618
As1 -0.00218 0.00063 0.00036
As2 -0.00061 -0.00176 -0.00258
As3 -0.00096 0.04833 -0.00354

F25 moved by -0.00462 -0.01427 0.00003
F1 0.00024 0.00519 -0.00013
F2 -0.00259 0.00170 0.00283
F3 -0.00077 -0.00029 -0.00077
F4 -0.00078 -0.00040 -0.00152
F5 0.00100 -0.00065 0.00187
F6 0.00038 0.00258 -0.00022
F7 -0.00120 -0.00212 0.00034
F8 -0.02014 0.00232 0.01549
F9 0.00029 -0.00035 -0.00165
F10 0.00074 -0.00247 -0.00716
F11 -0.00034 0.00053 -0.00024
F12 0.00023 -0.00009 -0.00125
F13 0.00188 -0.00271 -0.00022
F14 0.00278 -0.00340 0.00261
F15 -0.00001 0.00176 0.00116
F16 0.00117 -0.00021 -0.00185
F17 -0.00419 0.00243 0.00020
F18 -0.00088 -0.00710 0.00489
F19 0.00020 0.00338 -0.00036
F20 0.00108 -0.00093 -0.00107
F21 0.00133 -0.00106 0.00209
F22 -0.00102 -0.00040 0.00045
F23 0.01951 -0.02755 -0.02305
F24 0.00632 0.00204 0.00072
F25 -0.00381 0.08215 -0.00226
F26 -0.02095 0.00710 -0.01205
F27 0.01733 -0.01283 0.01877
F28 0.00325 0.00305 0.00284
F29 0.00423 -0.00196 -0.00507
F30 -0.00185 0.00054 0.00201
F31 -0.00066 -0.00167 -0.00225
F32 -0.00120 -0.00599 0.00100
Si1 -0.00135 -0.00141 -0.00174
Si2 0.00106 0.00401 -0.00037
Sc1 -0.00145 -0.00080 0.00073
Sc2 -0.00010 0.00491 0.00782
Sc3 -0.00027 0.00053 -0.00670
As1 0.00059 -0.00085 0.00346
As2 -0.00102 0.00344 -0.00399
As3 0.00100 -0.05245 0.00467

F25 moved by 0.00473 0.00213 0.01407
F1 0.00033 0.00536 0.00062
F2 -0.00152 0.00232 0.00140
F3 -0.00031 -0.00044 0.00050
F4 0.00144 0.00047 0.00193
F5 0.00155 -0.00072 0.00350
F6 -0.00069 0.00028 0.00112
F7 -0.00040 0.00036 0.00025
F8 -0.01265 -0.00203 -0.00403
F9 0.00053 -0.00028 -0.00004
F10 0.00154 -0.00210 -0.00876
F11 0.00023 0.00029 0.00026
F12 0.00074 0.00039 -0.00047
F13 0.00023 -0.00004 0.00054
F14 -0.00060 -0.00063 0.00145
F15 0.00050 0.00113 -0.00090
F16 0.00445 -0.00263 -0.00271
F17 -0.00318 0.00162 0.00031
F18 -0.00074 -0.00704 0.00500
F19 0.00053 0.00289 0.00054
F20 0.00004 0.00019 0.00046
F21 0.00074 -0.00228 0.00340
F22 -0.00033 -0.00006 0.00055
F23 -0.01502 0.01772 0.00180
F24 0.00853 -0.00387 -0.00384
F25 -0.15070 0.03775 -0.09127
F26 0.03617 0.00890 0.01446
F27 0.01404 -0.02286 0.01078
F28 0.00320 0.00275 0.00286
F29 0.00431 -0.00178 -0.00452
F30 -0.00302 0.00097 0.00447
F31 -0.00009 -0.00118 -0.00097
F32 -0.00088 -0.00538 0.00209
Si1 -0.00602 0.00289 0.00570
Si2 -0.00040 0.00489 0.00121
Sc1 -0.00172 -0.00164 -0.00202
Sc2 0.00010 -0.00196 -0.00384
Sc3 0.00306 0.00128 -0.00446
As1 -0.00281 -0.00071 -0.00345
As2 -0.00197 0.00173 -0.00985
As3 0.12085 -0.03656 0.07596

F25 moved by -0.00473 -0.00213 -0.01407
F1 0.00013 0.00672 -0.00183
F2 -0.00427 0.00283 0.00410
F3 -0.00112 -0.00034 -0.00197
F4 -0.00068 -0.00098 -0.00217
F5 -0.00025 -0.00001 -0.00166
F6 0.00027 0.00037 -0.00082
F7 -0.00021 -0.00004 -0.00003
F8 0.01420 0.00446 0.00093
F9 0.00054 -0.00060 -0.00238
F10 0.00161 -0.00188 -0.00723
F11 -0.00023 0.00020 -0.00070
F12 0.00032 0.00042 -0.00188
F13 0.00096 -0.00104 0.00005
F14 -0.00115 0.00171 0.00459
F15 -0.00109 0.00051 0.00369
F16 -0.00339 0.00243 -0.00248
F17 -0.00479 0.00252 -0.00016
F18 -0.00076 -0.00640 0.00425
F19 -0.00014 0.00241 -0.00108
F20 0.00065 -0.00028 -0.00169
F21 -0.00013 0.00167 -0.00304
F22 -0.00010 -0.00004 -0.00069
F23 0.01383 -0.02182 -0.00502
F24 0.00073 0.00111 0.00539
F25 0.14892 -0.03739 0.08968
F26 -0.03400 -0.00173 -0.00923
F27 -0.01509 0.01875 -0.00393
F28 0.00397 0.00319 0.00219
F29 0.00378 -0.00124 -0.00540
F30 -0.00068 0.00049 -0.00078
F31 -0.00103 -0.00079 -0.00370
F32 -0.00146 -0.00598 0.00011
Si1 0.00915 -0.00632 -0.00840
Si2 -0.00026 0.00251 0.00117
Sc1 0.00086 -0.00353 0.00531
Sc2 -0.00131 0.00398 0.00445
Sc3 -0.00285 -0.00177 0.00397
As1 0.00120 0.00047 0.00726
As2 0.00036 -0.00004 0.00330
As3 -0.12644 0.03545 -0.07419

F26 moved by 0.01500 0.00003 -0.00002
F1 0.00020 0.00642 -0.00069
F2 0.00101 0.00627 0.00077
F3 -0.00071 -0.00040 -0.00075
F4 0.00078 -0.00016 0.00042
F5 0.00076 -0.00024 0.00124
F6 -0.00043 0.00012 0.00035
F7 -0.00035 0.00040 0.00009
F8 -0.00548 0.00132 -0.00612
F9 0.00044 -0.00039 -0.00093
F10 0.00254 -0.00211 -0.00824
F11 0.00037 0.00016 -0.00048
F12 0.00064 0.00039 -0.00112
F13 0.00046 -0.00040 0.00002
F14 0.00065 0.00024 0.00274
F15 0.00486 0.00134 0.00043
F16 0.00178 -0.00052 -0.00337
F17 -0.00221 0.00059 0.00097
F18 -0.00039 -0.00701 0.00472
F19 0.00031 0.00265 -0.00013
F20 0.00023 0.00007 -0.00048
F21 0.00032 -0.00055 0.00075
F22 -0.00019 -0.00003 -0.00004
F23 -0.00302 0.00076 0.00136
F24 0.00854 -0.02487 -0.01301
F25 0.02304 0.01684 0.02617
F26 -0.09161 -0.07352 -0.06016
F27 -0.00318 0.01314 0.00542
F28 0.00454 0.00319 0.00246
F29 0.00405 -0.00121 -0.00478
F30 -0.00204 0.00092 0.00224
F31 -0.00042 -0.00011 -0.00219
F32 -0.00101 -0.00504 0.00151
Si1 -0.00794 -0.00223 0.00210
Si2 -0.00405 0.00478 0.00108
Sc1 -0.00101 -0.00234 0.00135
Sc2 -0.00011 -0.00004 -0.00089
Sc3 0.00114 -0.00015 -0.00061
As1 -0.00163 -0.00008 0.00132
As2 -0.00092 -0.00141 -0.00414
As3 0.07006 0.06319 0.05067

F26 moved by -0.01500 -0.00003 0.00002
F1 0.00026 0.00566 -0.00052
F2 -0.00688 -0.00124 0.00480
F3 -0.00072 -0.00038 -0.00072
F4 -0.00003 -0.00039 -0.00071
F5 0.00054 -0.00049 0.00058
F6 0.00001 0.00052 -0.00005
F7 -0.00025 -0.00007 0.00014
F8 0.00684 0.00105 0.00302
F9 0.00063 -0.00050 -0.00149
F10 0.00061 -0.00187 -0.00774
F11 -0.00037 0.00033 0.00004
F12 0.00042 0.00042 -0.00123
F13 0.00071 -0.00067 0.00058
F14 -0.00239 0.00083 0.00333
F15 -0.00562 0.00028 0.00240
F16 -0.00085 0.00039 -0.00184
F17 -0.00578 0.00358 -0.00084
F18 -0.00110 -0.00642 0.00453
F19 0.00007 0.00264 -0.00042
F20 0.00045 -0.00015 -0.00074
F21 0.00028 0.00000 -0.00048
F22 -0.00025 -0.00007 -0.00010
F23 0.00187 -0.00489 -0.00439
F24 0.00070 0.02240 0.01467
F25 -0.02873 -0.01380 -0.02655
F26 0.09587 0.08047 0.06507
F27 0.00220 -0.01776 0.00156
F28 0.00264 0.00275 0.00259
F29 0.00403 -0.00182 -0.00515
F30 -0.00166 0.00054 0.00144
F31 -0.00071 -0.00188 -0.00249
F32 -0.00135 -0.00633 0.00068
Si1 0.01122 -0.00127 -0.00496
Si2 0.00339 0.00261 0.00128
Sc1 0.00018 -0.00287 0.00196
Sc2 -0.00114 0.00207 0.00144
Sc3 -0.00099 -0.00035 0.00013
As1 0.00003 -0.00014 0.00254
As2 -0.00067 0.00313 -0.00236
As3 -0.07341 -0.06633 -0.04999

F26 moved by 0.00462 0.01427 -0.00003
F1 0.00053 0.00744 -0.00070
F2 0.00368 0.00740 -0.00039
F3 -0.00065 -0.00053 -0.00003
F4 0.00075 -0.00018 0.00073
F5 0.00111 -0.00004 0.00187
F6 -0.00038 -0.00043 0.00072
F7 -0.00002 0.00088 -0.00014
F8 -0.00049 -0.00437 -0.00548
F9 0.00063 -0.00049 -0.00069
F10 0.00190 -0.00145 -0.00918
F11 -0.00035 0.00029 0.00053
F12 0.00062 0.00066 -0.00088
F13 0.00032 0.00057 0.00026
F14 -0.00014 0.00057 0.00240
F15 0.00297 -0.00011 0.00042
F16 0.00145 -0.00111 -0.00403
F17 -0.00418 0.00172 -0.00069
F18 -0.00067 -0.00598 0.00432
F19 0.00011 0.00228 0.00013
F20 -0.00006 0.00044 -0.00018
F21 0.00029 -0.00050 0.00036
F22 -0.00023 -0.00008 0.00009
F23 0.00130 0.00340 0.00760
F24 -0.00404 0.00950 0.01444
F25 0.00814 0.00153 0.01245
F26 -0.10287 -0.31480 -0.20622
F27 0.01210 0.02995 0.00873
F28 0.00414 0.00291 0.00201
F29 0.00436 -0.00062 -0.00474
F30 -0.00229 0.00130 0.00300
F31 0.00059 0.00186 -0.00120
F32 -0.00053 -0.00430 0.00213
Si1 -0.00738 -0.00005 0.00383
Si2 -0.00152 0.00277 0.00380
Sc1 -0.00031 -0.00323 0.00085
Sc2 -0.00084 -0.00162 -0.00329
Sc3 0.00031 0.00087 -0.00097
As1 -0.00074 0.00008 -0.00105
As2 -0.00307 -0.00543 -0.00611
As3 0.08551 0.26888 0.17534

F26 moved by -0.00462 -0.01427 0.00003
F1 -0.00008 0.00463 -0.00053
F2 -0.00970 -0.00241 0.00602
F3 -0.00078 -0.00025 -0.00143
F4 0.00000 -0.00037 -0.00102
F5 0.00020 -0.00069 -0.00005
F6 -0.00004 0.00107 -0.00042
F7 -0.00058 -0.00054 0.00038
F8 0.00182 0.00669 0.00234
F9 0.00044 -0.00041 -0.00172
F10 0.00127 -0.00253 -0.00682
F11 0.00034 0.00020 -0.00097
F12 0.00043 0.00015 -0.00147
F13 0.00084 -0.00163 0.00035
F14 -0.00160 0.00052 0.00366
F15 -0.00357 0.00178 0.00238
F16 -0.00052 0.00100 -0.00119
F17 -0.00377 0.00239 0.00084
F18 -0.00082 -0.00747 0.00493
F19 0.00027 0.00301 -0.00068
F20 0.00075 -0.00053 -0.00104
F21 0.00031 -0.00004 -0.00009
F22 -0.00020 -0.00002 -0.00023
F23 -0.00241 -0.00751 -0.01052
F24 0.01283 -0.01208 -0.01261
F25 -0.01449 0.00084 -0.01357
F26 0.10067 0.30471 0.19502
F27 -0.01227 -0.03301 -0.00173
F28 0.00305 0.00302 0.00303
F29 0.00373 -0.00239 -0.00520
F30 -0.00140 0.00016 0.00067
F31 -0.00174 -0.00389 -0.00353
F32 -0.00182 -0.00705 0.00004
Si1 0.01069 -0.00361 -0.00664
Si2 0.00079 0.00469 -0.00140
Sc1 -0.00052 -0.00198 0.00246
Sc2 -0.00041 0.00365 0.00381
Sc3 -0.00017 -0.00138 0.00049
As1 -0.00085 -0.00030 0.00488
As2 0.00150 0.00711 -0.00032
As3 -0.08215 -0.25554 -0.15812

F26 moved by 0.00473 0.00213 0.01407
F1 0.00051 0.00615 0.00010
F2 -0.00137 0.00328 0.00046
F3 -0.00039 -0.00055 0.00100
F4 0.00084 -0.00018 0.00103
F5 0.00257 -0.00061 0.00537
F6 0.00025 0.00143 0.00178
F7 -0.00061 -0.00098 0.00053
F8 -0.00088 0.00305 0.03736
F9 0.00081 -0.00048 -0.00003
F10 0.00185 -0.00195 -0.00977
F11 -0.00081 0.00060 0.00105
F12 0.00051 0.00035 -0.00041
F13 0.00023 0.00015 0.00052
F14 -0.00023 0.00033 0.00184
F15 0.00282 0.00081 -0.00103
F16 0.00113 -0.00122 -0.00424
F17 -0.00164 -0.00007 0.00030
F18 -0.00049 -0.00694 0.00480
F19 0.00022 0.00280 0.00061
F20 -0.00014 0.00027 0.00060
F21 0.00204 -0.00115 0.00131
F22 -0.00168 -0.00049 0.00107
F23 0.00047 0.00380 0.00307
F24 0.00120 0.00780 0.00024
F25 0.02152 0.01520 0.01376
F26 -0.10016 -0.25159 -0.25231
F27 -0.00291 -0.00299 -0.00195
F28 0.00402 0.00271 0.00238
F29 0.00459 -0.00111 -0.00467
F30 -0.00311 0.00136 0.00479
F31 0.00060 0.00093 -0.00067
F32 -0.00023 -0.00389 0.00274
Si1 -0.00463 -0.00026 0.00691
Si2 -0.00288 0.00526 0.00369
Sc1 -0.00012 -0.00228 -0.00180
Sc2 -0.00061 -0.00123 -0.00358
Sc3 -0.00146 0.00373 -0.01213
As1 -0.00082 -0.00034 -0.00410
As2 -0.00411 -0.00314 -0.01044
As3 0.08314 0.22142 0.20984

F26 moved by -0.00473 -0.00213 -0.01407
F1 -0.00006 0.00592 -0.00130
F2 -0.00436 0.00191 0.00503
F3 -0.00104 -0.00022 -0.00247
F4 -0.00010 -0.00037 -0.00133
F5 -0.00125 -0.00013 -0.00349
F6 -0.00065 -0.00075 -0.00146
F7 0.00000 0.00128 -0.00031
F8 0.00203 -0.00063 -0.03843
F9 0.00027 -0.00041 -0.00239
F10 0.00130 -0.00202 -0.00620
F11 0.00080 -0.00011 -0.00149
F12 0.00055 0.00046 -0.00195
F13 0.00094 -0.00122 0.00005
F14 -0.00150 0.00074 0.00421
F15 -0.00339 0.00082 0.00386
F16 -0.00018 0.00108 -0.00101
F17 -0.00637 0.00425 -0.00015
F18 -0.00101 -0.00650 0.00445
F19 0.00016 0.00249 -0.00116
F20 0.00082 -0.00036 -0.00182
F21 -0.00141 0.00059 -0.00104
F22 0.00121 0.00037 -0.00120
F23 -0.00161 -0.00791 -0.00611
F24 0.00788 -0.01052 0.00110
F25 -0.02698 -0.01224 -0.01467
F26 0.09834 0.24099 0.24592
F27 0.00196 -0.00196 0.00884
F28 0.00315 0.00323 0.00268
F29 0.00349 -0.00192 -0.00524
F30 -0.00059 0.00010 -0.00111
F31 -0.00173 -0.00296 -0.00400
F32 -0.00214 -0.00750 -0.00057
Si1 0.00777 -0.00326 -0.00968
Si2 0.00224 0.00214 -0.00137
Sc1 -0.00071 -0.00290 0.00513
Sc2 -0.00063 0.00323 0.00417
Sc3 0.00155 -0.00414 0.01146
As1 -0.00077 0.00010 0.00797
As2 0.00251 0.00489 0.00386
As3 -0.08046 -0.20658 -0.19875

F27 moved by 0.01500 0.00003 -0.00002
F1 -0.00032 0.00620 -0.00031
F2 -0.00267 0.00280 0.00275
F3 -0.00078 -0.00039 -0.00122
F4 0.00064 -0.00030 -0.00004
F5 0.00037 -0.00013 0.00031
F6 -0.00038 0.00021 -0.00002
F7 -0.00033 0.00039 0.00005
F8 -0.00159 0.00393 -0.00545
F9 0.00043 -0.00043 -0.00126
F10 0.00555 -0.00151 -0.00857
F11 0.00066 0.00003 -0.00100
F12 0.00060 0.00024 -0.00136
F13 0.00049 -0.00076 -0.00007
F14 -0.00043 0.00001 0.00303
F15 0.00082 0.00106 0.00165
F16 0.00115 0.00008 -0.00259
F17 -0.00100 0.00144 0.00116
F18 -0.00012 -0.00657 0.00439
F19 0.00033 0.00269 -0.00039
F20 0.00046 -0.00010 -0.00099
F21 0.00012 -0.00036 0.00034
F22 -0.00004 0.00007 -0.00027
F23 -0.00723 -0.00178 -0.00083
F24 0.03003 0.01105 -0.02426
F25 -0.00041 -0.01844 0.01686
F26 -0.00092 0.01744 -0.00093
F27 -0.10652 -0.08477 0.09699
F28 0.00732 0.00327 0.00020
F29 0.00368 -0.00134 -0.00471
F30 -0.00164 0.00079 0.00124
F31 -0.00056 0.00117 -0.00380
F32 -0.00128 -0.00522 0.00096
Si1 -0.00133 -0.00160 -0.00154
Si2 -0.00782 0.00370 0.00209
Sc1 -0.00093 -0.00240 0.00248
Sc2 -0.00018 0.00121 0.00078
Sc3 0.00102 -0.00087 0.00131
As1 -0.00181 0.00023 0.00316
As2 0.00057 -0.00152 -0.00142
As3 0.08410 0.07042 -0.07870

F27 moved by -0.01500 -0.00003 0.00002
F1 0.00077 0.00588 -0.00089
F2 -0.00311 0.00236 0.00275
F3 -0.00066 -0.00039 -0.00025
F4 0.00009 -0.00025 -0.00026
F5 0.00094 -0.00060 0.00152
F6 -0.00003 0.00044 0.00032
F7 -0.00028 -0.00008 0.00018
F8 0.00298 -0.00152 0.00261
F9 0.00064 -0.00046 -0.00117
F10 -0.00227 -0.00243 -0.00745
F11 -0.00066 0.00046 0.00057
F12 0.00045 0.00057 -0.00099
F13 0.00069 -0.00032 0.00065
F14 -0.00130 0.00108 0.00303
F15 -0.00140 0.00056 0.00117
F16 -0.00022 -0.00021 -0.00264
F17 -0.00701 0.00269 -0.00105
F18 -0.00137 -0.00685 0.00484
F19 0.00005 0.00259 -0.00016
F20 0.00023 0.00001 -0.00024
F21 0.00049 -0.00019 -0.00007
F22 -0.00041 -0.00018 0.00013
F23 0.00616 -0.00233 -0.00247
F24 -0.02187 -0.01415 0.02674
F25 -0.00627 0.02086 -0.01806
F26 0.00447 -0.00999 0.00659
F27 0.10503 0.08157 -0.09172
F28 -0.00005 0.00266 0.00476
F29 0.00440 -0.00168 -0.00522
F30 -0.00205 0.00068 0.00243
F31 -0.00057 -0.00309 -0.00089
F32 -0.00106 -0.00613 0.00124
Si1 0.00456 -0.00196 -0.00126
Si2 0.00709 0.00368 0.00033
Sc1 0.00010 -0.00280 0.00085
Sc2 -0.00106 0.00085 -0.00017
Sc3 -0.00090 0.00038 -0.00185
As1 0.00024 -0.00045 0.00070
As2 -0.00215 0.00314 -0.00506
As3 -0.08462 -0.07442 0.08047

F27 moved by 0.00462 0.01427 -0.00003
F1 -0.00029 0.00829 -0.00455
F2 -0.00313 0.00558 0.00321
F3 -0.00078 -0.00053 -0.00129
F4 0.00058 -0.00048 -0.00039
F5 -0.00024 0.00044 -0.00138
F6 -0.00042 -0.00051 -0.00015
F7 0.00003 0.00108 -0.00011
F8 0.00212 0.00442 -0.01040
F9 0.00060 -0.00061 -0.00155
F10 0.00440 -0.00199 -0.00815
F11 0.00047 -0.00005 -0.00088
F12 0.00056 0.00021 -0.00155
F13 0.00034 -0.00025 0.00014
F14 -0.00153 0.00167 0.00340
F15 -0.00022 0.00169 0.00180
F16 -0.00002 0.00096 -0.00279
F17 -0.00297 0.00111 0.00039
F18 -0.00044 -0.00644 0.00421
F19 0.00022 0.00245 -0.00061
F20 0.00034 0.00003 -0.00108
F21 -0.00026 0.00020 -0.00085
F22 0.00023 0.00022 -0.00063
F23 -0.00272 -0.00674 0.00883
F24 0.01320 -0.00346 -0.00985
F25 -0.01079 0.00849 -0.01539
F26 0.01515 0.03386 -0.00764
F27 -0.10873 -0.24767 0.21390
F28 0.00531 0.00237 0.00152
F29 0.00369 -0.00013 -0.00552
F30 -0.00090 0.00096 -0.00004
F31 0.00073 0.00438 -0.00590
F32 -0.00111 -0.00437 0.00064
Si1 0.00364 -0.00777 -0.00261
Si2 -0.00471 0.00462 0.00256
Sc1 -0.00033 -0.00351 0.00411
Sc2 -0.00065 0.00108 -0.00014
Sc3 0.00032 -0.00165 0.00506
As1 -0.00141 0.00096 0.00398
As2 -0.00047 -0.00642 0.00313
As3 0.09022 0.20748 -0.17339

F27 moved by -0.00462 -0.01427 0.00003
F1 0.00072 0.00376 0.00328
F2 -0.00269 -0.00037 0.00232
F3 -0.00065 -0.00025 -0.00017
F4 0.00016 -0.00007 0.00010
F5 0.00155 -0.00117 0.00321
F6 0.00001 0.00118 0.00045
F7 -0.00064 -0.00077 0.00034
F8 -0.00076 -0.00200 0.00763
F9 0.00047 -0.00028 -0.00087
F10 -0.00119 -0.00200 -0.00785
F11 -0.00047 0.00054 0.00045
F12 0.00049 0.00059 -0.00081
F13 0.00083 -0.00083 0.00045
F14 -0.00020 -0.00058 0.00267
F15 -0.00037 -0.00003 0.00101
F16 0.00095 -0.00108 -0.00243
F17 -0.00498 0.00302 -0.00024
F18 -0.00106 -0.00701 0.00503
F19 0.00016 0.00284 0.00006
F20 0.00036 -0.00013 -0.00015
F21 0.00087 -0.00075 0.00113
F22 -0.00068 -0.00032 0.00049
F23 0.00161 0.00259 -0.01217
F24 -0.00411 0.00095 0.01148
F25 0.00449 -0.00594 0.01433
F26 -0.01246 -0.02797 0.01361
F27 0.11353 0.25385 -0.22224
F28 0.00186 0.00354 0.00353
F29 0.00439 -0.00287 -0.00442
F30 -0.00279 0.00050 0.00371
F31 -0.00179 -0.00615 0.00109
F32 -0.00124 -0.00697 0.00155
Si1 -0.00035 0.00416 -0.00021
Si2 0.00398 0.00285 -0.00016
Sc1 -0.00050 -0.00169 -0.00080
Sc2 -0.00059 0.00099 0.00075
Sc3 -0.00020 0.00116 -0.00562
As1 -0.00018 -0.00118 -0.00013
As2 -0.00111 0.00807 -0.00954
As3 -0.09736 -0.22020 0.18917

F27 moved by 0.00473 0.00213 0.01407
F1 0.00078 0.00134 0.00645
F2 -0.00257 0.00266 0.00180
F3 -0.00034 -0.00046 0.00072
F4 0.00166 -0.00033 0.00139
F5 0.00206 -0.00129 0.00427
F6 -0.00052 -0.00119 0.00202
F7 0.00028 0.00128 0.00059
F8 -0.00146 -0.00178 0.00056
F9 0.00113 -0.00049 0.00011
F10 0.00192 -0.00218 -0.00986
F11 -0.00040 0.00036 0.00075
F12 0.00060 0.00058 -0.00035
F13 -0.00061 0.00130 0.00118
F14 -0.00043 -0.00014 0.00216
F15 0.00028 0.00084 0.00006
F16 0.00099 -0.00057 -0.00315
F17 -0.00172 0.00164 0.00037
F18 -0.00071 -0.00744 0.00494
F19 0.00031 0.00256 0.00051
F20 -0.00095 0.00102 0.00134
F21 0.00068 -0.00065 0.00108
F22 -0.00051 -0.00002 0.00061
F23 -0.00424 0.00201 0.04424
F24 0.00004 -0.00570 -0.00359
F25 0.00192 -0.02020 0.01000
F26 0.00486 0.01671 -0.00645
F27 0.04399 0.12681 -0.21076
F28 0.00144 0.00267 0.00376
F29 0.00445 -0.00248 -0.00475
F30 -0.00356 0.00075 0.00486
F31 -0.00091 -0.00303 -0.00084
F32 -0.00102 -0.00585 0.00189
Si1 -0.00097 0.00013 0.00287
Si2 -0.00020 0.00614 0.00301
Sc1 0.00040 -0.00346 -0.00217
Sc2 -0.00115 -0.00447 -0.01020
Sc3 0.00026 0.00138 -0.00477
As1 -0.00184 -0.00033 -0.00385
As2 -0.00111 0.00604 -0.00975
As3 -0.04280 -0.11416 0.16900

F27 moved by -0.00473 -0.00213 -0.01407
F1 -0.00036 0.01090 -0.00796
F2 -0.00320 0.00250 0.00370
F3 -0.00109 -0.00032 -0.00219
F4 -0.00090 -0.00022 -0.00168
F5 -0.00075 0.00057 -0.00244
F6 0.00010 0.00180 -0.00169
F7 -0.00087 -0.00093 -0.00037
F8 0.00281 0.00421 -0.00348
F9 -0.00004 -0.00041 -0.00253
F10 0.00123 -0.00179 -0.00610
F11 0.00039 0.00013 -0.00120
F12 0.00046 0.00023 -0.00200
F13 0.00176 -0.00234 -0.00060
F14 -0.00129 0.00122 0.00389
F15 -0.00084 0.00080 0.00275
F16 -0.00005 0.00045 -0.00211
F17 -0.00632 0.00250 -0.00023
F18 -0.00079 -0.00599 0.00432
F19 0.00007 0.00273 -0.00106
F20 0.00161 -0.00108 -0.00255
F21 -0.00007 0.00010 -0.00081
F22 0.00007 -0.00009 -0.00075
F23 0.00295 -0.00589 -0.04523
F24 0.00927 0.00302 0.00489
F25 -0.00829 0.02220 -0.01118
F26 -0.00138 -0.00901 0.01213
F27 -0.04158 -0.12579 0.21350
F28 0.00578 0.00327 0.00129
F29 0.00363 -0.00053 -0.00517
F30 -0.00013 0.00072 -0.00117
F31 -0.00020 0.00110 -0.00382
F32 -0.00132 -0.00550 0.00032
Si1 0.00414 -0.00369 -0.00563
Si2 -0.00047 0.00124 -0.00073
Sc1 -0.00122 -0.00176 0.00550
Sc2 -0.00011 0.00641 0.01065
Sc3 -0.00012 -0.00185 0.00426
As1 0.00024 0.00012 0.00772
As2 -0.00052 -0.00444 0.00321
As3 0.03747 0.10540 -0.16542

F28 moved by 0.01500 0.00003 -0.00002
F1 0.00424 0.00320 -0.00025
F2 -0.00261 0.00241 0.00291
F3 0.00255 0.00084 0.00364
F4 0.00069 -0.00037 0.00001
F5 0.00121 -0.00073 0.00107
F6 -0.00033 0.00036 0.00022
F7 -0.00028 0.00013 0.00017
F8 0.00090 0.00102 -0.00106
F9 0.00211 -0.00099 -0.00137
F10 -0.00280 0.00301 -0.00287
F11 -0.00030 0.00040 0.00074
F12 0.00076 0.00006 -0.00061
F13 0.00050 -0.00053 0.00048
F14 -0.00068 0.00081 0.00334
F15 -0.00057 -0.00002 0.00221
F16 0.00048 -0.00001 -0.00202
F17 0.03234 0.01045 0.01229
F18 0.00161 0.00848 0.00594
F19 0.00085 0.00338 0.00031
F20 -0.00074 0.00007 -0.00160
F21 0.00046 -0.00032 0.00032
F22 -0.00038 0.00011 -0.00018
F23 -0.00031 -0.00215 -0.00195
F24 0.00664 -0.00168 0.00111
F25 -0.00329 0.00164 -0.00113
F26 0.00265 0.00405 0.00297
F27 0.00322 -0.00175 -0.00005
F28 -0.36772 -0.22890 -0.15578
F29 0.00562 -0.00183 -0.00582
F30 -0.00177 -0.00008 0.00220
F31 0.00054 -0.00321 -0.00231
F32 -0.00082 -0.00655 0.00104
Si1 0.00135 -0.00165 -0.00265
Si2 0.33039 0.20755 0.14069
Sc1 0.00084 -0.00241 0.00049
Sc2 -0.00046 0.00153 0.00048
Sc3 -0.00020 -0.00063 -0.00035
As1 -0.00456 0.00031 -0.00207
As2 -0.00584 0.00688 -0.00298
As3 -0.00627 -0.00291 0.00245

F28 moved by -0.01500 -0.00003 0.00002
F1 -0.00391 0.00901 -0.00099
F2 -0.00318 0.00275 0.00259
F3 -0.00406 -0.00168 -0.00523
F4 0.00005 -0.00018 -0.00031
F5 0.00009 0.00002 0.00076
F6 -0.00008 0.00029 0.00010
F7 -0.00033 0.00019 0.00006
F8 0.00046 0.00137 -0.00174
F9 -0.00105 0.00011 -0.00105
F10 0.00569 -0.00709 -0.01329
F11 0.00030 0.00009 -0.00119
F12 0.00031 0.00076 -0.00175
F13 0.00067 -0.00053 0.00012
F14 -0.00105 0.00027 0.00272
F15 -0.00001 0.00166 0.00059
F16 0.00045 -0.00011 -0.00323
F17 -0.03891 -0.00607 -0.01168
F18 -0.00328 -0.02179 0.00334
F19 -0.00048 0.00189 -0.00087
F20 0.00141 -0.00016 0.00043
F21 0.00015 -0.00024 -0.00004
F22 -0.00007 -0.00023 0.00005
F23 -0.00079 -0.00194 -0.00100
F24 0.00259 -0.00108 0.00043
F25 -0.00333 0.00094 -0.00020
F26 0.00075 0.00351 0.00276
F27 -0.00414 -0.00297 0.00724
F28 0.35677 0.21741 0.14882
F29 0.00245 -0.00118 -0.00409
F30 -0.00191 0.00156 0.00148
F31 -0.00164 0.00126 -0.00233
F32 -0.00152 -0.00480 0.00117
Si1 0.00188 -0.00192 -0.00011
Si2 -0.31360 -0.18301 -0.12659
Sc1 -0.00170 -0.00277 0.00281
Sc2 -0.00076 0.00046 0.00003
Sc3 0.00033 0.00016 -0.00022
As1 0.00300 -0.00054 0.00598
As2 0.00421 -0.00533 -0.00358
As3 0.00433 -0.00012 -0.00193

F28 moved by 0.00462 0.01427 -0.00003
F1 0.00014 0.00466 -0.00103
F2 -0.00312 0.00330 0.00269
F3 0.00268 0.00039 0.00380
F4 0.00066 -0.00040 0.00024
F5 0.00091 -0.00002 0.00045
F6 -0.00035 0.00059 0.00062
F7 -0.00030 0.00006 0.00015
F8 0.00088 0.00121 -0.00147
F9 0.00168 -0.00097 -0.00091
F10 0.00978 -0.00112 0.00625
F11 -0.00019 0.00032 0.00075
F12 0.00042 -0.00060 -0.00065
F13 0.00062 -0.00070 0.00024
F14 -0.00021 0.00163 0.00308
F15 -0.00115 0.00269 -0.00075
F16 0.00054 0.00029 -0.00305
F17 -0.00034 -0.00509 0.00273
F18 0.02428 0.01969 0.00553
F19 0.00086 0.00388 0.00033
F20 0.00030 -0.00125 -0.00221
F21 0.00030 -0.00018 0.00006
F22 -0.00010 0.00032 -0.00052
F23 -0.00044 -0.00233 -0.00175
F24 0.00571 -0.00182 0.00080
F25 -0.00295 0.00121 -0.00113
F26 0.00220 0.00375 0.00258
F27 0.00101 -0.00284 0.00209
F28 -0.33064 -0.26884 -0.15469
F29 0.00485 -0.00082 -0.00534
F30 -0.00253 0.00091 0.00090
F31 -0.00325 0.00073 -0.00335
F32 -0.00141 -0.00403 0.00053
Si1 0.00126 -0.00536 0.00027
Si2 0.29525 0.25293 0.13973
Sc1 0.00039 -0.00249 0.00336
Sc2 -0.00064 0.00248 -0.00029
Sc3 -0.00025 -0.00158 0.00026
As1 -0.00383 0.00071 -0.00279
As2 0.00137 -0.00045 -0.00006
As3 -0.00435 -0.00086 0.00261

F28 moved by -0.00462 -0.01427 0.00003
F1 0.00035 0.00739 -0.00017
F2 -0.00266 0.00186 0.00281
F3 -0.00420 -0.00118 -0.00539
F4 0.00009 -0.00014 -0.00054
F5 0.00042 -0.00072 0.00140
F6 -0.00006 0.00006 -0.00031
F7 -0.00031 0.00026 0.00008
F8 0.00047 0.00119 -0.00134
F9 -0.00062 0.00009 -0.00151
F10 -0.00657 -0.00302 -0.02207
F11 0.00018 0.00017 -0.00120
F12 0.00064 0.00143 -0.00171
F13 0.00054 -0.00036 0.00036
F14 -0.00152 -0.00055 0.00298
F15 0.00060 -0.00107 0.00359
F16 0.00039 -0.00042 -0.00219
F17 -0.00797 0.00905 -0.00264
F18 -0.02484 -0.03213 0.00369
F19 -0.00050 0.00139 -0.00089
F20 0.00037 0.00115 0.00104
F21 0.00031 -0.00037 0.00021
F22 -0.00035 -0.00043 0.00038
F23 -0.00067 -0.00177 -0.00123
F24 0.00353 -0.00093 0.00072
F25 -0.00370 0.00139 -0.00020
F26 0.00120 0.00383 0.00314
F27 -0.00185 -0.00186 0.00494
F28 0.31578 0.26325 0.14818
F29 0.00326 -0.00221 -0.00459
F30 -0.00117 0.00054 0.00280
F31 0.00213 -0.00269 -0.00130
F32 -0.00093 -0.00734 0.00167
Si1 0.00194 0.00182 -0.00308
Si2 -0.27447 -0.23463 -0.12580
Sc1 -0.00122 -0.00269 -0.00007
Sc2 -0.00059 -0.00048 0.00082
Sc3 0.00037 0.00112 -0.00081
As1 0.00228 -0.00097 0.00669
As2 -0.00308 0.00222 -0.00650
As3 0.00245 -0.00226 -0.00197

F28 moved by 0.00473 0.00213 0.01407
F1 0.00238 0.00392 -0.00138
F2 -0.00257 0.00232 0.00327
F3 0.00382 0.00149 0.00479
F4 0.00078 -0.00031 0.00117
F5 0.00086 -0.00050 0.00077
F6 -0.00035 0.00105 0.00110
F7 -0.00066 -0.00022 0.00091
F8 0.00063 0.00026 0.00083
F9 0.00135 -0.00070 -0.00061
F10 0.02039 0.01997 0.01418
F11 -0.00028 0.00049 0.00126
F12 0.00087 0.00011 -0.00027
F13 0.00083 -0.00061 0.00222
F14 -0.00021 0.00104 0.00369
F15 0.00017 -0.00108 0.00287
F16 0.00055 -0.00006 -0.00072
F17 0.01096 0.00491 -0.00550
F18 -0.00202 -0.00739 -0.00402
F19 0.00086 0.00356 0.00072
F20 -0.00175 -0.00202 0.00552
F21 0.00082 -0.00045 0.00097
F22 -0.00072 -0.00024 0.00042
F23 -0.00007 -0.00082 0.00096
F24 0.00606 -0.00206 0.00149
F25 -0.00403 0.00132 -0.00027
F26 0.00197 0.00337 0.00278
F27 -0.00135 -0.00257 0.00432
F28 -0.29320 -0.20643 -0.18188
F29 0.00485 -0.00172 -0.00646
F30 -0.00094 -0.00031 0.00113
F31 -0.00166 -0.00095 -0.00422
F32 -0.00109 -0.00533 0.00021
Si1 0.00049 -0.00088 -0.00455
Si2 0.26121 0.18838 0.17092
Sc1 -0.00125 -0.00014 -0.00252
Sc2 0.00134 -0.00009 -0.00582
Sc3 0.00017 -0.00073 -0.00299
As1 -0.00431 -0.00025 -0.00513
As2 -0.00276 0.00386 0.00280
As3 -0.00210 -0.00021 -0.00292

F28 moved by -0.00473 -0.00213 -0.01407
F1 -0.00195 0.00819 0.00019
F2 -0.00322 0.00285 0.00222
F3 -0.00545 -0.00240 -0.00645
F4 -0.00004 -0.00024 -0.00146
F5 0.00046 -0.00024 0.00110
F6 -0.00006 -0.00041 -0.00079
F7 0.00006 0.00055 -0.00069
F8 0.00073 0.00214 -0.00365
F9 -0.00029 -0.00019 -0.00181
F10 -0.01662 -0.02311 -0.02930
F11 0.00028 -0.00001 -0.00171
F12 0.00018 0.00071 -0.00209
F13 0.00033 -0.00045 -0.00164
F14 -0.00151 0.00005 0.00236
F15 -0.00074 0.00271 -0.00006
F16 0.00038 -0.00006 -0.00453
F17 -0.01890 -0.00077 0.00542
F18 0.00028 -0.00634 0.01317
F19 -0.00049 0.00170 -0.00128
F20 0.00250 0.00200 -0.00686
F21 -0.00022 -0.00010 -0.00070
F22 0.00028 0.00014 -0.00055
F23 -0.00104 -0.00329 -0.00396
F24 0.00319 -0.00071 0.00002
F25 -0.00261 0.00127 -0.00109
F26 0.00143 0.00420 0.00292
F27 0.00051 -0.00215 0.00271
F28 0.28424 0.19998 0.18314
F29 0.00322 -0.00130 -0.00346
F30 -0.00278 0.00179 0.00258
F31 0.00057 -0.00104 -0.00043
F32 -0.00125 -0.00603 0.00201
Si1 0.00272 -0.00270 0.00182
Si2 -0.24597 -0.16902 -0.16503
Sc1 0.00043 -0.00509 0.00583
Sc2 -0.00260 0.00211 0.00639
Sc3 -0.00005 0.00027 0.00242
As1 0.00278 0.00002 0.00903
As2 0.00114 -0.00220 -0.00945
As3 0.00014 -0.00286 0.00363

F29 moved by 0.01500 0.00003 -0.00002
F1 0.00158 -0.00301 -0.01098
F2 -0.00516 0.00320 0.00296
F3 -0.00029 -0.00059 -0.00120
F4 0.00012 -0.00018 -0.00090
F5 -0.00445 -0.00001 0.00371
F6 -0.00049 0.00033 -0.00024
F7 -0.00042 0.00026 -0.00022
F8 0.00063 0.00149 -0.00209
F9 0.00037 -0.00030 -0.00210
F10 0.00317 -0.00188 -0.00818
F11 0.00043 0.00011 -0.00076
F12 0.00061 0.00007 -0.00180
F13 0.00058 -0.00072 -0.00080
F14 0.00050 -0.00065 -0.00255
F15 -0.00172 -0.00213 -0.00110
F16 0.00010 -0.00044 -0.00477
F17 -0.00412 0.00376 0.00063
F18 0.01106 -0.00038 0.00701
F19 0.00063 0.00298 -0.00103
F20 0.00080 -0.00020 -0.00061
F21 0.00001 -0.00023 -0.00062
F22 0.00029 0.00008 -0.00014
F23 -0.00076 -0.00242 -0.00209
F24 0.00367 -0.00094 0.00070
F25 -0.00239 0.00080 -0.00063
F26 0.00171 0.00412 0.00339
F27 -0.00078 -0.00260 0.00412
F28 0.00517 0.00328 0.00282
F29 -0.30266 0.03753 0.18227
F30 0.00418 -0.00125 -0.00735
F31 0.03488 -0.00864 -0.00704
F32 0.01089 0.00580 -0.01695
Si1 0.00693 0.00352 0.01255
Si2 -0.00818 -0.00135 0.00186
Sc1 -0.00281 -0.00167 0.00651
Sc2 0.00016 0.00046 0.00180
Sc3 0.00101 -0.00025 0.00108
As1 -0.00199 -0.00003 0.00510
As2 0.24724 -0.03612 -0.16219
As3 -0.00046 -0.00183 -0.00010

F29 moved by -0.01500 -0.00003 0.00002
F1 -0.00134 0.01488 0.00970
F2 -0.00063 0.00194 0.00249
F3 -0.00114 -0.00018 -0.00027
F4 0.00062 -0.00037 0.00061
F5 0.00570 -0.00072 -0.00161
F6 0.00008 0.00030 0.00056
F7 -0.00018 0.00007 0.00045
F8 0.00073 0.00089 -0.00070
F9 0.00070 -0.00059 -0.00032
F10 -0.00001 -0.00213 -0.00779
F11 -0.00043 0.00038 0.00032
F12 0.00045 0.00074 -0.00056
F13 0.00059 -0.00034 0.00139
F14 -0.00222 0.00176 0.00872
F15 0.00120 0.00372 0.00387
F16 0.00085 0.00032 -0.00047
F17 -0.00384 0.00035 -0.00048
F18 -0.01295 -0.01332 0.00207
F19 -0.00025 0.00231 0.00048
F20 -0.00012 0.00012 -0.00062
F21 0.00059 -0.00032 0.00091
F22 -0.00072 -0.00018 0.00000
F23 -0.00035 -0.00168 -0.00088
F24 0.00558 -0.00182 0.00083
F25 -0.00426 0.00179 -0.00070
F26 0.00169 0.00346 0.00233
F27 -0.00007 -0.00212 0.00293
F28 0.00200 0.00263 0.00224
F29 0.29525 -0.03694 -0.17692
F30 -0.00789 0.00270 0.01099
F31 -0.03423 0.00631 0.00241
F32 -0.01304 -0.01660 0.01867
Si1 -0.00393 -0.00707 -0.01526
Si2 0.00747 0.00892 0.00049
Sc1 0.00199 -0.00354 -0.00318
Sc2 -0.00141 0.00156 -0.00126
Sc3 -0.00091 -0.00020 -0.00173
As1 0.00040 -0.00021 -0.00124
As2 -0.23446 0.03440 0.14082
As3 -0.00147 -0.00126 0.00072

F29 moved by 0.00462 0.01427 -0.00003
F1 -0.02008 0.02441 0.01860
F2 -0.00263 0.00181 0.00469
F3 -0.00056 0.00025 -0.00058
F4 0.00037 -0.00008 -0.00019
F5 -0.00080 -0.00575 0.00334
F6 -0.00033 0.00043 -0.00025
F7 -0.00027 0.00010 0.00021
F8 0.00067 0.00130 -0.00136
F9 0.00074 0.00020 -0.00118
F10 0.00208 -0.00181 -0.00857
F11 0.00004 0.00045 -0.00020
F12 0.00053 0.00078 -0.00080
F13 0.00056 -0.00070 0.00041
F14 -0.00119 -0.00040 0.00261
F15 -0.00132 0.00509 0.00683
F16 0.00031 -0.00026 -0.00196
F17 -0.00317 0.00387 0.00005
F18 0.00674 -0.00375 0.00613
F19 0.00062 0.00311 -0.00067
F20 0.00038 0.00004 -0.00025
F21 0.00021 -0.00043 0.00016
F22 -0.00012 -0.00017 0.00002
F23 -0.00062 -0.00212 -0.00200
F24 0.00471 -0.00090 0.00055
F25 -0.00357 0.00176 -0.00084
F26 0.00199 0.00468 0.00321
F27 -0.00037 -0.00113 0.00247
F28 0.00376 0.00386 0.00239
F29 -0.05219 -0.06648 0.01349
F30 -0.00162 -0.00272 0.00086
F31 0.00385 -0.01017 -0.00308
F32 0.02580 0.00692 -0.02363
Si1 0.00401 0.00142 -0.00459
Si2 -0.00422 -0.00031 0.00306
Sc1 -0.00055 -0.00159 0.00145
Sc2 -0.00060 0.00041 0.00036
Sc3 0.00028 0.00060 -0.00039
As1 -0.00174 -0.00277 0.00173
As2 0.03962 0.04460 -0.02385
As3 -0.00126 -0.00459 0.00180

F29 moved by -0.00462 -0.01427 0.00003
F1 0.02098 -0.01274 -0.02021
F2 -0.00314 0.00334 0.00082
F3 -0.00087 -0.00103 -0.00088
F4 0.00038 -0.00047 -0.00010
F5 0.00209 0.00503 -0.00126
F6 -0.00009 0.00020 0.00057
F7 -0.00033 0.00023 0.00003
F8 0.00069 0.00108 -0.00142
F9 0.00034 -0.00109 -0.00124
F10 0.00106 -0.00216 -0.00742
F11 -0.00005 0.00004 -0.00023
F12 0.00053 0.00004 -0.00155
F13 0.00061 -0.00035 0.00020
F14 -0.00054 0.00149 0.00348
F15 0.00071 -0.00330 -0.00386
F16 0.00063 0.00014 -0.00326
F17 -0.00483 0.00024 0.00009
F18 -0.00848 -0.00974 0.00304
F19 -0.00024 0.00218 0.00012
F20 0.00030 -0.00012 -0.00097
F21 0.00039 -0.00013 0.00013
F22 -0.00031 0.00007 -0.00015
F23 -0.00048 -0.00197 -0.00097
F24 0.00455 -0.00187 0.00098
F25 -0.00307 0.00083 -0.00049
F26 0.00141 0.00289 0.00250
F27 -0.00046 -0.00361 0.00459
F28 0.00340 0.00208 0.00266
F29 0.06147 0.06366 -0.02389
F30 -0.00212 0.00419 0.00289
F31 -0.00515 0.00817 -0.00152
F32 -0.02736 -0.01782 0.02508
Si1 -0.00085 -0.00502 0.00175
Si2 0.00363 0.00772 -0.00068
Sc1 -0.00026 -0.00363 0.00182
Sc2 -0.00066 0.00160 0.00016
Sc3 -0.00017 -0.00105 -0.00027
As1 0.00016 0.00254 0.00210
As2 -0.04313 -0.04320 0.01858
As3 -0.00068 0.00154 -0.00120

F29 moved by 0.00473 0.00213 0.01407
F1 -0.01498 0.01936 0.00377
F2 0.00020 0.00468 0.01256
F3 -0.00087 -0.00014 -0.00023
F4 0.00068 -0.00027 0.00095
F5 -0.00288 -0.00076 0.03793
F6 -0.00038 -0.00146 0.00132
F7 0.00044 0.00133 0.00164
F8 0.00073 -0.00016 0.00245
F9 0.00051 -0.00024 -0.00036
F10 0.00159 -0.00241 -0.00929
F11 -0.00032 0.00039 0.00054
F12 0.00037 0.00096 -0.00047
F13 0.00060 -0.00057 0.00243
F14 -0.00374 0.00154 0.00826
F15 -0.00127 0.00808 0.00641
F16 0.00003 0.00083 0.00114
F17 -0.00364 0.00198 -0.00122
F18 0.00477 -0.00393 0.00337
F19 -0.00002 0.00244 0.00031
F20 0.00028 0.00023 0.00004
F21 -0.00130 0.00002 0.00196
F22 0.00135 0.00025 0.00091
F23 -0.00026 -0.00140 0.00050
F24 0.00517 -0.00163 0.00133
F25 -0.00391 0.00160 -0.00004
F26 0.00192 0.00418 0.00325
F27 -0.00026 -0.00286 0.00375
F28 0.00323 0.00308 0.00137
F29 0.08165 -0.03745 -0.14740
F30 -0.00574 0.00090 0.00338
F31 0.01655 -0.00551 -0.01102
F32 -0.01136 -0.00977 -0.00129
Si1 0.00558 -0.00931 -0.01758
Si2 -0.00022 0.00420 0.00740
Sc1 0.00110 -0.00360 -0.00323
Sc2 -0.00162 0.00145 -0.00380
Sc3 -0.00256 0.00199 -0.01312
As1 -0.00022 -0.00102 -0.00178
As2 -0.07008 0.02405 0.10760
As3 -0.00107 -0.00107 -0.00371

F29 moved by -0.00473 -0.00213 -0.01407
F1 0.01559 -0.00749 -0.00481
F2 -0.00580 0.00055 -0.00664
F3 -0.00056 -0.00064 -0.00122
F4 0.00007 -0.00028 -0.00122
F5 0.00437 0.00001 -0.03757
F6 -0.00002 0.00213 -0.00100
F7 -0.00105 -0.00103 -0.00140
F8 0.00063 0.00256 -0.00527
F9 0.00057 -0.00065 -0.00204
F10 0.00156 -0.00156 -0.00673
F11 0.00030 0.00011 -0.00096
F12 0.00068 -0.00016 -0.00187
F13 0.00057 -0.00049 -0.00180
F14 0.00191 -0.00044 -0.00204
F15 0.00066 -0.00620 -0.00349
F16 0.00090 -0.00094 -0.00633
F17 -0.00433 0.00217 0.00135
F18 -0.00641 -0.00955 0.00587
F19 0.00040 0.00285 -0.00084
F20 0.00040 -0.00031 -0.00124
F21 0.00193 -0.00058 -0.00168
F22 -0.00182 -0.00036 -0.00103
F23 -0.00085 -0.00270 -0.00347
F24 0.00409 -0.00113 0.00019
F25 -0.00275 0.00100 -0.00131
F26 0.00149 0.00339 0.00245
F27 -0.00057 -0.00186 0.00329
F28 0.00395 0.00287 0.00368
F29 -0.07672 0.03471 0.13817
F30 0.00196 0.00059 0.00044
F31 -0.01768 0.00352 0.00631
F32 0.00892 -0.00160 0.00375
Si1 -0.00229 0.00560 0.01456
Si2 -0.00046 0.00315 -0.00494
Sc1 -0.00190 -0.00161 0.00642
Sc2 0.00036 0.00058 0.00428
Sc3 0.00270 -0.00250 0.01259
As1 -0.00136 0.00079 0.00553
As2 0.07148 -0.02254 -0.11434
As3 -0.00087 -0.00201 0.00439

F30 moved by 0.01500 0.00003 -0.00002
F1 0.02219 0.02444 -0.02173
F2 -0.00231 0.00231 0.00082
F3 -0.00063 0.00021 0.00096
F4 0.00020 0.00037 -0.00046
F5 0.03680 -0.00822 0.01458
F6 -0.00033 -0.00243 0.00142
F7 0.00155 0.00155 0.00043
F8 0.00090 0.00136 -0.00228
F9 0.00011 0.00028 0.00079
F10 0.00148 -0.00224 -0.00785
F11 -0.00005 0.00070 0.00002
F12 -0.00140 0.00100 0.00130
F13 0.00550 -0.00937 -0.00548
F14 -0.00090 0.00043 0.00149
F15 -0.00006 0.00096 -0.00047
F16 0.00076 0.00031 -0.00742
F17 -0.00163 0.00069 -0.00017
F18 0.00478 -0.01001 0.01055
F19 -0.00041 0.01043 -0.00183
F20 0.01068 -0.01136 -0.00541
F21 -0.00715 0.00171 0.00236
F22 0.01311 0.00398 -0.00256
F23 -0.00088 -0.00419 -0.00469
F24 0.00491 -0.00157 -0.00029
F25 -0.00383 0.00145 -0.00178
F26 0.00151 0.00338 0.00163
F27 -0.00022 -0.00144 0.00148
F28 0.00365 0.00224 0.00360
F29 0.01010 -0.00321 -0.01083
F30 -0.14705 0.01329 0.09230
F31 -0.00536 -0.00116 -0.00615
F32 0.00619 -0.02259 -0.01120
Si1 0.00078 -0.00100 0.00763
Si2 -0.00316 0.00819 -0.00286
Sc1 0.00804 0.00001 -0.00796
Sc2 -0.00706 0.00732 0.00284
Sc3 -0.00662 0.00111 -0.01326
As1 0.00038 -0.00521 -0.00243
As2 0.05614 -0.00266 -0.03491
As3 -0.00064 -0.00107 0.00782

F30 moved by -0.01500 -0.00003 0.00002
F1 -0.02214 -0.01315 0.02113
F2 -0.00347 0.00284 0.00467
F3 -0.00081 -0.00098 -0.00244
F4 0.00058 -0.00093 0.00019
F5 -0.03716 0.00782 -0.01306
F6 -0.00007 0.00309 -0.00111
F7 -0.00215 -0.00125 -0.00021
F8 0.00046 0.00105 -0.00056
F9 0.00100 -0.00118 -0.00321
F10 0.00166 -0.00173 -0.00813
F11 0.00001 -0.00019 -0.00044
F12 0.00253 -0.00009 -0.00362
F13 -0.00429 0.00829 0.00607
F14 -0.00083 0.00065 0.00456
F15 -0.00051 0.00067 0.00327
F16 0.00018 -0.00043 0.00216
F17 -0.00635 0.00344 0.00032
F18 -0.00611 -0.00350 -0.00114
F19 0.00073 -0.00525 0.00133
F20 -0.00987 0.01106 0.00407
F21 0.00781 -0.00227 -0.00203
F22 -0.01346 -0.00406 0.00229
F23 -0.00023 0.00009 0.00170
F24 0.00433 -0.00119 0.00181
F25 -0.00281 0.00113 0.00043
F26 0.00189 0.00419 0.00407
F27 -0.00062 -0.00329 0.00557
F28 0.00351 0.00370 0.00146
F29 -0.00198 0.00021 0.00092
F30 0.14962 -0.01253 -0.09416
F31 0.00441 -0.00083 0.00124
F32 -0.00839 0.01158 0.01354
Si1 0.00243 -0.00255 -0.01039
Si2 0.00255 -0.00076 0.00520
Sc1 -0.00875 -0.00527 0.01073
Sc2 0.00578 -0.00527 -0.00227
Sc3 0.00661 -0.00160 0.01286
As1 -0.00199 0.00494 0.00629
As2 -0.06276 0.00550 0.03406
As3 -0.00131 -0.00199 -0.00716

F30 moved by 0.00462 0.01427 -0.00003
F1 0.02849 0.01981 -0.02368
F2 -0.00288 0.00249 0.00270
F3 -0.00024 0.00120 -0.00059
F4 0.00052 0.00164 -0.00059
F5 0.00519 -0.00634 0.00244
F6 -0.00045 0.00062 -0.00007
F7 -0.00012 -0.00010 0.00028
F8 0.00071 0.00123 -0.00146
F9 0.00065 0.00107 -0.00095
F10 0.00153 -0.00221 -0.00816
F11 0.00057 0.00185 -0.00027
F12 0.00488 0.01085 0.00432
F13 0.00139 -0.00220 -0.00050
F14 -0.00091 0.00045 0.00297
F15 -0.00035 0.00079 0.00146
F16 0.00043 -0.00020 -0.00264
F17 -0.00346 0.00241 -0.00010
F18 -0.00046 -0.00804 0.00512
F19 0.00338 0.01812 -0.00864
F20 -0.00305 0.00153 0.00204
F21 -0.00027 -0.00158 0.00002
F22 0.00179 -0.00042 -0.00167
F23 -0.00052 -0.00211 -0.00176
F24 0.00472 -0.00123 0.00063
F25 -0.00341 0.00151 -0.00082
F26 0.00182 0.00417 0.00297
F27 -0.00031 -0.00186 0.00285
F28 0.00283 0.00318 0.00200
F29 0.00407 -0.00488 -0.00557
F30 -0.03481 -0.07527 0.01209
F31 -0.00262 -0.00708 -0.00036
F32 -0.02059 0.01251 0.01770
Si1 0.00173 -0.00147 -0.00119
Si2 0.00039 0.00477 0.00199
Sc1 -0.00064 0.00248 0.00610
Sc2 -0.00042 -0.00006 -0.00070
Sc3 -0.00071 0.00130 -0.00123
As1 -0.00523 -0.01425 0.00175
As2 0.01767 0.03809 -0.00980
As3 -0.00127 -0.00280 0.00136

F30 moved by -0.00462 -0.01427 0.00003
F1 -0.02900 -0.00830 0.02326
F2 -0.00290 0.00266 0.00280
F3 -0.00119 -0.00198 -0.00086
F4 0.00020 -0.00217 0.00027
F5 -0.00372 0.00562 -0.00057
F6 0.00003 0.00002 0.00038
F7 -0.00048 0.00043 -0.00005
F8 0.00065 0.00116 -0.00134
F9 0.00041 -0.00195 -0.00146
F10 0.00162 -0.00176 -0.00782
F11 -0.00055 -0.00136 -0.00018
F12 -0.00394 -0.01030 -0.00690
F13 -0.00022 0.00115 0.00109
F14 -0.00082 0.00063 0.00309
F15 -0.00022 0.00084 0.00135
F16 0.00050 0.00007 -0.00260
F17 -0.00451 0.00172 0.00025
F18 -0.00105 -0.00539 0.00412
F19 -0.00294 -0.01241 0.00774
F20 0.00377 -0.00162 -0.00328
F21 0.00088 0.00103 0.00029
F22 -0.00220 0.00031 0.00152
F23 -0.00059 -0.00199 -0.00122
F24 0.00453 -0.00153 0.00090
F25 -0.00324 0.00108 -0.00052
F26 0.00158 0.00340 0.00274
F27 -0.00053 -0.00286 0.00420
F28 0.00435 0.00276 0.00307
F29 0.00407 0.00187 -0.00437
F30 0.03204 0.07644 -0.00919
F31 0.00158 0.00508 -0.00446
F32 0.01776 -0.02340 -0.01513
Si1 0.00147 -0.00208 -0.00158
Si2 -0.00106 0.00263 0.00036
Sc1 -0.00043 -0.00749 -0.00188
Sc2 -0.00081 0.00207 0.00125
Sc3 0.00080 -0.00175 0.00060
As1 0.00364 0.01400 0.00207
As2 -0.01876 -0.03636 0.00281
As3 -0.00067 -0.00026 -0.00072

F30 moved by 0.00473 0.00213 0.01407
F1 -0.01389 -0.00354 -0.00145
F2 -0.00419 0.00328 0.00580
F3 -0.00153 0.00016 -0.00450
F4 0.00178 -0.00038 0.00098
F5 0.00642 -0.00200 -0.01294
F6 -0.00020 0.00057 -0.00076
F7 -0.00063 0.00039 0.00042
F8 0.00068 -0.00036 0.00271
F9 0.00173 -0.00072 -0.00372
F10 0.00204 -0.00267 -0.00655
F11 -0.00071 0.00099 -0.00019
F12 0.00699 0.01407 0.00155
F13 -0.00486 0.01056 0.00773
F14 -0.00088 0.00081 0.00541
F15 -0.00061 0.00049 0.00403
F16 -0.00025 -0.00021 0.00405
F17 -0.00457 0.00181 0.00049
F18 0.00367 -0.00919 0.00617
F19 -0.00205 -0.00883 0.00093
F20 -0.00648 0.00700 -0.00202
F21 0.01159 -0.00404 0.00966
F22 -0.00946 -0.00410 -0.00091
F23 -0.00014 0.00047 0.00302
F24 0.00433 -0.00125 0.00262
F25 -0.00263 0.00095 0.00140
F26 0.00204 0.00476 0.00520
F27 -0.00089 -0.00370 0.00631
F28 0.00383 0.00176 0.00205
F29 -0.00292 -0.00069 -0.00259
F30 0.04036 -0.02520 -0.16895
F31 -0.01116 0.00090 0.03990
F32 -0.01796 0.01373 0.00567
Si1 0.00359 -0.00334 -0.01450
Si2 -0.00172 0.00802 0.00024
Sc1 -0.01745 -0.00059 0.06228
Sc2 0.00423 -0.00466 -0.00100
Sc3 -0.00287 0.00242 0.00328
As1 -0.00312 -0.00253 0.01032
As2 0.01923 0.00637 0.04076
As3 -0.00129 -0.00150 -0.01290

F30 moved by -0.00473 -0.00213 -0.01407
F1 0.01457 0.01570 -0.00014
F2 -0.00160 0.00188 -0.00033
F3 0.00010 -0.00095 0.00310
F4 -0.00104 -0.00018 -0.00127
F5 -0.00488 0.00123 0.01508
F6 -0.00021 0.00005 0.00110
F7 0.00004 -0.00006 -0.00017
F8 0.00067 0.00277 -0.00553
F9 -0.00066 -0.00018 0.00135
F10 0.00112 -0.00131 -0.00948
F11 0.00070 -0.00051 -0.00023
F12 -0.00608 -0.01361 -0.00398
F13 0.00615 -0.01191 -0.00730
F14 -0.00085 0.00027 0.00061
F15 0.00004 0.00116 -0.00127
F16 0.00120 0.00011 -0.00939
F17 -0.00338 0.00233 -0.00036
F18 -0.00504 -0.00426 0.00310
F19 0.00245 0.01422 -0.00142
F20 0.00723 -0.00716 0.00093
F21 -0.01136 0.00362 -0.00976
F22 0.00922 0.00410 0.00088
F23 -0.00097 -0.00460 -0.00603
F24 0.00492 -0.00151 -0.00111
F25 -0.00403 0.00165 -0.00276
F26 0.00135 0.00280 0.00049
F27 0.00006 -0.00102 0.00070
F28 0.00334 0.00419 0.00299
F29 0.01105 -0.00236 -0.00743
F30 -0.04419 0.02679 0.17423
F31 0.00974 -0.00282 -0.04275
F32 0.01553 -0.02494 -0.00372
Si1 -0.00037 -0.00022 0.01191
Si2 0.00103 -0.00064 0.00224
Sc1 0.01902 -0.00511 -0.06339
Sc2 -0.00559 0.00679 0.00146
Sc3 0.00301 -0.00290 -0.00416
As1 0.00158 0.00239 -0.00666
As2 -0.02318 -0.00422 -0.04515
As3 -0.00064 -0.00158 0.01366

F31 moved by 0.01500 0.00003 -0.00002
F1 0.00837 0.01682 0.01573
F2 -0.00327 0.00223 0.00034
F3 -0.00107 -0.00003 -0.00059
F4 0.00054 -0.00027 0.00058
F5 0.00433 -0.00137 0.00977
F6 -0.00013 -0.00028 0.00085
F7 -0.00005 0.00049 0.00070
F8 0.00059 0.00065 0.00036
F9 0.00038 -0.00017 -0.00019
F10 0.00581 -0.00527 -0.00651
F11 -0.00014 0.00032 0.00007
F12 0.00017 0.00050 -0.00072
F13 0.00058 -0.00060 0.00045
F14 -0.00034 0.00057 0.00230
F15 -0.00034 0.00011 0.00058
F16 0.00040 -0.00001 -0.00249
F17 -0.00156 0.00062 -0.00048
F18 0.01118 -0.01051 0.00088
F19 -0.00005 0.00285 0.00003
F20 0.00055 -0.00030 -0.00102
F21 -0.00030 -0.00014 0.00053
F22 0.00055 0.00017 0.00001
F23 -0.00052 -0.00175 -0.00058
F24 0.00425 -0.00106 0.00119
F25 -0.00312 0.00134 -0.00025
F26 0.00185 0.00498 0.00387
F27 -0.00040 -0.00102 0.00293
F28 0.00467 -0.00023 0.00145
F29 0.03773 -0.00779 0.00254
F30 -0.00676 0.00009 -0.00742
F31 -0.26111 0.02189 -0.19567
F32 -0.00194 -0.01248 0.01147
Si1 0.00203 -0.00083 0.00205
Si2 -0.01291 0.01426 0.00278
Sc1 0.00008 -0.00272 0.00231
Sc2 -0.00134 0.00155 -0.00133
Sc3 -0.00108 0.00021 -0.00498
As1 0.00041 -0.00119 -0.00045
As2 0.21266 -0.01890 0.16151
As3 -0.00065 -0.00274 -0.00256

F31 moved by -0.01500 -0.00003 0.00002
F1 -0.00796 -0.00520 -0.01730
F2 -0.00248 0.00292 0.00517
F3 -0.00036 -0.00075 -0.00088
F4 0.00021 -0.00028 -0.00087
F5 -0.00299 0.00065 -0.00795
F6 -0.00028 0.00092 -0.00054
F7 -0.00055 -0.00017 -0.00047
F8 0.00077 0.00174 -0.00316
F9 0.00069 -0.00072 -0.00222
F10 -0.00254 0.00118 -0.00939
F11 0.00013 0.00017 -0.00050
F12 0.00089 0.00032 -0.00163
F13 0.00058 -0.00044 0.00015
F14 -0.00136 0.00052 0.00378
F15 -0.00022 0.00152 0.00224
F16 0.00054 -0.00012 -0.00274
F17 -0.00639 0.00348 0.00063
F18 -0.01226 -0.00309 0.00817
F19 0.00042 0.00242 -0.00058
F20 0.00012 0.00022 -0.00021
F21 0.00092 -0.00042 -0.00024
F22 -0.00101 -0.00029 -0.00014
F23 -0.00059 -0.00234 -0.00239
F24 0.00501 -0.00170 0.00034
F25 -0.00354 0.00126 -0.00109
F26 0.00155 0.00260 0.00184
F27 -0.00042 -0.00369 0.00411
F28 0.00249 0.00612 0.00359
F29 -0.03141 0.00512 -0.01267
F30 0.00303 0.00141 0.01149
F31 0.27131 -0.02539 0.20589
F32 -0.00016 0.00124 -0.00930
Si1 0.00109 -0.00271 -0.00488
Si2 0.01215 -0.00662 -0.00039
Sc1 -0.00085 -0.00252 0.00091
Sc2 0.00010 0.00047 0.00187
Sc3 0.00119 -0.00068 0.00440
As1 -0.00199 0.00097 0.00429
As2 -0.22447 0.02221 -0.18251
As3 -0.00130 -0.00036 0.00320

F31 moved by 0.00462 0.01427 -0.00003
F1 0.02318 0.01920 0.02348
F2 -0.00391 0.00239 0.00374
F3 -0.00067 0.00022 -0.00060
F4 0.00040 -0.00012 -0.00004
F5 0.00085 -0.00387 0.00253
F6 -0.00030 0.00047 -0.00015
F7 -0.00026 0.00005 0.00028
F8 0.00069 0.00122 -0.00090
F9 0.00080 0.00025 -0.00086
F10 0.00086 -0.00212 -0.00874
F11 -0.00003 0.00046 -0.00014
F12 0.00045 0.00076 -0.00075
F13 0.00055 -0.00063 0.00051
F14 -0.00099 0.00042 0.00297
F15 -0.00058 0.00084 0.00150
F16 0.00035 0.00002 -0.00235
F17 -0.00375 0.00248 -0.00012
F18 -0.00047 -0.00834 0.00446
F19 0.00048 0.00306 -0.00049
F20 0.00031 -0.00007 -0.00039
F21 0.00030 -0.00042 0.00023
F22 -0.00016 -0.00015 -0.00007
F23 -0.00058 -0.00217 -0.00210
F24 0.00487 -0.00072 0.00062
F25 -0.00329 0.00201 -0.00083
F26 0.00259 0.00679 0.00448
F27 0.00156 0.00257 -0.00007
F28 0.00181 0.00437 0.00259
F29 0.00768 -0.01034 -0.00373
F30 -0.00349 -0.00549 0.00185
F31 -0.05991 -0.06289 -0.04254
F32 -0.01923 0.01042 -0.02115
Si1 0.00301 -0.00168 -0.00196
Si2 0.00191 0.00505 0.00237
Sc1 -0.00014 -0.00186 0.00132
Sc2 -0.00078 0.00064 0.00015
Sc3 0.00006 0.00055 -0.00080
As1 -0.00129 -0.00277 0.00121
As2 0.04962 0.04539 0.03313
As3 -0.00246 -0.00601 0.00137

F31 moved by -0.00462 -0.01427 0.00003
F1 -0.02345 -0.00766 -0.02546
F2 -0.00189 0.00276 0.00175
F3 -0.00077 -0.00101 -0.00087
F4 0.00035 -0.00043 -0.00024
F5 0.00050 0.00315 -0.00063
F6 -0.00012 0.00017 0.00047
F7 -0.00034 0.00027 -0.00005
F8 0.00066 0.00116 -0.00188
F9 0.00028 -0.00115 -0.00156
F10 0.00232 -0.00187 -0.00726
F11 0.00002 0.00003 -0.00029
F12 0.00062 0.00006 -0.00160
F13 0.00061 -0.00041 0.00010
F14 -0.00073 0.00066 0.00308
F15 0.00000 0.00079 0.00131
F16 0.00058 -0.00015 -0.00288
F17 -0.00422 0.00165 0.00027
F18 -0.00104 -0.00509 0.00478
F19 -0.00010 0.00221 -0.00006
F20 0.00036 0.00000 -0.00083
F21 0.00033 -0.00013 0.00006
F22 -0.00030 0.00004 -0.00006
F23 -0.00052 -0.00192 -0.00085
F24 0.00436 -0.00203 0.00092
F25 -0.00334 0.00058 -0.00050
F26 0.00083 0.00085 0.00128
F27 -0.00247 -0.00747 0.00724
F28 0.00540 0.00153 0.00245
F29 0.00058 0.00737 -0.00613
F30 -0.00021 0.00698 0.00214
F31 0.05795 0.06064 0.03715
F32 0.01654 -0.02147 0.02293
Si1 0.00022 -0.00187 -0.00081
Si2 -0.00262 0.00237 0.00005
Sc1 -0.00065 -0.00337 0.00191
Sc2 -0.00046 0.00137 0.00036
Sc3 0.00005 -0.00102 0.00018
As1 -0.00029 0.00256 0.00263
As2 -0.04949 -0.04310 -0.03828
As3 0.00052 0.00292 -0.00080

F31 moved by 0.00473 0.00213 0.01407
F1 0.01911 0.01800 0.01290
F2 -0.00821 0.00550 0.00808
F3 -0.00117 -0.00003 -0.00054
F4 0.00103 -0.00041 0.00153
F5 0.00636 -0.00184 0.00864
F6 -0.00005 -0.00031 0.00134
F7 -0.00002 0.00053 0.00144
F8 0.00062 0.00005 0.00244
F9 0.00066 -0.00023 0.00013
F10 0.00592 -0.00558 -0.00811
F11 -0.00057 0.00048 0.00068
F12 0.00079 0.00178 -0.00022
F13 -0.00023 0.00072 0.00278
F14 -0.00120 0.00079 0.00326
F15 -0.00086 0.00123 0.00101
F16 -0.00025 0.00071 0.00022
F17 -0.00200 0.00101 -0.00156
F18 0.00214 -0.00747 0.00132
F19 -0.00035 0.00144 0.00060
F20 -0.00077 0.00101 -0.00002
F21 0.00111 -0.00060 0.00204
F22 -0.00109 -0.00036 0.00073
F23 -0.00027 -0.00090 0.00148
F24 0.00386 -0.00098 0.00187
F25 -0.00269 0.00116 0.00063
F26 0.00202 0.00568 0.00483
F27 -0.00147 -0.00425 0.00520
F28 0.00361 0.00133 0.00050
F29 0.00947 -0.00390 -0.00990
F30 -0.00665 0.00281 0.04040
F31 -0.25892 0.01577 -0.31503
F32 0.00813 -0.01731 0.00828
Si1 0.00666 -0.00507 -0.00389
Si2 -0.01030 0.01253 0.00958
Sc1 0.00447 -0.00515 -0.00936
Sc2 -0.00090 0.00080 -0.00474
Sc3 -0.00175 0.00066 -0.00770
As1 0.00035 -0.00115 -0.00248
As2 0.22390 -0.01608 0.24934
As3 -0.00042 -0.00238 -0.00766

F31 moved by -0.00473 -0.00213 -0.01407
F1 -0.01935 -0.00669 -0.01447
F2 0.00229 -0.00028 -0.00245
F3 -0.00025 -0.00076 -0.00092
F4 -0.00028 -0.00014 -0.00182
F5 -0.00506 0.00112 -0.00676
F6 -0.00037 0.00096 -0.00102
F7 -0.00058 -0.00020 -0.00120
F8 0.00074 0.00234 -0.00525
F9 0.00042 -0.00066 -0.00254
F10 -0.00268 0.00152 -0.00788
F11 0.00056 0.00001 -0.00111
F12 0.00026 -0.00099 -0.00213
F13 0.00141 -0.00180 -0.00219
F14 -0.00053 0.00029 0.00278
F15 0.00028 0.00041 0.00178
F16 0.00118 -0.00082 -0.00546
F17 -0.00599 0.00314 0.00170
F18 -0.00372 -0.00591 0.00792
F19 0.00073 0.00386 -0.00114
F20 0.00146 -0.00111 -0.00118
F21 -0.00052 0.00006 -0.00177
F22 0.00067 0.00026 -0.00086
F23 -0.00085 -0.00321 -0.00447
F24 0.00539 -0.00177 -0.00035
F25 -0.00395 0.00144 -0.00198
F26 0.00139 0.00194 0.00090
F27 0.00064 -0.00046 0.00181
F28 0.00354 0.00465 0.00455
F29 -0.00132 0.00090 0.00019
F30 0.00330 -0.00143 -0.03849
F31 0.28046 -0.02099 0.33109
F32 -0.01058 0.00645 -0.00610
Si1 -0.00342 0.00150 0.00119
Si2 0.00971 -0.00519 -0.00705
Sc1 -0.00535 -0.00001 0.01275
Sc2 -0.00035 0.00123 0.00527
Sc3 0.00188 -0.00114 0.00709
As1 -0.00195 0.00094 0.00630
As2 -0.24764 0.02123 -0.27502
As3 -0.00152 -0.00072 0.00834

F32 moved by 0.01500 0.00003 -0.00002
F1 -0.00318 0.00767 -0.00034
F2 -0.00356 0.00262 0.00221
F3 -0.00032 0.00018 -0.00135
F4 0.00002 0.00005 -0.00056
F5 0.01430 0.02111 0.02493
F6 -0.00051 -0.00106 0.00088
F7 0.00018 0.00120 0.00064
F8 0.00064 0.00065 0.00006
F9 0.00002 0.00032 -0.00162
F10 0.00210 -0.00211 -0.00797
F11 0.00054 0.00026 -0.00065
F12 0.00020 0.00034 -0.00148
F13 0.00100 -0.00107 -0.00028
F14 -0.00068 0.00033 0.00217
F15 -0.00036 0.00041 0.00062
F16 0.00044 -0.00015 -0.00337
F17 -0.00397 0.00219 0.00013
F18 0.00058 -0.00648 0.00473
F19 0.00124 0.00357 -0.00251
F20 0.00134 -0.00073 -0.00098
F21 -0.00170 0.00011 0.00013
F22 0.00235 0.00031 0.00006
F23 -0.00061 -0.00215 -0.00140
F24 0.00434 -0.00119 0.00094
F25 -0.00302 0.00123 -0.00045
F26 0.00188 0.00441 0.00373
F27 -0.00053 -0.00225 0.00370
F28 0.00394 0.00262 0.00256
F29 0.01584 0.02232 -0.02316
F30 0.00539 -0.02193 -0.01506
F31 -0.00147 -0.01942 0.01076
F32 -0.08258 -0.06261 0.00923
Si1 0.00236 -0.00068 0.00224
Si2 -0.00282 0.00395 0.00121
Sc1 -0.00287 -0.00144 0.00796
Sc2 -0.00076 0.00122 0.00047
Sc3 -0.00109 0.00147 -0.00838
As1 -0.00132 -0.00279 0.00423
As2 0.05351 0.04969 -0.01252
As3 -0.00082 -0.00218 -0.00146

F32 moved by -0.01500 -0.00003 0.00002
F1 0.00366 0.00447 -0.00085
F2 -0.00223 0.00254 0.00329
F3 -0.00110 -0.00095 -0.00013
F4 0.00073 -0.00060 0.00026
F5 -0.01313 -0.02234 -0.02355
F6 0.00009 0.00171 -0.00057
F7 -0.00079 -0.00088 -0.00041
F8 0.00072 0.00174 -0.00287
F9 0.00106 -0.00120 -0.00082
F10 0.00104 -0.00185 -0.00802
F11 -0.00054 0.00024 0.00021
F12 0.00087 0.00049 -0.00087
F13 0.00016 0.00002 0.00087
F14 -0.00105 0.00075 0.00388
F15 -0.00021 0.00122 0.00219
F16 0.00049 0.00002 -0.00187
F17 -0.00403 0.00197 0.00002
F18 -0.00209 -0.00694 0.00451
F19 -0.00085 0.00171 0.00191
F20 -0.00067 0.00066 -0.00023
F21 0.00232 -0.00066 0.00016
F22 -0.00280 -0.00042 -0.00019
F23 -0.00050 -0.00195 -0.00157
F24 0.00491 -0.00157 0.00059
F25 -0.00362 0.00136 -0.00089
F26 0.00153 0.00316 0.00200
F27 -0.00031 -0.00247 0.00335
F28 0.00324 0.00334 0.00250
F29 -0.00804 -0.02587 0.01379
F30 -0.00919 0.02316 0.01864
F31 0.00026 0.01740 -0.01528
F32 0.07975 0.05088 -0.00674
Si1 0.00085 -0.00287 -0.00502
Si2 0.00220 0.00340 0.00116
Sc1 0.00206 -0.00377 -0.00471
Sc2 -0.00047 0.00078 0.00007
Sc3 0.00121 -0.00194 0.00779
As1 -0.00030 0.00253 -0.00034
As2 -0.05407 -0.04638 0.00565
As3 -0.00112 -0.00091 0.00208

F32 moved by 0.00462 0.01427 -0.00003
F1 0.00073 0.01254 0.00117
F2 -0.00288 0.00167 0.00219
F3 0.00015 0.00075 -0.00246
F4 0.00019 0.00026 -0.00127
F5 0.02097 0.01720 0.02768
F6 -0.00127 -0.00121 -0.00154
F7 0.00022 0.00167 0.00050
F8 0.00059 0.00028 0.00049
F9 0.00141 0.00200 -0.00417
F10 0.00069 -0.00058 -0.00757
F11 0.00058 0.00054 -0.00101
F12 0.00176 0.00315 -0.00145
F13 0.00006 0.00058 0.00047
F14 -0.00083 -0.00026 0.00231
F15 -0.00068 -0.00068 0.00236
F16 0.00046 -0.00062 -0.00243
F17 -0.00574 0.00701 0.00161
F18 -0.00091 -0.00450 0.00430
F19 0.00174 0.00161 -0.00312
F20 -0.00087 0.00192 -0.00026
F21 -0.00020 -0.00072 0.00093
F22 0.00082 -0.00071 0.00050
F23 -0.00058 -0.00194 -0.00183
F24 0.00470 -0.00095 0.00102
F25 -0.00300 0.00151 -0.00041
F26 0.00236 0.00515 0.00457
F27 -0.00002 -0.00117 0.00308
F28 0.00286 0.00479 0.00288
F29 0.01802 0.01468 -0.01936
F30 -0.01556 0.01686 0.01796
F31 -0.00725 0.01137 -0.01071
F32 -0.07683 -0.42381 0.04807
Si1 0.00208 0.00273 -0.00050
Si2 0.00375 -0.00561 -0.00009
Sc1 0.00139 -0.00229 -0.00440
Sc2 0.00099 -0.00287 0.00278
Sc3 -0.00041 0.00580 -0.00857
As1 -0.00548 -0.00575 0.00942
As2 0.05819 0.34384 -0.06121
As3 -0.00211 -0.00426 -0.00191

F32 moved by -0.00462 -0.01427 0.00003
F1 -0.00025 -0.00040 -0.00238
F2 -0.00290 0.00350 0.00331
F3 -0.00156 -0.00153 0.00098
F4 0.00056 -0.00082 0.00097
F5 -0.02058 -0.01846 -0.02693
F6 0.00086 0.00185 0.00187
F7 -0.00082 -0.00136 -0.00028
F8 0.00077 0.00212 -0.00331
F9 -0.00031 -0.00283 0.00168
F10 0.00246 -0.00339 -0.00842
F11 -0.00059 -0.00006 0.00057
F12 -0.00070 -0.00233 -0.00090
F13 0.00111 -0.00164 0.00012
F14 -0.00089 0.00135 0.00375
F15 0.00011 0.00231 0.00043
F16 0.00048 0.00049 -0.00282
F17 -0.00226 -0.00277 -0.00141
F18 -0.00060 -0.00893 0.00494
F19 -0.00138 0.00363 0.00257
F20 0.00155 -0.00200 -0.00096
F21 0.00082 0.00017 -0.00065
F22 -0.00128 0.00061 -0.00063
F23 -0.00053 -0.00216 -0.00114
F24 0.00455 -0.00181 0.00051
F25 -0.00365 0.00108 -0.00093
F26 0.00104 0.00241 0.00115
F27 -0.00082 -0.00356 0.00397
F28 0.00431 0.00115 0.00217
F29 -0.01064 -0.01804 0.01016
F30 0.01242 -0.01570 -0.01473
F31 0.00648 -0.01345 0.00642
F32 0.07946 0.44863 -0.05143
Si1 0.00111 -0.00632 -0.00226
Si2 -0.00437 0.01301 0.00247
Sc1 -0.00220 -0.00294 0.00771
Sc2 -0.00222 0.00491 -0.00223
Sc3 0.00051 -0.00634 0.00804
As1 0.00387 0.00558 -0.00553
As2 -0.06407 -0.37719 0.06062
As3 0.00017 0.00121 0.00254

F32 moved by 0.00473 0.00213 0.01407
F1 -0.00101 0.00519 -0.00453
F2 -0.00333 0.00274 0.00396
F3 -0.00099 -0.00037 -0.00167
F4 0.00059 -0.00046 0.00047
F5 0.02597 0.02758 0.02287
F6 0.00001 -0.00151 0.00170
F7 0.00026 0.00132 0.00127
F8 0.00063 -0.00008 0.00236
F9 0.00030 -0.00080 -0.00124
F10 0.00202 -0.00239 -0.00802
F11 -0.00024 0.00011 0.00000
F12 0.00074 0.00133 -0.00116
F13 0.00046 -0.00016 0.00149
F14 -0.00104 0.00054 0.00388
F15 -0.00077 0.00076 0.00275
F16 0.00027 0.00015 -0.00048
F17 -0.00422 0.00296 -0.00013
F18 -0.00049 -0.00667 0.00326
F19 -0.00173 0.00104 0.00169
F20 -0.00008 0.00063 -0.00055
F21 -0.00062 0.00001 0.00151
F22 0.00100 0.00002 0.00061
F23 -0.00029 -0.00121 0.00061
F24 0.00456 -0.00121 0.00167
F25 -0.00302 0.00136 0.00035
F26 0.00224 0.00508 0.00475
F27 -0.00051 -0.00256 0.00439
F28 0.00351 0.00260 0.00179
F29 -0.00728 -0.01114 -0.00632
F30 -0.01354 0.01702 0.00541
F31 0.00811 -0.02927 0.00765
F32 -0.02744 -0.03996 -0.06544
Si1 0.00303 -0.00209 -0.00693
Si2 -0.00113 0.00467 0.00360
Sc1 0.00152 -0.00431 -0.00303
Sc2 -0.00083 0.00128 -0.00215
Sc3 -0.00269 0.00146 -0.01181
As1 0.00023 0.00120 0.00260
As2 0.01716 0.02775 0.03933
As3 -0.00129 -0.00262 -0.00647

F32 moved by -0.00473 -0.00213 -0.01407
F1 0.00148 0.00695 0.00336
F2 -0.00246 0.00241 0.00153
F3 -0.00044 -0.00040 0.00020
F4 0.00015 -0.00009 -0.00076
F5 -0.02552 -0.02927 -0.02154
F6 -0.00044 0.00217 -0.00142
F7 -0.00087 -0.00100 -0.00104
F8 0.00073 0.00247 -0.00517
F9 0.00079 -0.00009 -0.00119
F10 0.00113 -0.00157 -0.00797
F11 0.00024 0.00038 -0.00044
F12 0.00033 -0.00050 -0.00119
F13 0.00070 -0.00089 -0.00089
F14 -0.00068 0.00054 0.00217
F15 0.00018 0.00087 0.00007
F16 0.00066 -0.00028 -0.00477
F17 -0.00377 0.00122 0.00030
F18 -0.00101 -0.00675 0.00599
F19 0.00217 0.00426 -0.00230
F20 0.00075 -0.00070 -0.00066
F21 0.00125 -0.00057 -0.00123
F22 -0.00146 -0.00013 -0.00074
F23 -0.00082 -0.00288 -0.00360
F24 0.00469 -0.00154 -0.00014
F25 -0.00361 0.00123 -0.00169
F26 0.00118 0.00252 0.00099
F27 -0.00032 -0.00216 0.00266
F28 0.00366 0.00335 0.00327
F29 0.01537 0.00824 -0.00378
F30 0.00998 -0.01561 -0.00154
F31 -0.00901 0.02679 -0.01216
F32 0.02502 0.02740 0.06818
Si1 0.00020 -0.00143 0.00418
Si2 0.00048 0.00267 -0.00124
Sc1 -0.00232 -0.00090 0.00627
Sc2 -0.00040 0.00072 0.00269
Sc3 0.00282 -0.00194 0.01129
As1 -0.00183 -0.00144 0.00126
As2 -0.01827 -0.02357 -0.04603
As3 -0.00065 -0.00048 0.00710

Si1 moved by 0.01500 0.00003 -0.00002
F1 0.00102 0.00655 0.00001
F2 0.40652 -0.23279 -0.01990
F3 -0.00080 -0.00047 -0.00073
F4 -0.00031 -0.00002 0.00066
F5 0.00064 -0.00023 0.00118
F6 -0.00070 0.00040 -0.00041
F7 -0.00258 0.00068 -0.00354
F8 -0.00757 -0.00347 -0.00149
F9 -0.00029 -0.00007 -0.00100
F10 0.00039 -0.00468 -0.01086
F11 0.00074 -0.00021 -0.00039
F12 0.00047 -0.00026 -0.00067
F13 0.00973 -0.00104 -0.00283
F14 0.37597 0.22612 0.02924
F15 0.04772 0.00213 0.00195
F16 0.04968 0.00064 -0.00604
F17 -0.00234 0.00074 -0.00061
F18 -0.00100 -0.00753 0.00301
F19 0.00047 0.00267 -0.00012
F20 0.00084 -0.00041 -0.00140
F21 -0.00195 0.00128 0.00518
F22 0.00093 -0.00024 -0.00067
F23 -0.00236 0.00382 0.00100
F24 0.00451 -0.00491 0.00107
F25 -0.02350 0.01074 -0.00335
F26 -0.00791 -0.00272 0.00043
F27 -0.00336 0.00062 0.00136
F28 0.00332 0.00269 0.00148
F29 0.00951 -0.00071 -0.00274
F30 -0.00270 0.00115 0.00422
F31 -0.00006 0.00035 0.00270
F32 -0.00041 -0.00539 0.00232
Si1 -0.88304 0.00276 -0.00254
Si2 -0.00055 0.00914 0.00812
Sc1 -0.00928 -0.00160 -0.00311
Sc2 -0.00052 -0.00431 0.00629
Sc3 0.00976 0.00053 0.00459
As1 -0.00056 0.00096 0.00028
As2 -0.00583 -0.00220 -0.01553
As3 0.03545 -0.00072 0.00287

Si1 moved by -0.01500 -0.00003 0.00002
F1 -0.00054 0.00550 -0.00123
F2 -0.38477 0.21514 0.02338
F3 -0.00063 -0.00031 -0.00073
F4 0.00104 -0.00052 -0.00096
F5 0.00066 -0.00049 0.00059
F6 0.00028 0.00022 0.00070
F7 0.00201 -0.00031 0.00372
F8 0.00889 0.00579 -0.00149
F9 0.00137 -0.00081 -0.00143
F10 0.00275 0.00072 -0.00513
F11 -0.00075 0.00071 -0.00004
F12 0.00057 0.00106 -0.00168
F13 -0.00849 -0.00012 0.00350
F14 -0.40352 -0.24834 -0.02581
F15 -0.04835 -0.00418 0.00408
F16 -0.04869 -0.00245 -0.00206
F17 -0.00561 0.00341 0.00076
F18 -0.00051 -0.00590 0.00624
F19 -0.00010 0.00264 -0.00041
F20 -0.00013 0.00030 0.00020
F21 0.00246 -0.00182 -0.00498
F22 -0.00129 0.00014 0.00056
F23 0.00127 -0.00806 -0.00409
F24 0.00480 0.00205 0.00045
F25 0.01728 -0.00851 0.00203
F26 0.01124 0.01010 0.00529
F27 0.00255 -0.00546 0.00574
F28 0.00385 0.00326 0.00357
F29 -0.00133 -0.00234 -0.00726
F30 -0.00102 0.00032 -0.00049
F31 -0.00101 -0.00231 -0.00731
F32 -0.00191 -0.00595 -0.00012
Si1 0.88437 0.04548 0.00424
Si2 -0.00009 -0.00179 -0.00572
Sc1 0.00859 -0.00357 0.00613
Sc2 -0.00083 0.00641 -0.00570
Sc3 -0.00967 -0.00103 -0.00490
As1 -0.00100 -0.00123 0.00355
As2 0.00402 0.00390 0.00903
As3 -0.03772 -0.00168 -0.00222

Si1 moved by 0.00462 0.01427 -0.00003
F1 0.00083 0.00377 -0.00198
F2 -0.09557 0.12132 0.01022
F3 -0.00058 -0.00119 -0.00087
F4 0.00127 -0.00213 -0.00056
F5 0.00002 0.00031 -0.00271
F6 -0.00074 -0.00173 -0.00002
F7 0.00072 0.00274 0.00182
F8 -0.00212 0.00243 -0.00618
F9 0.00135 -0.00141 -0.00100
F10 0.00046 -0.00934 -0.00954
F11 0.00018 -0.00203 -0.00139
F12 -0.00049 -0.00195 -0.00043
F13 0.00554 0.00246 0.01680
F14 0.32973 0.26814 0.02774
F15 0.01662 0.30881 -0.25106
F16 0.01749 0.11429 0.11784
F17 -0.00397 -0.00288 0.00152
F18 -0.00129 -0.01005 0.00422
F19 0.00053 0.00124 -0.00162
F20 0.00053 0.00038 0.00280
F21 0.00210 0.00294 0.00054
F22 -0.00140 0.00162 -0.00303
F23 -0.00183 -0.00969 -0.00652
F24 -0.00237 -0.00746 0.00073
F25 0.00299 -0.00012 -0.00041
F26 -0.00175 0.00376 0.00349
F27 -0.00117 -0.00743 0.00563
F28 0.00365 -0.00074 0.00364
F29 0.01068 0.00030 -0.01367
F30 -0.00139 0.00093 0.00076
F31 0.00047 -0.00079 -0.00439
F32 0.00008 -0.00140 0.00017
Si1 -0.27362 -0.80415 0.08791
Si2 0.00089 0.02611 0.00007
Sc1 -0.00325 -0.02388 0.00446
Sc2 -0.00822 0.01064 -0.00531
Sc3 0.00525 -0.00619 0.00523
As1 -0.00119 0.00872 0.00395
As2 -0.00917 -0.00311 0.00900
As3 0.00881 0.01670 0.00216

Si1 moved by -0.00462 -0.01427 0.00003
F1 -0.00038 0.00828 0.00077
F2 0.09021 -0.11388 -0.00477
F3 -0.00084 0.00042 -0.00061
F4 -0.00052 0.00158 0.00024
F5 0.00129 -0.00104 0.00455
F6 0.00032 0.00241 0.00032
F7 -0.00133 -0.00246 -0.00157
F8 0.00342 0.00003 0.00328
F9 -0.00028 0.00053 -0.00143
F10 0.00273 0.00535 -0.00637
F11 -0.00016 0.00252 0.00091
F12 0.00155 0.00274 -0.00194
F13 -0.00449 -0.00359 -0.01655
F14 -0.36027 -0.28173 -0.02415
F15 -0.01903 -0.29287 0.23475
F16 -0.01737 -0.11437 -0.11832
F17 -0.00398 0.00703 -0.00134
F18 -0.00020 -0.00341 0.00505
F19 -0.00014 0.00410 0.00108
F20 0.00017 -0.00050 -0.00406
F21 -0.00155 -0.00350 -0.00023
F22 0.00099 -0.00172 0.00293
F23 0.00066 0.00561 0.00350
F24 0.01136 0.00472 0.00081
F25 -0.00964 0.00274 -0.00093
F26 0.00507 0.00386 0.00225
F27 0.00027 0.00273 0.00143
F28 0.00354 0.00671 0.00142
F29 -0.00265 -0.00337 0.00383
F30 -0.00231 0.00054 0.00294
F31 -0.00159 -0.00120 -0.00029
F32 -0.00242 -0.00995 0.00203
Si1 0.30801 0.79857 -0.07347
Si2 -0.00164 -0.01875 0.00215
Sc1 0.00241 0.01893 -0.00132
Sc2 0.00707 -0.00860 0.00593
Sc3 -0.00511 0.00565 -0.00577
As1 -0.00044 -0.00899 -0.00003
As2 0.00758 0.00485 -0.01549
As3 -0.01025 -0.01999 -0.00153

Si1 moved by 0.00473 0.00213 0.01407
F1 0.00315 0.00192 -0.00623
F2 0.07127 -0.02771 0.04301
F3 -0.00205 -0.00056 -0.00605
F4 0.00110 -0.00151 -0.00075
F5 -0.00352 0.00054 -0.01596
F6 -0.00037 0.00064 -0.00191
F7 -0.00290 0.00140 -0.00179
F8 -0.00632 -0.00535 0.00810
F9 0.00066 -0.00102 -0.00455
F10 0.00041 -0.00154 -0.00822
F11 0.00146 -0.00213 -0.00375
F12 0.00250 0.00195 -0.00376
F13 -0.00357 0.01564 -0.01084
F14 0.17783 0.12015 0.06424
F15 0.01480 -0.18564 0.22815
F16 0.01562 0.16093 0.33007
F17 -0.00329 0.00358 -0.00232
F18 -0.00201 -0.00695 0.00101
F19 0.00059 -0.00271 -0.00484
F20 -0.00187 0.00251 -0.00751
F21 0.01131 -0.00049 -0.00489
F22 -0.00677 -0.00121 -0.00832
F23 -0.00033 0.00319 0.00740
F24 0.00525 -0.00265 0.00648
F25 -0.00768 0.00398 0.00557
F26 0.00194 0.00617 0.00885
F27 -0.00144 -0.00342 0.00769
F28 0.00232 0.00438 -0.00071
F29 0.01931 -0.00828 -0.02470
F30 0.00643 -0.00170 -0.01333
F31 0.00292 -0.00222 -0.00470
F32 0.00258 -0.00523 -0.00535
Si1 -0.28041 -0.06116 -0.68756
Si2 0.00295 -0.00070 0.01192
Sc1 -0.01378 -0.01406 0.05925
Sc2 0.00824 -0.01046 0.00588
Sc3 0.00737 0.00162 0.01414
As1 -0.00327 0.00806 0.01794
As2 -0.02822 0.01103 0.04097
As3 0.00787 -0.00103 -0.03259

Si1 moved by -0.00473 -0.00213 -0.01407
F1 -0.00275 0.01025 0.00507
F2 -0.08028 0.03472 -0.03830
F3 0.00063 -0.00023 0.00461
F4 -0.00034 0.00096 0.00050
F5 0.00484 -0.00127 0.01795
F6 -0.00005 0.00000 0.00225
F7 0.00226 -0.00105 0.00203
F8 0.00757 0.00766 -0.01077
F9 0.00041 0.00013 0.00216
F10 0.00275 -0.00240 -0.00785
F11 -0.00146 0.00262 0.00333
F12 -0.00143 -0.00113 0.00142
F13 0.00473 -0.01643 0.01127
F14 -0.18345 -0.12180 -0.05499
F15 -0.01383 0.19894 -0.23069
F16 -0.01632 -0.14528 -0.30611
F17 -0.00467 0.00059 0.00241
F18 0.00054 -0.00642 0.00820
F19 -0.00021 0.00800 0.00432
F20 0.00254 -0.00259 0.00630
F21 -0.01069 -0.00006 0.00521
F22 0.00633 0.00110 0.00818
F23 -0.00077 -0.00724 -0.01027
F24 0.00402 -0.00011 -0.00492
F25 0.00099 -0.00138 -0.00692
F26 0.00149 0.00142 -0.00315
F27 0.00061 -0.00128 -0.00068
F28 0.00485 0.00157 0.00572
F29 -0.01168 0.00551 0.01538
F30 -0.01014 0.00317 0.01705
F31 -0.00414 0.00027 -0.00002
F32 -0.00499 -0.00616 0.00760
Si1 0.29099 0.03059 0.65814
Si2 -0.00364 0.00794 -0.00930
Sc1 0.01279 0.00894 -0.05579
Sc2 -0.00939 0.01236 -0.00545
Sc3 -0.00716 -0.00206 -0.01485
As1 0.00166 -0.00829 -0.01422
As2 0.02723 -0.00948 -0.04787
As3 -0.00978 -0.00208 0.03309

Si2 moved by 0.01500 0.00003 -0.00002
F1 -0.00853 0.00353 -0.00073
F2 -0.00367 0.00273 0.00231
F3 -0.00392 -0.00008 -0.00371
F4 0.00009 -0.00015 0.00143
F5 0.00022 -0.00079 0.00345
F6 0.00023 -0.00024 0.00017
F7 -0.00001 0.00055 0.00059
F8 -0.00047 0.00227 -0.00292
F9 -0.00357 0.00121 0.00153
F10 0.07057 -0.02153 -0.09614
F11 0.00030 -0.00005 -0.00140
F12 -0.00082 0.00027 -0.00171
F13 0.00067 -0.00075 -0.00056
F14 -0.00040 -0.00007 0.00197
F15 0.00218 0.00107 0.00039
F16 0.00053 -0.00013 -0.00344
F17 0.40180 -0.21876 -0.03249
F18 0.05423 0.03175 -0.01999
F19 -0.00088 0.00256 -0.00067
F20 0.00403 0.00048 -0.00320
F21 -0.00062 -0.00001 0.00005
F22 0.00078 0.00005 0.00005
F23 -0.00238 -0.00265 -0.00166
F24 -0.00204 0.00042 -0.00249
F25 -0.00593 0.00068 0.00021
F26 -0.00202 0.00378 0.00138
F27 -0.00783 -0.00446 0.00642
F28 0.31671 0.19001 0.12906
F29 -0.00379 -0.00316 -0.00195
F30 -0.00474 0.00240 0.00116
F31 -0.01298 0.00532 -0.00968
F32 -0.00369 -0.00065 0.00036
Si1 0.00135 -0.00027 0.00193
Si2 -0.84577 0.01545 0.01926
Sc1 -0.00130 -0.00448 0.00555
Sc2 -0.00347 0.00162 -0.00054
Sc3 0.00012 0.00069 -0.00192
As1 0.00883 -0.00167 0.00374
As2 0.03329 -0.00581 0.00167
As3 0.02294 -0.00114 0.00256

Si2 moved by -0.01500 -0.00003 0.00002
F1 0.00897 0.00842 -0.00039
F2 -0.00208 0.00240 0.00318
F3 0.00249 -0.00069 0.00225
F4 0.00065 -0.00040 -0.00172
F5 0.00115 0.00002 -0.00151
F6 -0.00064 0.00087 0.00013
F7 -0.00058 -0.00022 -0.00036
F8 0.00183 0.00014 0.00009
F9 0.00464 -0.00209 -0.00393
F10 -0.06534 0.01685 0.07793
F11 -0.00031 0.00055 0.00096
F12 0.00188 0.00056 -0.00063
F13 0.00049 -0.00030 0.00114
F14 -0.00131 0.00114 0.00409
F15 -0.00274 0.00051 0.00245
F16 0.00041 -0.00001 -0.00178
F17 -0.38144 0.20101 0.02929
F18 -0.05685 -0.04845 0.03110
F19 0.00125 0.00272 0.00012
F20 -0.00337 -0.00056 0.00190
F21 0.00122 -0.00055 0.00023
F22 -0.00121 -0.00015 -0.00020
F23 0.00126 -0.00148 -0.00139
F24 0.01130 -0.00315 0.00394
F25 -0.00076 0.00195 -0.00158
F26 0.00543 0.00383 0.00432
F27 0.00706 -0.00015 0.00047
F28 -0.32728 -0.20162 -0.13596
F29 0.01187 0.00003 -0.00794
F30 0.00096 -0.00095 0.00266
F31 0.01209 -0.00753 0.00516
F32 0.00135 -0.01078 0.00191
Si1 0.00180 -0.00318 -0.00474
Si2 0.83346 0.03557 -0.00117
Sc1 0.00057 -0.00076 -0.00226
Sc2 0.00218 0.00044 0.00117
Sc3 -0.00003 -0.00115 0.00134
As1 -0.01040 0.00142 0.00007
As2 -0.03505 0.00787 -0.00867
As3 -0.02488 -0.00214 -0.00166

Si2 moved by 0.00462 0.01427 -0.00003
F1 -0.00155 0.01335 0.00056
F2 -0.00223 -0.00110 0.00323
F3 -0.00291 -0.00067 -0.00415
F4 0.00017 -0.00013 -0.00060
F5 -0.00140 -0.00164 0.00368
F6 -0.00021 -0.00142 -0.00056
F7 -0.00007 0.00121 0.00056
F8 0.00014 -0.00023 0.00132
F9 -0.00015 0.00011 -0.00232
F10 0.00452 0.06436 0.06268
F11 0.00004 0.00002 -0.00128
F12 0.00102 0.00262 -0.00197
F13 -0.00001 0.00037 0.00060
F14 -0.00487 -0.00517 0.00200
F15 0.00010 -0.00956 0.00951
F16 -0.00013 -0.00210 0.00048
F17 -0.08313 0.11168 0.00982
F18 0.05569 0.37577 -0.20885
F19 -0.00069 -0.00021 -0.00082
F20 0.00129 0.00631 0.00045
F21 0.00011 -0.00057 0.00100
F22 -0.00040 -0.00072 0.00292
F23 -0.00022 -0.00028 0.00112
F24 0.00413 -0.00067 0.00236
F25 -0.00489 0.00103 0.00108
F26 0.00160 0.00246 0.00382
F27 -0.00269 -0.00216 0.00679
F28 0.27704 0.24136 0.12813
F29 -0.00336 -0.00443 -0.00145
F30 0.00153 0.00096 0.00463
F31 0.00552 -0.00084 0.00130
F32 -0.00169 -0.01349 0.00322
Si1 0.00671 0.01933 -0.00947
Si2 -0.25704 -0.79335 0.00914
Sc1 -0.00294 -0.00523 -0.00635
Sc2 -0.00070 -0.00322 0.00097
Sc3 0.00179 0.00415 -0.00697
As1 0.00279 0.00039 0.00900
As2 0.00388 0.00203 -0.01545
As3 0.00325 -0.00031 -0.01010

Si2 moved by -0.00462 -0.01427 0.00003
F1 0.00198 -0.00120 -0.00174
F2 -0.00361 0.00631 0.00223
F3 0.00149 -0.00013 0.00270
F4 0.00059 -0.00042 0.00031
F5 0.00271 0.00093 -0.00178
F6 -0.00021 0.00204 0.00088
F7 -0.00053 -0.00086 -0.00035
F8 0.00123 0.00261 -0.00413
F9 0.00125 -0.00101 -0.00011
F10 -0.00130 -0.07019 -0.08164
F11 -0.00004 0.00047 0.00084
F12 0.00004 -0.00181 -0.00039
F13 0.00117 -0.00141 -0.00005
F14 0.00313 0.00626 0.00398
F15 -0.00072 0.01139 -0.00694
F16 0.00106 0.00198 -0.00582
F17 0.07486 -0.10509 -0.00977
F18 -0.05525 -0.36302 0.19718
F19 0.00106 0.00548 0.00027
F20 -0.00062 -0.00639 -0.00173
F21 0.00050 0.00002 -0.00074
F22 -0.00003 0.00063 -0.00306
F23 -0.00088 -0.00383 -0.00410
F24 0.00515 -0.00212 -0.00082
F25 -0.00171 0.00153 -0.00243
F26 0.00181 0.00507 0.00188
F27 0.00187 -0.00260 0.00027
F28 -0.29168 -0.24651 -0.13492
F29 0.01122 0.00142 -0.00835
F30 -0.00526 0.00054 -0.00091
F31 -0.00664 -0.00107 -0.00594
F32 -0.00070 0.00217 -0.00098
Si1 -0.00341 -0.02304 0.00701
Si2 0.27652 0.78501 0.02915
Sc1 0.00215 -0.00003 0.00976
Sc2 -0.00055 0.00526 -0.00036
Sc3 -0.00169 -0.00463 0.00639
As1 -0.00441 -0.00057 -0.00515
As2 -0.00518 -0.00061 0.00865
As3 -0.00530 -0.00260 0.01072

Si2 moved by 0.00473 0.00213 0.01407
F1 -0.00209 0.00933 0.00212
F2 -0.00445 0.00281 0.00152
F3 -0.00290 -0.00044 -0.00530
F4 -0.00054 -0.00029 -0.00608
F5 0.00077 0.00064 -0.00014
F6 -0.00001 -0.00159 -0.00352
F7 0.00097 0.00093 -0.00364
F8 0.00040 0.00607 -0.01113
F9 0.00183 -0.00131 -0.00468
F10 -0.06597 0.10643 0.46123
F11 0.00082 -0.00040 -0.00445
F12 -0.00054 -0.00014 -0.00418
F13 -0.00047 -0.00087 -0.00777
F14 -0.00474 -0.00328 0.00046
F15 -0.00061 0.00449 0.00116
F16 -0.00019 -0.00021 -0.00943
F17 0.05959 -0.01844 0.04715
F18 -0.00103 -0.13317 0.14172
F19 -0.00031 0.00229 -0.00300
F20 0.00176 0.00079 -0.01678
F21 -0.00133 0.00029 -0.00360
F22 0.00160 0.00125 -0.00373
F23 -0.00312 -0.00695 -0.01098
F24 -0.00545 0.00335 -0.00092
F25 -0.00024 0.00133 -0.00152
F26 0.00057 0.00620 0.00480
F27 -0.00197 -0.00184 0.00628
F28 0.25004 0.17666 0.16827
F29 0.00149 -0.00072 0.00207
F30 -0.00585 0.00322 0.00197
F31 -0.00155 0.00144 0.00390
F32 -0.00190 -0.00674 0.00379
Si1 0.00885 -0.00131 0.00711
Si2 -0.24309 -0.13236 -0.82298
Sc1 0.00514 -0.00951 0.02250
Sc2 -0.00701 0.00734 0.02571
Sc3 -0.00123 -0.00086 0.01453
As1 0.00257 0.00191 0.02257
As2 0.01034 -0.00733 -0.02178
As3 0.00990 -0.00903 0.00679

Si2 moved by -0.00473 -0.00213 -0.01407
F1 0.00258 0.00275 -0.00337
F2 -0.00135 0.00234 0.00400
F3 0.00149 -0.00033 0.00382
F4 0.00129 -0.00026 0.00578
F5 0.00053 -0.00136 0.00190
F6 -0.00041 0.00229 0.00384
F7 -0.00160 -0.00064 0.00388
F8 0.00094 -0.00366 0.00834
F9 -0.00079 0.00043 0.00225
F10 0.05836 -0.10130 -0.44139
F11 -0.00081 0.00090 0.00400
F12 0.00162 0.00097 0.00182
F13 0.00164 -0.00021 0.00842
F14 0.00297 0.00429 0.00561
F15 0.00004 -0.00285 0.00170
F16 0.00112 0.00008 0.00424
F17 -0.07101 0.02431 -0.04758
F18 0.00067 0.12297 -0.13149
F19 0.00070 0.00299 0.00244
F20 -0.00108 -0.00094 0.01590
F21 0.00196 -0.00085 0.00388
F22 -0.00207 -0.00139 0.00359
F23 0.00199 0.00289 0.00807
F24 0.01449 -0.00601 0.00245
F25 -0.00641 0.00126 0.00021
F26 0.00281 0.00140 0.00096
F27 0.00108 -0.00290 0.00084
F28 -0.25913 -0.18285 -0.16670
F29 0.00659 -0.00229 -0.01197
F30 0.00225 -0.00181 0.00161
F31 0.00039 -0.00340 -0.00861
F32 -0.00045 -0.00461 -0.00163
Si1 -0.00557 -0.00217 -0.01003
Si2 0.27178 0.13782 0.79247
Sc1 -0.00609 0.00448 -0.01925
Sc2 0.00590 -0.00543 -0.02536
Sc3 0.00137 0.00038 -0.01504
As1 -0.00419 -0.00218 -0.01866
As2 -0.01200 0.00899 0.01551
As3 -0.01157 0.00586 -0.00641

Sc1 moved by 0.01500 0.00003 -0.00002
F1 -0.00295 0.00522 0.00264
F2 -0.00261 0.00220 0.00583
F3 0.00300 -0.00589 0.00458
F4 -0.00791 -0.00029 -0.00445
F5 -0.01099 0.00194 -0.00082
F6 -0.00419 0.00970 0.00041
F7 -0.01916 -0.00213 0.00290
F8 -0.00396 0.00137 -0.00008
F9 -0.01243 0.00112 -0.00037
F10 0.00196 -0.00190 -0.00909
F11 0.00935 -0.00891 -0.00524
F12 -0.00263 -0.02472 -0.00148
F13 0.02140 -0.01947 -0.01912
F14 0.00269 0.00129 0.00335
F15 0.00020 0.00062 0.00331
F16 0.00926 -0.00050 0.00295
F17 -0.00502 0.00286 -0.00049
F18 0.00000 -0.00572 0.00094
F19 0.00967 0.00914 -0.00086
F20 0.01803 -0.00270 0.01604
F21 0.04491 -0.01172 0.03769
F22 0.06111 0.04410 0.02132
F23 -0.00070 0.00317 0.00449
F24 0.00455 -0.00092 0.00146
F25 -0.00562 0.00310 -0.00152
F26 0.00111 0.00409 0.00334
F27 -0.00093 -0.00212 0.00453
F28 0.00487 0.00340 0.00116
F29 0.00164 -0.00087 -0.00266
F30 0.00651 -0.00203 -0.01962
F31 -0.00010 -0.00086 0.00277
F32 -0.00367 -0.00295 0.00358
Si1 -0.00732 -0.00193 -0.01250
Si2 -0.00129 0.00134 0.00778
Sc1 -0.29475 0.03018 0.01469
Sc2 0.03546 -0.04499 -0.01792
Sc3 0.12219 -0.00697 -0.01821
As1 0.00203 0.03524 0.00407
As2 0.02309 -0.00576 -0.03105
As3 0.00324 -0.00676 -0.00434

Sc1 moved by -0.01500 -0.00003 0.00002
F1 0.00335 0.00683 -0.00387
F2 -0.00314 0.00296 -0.00037
F3 -0.00440 0.00515 -0.00606
F4 0.00865 -0.00020 0.00411
F5 0.01220 -0.00268 0.00243
F6 0.00379 -0.00923 -0.00011
F7 0.01860 0.00270 -0.00261
F8 0.00531 0.00094 -0.00261
F9 0.01350 -0.00195 -0.00203
F10 0.00120 -0.00208 -0.00690
F11 -0.00935 0.00939 0.00483
F12 0.00311 0.02514 -0.00082
F13 -0.02022 0.01791 0.01940
F14 -0.00447 -0.00022 0.00268
F15 -0.00078 0.00102 -0.00054
F16 -0.00829 0.00039 -0.00834
F17 -0.00295 0.00128 0.00064
F18 -0.00147 -0.00769 0.00829
F19 -0.00924 -0.00379 0.00030
F20 -0.01604 0.00091 -0.01647
F21 -0.05135 0.01378 -0.04090
F22 -0.05402 -0.03917 -0.02023
F23 -0.00040 -0.00735 -0.00751
F24 0.00471 -0.00187 0.00007
F25 -0.00102 -0.00054 0.00021
F26 0.00230 0.00348 0.00239
F27 0.00009 -0.00262 0.00253
F28 0.00232 0.00254 0.00391
F29 0.00644 -0.00215 -0.00730
F30 -0.01026 0.00372 0.02417
F31 -0.00104 -0.00111 -0.00737
F32 0.00127 -0.00836 -0.00137
Si1 0.01057 -0.00162 0.00999
Si2 0.00058 0.00603 -0.00542
Sc1 0.29318 -0.04062 -0.01042
Sc2 -0.03715 0.04671 0.01842
Sc3 -0.12228 0.00702 0.01760
As1 -0.00384 -0.03592 -0.00019
As2 -0.02423 0.00742 0.02461
As3 -0.00520 0.00384 0.00488

Sc1 moved by 0.00462 0.01427 -0.00003
F1 0.00101 0.01041 -0.00035
F2 -0.00361 0.00734 0.00239
F3 -0.00380 -0.01380 0.00051
F4 0.00002 -0.01155 0.00084
F5 -0.00319 0.00217 -0.00350
F6 -0.00195 -0.01477 0.00136
F7 0.00315 0.01708 0.00184
F8 -0.00144 -0.00259 0.00426
F9 0.00046 -0.01211 0.00006
F10 0.00173 -0.00176 -0.00795
F11 -0.00296 -0.01583 -0.00026
F12 -0.00967 -0.02401 -0.00037
F13 -0.00551 0.04910 0.04244
F14 0.00085 0.00516 0.00275
F15 -0.00014 0.00124 0.00506
F16 0.00240 0.01263 0.01129
F17 -0.00356 0.00212 0.00068
F18 -0.00027 -0.00405 0.00493
F19 -0.00601 -0.02699 -0.00091
F20 -0.00156 0.02998 -0.01852
F21 -0.00260 0.01281 0.00106
F22 0.05599 0.05335 0.01705
F23 -0.00126 -0.00962 -0.00877
F24 0.00420 -0.00322 0.00061
F25 -0.00211 -0.00055 -0.00026
F26 0.00177 0.00318 0.00335
F27 -0.00039 -0.00327 0.00307
F28 0.00415 0.00314 0.00455
F29 0.00417 -0.00058 -0.00565
F30 0.00322 0.00405 -0.00429
F31 -0.00053 -0.00016 -0.00339
F32 -0.00086 -0.00480 -0.00021
Si1 -0.00019 -0.02357 -0.01361
Si2 -0.00240 0.00099 -0.00301
Sc1 -0.06103 -0.18195 -0.03663
Sc2 -0.04022 0.03178 0.01045
Sc3 0.04443 -0.00616 -0.01247
As1 0.03030 0.11213 -0.00167
As2 -0.00291 -0.00732 0.00259
As3 0.00034 0.00997 0.00070

Sc1 moved by -0.00462 -0.01427 0.00003
F1 -0.00062 0.00156 -0.00084
F2 -0.00217 -0.00218 0.00311
F3 0.00240 0.01301 -0.00205
F4 0.00086 0.01095 -0.00109
F5 0.00439 -0.00290 0.00535
F6 0.00152 0.01554 -0.00103
F7 -0.00380 -0.01683 -0.00158
F8 0.00274 0.00503 -0.00709
F9 0.00073 0.01117 -0.00248
F10 0.00143 -0.00223 -0.00804
F11 0.00295 0.01631 -0.00015
F12 0.00982 0.02370 -0.00184
F13 0.00808 -0.05167 -0.04412
F14 -0.00258 -0.00408 0.00329
F15 -0.00043 0.00040 -0.00226
F16 -0.00135 -0.01252 -0.01679
F17 -0.00442 0.00201 -0.00053
F18 -0.00121 -0.00941 0.00433
F19 0.00636 0.03315 0.00047
F20 0.00356 -0.03138 0.01811
F21 0.00305 -0.01319 -0.00065
F22 -0.05089 -0.05094 -0.01635
F23 0.00016 0.00553 0.00582
F24 0.00502 0.00048 0.00094
F25 -0.00454 0.00316 -0.00109
F26 0.00163 0.00440 0.00237
F27 -0.00046 -0.00146 0.00400
F28 0.00301 0.00278 0.00049
F29 0.00390 -0.00244 -0.00427
F30 -0.00698 -0.00250 0.00780
F31 -0.00061 -0.00181 -0.00117
F32 -0.00152 -0.00642 0.00244
Si1 0.00337 0.01998 0.01091
Si2 0.00174 0.00648 0.00537
Sc1 0.05202 0.17679 0.04097
Sc2 0.03904 -0.02960 -0.01000
Sc3 -0.04337 0.00550 0.01173
As1 -0.03237 -0.11224 0.00564
As2 0.00183 0.00895 -0.00959
As3 -0.00223 -0.01311 -0.00010

Sc1 moved by 0.00473 0.00213 0.01407
F1 0.00739 0.01118 -0.00569
F2 0.00147 0.00059 -0.00520
F3 0.00094 -0.00480 0.00572
F4 0.00085 -0.00318 0.00530
F5 0.00842 -0.00252 0.01292
F6 -0.00231 0.00080 0.00538
F7 -0.00314 0.00217 0.00808
F8 -0.00043 0.00144 0.00082
F9 -0.00162 -0.00226 0.00386
F10 0.00169 -0.00156 -0.01485
F11 -0.00230 -0.00443 0.00492
F12 -0.00275 -0.00956 0.00732
F13 0.00239 0.03247 0.07213
F14 -0.00201 -0.00062 -0.00619
F15 0.00008 0.00400 -0.00833
F16 0.00552 0.00170 -0.01930
F17 -0.00496 0.00410 -0.00331
F18 -0.00255 -0.00173 -0.00308
F19 0.00000 -0.00507 0.00746
F20 0.00699 -0.00235 0.04406
F21 0.02998 -0.00745 0.04042
F22 0.02651 0.02354 0.02490
F23 0.00101 -0.00409 -0.00198
F24 0.00620 -0.00184 -0.00133
F25 -0.00712 0.00348 -0.00368
F26 0.00126 0.00306 -0.00022
F27 0.00020 -0.00026 -0.00071
F28 0.00292 0.00518 -0.00166
F29 0.00796 -0.00287 -0.01052
F30 -0.00888 0.00777 0.06232
F31 0.00024 -0.00135 -0.01230
F32 0.00418 -0.01274 -0.00388
Si1 -0.00521 -0.00062 0.05190
Si2 0.00284 -0.00654 0.02340
Sc1 -0.07566 -0.06182 -0.22558
Sc2 -0.01459 0.00800 -0.04927
Sc3 0.05869 -0.00804 -0.04002
As1 0.00669 0.02918 -0.02233
As2 -0.05226 0.01024 0.04449
As3 0.00139 -0.00323 0.01404

Sc1 moved by -0.00473 -0.00213 -0.01407
F1 -0.00691 0.00088 0.00450
F2 -0.00730 0.00457 0.01072
F3 -0.00232 0.00400 -0.00708
F4 -0.00013 0.00264 -0.00568
F5 -0.00703 0.00176 -0.01094
F6 0.00190 -0.00016 -0.00506
F7 0.00258 -0.00185 -0.00789
F8 0.00179 0.00099 -0.00376
F9 0.00265 0.00140 -0.00623
F10 0.00148 -0.00240 -0.00116
F11 0.00234 0.00492 -0.00540
F12 0.00381 0.01032 -0.00973
F13 0.00055 -0.03689 -0.07443
F14 0.00024 0.00168 0.01233
F15 -0.00067 -0.00238 0.01114
F16 -0.00459 -0.00170 0.01345
F17 -0.00304 0.00008 0.00347
F18 0.00102 -0.01161 0.01223
F19 0.00046 0.01058 -0.00793
F20 -0.00547 0.00111 -0.04489
F21 -0.03228 0.00803 -0.04077
F22 -0.02516 -0.02268 -0.02541
F23 -0.00214 -0.00008 -0.00113
F24 0.00302 -0.00092 0.00283
F25 0.00053 -0.00093 0.00233
F26 0.00214 0.00450 0.00591
F27 -0.00104 -0.00446 0.00773
F28 0.00426 0.00081 0.00672
F29 0.00012 -0.00015 0.00064
F30 0.00252 -0.00547 -0.05360
F31 -0.00130 -0.00062 0.00769
F32 -0.00650 0.00140 0.00610
Si1 0.00865 -0.00279 -0.05506
Si2 -0.00348 0.01376 -0.02095
Sc1 0.07642 0.05758 0.22777
Sc2 0.01324 -0.00581 0.05002
Sc3 -0.05881 0.00761 0.03950
As1 -0.00837 -0.02946 0.02612
As2 0.05020 -0.00849 -0.05087
As3 -0.00335 0.00020 -0.01322

Sc2 moved by 0.01500 0.00003 -0.00002
F1 -0.00104 0.00394 -0.00129
F2 -0.00057 0.00367 0.00025
F3 -0.00982 0.00152 -0.00213
F4 -0.00188 0.00166 -0.01905
F5 -0.00061 -0.00220 -0.00125
F6 0.01099 0.00459 -0.00713
F7 0.04304 0.03776 -0.01562
F8 0.00086 -0.00275 0.00038
F9 -0.00138 0.00391 0.00507
F10 0.00135 -0.00194 -0.00640
F11 -0.02373 0.00182 0.00406
F12 -0.01944 -0.01139 -0.00150
F13 0.04048 -0.01031 0.02759
F14 -0.00242 0.00161 0.00069
F15 -0.00033 0.00163 0.00042
F16 0.00000 0.00541 -0.00544
F17 -0.00268 0.00147 -0.00006
F18 -0.00006 -0.00660 0.00696
F19 -0.00493 0.01858 -0.00220
F20 0.04183 -0.02052 -0.04325
F21 -0.01129 0.00129 -0.00117
F22 0.01086 0.00366 -0.00220
F23 0.00783 0.00441 0.01189
F24 0.00628 -0.00255 0.00022
F25 -0.00135 0.00007 -0.00040
F26 0.00221 0.00338 0.00275
F27 0.00002 -0.00254 0.00280
F28 0.00374 0.00290 0.00460
F29 0.00483 -0.00173 -0.00624
F30 -0.00826 0.00303 0.00886
F31 -0.00128 -0.00092 -0.00239
F32 -0.00131 -0.00396 0.00066
Si1 0.00179 -0.00980 0.00909
Si2 -0.00317 0.00451 -0.00491
Sc1 0.03598 -0.05584 -0.01710
Sc2 -0.22384 -0.00177 0.01576
Sc3 0.00357 0.04562 0.00901
As1 0.10376 -0.02728 0.02700
As2 0.00463 0.00085 -0.00271
As3 -0.00461 0.00478 0.00444

Sc2 moved by -0.01500 -0.00003 0.00002
F1 0.00150 0.00811 0.00006
F2 -0.00525 0.00149 0.00527
F3 0.00841 -0.00227 0.00059
F4 0.00504 -0.00290 0.01790
F5 0.00197 0.00140 0.00317
F6 -0.01142 -0.00433 0.00739
F7 -0.04293 -0.03488 0.01529
F8 0.00044 0.00506 -0.00320
F9 0.00360 -0.00505 -0.00656
F10 0.00180 -0.00203 -0.00957
F11 0.02398 -0.00117 -0.00460
F12 0.02044 0.01213 -0.00094
F13 -0.04261 0.01200 -0.02899
F14 0.00069 -0.00054 0.00538
F15 -0.00025 0.00000 0.00240
F16 0.00094 -0.00552 0.00024
F17 -0.00530 0.00267 0.00021
F18 -0.00144 -0.00683 0.00231
F19 0.00533 -0.01311 0.00158
F20 -0.04212 0.02218 0.04430
F21 0.01200 -0.00195 0.00145
F22 -0.01140 -0.00376 0.00205
F23 -0.00879 -0.00872 -0.01500
F24 0.00283 -0.00021 0.00129
F25 -0.00519 0.00241 -0.00097
F26 0.00118 0.00416 0.00295
F27 -0.00086 -0.00220 0.00414
F28 0.00343 0.00304 0.00046
F29 0.00327 -0.00129 -0.00369
F30 0.00456 -0.00156 -0.00520
F31 0.00016 -0.00105 -0.00229
F32 -0.00101 -0.00740 0.00154
Si1 0.00146 0.00627 -0.01196
Si2 0.00250 0.00289 0.00725
Sc1 -0.03665 0.05096 0.02061
Sc2 0.22111 -0.00259 -0.01591
Sc3 -0.00336 -0.04541 -0.00951
As1 -0.10461 0.02649 -0.02222
As2 -0.00631 0.00088 -0.00381
As3 0.00293 -0.00739 -0.00337

Sc2 moved by 0.00462 0.01427 -0.00003
F1 0.00041 0.00608 -0.00148
F2 -0.00093 0.00074 0.00592
F3 -0.00282 0.00169 0.00015
F4 0.00460 0.01015 0.00128
F5 -0.00099 -0.00643 -0.00025
F6 0.01054 0.04897 -0.03303
F7 0.05215 0.06368 -0.02846
F8 -0.00287 -0.01140 0.00037
F9 0.00361 0.01119 0.00267
F10 0.00167 -0.00121 -0.00881
F11 -0.01088 0.00287 0.00416
F12 0.00204 0.01030 -0.00160
F13 -0.00395 0.02016 -0.00683
F14 0.00013 -0.00047 0.00459
F15 0.00026 -0.00131 0.00265
F16 0.00159 -0.00317 -0.00008
F17 -0.00452 0.00304 -0.00071
F18 -0.00057 -0.00590 0.00234
F19 0.00185 0.00011 0.00071
F20 -0.00625 0.02630 0.02222
F21 0.00241 -0.00980 -0.00041
F22 -0.00218 -0.01352 -0.00309
F23 0.00215 0.00800 0.01771
F24 0.00059 -0.00339 -0.00240
F25 -0.00094 -0.00357 -0.00350
F26 0.00086 0.00135 0.00127
F27 -0.00013 -0.00245 -0.00226
F28 0.00414 0.00426 0.00170
F29 0.00376 -0.00200 -0.00468
F30 0.00211 -0.00155 -0.00331
F31 -0.00027 -0.00149 -0.00265
F32 -0.00101 -0.00910 0.00177
Si1 -0.00352 0.00697 -0.00967
Si2 -0.00063 -0.00047 0.00617
Sc1 -0.03289 0.02546 0.01081
Sc2 -0.06994 -0.31438 -0.01465
Sc3 0.03591 0.13316 0.01831
As1 0.00892 -0.02618 -0.00743
As2 -0.00262 0.00706 0.00010
As3 0.00825 0.02620 0.03039

Sc2 moved by -0.00462 -0.01427 0.00003
F1 0.00003 0.00603 0.00026
F2 -0.00480 0.00443 -0.00041
F3 0.00147 -0.00252 -0.00162
F4 -0.00391 -0.01070 -0.00147
F5 0.00223 0.00572 0.00197
F6 -0.01277 -0.05757 0.03672
F7 -0.04641 -0.05433 0.02668
F8 0.00420 0.01371 -0.00296
F9 -0.00248 -0.01221 -0.00522
F10 0.00148 -0.00277 -0.00717
F11 0.01116 -0.00247 -0.00465
F12 -0.00101 -0.00946 -0.00077
F13 0.00451 -0.02084 0.00732
F14 -0.00186 0.00158 0.00144
F15 -0.00082 0.00294 0.00016
F16 -0.00063 0.00310 -0.00516
F17 -0.00345 0.00110 0.00088
F18 -0.00092 -0.00751 0.00692
F19 -0.00149 0.00506 -0.00126
F20 0.00649 -0.02632 -0.02314
F21 -0.00202 0.00934 0.00066
F22 0.00197 0.01343 0.00290
F23 -0.00329 -0.01251 -0.02201
F24 0.00862 0.00058 0.00394
F25 -0.00568 0.00608 0.00218
F26 0.00254 0.00620 0.00447
F27 -0.00071 -0.00230 0.00925
F28 0.00304 0.00167 0.00338
F29 0.00433 -0.00101 -0.00527
F30 -0.00589 0.00306 0.00707
F31 -0.00086 -0.00046 -0.00201
F32 -0.00135 -0.00224 0.00041
Si1 0.00667 -0.01061 0.00694
Si2 -0.00005 0.00786 -0.00387
Sc1 0.03201 -0.03127 -0.00754
Sc2 0.06540 0.31700 0.01501
Sc3 -0.03568 -0.13376 -0.01880
As1 -0.01109 0.02632 0.01130
As2 0.00114 -0.00549 -0.00654
As3 -0.01006 -0.02887 -0.02995

Sc2 moved by 0.00473 0.00213 0.01407
F1 -0.00061 0.00368 -0.00384
F2 -0.00543 0.00657 0.00014
F3 -0.00780 0.00303 0.00031
F4 0.00561 0.00191 0.02494
F5 -0.00030 -0.00173 0.00055
F6 0.00059 -0.00944 0.01776
F7 0.01305 0.01340 0.00982
F8 -0.00246 -0.01236 0.01223
F9 -0.01105 0.00961 0.03314
F10 0.00243 -0.00243 -0.01473
F11 -0.00626 0.00108 0.00846
F12 -0.00638 -0.00266 0.00622
F13 0.02296 -0.00050 0.04942
F14 -0.00196 0.00132 0.00147
F15 -0.00071 0.00205 -0.00126
F16 -0.00054 0.00309 0.00077
F17 -0.00418 0.00189 -0.00557
F18 -0.00028 -0.00644 -0.00119
F19 -0.00333 0.00982 0.00556
F20 -0.01537 0.01845 0.07657
F21 0.00143 -0.00100 0.00532
F22 -0.00102 -0.00387 0.00517
F23 0.00354 0.01030 0.05541
F24 -0.00355 -0.00592 -0.00545
F25 0.00240 -0.00873 -0.00541
F26 0.00062 0.00018 -0.00044
F27 0.00018 -0.00299 -0.00800
F28 0.00392 0.00252 -0.00312
F29 0.00564 -0.00202 -0.00971
F30 -0.00063 -0.00072 0.00127
F31 -0.00222 -0.00067 -0.00693
F32 -0.00101 -0.00330 -0.00175
Si1 0.00650 -0.00996 0.00518
Si2 -0.00194 0.00429 0.02595
Sc1 -0.01251 0.00265 -0.04840
Sc2 -0.05443 -0.06531 -0.22388
Sc3 0.00274 0.01382 -0.02512
As1 0.05619 -0.02528 -0.04760
As2 -0.00026 0.00102 0.01437
As3 0.01649 0.05461 0.05241

Sc2 moved by -0.00473 -0.00213 -0.01407
F1 0.00105 0.00835 0.00266
F2 -0.00031 -0.00149 0.00535
F3 0.00635 -0.00381 -0.00172
F4 -0.00457 -0.00253 -0.02508
F5 0.00166 0.00095 0.00146
F6 -0.00106 0.01067 -0.01809
F7 -0.01410 -0.01346 -0.00984
F8 0.00385 0.01495 -0.01526
F9 0.01382 -0.01082 -0.03339
F10 0.00073 -0.00155 -0.00124
F11 0.00635 -0.00061 -0.00892
F12 0.00738 0.00344 -0.00850
F13 -0.02361 0.00085 -0.04956
F14 0.00024 -0.00025 0.00455
F15 0.00015 -0.00041 0.00405
F16 0.00149 -0.00321 -0.00612
F17 -0.00378 0.00224 0.00571
F18 -0.00120 -0.00702 0.01044
F19 0.00370 -0.00448 -0.00602
F20 0.01328 -0.01643 -0.07512
F21 -0.00077 0.00044 -0.00506
F22 0.00053 0.00379 -0.00525
F23 -0.00530 -0.01795 -0.06549
F24 0.01283 0.00326 0.00703
F25 -0.00905 0.01141 0.00411
F26 0.00278 0.00743 0.00615
F27 -0.00100 -0.00167 0.01506
F28 0.00327 0.00342 0.00818
F29 0.00245 -0.00100 -0.00018
F30 -0.00316 0.00221 0.00257
F31 0.00111 -0.00131 0.00231
F32 -0.00133 -0.00803 0.00398
Si1 -0.00337 0.00648 -0.00780
Si2 0.00120 0.00317 -0.02359
Sc1 0.01189 -0.00806 0.05159
Sc2 0.05658 0.06839 0.22951
Sc3 -0.00263 -0.01434 0.02455
As1 -0.05744 0.02486 0.05065
As2 -0.00134 0.00069 -0.02118
As3 -0.01863 -0.05861 -0.05246

Sc3 moved by 0.01500 0.00003 -0.00002
F1 -0.00052 0.00740 -0.00229
F2 -0.00471 0.00241 0.00112
F3 -0.00423 0.00204 -0.00218
F4 -0.00054 -0.00207 0.00015
F5 0.01025 -0.00345 0.01446
F6 0.01183 0.01183 0.00660
F7 0.01031 0.01068 0.00668
F8 0.01284 0.00329 0.00384
F9 0.00129 -0.00194 -0.00091
F10 0.00139 -0.00204 -0.00755
F11 -0.00873 0.00765 0.00408
F12 0.00074 0.01152 -0.00181
F13 -0.00485 -0.00162 -0.00029
F14 -0.00357 -0.00014 0.00370
F15 -0.00103 0.00062 0.00055
F16 -0.00743 -0.00160 -0.00514
F17 -0.00352 0.00157 0.00000
F18 -0.00092 -0.00791 0.00621
F19 -0.01104 -0.00182 -0.00079
F20 -0.00348 -0.00571 -0.00121
F21 0.07679 -0.01698 -0.03964
F22 0.06302 -0.01345 -0.03095
F23 0.00120 -0.00192 -0.00041
F24 0.00467 -0.00005 -0.00082
F25 0.00263 -0.00027 0.00075
F26 0.00277 0.00369 0.00089
F27 0.00054 -0.00241 0.00342
F28 0.00333 0.00273 0.00277
F29 0.00499 -0.00158 -0.00801
F30 -0.00838 0.00208 0.00063
F31 -0.00167 -0.00062 -0.00393
F32 -0.00227 -0.00576 -0.00141
Si1 0.01137 0.00046 0.00256
Si2 -0.00025 0.00551 -0.00051
Sc1 0.12184 0.00376 0.02227
Sc2 0.00287 0.03754 -0.00353
Sc3 -0.28668 -0.02142 0.00718
As1 0.01687 -0.01160 -0.00212
As2 0.00710 -0.00294 0.01702
As3 -0.01476 -0.00750 0.00863

Sc3 moved by -0.01500 -0.00003 0.00002
F1 0.00103 0.00462 0.00110
F2 -0.00113 0.00278 0.00442
F3 0.00280 -0.00288 0.00066
F4 0.00140 0.00144 -0.00040
F5 -0.00908 0.00268 -0.01255
F6 -0.01249 -0.01108 -0.00636
F7 -0.01065 -0.01002 -0.00624
F8 -0.01126 -0.00091 -0.00655
F9 -0.00007 0.00098 -0.00151
F10 0.00177 -0.00193 -0.00844
F11 0.00876 -0.00734 -0.00451
F12 0.00036 -0.01060 -0.00058
F13 0.00591 0.00070 0.00088
F14 0.00184 0.00125 0.00241
F15 0.00045 0.00100 0.00232
F16 0.00837 0.00154 0.00012
F17 -0.00447 0.00258 0.00015
F18 -0.00059 -0.00551 0.00301
F19 0.01136 0.00680 0.00020
F20 0.00409 0.00582 0.00004
F21 -0.06588 0.01318 0.03703
F22 -0.07376 0.01259 0.03407
F23 -0.00227 -0.00211 -0.00261
F24 0.00450 -0.00263 0.00229
F25 -0.00911 0.00282 -0.00208
F26 0.00064 0.00387 0.00474
F27 -0.00137 -0.00232 0.00362
F28 0.00385 0.00322 0.00227
F29 0.00310 -0.00143 -0.00185
F30 0.00481 -0.00060 0.00288
F31 0.00058 -0.00135 -0.00074
F32 0.00001 -0.00556 0.00362
Si1 -0.00805 -0.00411 -0.00565
Si2 -0.00039 0.00186 0.00292
Sc1 -0.12271 -0.00952 -0.01885
Sc2 -0.00405 -0.03591 0.00406
Sc3 0.28710 0.02544 -0.00866
As1 -0.01871 0.01183 0.00602
As2 -0.00923 0.00466 -0.02370
As3 0.01260 0.00414 -0.00752

Sc3 moved by 0.00462 0.01427 -0.00003
F1 0.00082 0.00550 0.00081
F2 -0.00457 0.00392 0.00105
F3 0.00073 -0.00251 -0.00147
F4 0.00292 -0.00933 0.00143
F5 0.00530 0.00862 -0.00274
F6 0.01995 0.07445 0.03258
F7 -0.00093 0.05462 0.03109
F8 -0.00027 0.01252 -0.01620
F9 -0.00153 -0.00865 -0.00013
F10 0.00154 -0.00276 -0.00763
F11 0.00936 -0.00379 -0.00339
F12 0.00136 -0.00797 -0.00095
F13 -0.00394 -0.00610 -0.00042
F14 -0.00135 0.00122 0.00255
F15 -0.00063 0.00231 0.00067
F16 -0.00118 0.00153 -0.00494
F17 -0.00380 0.00105 0.00042
F18 -0.00128 -0.00819 0.00630
F19 -0.00411 0.00363 -0.00043
F20 -0.00298 -0.01061 0.00048
F21 -0.00748 0.01358 -0.00134
F22 0.03380 0.00888 -0.01159
F23 -0.00206 -0.00892 0.00221
F24 0.00573 -0.00268 0.00283
F25 -0.00484 0.00115 0.00240
F26 0.00213 0.00486 0.00604
F27 -0.00072 -0.00358 0.00554
F28 0.00313 0.00166 0.00241
F29 0.00431 -0.00069 -0.00369
F30 -0.00253 0.00225 0.00360
F31 -0.00046 -0.00022 -0.00213
F32 0.00013 -0.00009 0.00069
Si1 0.00532 -0.00720 0.00240
Si2 0.00056 0.00840 -0.00090
Sc1 0.03038 -0.00397 0.00288
Sc2 0.04333 0.13176 -0.01921
Sc3 -0.10919 -0.27773 0.00055
As1 -0.00856 0.02382 0.00393
As2 -0.00802 -0.00710 -0.01197
As3 -0.00033 0.00634 -0.02372

Sc3 moved by -0.00462 -0.01427 0.00003
F1 -0.00033 0.00647 -0.00197
F2 -0.00118 0.00121 0.00447
F3 -0.00217 0.00174 -0.00003
F4 -0.00225 0.00883 -0.00175
F5 -0.00391 -0.00920 0.00441
F6 -0.01791 -0.06271 -0.02996
F7 -0.00196 -0.06395 -0.03409
F8 0.00159 -0.01026 0.01331
F9 0.00248 0.00781 -0.00232
F10 0.00161 -0.00122 -0.00836
F11 -0.00925 0.00427 0.00293
F12 -0.00042 0.00868 -0.00142
F13 0.00526 0.00492 0.00099
F14 -0.00037 -0.00015 0.00350
F15 0.00006 -0.00068 0.00214
F16 0.00215 -0.00168 -0.00035
F17 -0.00419 0.00309 -0.00028
F18 -0.00022 -0.00527 0.00294
F19 0.00440 0.00184 -0.00013
F20 0.00383 0.01039 -0.00170
F21 0.00775 -0.01383 0.00186
F22 -0.03514 -0.00853 0.01164
F23 0.00101 0.00492 -0.00495
F24 0.00351 0.00000 -0.00132
F25 -0.00175 0.00150 -0.00374
F26 0.00128 0.00272 -0.00039
F27 -0.00012 -0.00112 0.00154
F28 0.00404 0.00427 0.00263
F29 0.00378 -0.00232 -0.00615
F30 -0.00109 -0.00079 0.00012
F31 -0.00064 -0.00174 -0.00251
F32 -0.00242 -0.01114 0.00153
Si1 -0.00216 0.00372 -0.00517
Si2 -0.00122 -0.00095 0.00330
Sc1 -0.03164 -0.00071 0.00037
Sc2 -0.04483 -0.12963 0.01958
Sc3 0.11103 0.27485 -0.00002
As1 0.00721 -0.02421 0.00007
As2 0.00603 0.00877 0.00493
As3 -0.00180 -0.00990 0.02438

Sc3 moved by 0.00473 0.00213 0.01407
F1 -0.00480 0.01500 -0.00882
F2 -0.00684 0.00163 -0.00131
F3 -0.00017 -0.00121 0.00278
F4 0.00309 -0.00387 0.00625
F5 0.00167 -0.01337 0.06121
F6 0.00722 0.01966 0.02503
F7 0.00256 0.02997 0.02854
F8 0.02311 -0.00092 0.05002
F9 -0.00004 -0.00257 0.00394
F10 0.00194 -0.00163 -0.01359
F11 -0.00319 0.00192 0.00623
F12 0.00063 0.00327 0.00292
F13 -0.00374 0.00006 0.00626
F14 -0.00080 -0.00049 0.00067
F15 -0.00083 0.00107 -0.00300
F16 -0.00333 -0.00171 -0.00180
F17 -0.00383 0.00280 -0.00344
F18 0.00060 -0.00342 0.00075
F19 -0.00341 -0.00038 0.00353
F20 -0.00258 -0.00064 0.00595
F21 0.00502 0.00028 0.01277
F22 0.00583 0.00275 0.00923
F23 0.00381 0.00925 0.00714
F24 0.00023 0.00705 -0.00685
F25 0.00603 0.00457 -0.00731
F26 0.00168 0.00326 -0.00879
F27 0.00125 0.00222 -0.00195
F28 0.00339 0.00325 -0.00018
F29 0.00562 -0.00191 -0.01883
F30 -0.01609 0.00443 0.00927
F31 -0.00528 0.00017 -0.00879
F32 -0.00892 -0.01062 -0.00781
Si1 0.00918 0.00203 0.01274
Si2 -0.00169 -0.00119 0.01662
Sc1 0.02037 -0.00753 -0.02584
Sc2 0.01548 0.04578 -0.03364
Sc3 -0.08705 -0.05013 -0.23316
As1 0.00326 0.00338 -0.02112
As2 0.05075 -0.01145 0.07074
As3 -0.02006 -0.05080 0.06369

Sc3 moved by -0.00473 -0.00213 -0.01407
F1 0.00522 -0.00293 0.00760
F2 0.00112 0.00354 0.00680
F3 -0.00125 0.00043 -0.00418
F4 -0.00233 0.00331 -0.00656
F5 0.00136 0.01066 -0.05152
F6 -0.00758 -0.01815 -0.02504
F7 -0.00341 -0.03144 -0.02817
F8 -0.02281 0.00598 -0.05984
F9 0.00113 0.00167 -0.00630
F10 0.00122 -0.00234 -0.00241
F11 0.00316 -0.00143 -0.00668
F12 0.00040 -0.00251 -0.00523
F13 0.00490 -0.00112 -0.00576
F14 -0.00091 0.00157 0.00535
F15 0.00027 0.00057 0.00578
F16 0.00435 0.00159 -0.00356
F17 -0.00413 0.00133 0.00359
F18 -0.00207 -0.01000 0.00851
F19 0.00374 0.00571 -0.00403
F20 0.00325 0.00051 -0.00709
F21 -0.00528 -0.00055 -0.01222
F22 -0.00545 -0.00283 -0.00957
F23 -0.00497 -0.01347 -0.01027
F24 0.00897 -0.00982 0.00838
F25 -0.01271 -0.00203 0.00599
F26 0.00171 0.00424 0.01446
F27 -0.00210 -0.00696 0.00898
F28 0.00380 0.00269 0.00525
F29 0.00243 -0.00108 0.00891
F30 0.01220 -0.00290 -0.00540
F31 0.00414 -0.00212 0.00413
F32 0.00651 -0.00070 0.00995
Si1 -0.00611 -0.00559 -0.01539
Si2 0.00099 0.00857 -0.01427
Sc1 -0.02110 0.00251 0.02897
Sc2 -0.01673 -0.04383 0.03435
Sc3 0.08644 0.04942 0.23173
As1 -0.00480 -0.00361 0.02483
As2 -0.05178 0.01284 -0.07659
As3 0.01829 0.04826 -0.06347

As1 moved by 0.01500 0.00003 -0.00002
F1 0.00195 0.00599 -0.00075
F2 -0.00365 0.00301 0.00311
F3 0.12130 -0.02566 0.14861
F4 0.08781 -0.01184 0.07446
F5 0.00011 -0.00050 0.00068
F6 -0.02237 -0.00868 -0.00126
F7 -0.00189 0.01666 -0.00232
F8 -0.00312 0.00235 -0.00038
F9 0.13985 -0.04037 -0.07170
F10 0.00095 -0.00230 -0.00887
F11 0.22978 -0.06378 -0.13849
F12 0.05705 0.04929 -0.00273
F13 -0.01109 -0.00111 -0.00095
F14 -0.00078 0.00035 0.00357
F15 -0.00031 0.00088 0.00173
F16 0.00190 0.00038 -0.00204
F17 -0.00692 0.00320 0.00225
F18 -0.00220 -0.00632 0.00460
F19 0.07662 0.07079 -0.00319
F20 -0.01657 0.00353 0.00299
F21 0.00180 -0.00825 0.00168
F22 0.00252 0.00903 0.00029
F23 -0.00703 -0.00685 -0.00826
F24 0.00060 -0.00070 0.00274
F25 -0.00531 0.00049 -0.00200
F26 0.00087 0.00412 0.00307
F27 -0.00145 -0.00268 0.00283
F28 -0.00018 0.00098 0.00031
F29 0.00285 -0.00212 -0.00386
F30 -0.00067 -0.00434 -0.00027
F31 0.00064 -0.00190 -0.00136
F32 -0.00168 -0.01042 0.00308
Si1 0.00182 -0.00222 -0.00402
Si2 0.00927 0.00438 0.00145
Sc1 0.00231 0.02974 0.00394
Sc2 0.10331 -0.02190 0.02908
Sc3 0.01789 -0.01439 0.00015
As1 -0.78473 0.02049 -0.03550
As2 -0.00291 0.00895 -0.00453
As3 0.01172 0.00169 0.00186

As1 moved by -0.01500 -0.00003 0.00002
F1 -0.00151 0.00611 -0.00046
F2 -0.00213 0.00215 0.00239
F3 -0.12215 0.02383 -0.14396
F4 -0.08971 0.01223 -0.08015
F5 0.00117 -0.00019 0.00114
F6 0.02204 0.00951 0.00169
F7 0.00126 -0.01639 0.00259
F8 0.00449 0.00003 -0.00238
F9 -0.15262 0.04560 0.07691
F10 0.00221 -0.00168 -0.00713
F11 -0.21469 0.05802 0.12476
F12 -0.05621 -0.04717 0.00033
F13 0.01232 -0.00010 0.00154
F14 -0.00094 0.00073 0.00249
F15 -0.00026 0.00075 0.00107
F16 -0.00095 -0.00053 -0.00322
F17 -0.00105 0.00093 -0.00212
F18 0.00070 -0.00712 0.00463
F19 -0.07603 -0.06803 0.00263
F20 0.01723 -0.00379 -0.00418
F21 -0.00131 0.00778 -0.00145
F22 -0.00281 -0.00906 -0.00041
F23 0.00591 0.00277 0.00535
F24 0.00865 -0.00206 -0.00121
F25 -0.00135 0.00211 0.00067
F26 0.00253 0.00345 0.00265
F27 0.00061 -0.00205 0.00423
F28 0.00736 0.00495 0.00471
F29 0.00524 -0.00089 -0.00607
F30 -0.00305 0.00581 0.00404
F31 -0.00176 -0.00006 -0.00329
F32 -0.00067 -0.00088 -0.00090
Si1 0.00138 -0.00131 0.00126
Si2 -0.00995 0.00305 0.00098
Sc1 -0.00357 -0.03469 -0.00058
Sc2 -0.10505 0.02442 -0.02904
Sc3 -0.01771 0.01362 -0.00081
As1 0.78472 -0.01969 0.04468
As2 0.00137 -0.00739 -0.00205
As3 -0.01364 -0.00478 -0.00130

As1 moved by 0.00462 0.01427 -0.00003
F1 -0.00045 -0.00166 -0.00435
F2 -0.00229 0.00078 0.00241
F3 0.01153 0.04243 -0.00374
F4 0.01571 0.04125 0.00465
F5 0.00085 -0.00597 0.00096
F6 -0.00593 0.00581 -0.00115
F7 0.00498 -0.00492 0.00168
F8 0.00068 0.00114 -0.00216
F9 0.00560 0.04357 0.00422
F10 0.00149 -0.00205 -0.00828
F11 0.01163 0.04588 0.00224
F12 0.06306 0.22480 -0.00727
F13 -0.00706 -0.00505 0.00224
F14 -0.00223 -0.00163 0.00293
F15 -0.00041 0.00041 0.00014
F16 0.00089 -0.00541 -0.00892
F17 -0.00414 0.00240 -0.00036
F18 -0.00084 -0.00784 0.00442
F19 0.08974 0.21155 -0.00700
F20 -0.00850 -0.00296 0.00107
F21 -0.00363 -0.02257 -0.00020
F22 0.00939 -0.01169 -0.00367
F23 -0.00035 0.00034 -0.00004
F24 0.00466 -0.00069 0.00059
F25 -0.00473 0.00203 -0.00155
F26 0.00148 0.00407 0.00267
F27 -0.00042 -0.00150 0.00283
F28 0.00283 0.00309 0.00148
F29 0.00377 -0.00438 -0.00517
F30 -0.00628 -0.01339 0.00221
F31 -0.00121 -0.00360 -0.00240
F32 -0.00383 -0.01199 0.00460
Si1 0.00272 0.00660 0.00438
Si2 0.00116 0.00482 0.00365
Sc1 0.03408 0.10852 0.00545
Sc2 0.00607 -0.02422 -0.00473
Sc3 -0.00569 0.02315 0.00298
As1 -0.22047 -0.66340 0.00375
As2 0.00552 0.02767 -0.00281
As3 0.00066 -0.00540 0.00226

As1 moved by -0.00462 -0.01427 0.00003
F1 0.00092 0.01369 0.00306
F2 -0.00351 0.00438 0.00310
F3 -0.01463 -0.04267 -0.00092
F4 -0.01408 -0.04199 -0.00344
F5 0.00049 0.00522 0.00088
F6 0.00560 -0.00528 0.00149
F7 -0.00548 0.00537 -0.00142
F8 0.00068 0.00122 -0.00062
F9 -0.00329 -0.04509 -0.00742
F10 0.00166 -0.00192 -0.00772
F11 -0.01393 -0.04451 -0.00103
F12 -0.05296 -0.19724 0.00381
F13 0.00813 0.00401 -0.00167
F14 0.00050 0.00272 0.00314
F15 -0.00016 0.00121 0.00269
F16 0.00003 0.00532 0.00375
F17 -0.00384 0.00176 0.00051
F18 -0.00065 -0.00557 0.00481
F19 -0.10021 -0.23387 0.00679
F20 0.00905 0.00292 -0.00224
F21 0.00417 0.02203 0.00041
F22 -0.00991 0.01171 0.00359
F23 -0.00079 -0.00448 -0.00299
F24 0.00460 -0.00208 0.00093
F25 -0.00191 0.00054 0.00022
F26 0.00193 0.00349 0.00304
F27 -0.00042 -0.00323 0.00421
F28 0.00434 0.00287 0.00357
F29 0.00434 0.00136 -0.00478
F30 0.00258 0.01487 0.00152
F31 0.00008 0.00164 -0.00229
F32 0.00152 0.00066 -0.00246
Si1 0.00051 -0.01017 -0.00722
Si2 -0.00182 0.00253 -0.00126
Sc1 -0.03501 -0.11379 -0.00218
Sc2 -0.00687 0.02596 0.00536
Sc3 0.00571 -0.02347 -0.00364
As1 0.22249 0.66343 0.00163
As2 -0.00719 -0.02597 -0.00357
As3 -0.00261 0.00242 -0.00160

As1 moved by 0.00473 0.00213 0.01407
F1 -0.00042 -0.00436 -0.00266
F2 -0.00266 0.00221 -0.00016
F3 0.18274 -0.04954 0.37484
F4 0.06666 -0.00757 0.17953
F5 0.00466 -0.00298 0.01156
F6 -0.00395 -0.00302 0.00946
F7 -0.00223 0.01321 0.00739
F8 0.00086 -0.00055 -0.00162
F9 0.00345 0.01155 0.07144
F10 0.00189 -0.00363 -0.01683
F11 -0.06235 0.03399 0.10555
F12 0.02114 0.03551 0.04019
F13 -0.00281 0.00405 0.00513
F14 -0.00057 0.00041 0.00002
F15 -0.00017 0.00160 -0.00343
F16 0.00075 -0.00420 -0.00660
F17 -0.00387 0.00092 -0.00379
F18 -0.00124 -0.00693 0.00236
F19 0.03485 0.05693 0.04186
F20 -0.00629 0.00114 0.01215
F21 0.00277 -0.00587 0.00546
F22 -0.00057 -0.00093 0.00707
F23 -0.00699 -0.00588 -0.00907
F24 0.00626 -0.00305 -0.00316
F25 -0.00702 0.00061 -0.00543
F26 0.00087 0.00116 -0.00256
F27 0.00045 -0.00067 -0.00321
F28 -0.00135 -0.00104 -0.00353
F29 0.00665 -0.00327 -0.00917
F30 -0.00631 -0.00156 0.01110
F31 -0.00256 -0.00161 -0.00571
F32 0.00044 -0.00121 0.00113
Si1 0.00033 0.00180 0.01502
Si2 0.00426 0.01055 0.02066
Sc1 0.00738 0.01832 -0.02142
Sc2 0.05140 -0.02576 -0.04683
Sc3 0.00014 0.00255 -0.02180
As1 -0.28831 -0.07907 -0.77961
As2 -0.00171 0.00996 -0.00284
As3 0.00346 0.00621 0.02755

As1 moved by -0.00473 -0.00213 -0.01407
F1 0.00088 0.01624 0.00144
F2 -0.00313 0.00296 0.00564
F3 -0.16693 0.04179 -0.34484
F4 -0.07796 0.01044 -0.19736
F5 -0.00331 0.00223 -0.00959
F6 0.00356 0.00361 -0.00915
F7 0.00168 -0.01289 -0.00725
F8 0.00051 0.00297 -0.00130
F9 -0.00213 -0.01266 -0.07456
F10 0.00126 -0.00036 0.00087
F11 0.06416 -0.03374 -0.10562
F12 -0.02026 -0.03513 -0.04296
F13 0.00400 -0.00506 -0.00463
F14 -0.00117 0.00068 0.00602
F15 -0.00041 0.00006 0.00622
F16 0.00018 0.00415 0.00132
F17 -0.00411 0.00321 0.00395
F18 -0.00027 -0.00652 0.00692
F19 -0.03422 -0.05162 -0.04175
F20 0.00693 -0.00124 -0.01327
F21 -0.00223 0.00538 -0.00527
F22 0.00023 0.00081 -0.00718
F23 0.00588 0.00170 0.00596
F24 0.00295 0.00030 0.00466
F25 0.00044 0.00198 0.00409
F26 0.00254 0.00641 0.00823
F27 -0.00128 -0.00405 0.01022
F28 0.00846 0.00694 0.00855
F29 0.00144 0.00023 -0.00075
F30 0.00253 0.00301 -0.00722
F31 0.00144 -0.00037 0.00108
F32 -0.00276 -0.01012 0.00112
Si1 0.00291 -0.00544 -0.01774
Si2 -0.00484 -0.00308 -0.01834
Sc1 -0.00842 -0.02354 0.02475
Sc2 -0.05281 0.02786 0.04773
Sc3 -0.00004 -0.00303 0.02128
As1 0.27970 0.08324 0.76940
As2 0.00014 -0.00810 -0.00396
As3 -0.00546 -0.00927 -0.02672

As2 moved by 0.01500 0.00003 -0.00002
F1 0.05417 0.06267 0.00324
F2 0.00281 0.00174 0.00676
F3 -0.00110 -0.00166 -0.00077
F4 0.00220 -0.00157 0.00115
F5 0.04803 0.00466 -0.01214
F6 0.00190 0.01015 -0.00310
F7 -0.00373 -0.00627 -0.00308
F8 0.00106 0.00483 -0.01020
F9 0.00361 -0.00302 -0.00238
F10 -0.00359 -0.00034 -0.00842
F11 -0.00214 0.00067 0.00109
F12 0.00503 0.00530 -0.00014
F13 -0.00352 0.00606 0.00574
F14 -0.00235 0.00141 0.00860
F15 0.00039 0.00494 0.00674
F16 0.00065 -0.00011 0.00229
F17 -0.00874 0.00115 0.00015
F18 -0.01628 -0.00714 0.00448
F19 -0.00148 -0.00585 0.00251
F20 -0.00870 0.00682 0.00285
F21 0.01671 -0.00421 0.00152
F22 -0.01976 -0.00460 -0.00027
F23 -0.00009 -0.00077 -0.00142
F24 0.00639 -0.00215 0.00004
F25 -0.00443 0.00186 -0.00161
F26 0.00157 0.00139 -0.00028
F27 0.00093 -0.00250 0.00280
F28 -0.00143 0.00697 0.00152
F29 0.23748 -0.03445 -0.14896
F30 0.06045 0.00013 0.00144
F31 0.22320 -0.01996 0.18478
F32 0.05211 0.04087 -0.00521
Si1 -0.00330 -0.00910 -0.02822
Si2 0.03384 -0.00281 0.00274
Sc1 0.02317 -0.01289 -0.05945
Sc2 0.00486 -0.00274 -0.00048
Sc3 0.00832 -0.01017 0.05295
As1 -0.00296 0.00735 0.00053
As2 -0.70151 -0.03616 -0.01565
As3 -0.00373 -0.00048 0.00791

As2 moved by -0.01500 -0.00003 0.00002
F1 -0.05253 -0.04863 -0.00436
F2 -0.00859 0.00342 -0.00125
F3 -0.00030 0.00084 -0.00066
F4 -0.00146 0.00102 -0.00145
F5 -0.04970 -0.00506 0.00992
F6 -0.00231 -0.00945 0.00342
F7 0.00311 0.00655 0.00331
F8 0.00029 -0.00240 0.00731
F9 -0.00253 0.00213 -0.00004
F10 0.00676 -0.00359 -0.00765
F11 0.00214 -0.00019 -0.00151
F12 -0.00397 -0.00451 -0.00220
F13 0.00472 -0.00718 -0.00517
F14 0.00058 -0.00034 -0.00254
F15 -0.00098 -0.00326 -0.00395
F16 0.00028 0.00000 -0.00756
F17 0.00072 0.00311 -0.00003
F18 0.01480 -0.00600 0.00461
F19 0.00187 0.01112 -0.00303
F20 0.00940 -0.00691 -0.00398
F21 -0.01609 0.00366 -0.00124
F22 0.01930 0.00451 0.00021
F23 -0.00102 -0.00333 -0.00155
F24 0.00283 -0.00060 0.00148
F25 -0.00220 0.00072 0.00027
F26 0.00183 0.00615 0.00596
F27 -0.00177 -0.00224 0.00426
F28 0.00862 -0.00094 0.00351
F29 -0.24422 0.03485 0.15397
F30 -0.05856 0.00016 -0.00353
F31 -0.21394 0.01635 -0.17503
F32 -0.05549 -0.05430 0.00767
Si1 0.00658 0.00550 0.02545
Si2 -0.03449 0.00972 -0.00003
Sc1 -0.02406 0.00772 0.06263
Sc2 -0.00609 0.00474 0.00097
Sc3 -0.00814 0.00967 -0.05349
As1 0.00133 -0.00749 0.00328
As2 0.70151 0.03703 -0.01070
As3 0.00181 -0.00256 -0.00722

As2 moved by 0.00462 0.01427 -0.00003
F1 0.06632 0.36680 0.02184
F2 -0.00174 0.00385 0.00192
F3 -0.00183 -0.00578 -0.00123
F4 0.00028 -0.00226 -0.00004
F5 0.01573 0.04213 -0.00105
F6 0.00128 0.00045 0.00346
F7 -0.00127 -0.00023 -0.00087
F8 0.00075 0.00164 -0.00344
F9 -0.00096 -0.00613 -0.00248
F10 0.00077 -0.00101 -0.00653
F11 -0.00042 -0.00187 -0.00030
F12 0.00114 -0.00359 -0.00464
F13 0.00044 0.00070 0.00029
F14 -0.00033 0.00174 0.00334
F15 0.00132 0.00230 -0.00089
F16 0.00070 0.00020 -0.00320
F17 -0.00760 -0.00386 0.00122
F18 -0.00428 -0.00499 0.00588
F19 -0.00355 -0.00262 0.00291
F20 -0.00059 0.00056 -0.00155
F21 0.00271 0.00102 0.00022
F22 -0.00313 0.00036 -0.00005
F23 -0.00036 -0.00139 0.00181
F24 0.00368 -0.00359 0.00156
F25 -0.00293 -0.00136 0.00011
F26 -0.00050 -0.00254 -0.00065
F27 -0.00220 -0.00889 0.01027
F28 0.00784 0.00094 0.00380
F29 0.04577 0.04266 -0.02588
F30 0.01244 0.03920 0.00344
F31 0.04592 0.04374 0.03197
F32 0.06266 0.37247 -0.04531
Si1 -0.00276 -0.00716 0.00208
Si2 0.00352 0.00539 -0.00491
Sc1 0.00061 -0.01181 -0.00456
Sc2 0.00099 0.00618 -0.00078
Sc3 -0.00102 -0.01012 0.00611
As1 0.00632 0.02647 0.00422
As2 -0.24946 -0.89498 0.00757
As3 0.00378 0.01539 -0.00564

As2 moved by -0.00462 -0.01427 0.00003
F1 -0.07124 -0.39214 -0.02638
F2 -0.00405 0.00134 0.00361
F3 0.00039 0.00500 -0.00014
F4 0.00047 0.00170 -0.00022
F5 -0.01433 -0.04282 0.00282
F6 -0.00166 0.00030 -0.00313
F7 0.00064 0.00047 0.00108
F8 0.00061 0.00082 0.00047
F9 0.00203 0.00526 0.00016
F10 0.00242 -0.00302 -0.00949
F11 0.00039 0.00237 -0.00010
F12 -0.00015 0.00433 0.00235
F13 0.00076 -0.00185 0.00027
F14 -0.00141 -0.00064 0.00274
F15 -0.00188 -0.00059 0.00365
F16 0.00024 -0.00030 -0.00208
F17 -0.00021 0.00793 -0.00113
F18 0.00286 -0.00854 0.00338
F19 0.00391 0.00799 -0.00339
F20 0.00133 -0.00074 0.00034
F21 -0.00209 -0.00157 -0.00001
F22 0.00265 -0.00044 -0.00011
F23 -0.00075 -0.00274 -0.00485
F24 0.00558 0.00083 -0.00008
F25 -0.00373 0.00396 -0.00149
F26 0.00388 0.01007 0.00626
F27 0.00136 0.00424 -0.00338
F28 -0.00069 0.00494 0.00123
F29 -0.03584 -0.04552 0.01463
F30 -0.01640 -0.03774 0.00034
F31 -0.04865 -0.04621 -0.03810
F32 -0.06052 -0.34836 0.04181
Si1 0.00599 0.00343 -0.00487
Si2 -0.00445 0.00236 0.00735
Sc1 -0.00157 0.00675 0.00821
Sc2 -0.00232 -0.00406 0.00127
Sc3 0.00122 0.00949 -0.00627
As1 -0.00782 -0.02672 -0.00067
As2 0.24882 0.89889 -0.00270
As3 -0.00572 -0.01852 0.00663

As2 moved by 0.00473 0.00213 0.01407
F1 0.03147 0.11702 0.05164
F2 0.00209 -0.00174 -0.00857
F3 0.00065 -0.00164 0.00351
F4 -0.00152 -0.00044 -0.00472
F5 0.03491 0.01021 0.03774
F6 0.00140 0.01397 -0.00560
F7 -0.00503 -0.00880 -0.00795
F8 0.00091 0.01067 -0.02649
F9 0.00071 -0.00213 -0.00068
F10 -0.00239 0.00194 -0.00689
F11 0.00114 -0.00053 -0.00228
F12 -0.00124 -0.00918 -0.00292
F13 0.00225 -0.00372 -0.00904
F14 0.00115 -0.00065 -0.00338
F15 0.00200 -0.00193 -0.00476
F16 0.00240 -0.00247 -0.01750
F17 -0.00563 0.00276 0.00387
F18 -0.00565 -0.00519 0.01531
F19 0.00201 0.00955 -0.00075
F20 0.00314 -0.00496 -0.00123
F21 0.00801 -0.00122 -0.01186
F22 -0.00936 -0.00054 -0.00529
F23 -0.00218 -0.00721 -0.01577
F24 0.00531 -0.00108 -0.00513
F25 -0.00434 0.00198 -0.00727
F26 0.00049 -0.00044 -0.00500
F27 0.00138 0.00235 -0.00358
F28 0.00316 0.00684 0.00802
F29 -0.06825 0.02113 0.10627
F30 -0.01486 0.01059 0.05505
F31 0.23858 -0.01754 0.27169
F32 0.01392 0.00204 0.04716
Si1 -0.01200 0.01144 0.03780
Si2 0.01434 -0.01128 -0.01765
Sc1 -0.01990 0.00784 0.03865
Sc2 0.00162 0.00390 0.01708
Sc3 0.02122 -0.01871 0.08421
As1 -0.00149 0.00653 0.00282
As2 -0.23770 -0.13495 -0.65026
As3 -0.00266 -0.00443 0.04375

As2 moved by -0.00473 -0.00213 -0.01407
F1 -0.03056 -0.10476 -0.05155
F2 -0.00774 0.00681 0.01396
F3 -0.00209 0.00087 -0.00502
F4 0.00226 -0.00010 0.00440
F5 -0.04117 -0.01011 -0.04564
F6 -0.00181 -0.01337 0.00594
F7 0.00446 0.00913 0.00818
F8 0.00045 -0.00829 0.02366
F9 0.00036 0.00127 -0.00176
F10 0.00553 -0.00592 -0.00903
F11 -0.00114 0.00103 0.00182
F12 0.00229 0.01008 0.00056
F13 -0.00106 0.00262 0.00956
F14 -0.00285 0.00173 0.00946
F15 -0.00252 0.00354 0.00760
F16 -0.00145 0.00234 0.01224
F17 -0.00237 0.00138 -0.00370
F18 0.00415 -0.00821 -0.00611
F19 -0.00164 -0.00426 0.00017
F20 -0.00241 0.00484 -0.00003
F21 -0.00746 0.00067 0.01220
F22 0.00898 0.00045 0.00515
F23 0.00108 0.00313 0.01279
F24 0.00395 -0.00169 0.00665
F25 -0.00231 0.00060 0.00593
F26 0.00289 0.00793 0.01067
F27 -0.00219 -0.00701 0.01061
F28 0.00403 -0.00090 -0.00295
F29 0.07356 -0.02396 -0.11598
F30 0.01327 -0.00952 -0.05313
F31 -0.21744 0.01214 -0.25674
F32 -0.01675 -0.01633 -0.04479
Si1 0.01494 -0.01488 -0.04058
Si2 -0.01496 0.01866 0.01992
Sc1 0.01920 -0.01299 -0.03509
Sc2 -0.00290 -0.00189 -0.01648
Sc3 -0.02141 0.01837 -0.08519
As1 -0.00011 -0.00689 0.00117
As2 0.22231 0.14204 0.63424
As3 0.00072 0.00141 -0.04308

As3 moved by 0.01500 0.00003 -0.00002
F1 0.00087 0.00463 0.00063
F2 -0.00604 0.00019 0.00278
F3 -0.00130 -0.00025 0.00073
F4 -0.00483 -0.00056 -0.00486
F5 0.00241 -0.00123 0.00395
F6 0.00351 0.00593 -0.00104
F7 -0.00168 -0.00619 0.00045
F8 0.04805 0.00115 0.00643
F9 0.00036 -0.00054 -0.00297
F10 -0.00674 -0.00168 -0.00718
F11 -0.00570 0.00212 0.00420
F12 -0.00059 0.00124 -0.00118
F13 0.00359 -0.00263 0.00055
F14 -0.00658 0.00616 0.00381
F15 -0.01241 -0.00137 0.00226
F16 -0.00713 -0.00040 -0.00281
F17 -0.01099 0.00505 -0.00509
F18 -0.00265 -0.00566 0.00421
F19 -0.00157 0.00250 -0.00084
F20 0.00187 -0.00158 -0.00167
F21 0.00320 0.00094 -0.00364
F22 -0.00311 -0.00166 0.00105
F23 0.04185 0.00551 0.00000
F24 0.32029 -0.10688 -0.01569
F25 0.30193 -0.10004 0.05033
F26 0.07412 0.06903 0.05611
F27 0.08330 0.06989 -0.07948
F28 -0.00170 0.00111 0.00344
F29 0.00453 -0.00198 -0.00514
F30 -0.00153 0.00031 0.00149
F31 -0.00022 -0.00266 -0.00159
F32 -0.00102 -0.00693 0.00092
Si1 0.03820 -0.00377 -0.00386
Si2 0.02356 0.00056 0.00489
Sc1 0.00383 -0.00262 0.00275
Sc2 -0.00439 0.01181 0.01848
Sc3 -0.01373 0.00506 -0.01727
As1 0.01187 -0.00249 0.00279
As2 -0.00360 0.00676 -0.00516
As3 -0.86980 0.05116 -0.01275

As3 moved by -0.01500 -0.00003 0.00002
F1 -0.00042 0.00746 -0.00184
F2 0.00019 0.00506 0.00270
F3 -0.00013 -0.00053 -0.00220
F4 0.00561 -0.00002 0.00450
F5 -0.00105 0.00049 -0.00199
F6 -0.00392 -0.00528 0.00142
F7 0.00109 0.00649 -0.00020
F8 -0.04686 0.00086 -0.00857
F9 0.00077 -0.00037 0.00055
F10 0.00987 -0.00236 -0.00870
F11 0.00571 -0.00164 -0.00470
F12 0.00164 -0.00045 -0.00118
F13 -0.00251 0.00165 0.00003
F14 0.00483 -0.00506 0.00222
F15 0.01188 0.00320 0.00050
F16 0.00809 0.00036 -0.00250
F17 0.00304 -0.00094 0.00535
F18 0.00116 -0.00782 0.00509
F19 0.00195 0.00279 0.00028
F20 -0.00125 0.00155 0.00051
F21 -0.00249 -0.00150 0.00389
F22 0.00259 0.00154 -0.00117
F23 -0.04302 -0.00938 -0.00263
F24 -0.34047 0.11741 0.01934
F25 -0.28224 0.09073 -0.04566
F26 -0.06936 -0.06136 -0.05031
F27 -0.08541 -0.07365 0.08550
F28 0.00890 0.00482 0.00168
F29 0.00352 -0.00102 -0.00474
F30 -0.00217 0.00116 0.00222
F31 -0.00089 0.00070 -0.00307
F32 -0.00133 -0.00442 0.00130
Si1 -0.03495 -0.00019 0.00127
Si2 -0.02428 0.00698 -0.00282
Sc1 -0.00461 -0.00264 0.00060
Sc2 0.00312 -0.00995 -0.01824
Sc3 0.01376 -0.00541 0.01636
As1 -0.01351 0.00230 0.00116
As2 0.00199 -0.00512 -0.00148
As3 0.87120 -0.05645 0.00555

As3 moved by 0.00462 0.01427 -0.00003
F1 0.00018 0.00084 0.00204
F2 -0.00641 -0.00797 0.00323
F3 -0.00115 0.00043 -0.00126
F4 -0.00714 0.00069 -0.00646
F5 0.00426 -0.00274 0.00980
F6 0.00497 0.01957 -0.00277
F7 -0.00733 -0.01835 0.00167
F8 0.02279 0.03941 0.01537
F9 -0.00157 0.00043 -0.00357
F10 -0.00194 -0.00257 -0.00510
F11 -0.00197 0.00241 -0.00030
F12 -0.00054 -0.00127 -0.00172
F13 0.00736 -0.01371 -0.00402
F14 0.00027 -0.00272 0.00356
F15 -0.00378 -0.00007 0.00151
F16 -0.00208 -0.00273 -0.00055
F17 -0.00524 0.00512 0.00076
F18 -0.00145 -0.00858 0.00575
F19 0.00010 0.00657 -0.00085
F20 0.00592 -0.00641 -0.00498
F21 0.00971 -0.00379 0.00434
F22 -0.00772 -0.00331 0.00348
F23 0.02100 0.06027 0.00638
F24 0.00102 0.05127 0.00171
F25 -0.00728 0.05287 -0.00378
F26 0.08243 0.25779 0.17014
F27 0.09661 0.21621 -0.19313
F28 0.00063 0.00353 0.00443
F29 0.00393 -0.00464 -0.00397
F30 -0.00133 -0.00080 0.00189
F31 -0.00156 -0.00560 -0.00189
F32 -0.00172 -0.00861 0.00057
Si1 0.01305 0.01602 -0.00444
Si2 0.00752 0.00366 -0.00552
Sc1 -0.00417 0.01057 -0.00005
Sc2 0.00407 0.03003 0.05739
Sc3 -0.00983 0.01129 -0.05539
As1 0.00622 -0.00575 0.00968
As2 -0.00077 0.01929 -0.00984
As3 -0.21701 -0.70867 0.00590

As3 moved by -0.00462 -0.01427 0.00003
F1 0.00029 0.01126 -0.00323
F2 0.00084 0.01303 0.00225
F3 -0.00028 -0.00121 -0.00019
F4 0.00786 -0.00124 0.00612
F5 -0.00291 0.00200 -0.00785
F6 -0.00539 -0.01891 0.00307
F7 0.00673 0.01867 -0.00151
F8 -0.02275 -0.03985 -0.01419
F9 0.00267 -0.00133 0.00116
F10 0.00504 -0.00137 -0.01085
F11 0.00195 -0.00192 -0.00013
F12 0.00161 0.00210 -0.00063
F13 -0.00622 0.01267 0.00452
F14 -0.00196 0.00375 0.00248
F15 0.00330 0.00163 0.00130
F16 0.00309 0.00255 -0.00475
F17 -0.00276 -0.00097 -0.00062
F18 -0.00006 -0.00484 0.00351
F19 0.00028 -0.00129 0.00030
F20 -0.00530 0.00638 0.00378
F21 -0.00905 0.00320 -0.00408
F22 0.00722 0.00319 -0.00360
F23 -0.02018 -0.05864 -0.00306
F24 0.01079 -0.05535 -0.00029
F25 -0.00166 -0.04910 0.00202
F26 -0.08443 -0.26693 -0.18107
F27 -0.09217 -0.21106 0.18505
F28 0.00655 0.00243 0.00064
F29 0.00415 0.00162 -0.00590
F30 -0.00238 0.00228 0.00185
F31 0.00048 0.00363 -0.00269
F32 -0.00062 -0.00276 0.00166
Si1 -0.01029 -0.01927 0.00174
Si2 -0.00812 0.00365 0.00783
Sc1 0.00335 -0.01576 0.00339
Sc2 -0.00525 -0.02808 -0.05674
Sc3 0.00992 -0.01167 0.05478
As1 -0.00778 0.00551 -0.00582
As2 -0.00091 -0.01764 0.00305
As3 0.21441 0.70963 0.01670

As3 moved by 0.00473 0.00213 0.01407
F1 0.00006 0.01021 -0.00682
F2 -0.00559 -0.00056 0.01113
F3 -0.00271 0.00023 -0.00872
F4 -0.00779 0.00015 -0.00763
F5 -0.00751 0.00282 -0.01980
F6 0.00019 0.00348 -0.01305
F7 -0.00211 -0.00093 -0.00268
F8 0.00180 -0.00845 0.04904
F9 -0.00305 0.00002 -0.00801
F10 0.00044 -0.00019 -0.00541
F11 0.00283 -0.00063 -0.00434
F12 -0.00005 -0.00021 -0.00508
F13 0.00906 -0.01228 -0.00211
F14 -0.00187 0.00206 0.00898
F15 -0.00677 -0.00332 0.00940
F16 -0.00016 0.00113 0.00826
F17 -0.01249 0.00687 -0.00410
F18 -0.00158 -0.00303 0.00037
F19 -0.00060 0.00313 -0.00420
F20 0.00691 -0.00578 -0.01062
F21 -0.00816 0.00400 -0.00407
F22 0.00599 0.00105 -0.00472
F23 0.02706 0.04758 0.06563
F24 0.06270 -0.01180 0.04354
F25 0.13749 -0.04130 0.06958
F26 0.07840 0.20109 0.20384
F27 -0.03609 -0.10274 0.16725
F28 0.00378 0.00413 -0.00118
F29 0.00377 -0.00051 -0.00905
F30 0.00533 -0.00089 -0.01370
F31 -0.00334 -0.00018 -0.00948
F32 -0.00287 -0.00809 -0.00501
Si1 0.01551 0.00137 -0.03632
Si2 0.00917 -0.00800 0.00891
Sc1 -0.00412 0.00118 0.01647
Sc2 0.00278 0.03715 0.06068
Sc3 0.00254 -0.02333 0.05194
As1 0.00522 -0.00011 0.02970
As2 0.00564 -0.00310 0.03761
As3 -0.27976 -0.09223 -0.65618

As3 moved by -0.00473 -0.00213 -0.01407
F1 0.00038 0.00180 0.00561
F2 -0.00019 0.00571 -0.00563
F3 0.00128 -0.00102 0.00731
F4 0.00848 -0.00072 0.00730
F5 0.00884 -0.00355 0.02169
F6 -0.00058 -0.00281 0.01326
F7 0.00151 0.00123 0.00294
F8 -0.00155 0.00843 -0.04848
F9 0.00413 -0.00093 0.00561
F10 0.00275 -0.00380 -0.01066
F11 -0.00283 0.00112 0.00392
F12 0.00109 0.00101 0.00273
F13 -0.00789 0.01119 0.00271
F14 0.00016 -0.00099 -0.00293
F15 0.00625 0.00498 -0.00666
F16 0.00109 -0.00127 -0.01344
F17 0.00472 -0.00284 0.00427
F18 0.00010 -0.01043 0.00886
F19 0.00096 0.00217 0.00366
F20 -0.00625 0.00570 0.00944
F21 0.00877 -0.00452 0.00434
F22 -0.00646 -0.00115 0.00462
F23 -0.02557 -0.04349 -0.06076
F24 -0.05184 0.00863 -0.04120
F25 -0.14076 0.04208 -0.07188
F26 -0.07971 -0.21142 -0.20895
F27 0.03857 0.10357 -0.16329
F28 0.00343 0.00179 0.00620
F29 0.00433 -0.00252 -0.00091
F30 -0.00903 0.00236 0.01740
F31 0.00221 -0.00177 0.00477
F32 0.00055 -0.00320 0.00721
Si1 -0.01235 -0.00489 0.03358
Si2 -0.01009 0.01555 -0.00635
Sc1 0.00334 -0.00639 -0.01323
Sc2 -0.00395 -0.03476 -0.05999
Sc3 -0.00259 0.02260 -0.05255
As1 -0.00676 -0.00010 -0.02589
As2 -0.00726 0.00476 -0.04405
As3 0.27273 0.09787 0.65943
```

### The stretched cell

Its vectors, as rows in Å, are:

```
 7.3162  -0.0035  -0.0096
 2.3561   7.3658   0.0099
 3.5016   1.6145  10.5854
```

It returned this stress in GPa, positive in tension:

```
 0.2290  -0.0015   0.0000
-0.0015   0.2316   0.0015
 0.0000   0.0015   0.2226
```

So its pressure is -0.2274 GPa from the relaxed cell's -0.0003, at a volume +1.20% from it. The largest force left on an atom is 8.6 meV/Å. Its displaced cells returned these forces in eV/Å, with the shifts in Å:

```
at rest
F1 0.00031 0.00577 -0.00055
F2 -0.00271 0.00250 0.00253
F3 -0.00053 -0.00039 -0.00086
F4 0.00037 -0.00033 -0.00012
F5 0.00075 -0.00047 0.00109
F6 -0.00019 0.00033 0.00027
F7 -0.00033 0.00010 0.00000
F8 0.00053 0.00132 -0.00150
F9 0.00058 -0.00046 -0.00115
F10 0.00147 -0.00211 -0.00815
F11 -0.00007 0.00031 -0.00023
F12 0.00062 0.00053 -0.00110
F13 0.00054 -0.00068 0.00015
F14 -0.00040 0.00041 0.00247
F15 -0.00025 0.00057 0.00152
F16 0.00048 -0.00001 -0.00280
F17 -0.00404 0.00236 0.00018
F18 -0.00086 -0.00688 0.00509
F19 0.00012 0.00267 -0.00037
F20 0.00030 -0.00005 -0.00042
F21 0.00028 -0.00025 0.00008
F22 -0.00023 -0.00003 -0.00003
F23 -0.00045 -0.00203 -0.00141
F24 0.00487 -0.00138 0.00068
F25 -0.00358 0.00132 -0.00067
F26 0.00133 0.00357 0.00240
F27 -0.00040 -0.00226 0.00322
F28 0.00393 0.00292 0.00215
F29 0.00387 -0.00164 -0.00455
F30 -0.00187 0.00080 0.00185
F31 -0.00072 -0.00076 -0.00215
F32 -0.00119 -0.00560 0.00143
Si1 0.00140 -0.00152 -0.00128
Si2 -0.00047 0.00383 0.00123
Sc1 -0.00037 -0.00246 0.00143
Sc2 -0.00048 0.00116 0.00023
Sc3 0.00006 -0.00041 -0.00028
As1 -0.00094 -0.00026 0.00199
As2 -0.00087 0.00096 -0.00281
As3 -0.00095 -0.00146 0.00040

F1 moved by 0.01500 -0.00001 -0.00002
F1 -0.08791 -0.06388 -0.00274
F2 -0.00328 0.00269 0.00226
F3 -0.00065 -0.00061 -0.00087
F4 0.00009 -0.00016 0.00001
F5 0.00303 -0.01893 0.01966
F6 -0.00029 -0.00057 0.00069
F7 0.00002 0.00059 0.00039
F8 0.00049 0.00100 -0.00072
F9 0.00035 0.00107 0.00056
F10 0.00253 -0.00247 -0.00838
F11 0.00011 0.00027 -0.00031
F12 -0.00016 -0.00048 -0.00164
F13 0.00125 -0.00176 -0.00057
F14 -0.00033 0.00037 0.00196
F15 -0.00030 0.00034 0.00085
F16 0.00045 0.00006 -0.00332
F17 0.00162 0.00488 -0.00211
F18 0.00154 -0.00701 0.00484
F19 0.00023 0.00426 -0.00065
F20 0.00163 -0.00106 -0.00070
F21 -0.00158 0.00025 -0.00021
F22 0.00205 0.00053 -0.00015
F23 -0.00050 -0.00218 -0.00141
F24 0.00458 -0.00128 0.00067
F25 -0.00351 0.00130 -0.00060
F26 0.00130 0.00386 0.00263
F27 -0.00078 -0.00245 0.00367
F28 0.00756 0.00168 0.00315
F29 0.00467 -0.02343 -0.01701
F30 0.02077 0.02314 -0.02505
F31 0.00815 0.02190 0.01242
F32 -0.00459 -0.00387 0.00096
Si1 0.00207 -0.00133 0.00118
Si2 -0.00904 0.00466 0.00177
Sc1 -0.00355 -0.00049 0.00985
Sc2 -0.00173 0.00179 -0.00030
Sc3 -0.00070 0.00040 -0.00534
As1 0.00072 -0.00152 0.00094
As2 0.05399 0.06018 0.00345
As3 -0.00034 -0.00170 0.00013

F1 moved by -0.01500 0.00001 0.00002
F1 0.08905 0.07559 0.00182
F2 -0.00213 0.00231 0.00280
F3 -0.00040 -0.00019 -0.00087
F4 0.00065 -0.00050 -0.00025
F5 -0.00137 0.01804 -0.01750
F6 -0.00009 0.00123 -0.00014
F7 -0.00069 -0.00037 -0.00039
F8 0.00058 0.00163 -0.00228
F9 0.00081 -0.00203 -0.00289
F10 0.00040 -0.00174 -0.00791
F11 -0.00024 0.00034 -0.00015
F12 0.00140 0.00155 -0.00057
F13 -0.00017 0.00040 0.00086
F14 -0.00048 0.00045 0.00297
F15 -0.00019 0.00079 0.00218
F16 0.00052 -0.00007 -0.00230
F17 -0.00987 -0.00027 0.00257
F18 -0.00328 -0.00674 0.00535
F19 0.00001 0.00108 -0.00010
F20 -0.00103 0.00096 -0.00013
F21 0.00213 -0.00074 0.00037
F22 -0.00249 -0.00058 0.00010
F23 -0.00040 -0.00187 -0.00141
F24 0.00517 -0.00149 0.00069
F25 -0.00364 0.00135 -0.00073
F26 0.00136 0.00327 0.00218
F27 -0.00002 -0.00206 0.00275
F28 0.00037 0.00411 0.00118
F29 0.00313 0.02031 0.00806
F30 -0.02401 -0.02087 0.02806
F31 -0.00942 -0.02296 -0.01626
F32 0.00219 -0.00738 0.00193
Si1 0.00074 -0.00169 -0.00370
Si2 0.00815 0.00297 0.00066
Sc1 0.00280 -0.00441 -0.00695
Sc2 0.00079 0.00053 0.00077
Sc3 0.00081 -0.00121 0.00470
As1 -0.00263 0.00101 0.00309
As2 -0.05701 -0.05952 -0.00923
As3 -0.00157 -0.00122 0.00065

F1 moved by 0.00457 0.01429 0.00002
F1 -0.09663 -0.47029 -0.01854
F2 -0.00290 0.00282 0.00335
F3 -0.00096 0.00262 0.00212
F4 0.00061 0.00005 0.00098
F5 -0.01115 0.01559 -0.02068
F6 0.00026 0.00249 -0.00011
F7 -0.00050 -0.00153 0.00014
F8 0.00061 0.00236 -0.00313
F9 0.00195 0.00244 0.00319
F10 0.00228 -0.00375 -0.00930
F11 -0.00053 0.00100 0.00073
F12 -0.00087 -0.00033 0.00144
F13 0.00116 -0.00231 -0.00006
F14 -0.00065 0.00056 0.00307
F15 -0.00032 0.00181 0.00186
F16 0.00042 0.00033 -0.00267
F17 0.00287 0.00380 -0.00298
F18 0.00041 -0.00971 0.00520
F19 0.00080 0.00616 -0.00008
F20 0.00127 -0.00170 0.00006
F21 0.00049 -0.00054 -0.00074
F22 -0.00044 0.00008 -0.00068
F23 -0.00046 -0.00236 -0.00256
F24 0.00515 -0.00086 0.00007
F25 -0.00399 0.00219 -0.00126
F26 0.00161 0.00481 0.00224
F27 -0.00031 -0.00051 -0.00061
F28 0.00252 0.00209 0.00138
F29 -0.00438 0.01423 0.00461
F30 0.02221 0.01453 -0.02296
F31 0.01323 0.01638 0.00980
F32 -0.00053 0.00079 -0.00125
Si1 0.00211 -0.00354 -0.00408
Si2 -0.00567 0.01176 0.00431
Sc1 -0.00208 0.00272 0.00852
Sc2 -0.00274 0.00190 -0.00170
Sc3 0.00117 -0.00095 0.00681
As1 -0.00045 -0.00785 -0.00714
As2 0.07620 0.39861 0.03516
As3 -0.00185 -0.00586 0.00544

F1 moved by -0.00457 -0.01429 -0.00002
F1 0.09079 0.44360 0.01495
F2 -0.00251 0.00218 0.00171
F3 -0.00006 -0.00347 -0.00391
F4 0.00013 -0.00070 -0.00123
F5 0.01216 -0.01632 0.02226
F6 -0.00064 -0.00182 0.00065
F7 -0.00017 0.00173 -0.00014
F8 0.00046 0.00029 0.00011
F9 -0.00084 -0.00342 -0.00559
F10 0.00065 -0.00047 -0.00701
F11 0.00040 -0.00038 -0.00119
F12 0.00211 0.00144 -0.00363
F13 -0.00008 0.00094 0.00036
F14 -0.00015 0.00027 0.00187
F15 -0.00017 -0.00067 0.00117
F16 0.00054 -0.00034 -0.00294
F17 -0.01114 0.00088 0.00343
F18 -0.00211 -0.00406 0.00496
F19 -0.00057 -0.00083 -0.00067
F20 -0.00066 0.00159 -0.00088
F21 0.00006 0.00005 0.00089
F22 -0.00002 -0.00013 0.00062
F23 -0.00044 -0.00170 -0.00027
F24 0.00460 -0.00190 0.00129
F25 -0.00317 0.00046 -0.00008
F26 0.00105 0.00234 0.00257
F27 -0.00048 -0.00396 0.00701
F28 0.00530 0.00378 0.00290
F29 0.01164 -0.01721 -0.01329
F30 -0.02499 -0.01263 0.02577
F31 -0.01398 -0.01747 -0.01338
F32 -0.00187 -0.01204 0.00411
Si1 0.00069 0.00051 0.00152
Si2 0.00478 -0.00413 -0.00180
Sc1 0.00134 -0.00758 -0.00561
Sc2 0.00179 0.00041 0.00217
Sc3 -0.00107 0.00015 -0.00737
As1 -0.00146 0.00727 0.01120
As2 -0.07194 -0.35954 -0.03796
As3 -0.00007 0.00289 -0.00461

F1 moved by 0.00466 0.00215 0.01409
F1 -0.03943 -0.09764 -0.07949
F2 -0.00312 0.00296 0.00379
F3 -0.00103 0.00105 -0.00067
F4 0.00082 -0.00012 0.00101
F5 0.01252 -0.02988 0.01943
F6 -0.00026 -0.00077 0.00100
F7 0.00022 0.00068 0.00101
F8 0.00044 0.00014 0.00150
F9 0.00164 0.00199 0.00133
F10 0.00210 -0.00280 -0.00852
F11 -0.00044 0.00080 0.00036
F12 -0.00027 0.00236 0.00197
F13 0.00038 -0.00062 0.00132
F14 -0.00054 0.00059 0.00343
F15 -0.00034 0.00101 0.00237
F16 0.00034 0.00029 -0.00100
F17 -0.00345 0.00202 -0.00097
F18 0.00001 -0.00739 0.00370
F19 0.00010 0.00295 -0.00018
F20 0.00022 0.00010 -0.00032
F21 -0.00048 -0.00036 0.00113
F22 0.00061 0.00006 0.00045
F23 -0.00018 -0.00104 0.00110
F24 0.00455 -0.00148 0.00153
F25 -0.00327 0.00095 0.00039
F26 0.00131 0.00380 0.00322
F27 -0.00044 -0.00497 0.00837
F28 0.00501 0.00199 0.00153
F29 -0.00635 0.01709 -0.00339
F30 -0.01297 -0.00760 0.00059
F31 0.01984 0.02714 0.00867
F32 -0.00175 -0.00264 -0.00341
Si1 0.00224 -0.00309 -0.00630
Si2 -0.00358 0.00628 0.00437
Sc1 0.00156 -0.00208 -0.00133
Sc2 -0.00171 0.00076 -0.00298
Sc3 -0.00160 0.00162 -0.00858
As1 -0.00049 -0.00499 -0.00094
As2 0.02772 0.09093 0.05028
As3 0.00003 -0.00009 -0.00585

F1 moved by -0.00466 -0.00215 -0.01409
F1 0.04016 0.10807 0.07942
F2 -0.00229 0.00204 0.00127
F3 -0.00002 -0.00187 -0.00108
F4 -0.00009 -0.00055 -0.00125
F5 -0.01121 0.02951 -0.01736
F6 -0.00012 0.00143 -0.00047
F7 -0.00088 -0.00047 -0.00101
F8 0.00062 0.00250 -0.00451
F9 -0.00053 -0.00302 -0.00373
F10 0.00084 -0.00142 -0.00779
F11 0.00031 -0.00020 -0.00082
F12 0.00155 -0.00133 -0.00431
F13 0.00070 -0.00071 -0.00102
F14 -0.00026 0.00023 0.00150
F15 -0.00015 0.00012 0.00066
F16 0.00062 -0.00030 -0.00461
F17 -0.00463 0.00273 0.00134
F18 -0.00172 -0.00637 0.00647
F19 0.00013 0.00235 -0.00057
F20 0.00038 -0.00018 -0.00051
F21 0.00105 -0.00013 -0.00097
F22 -0.00108 -0.00012 -0.00050
F23 -0.00073 -0.00302 -0.00392
F24 0.00520 -0.00128 -0.00016
F25 -0.00387 0.00170 -0.00172
F26 0.00135 0.00334 0.00159
F27 -0.00034 0.00037 -0.00176
F28 0.00286 0.00385 0.00277
F29 0.01383 -0.02021 -0.00580
F30 0.00909 0.00906 0.00341
F31 -0.02049 -0.02782 -0.01255
F32 -0.00065 -0.00859 0.00628
Si1 0.00056 0.00006 0.00377
Si2 0.00266 0.00135 -0.00191
Sc1 -0.00229 -0.00288 0.00410
Sc2 0.00078 0.00155 0.00344
Sc3 0.00171 -0.00243 0.00798
As1 -0.00139 0.00455 0.00497
As2 -0.02982 -0.08905 -0.05736
As3 -0.00193 -0.00284 0.00665

F2 moved by 0.01500 -0.00001 -0.00002
F1 -0.00027 0.00575 -0.00080
F2 -0.42094 0.24292 0.03998
F3 -0.00051 -0.00044 -0.00098
F4 0.00093 -0.00065 0.00007
F5 0.00082 -0.00047 0.00164
F6 -0.00009 0.00044 0.00069
F7 0.00012 -0.00002 0.00234
F8 0.00206 0.00323 -0.00015
F9 0.00086 -0.00068 -0.00110
F10 0.00198 -0.00215 -0.00775
F11 -0.00007 0.00019 -0.00039
F12 0.00088 0.00069 -0.00122
F13 -0.00156 0.00192 -0.00438
F14 0.03131 -0.00771 0.00043
F15 0.00171 -0.01145 0.00401
F16 0.00244 -0.00965 -0.01239
F17 -0.00444 0.00219 0.00050
F18 -0.00066 -0.00695 0.00534
F19 0.00016 0.00216 -0.00066
F20 -0.00035 0.00034 -0.00057
F21 0.00206 -0.00056 -0.00072
F22 -0.00141 -0.00001 -0.00016
F23 -0.00067 -0.00338 -0.00111
F24 0.00305 -0.00048 0.00083
F25 -0.00008 -0.00007 -0.00013
F26 0.00526 0.00922 0.00205
F27 -0.00021 -0.00259 0.00356
F28 0.00420 0.00259 0.00247
F29 0.00183 -0.00086 -0.00195
F30 -0.00133 0.00061 0.00044
F31 -0.00128 -0.00140 -0.00617
F32 -0.00174 -0.00539 0.00115
Si1 0.37879 -0.21661 -0.02523
Si2 -0.00109 0.00487 -0.00035
Sc1 -0.00007 -0.00329 0.00586
Sc2 0.00165 0.00228 -0.00330
Sc3 -0.00163 -0.00145 -0.00343
As1 -0.00170 0.00054 0.00238
As2 0.00385 0.00044 0.00053
As3 -0.00394 -0.00413 -0.00138

F2 moved by -0.01500 0.00001 0.00002
F1 0.00089 0.00580 -0.00030
F2 0.44261 -0.26065 -0.03767
F3 -0.00055 -0.00035 -0.00075
F4 -0.00020 -0.00001 -0.00030
F5 0.00068 -0.00048 0.00055
F6 -0.00029 0.00023 -0.00015
F7 -0.00079 0.00022 -0.00230
F8 -0.00098 -0.00055 -0.00284
F9 0.00031 -0.00025 -0.00120
F10 0.00096 -0.00208 -0.00857
F11 -0.00006 0.00042 -0.00007
F12 0.00036 0.00037 -0.00099
F13 0.00268 -0.00326 0.00463
F14 -0.03339 0.00877 0.00456
F15 -0.00199 0.01262 -0.00095
F16 -0.00128 0.00970 0.00676
F17 -0.00364 0.00253 -0.00013
F18 -0.00105 -0.00682 0.00483
F19 0.00008 0.00317 -0.00009
F20 0.00095 -0.00044 -0.00027
F21 -0.00148 0.00007 0.00088
F22 0.00093 -0.00005 0.00010
F23 -0.00024 -0.00067 -0.00170
F24 0.00667 -0.00227 0.00054
F25 -0.00706 0.00272 -0.00120
F26 -0.00254 -0.00194 0.00271
F27 -0.00060 -0.00191 0.00287
F28 0.00366 0.00324 0.00183
F29 0.00590 -0.00240 -0.00711
F30 -0.00240 0.00098 0.00325
F31 -0.00017 -0.00013 0.00181
F32 -0.00065 -0.00581 0.00172
Si1 -0.40236 0.23584 0.02547
Si2 0.00014 0.00281 0.00284
Sc1 -0.00071 -0.00161 -0.00294
Sc2 -0.00255 0.00003 0.00374
Sc3 0.00175 0.00062 0.00282
As1 -0.00020 -0.00105 0.00160
As2 -0.00551 0.00147 -0.00619
As3 0.00207 0.00112 0.00216

F2 moved by 0.00457 0.01429 0.00002
F1 0.00032 0.00603 -0.00026
F2 0.10595 -0.12867 -0.00406
F3 -0.00055 -0.00024 -0.00087
F4 0.00004 -0.00003 -0.00022
F5 0.00093 -0.00061 0.00186
F6 -0.00002 0.00110 0.00025
F7 -0.00077 -0.00091 -0.00034
F8 0.00218 0.00285 0.00000
F9 0.00039 -0.00028 -0.00124
F10 0.00150 -0.00112 -0.00786
F11 -0.00007 0.00071 -0.00010
F12 0.00080 0.00083 -0.00123
F13 0.00276 -0.00116 -0.00790
F14 0.01768 -0.01097 0.00181
F15 -0.02164 0.01288 -0.00684
F16 -0.01560 0.00336 0.01078
F17 -0.00398 0.00320 -0.00006
F18 -0.00082 -0.00646 0.00508
F19 0.00008 0.00308 -0.00010
F20 0.00027 -0.00021 -0.00123
F21 -0.00008 -0.00074 0.00056
F22 -0.00026 -0.00043 0.00052
F23 -0.00022 0.00119 -0.00124
F24 0.00570 0.00025 0.00079
F25 -0.00414 0.00230 -0.00044
F26 0.00600 0.00889 0.00137
F27 -0.00016 0.00058 0.00282
F28 0.00386 0.00358 0.00192
F29 0.00369 -0.00217 -0.00211
F30 -0.00194 0.00076 0.00214
F31 -0.00099 -0.00101 -0.00101
F32 -0.00134 -0.00635 0.00165
Si1 -0.09410 0.11906 0.00780
Si2 -0.00054 0.00041 0.00151
Sc1 -0.00066 0.00190 0.00032
Sc2 0.00115 -0.00052 0.00305
Sc3 -0.00062 0.00057 -0.00229
As1 -0.00077 -0.00184 0.00192
As2 -0.00013 0.00206 -0.00581
As3 -0.00399 -0.01188 -0.00098

F2 moved by -0.00457 -0.01429 -0.00002
F1 0.00031 0.00552 -0.00085
F2 -0.11008 0.13556 0.00919
F3 -0.00051 -0.00055 -0.00086
F4 0.00069 -0.00064 -0.00001
F5 0.00056 -0.00033 0.00031
F6 -0.00036 -0.00044 0.00030
F7 0.00011 0.00112 0.00035
F8 -0.00109 -0.00019 -0.00297
F9 0.00078 -0.00065 -0.00106
F10 0.00144 -0.00310 -0.00845
F11 -0.00007 -0.00009 -0.00035
F12 0.00044 0.00023 -0.00098
F13 -0.00172 -0.00015 0.00827
F14 -0.01850 0.01184 0.00312
F15 0.02072 -0.01157 0.00962
F16 0.01639 -0.00346 -0.01624
F17 -0.00412 0.00153 0.00043
F18 -0.00089 -0.00731 0.00509
F19 0.00016 0.00225 -0.00064
F20 0.00033 0.00011 0.00040
F21 0.00065 0.00025 -0.00041
F22 -0.00021 0.00038 -0.00058
F23 -0.00068 -0.00531 -0.00155
F24 0.00404 -0.00302 0.00057
F25 -0.00299 0.00033 -0.00088
F26 -0.00319 -0.00163 0.00336
F27 -0.00064 -0.00514 0.00361
F28 0.00400 0.00226 0.00239
F29 0.00403 -0.00109 -0.00698
F30 -0.00180 0.00084 0.00156
F31 -0.00046 -0.00051 -0.00329
F32 -0.00104 -0.00485 0.00122
Si1 0.09606 -0.12424 -0.01034
Si2 -0.00039 0.00724 0.00095
Sc1 -0.00009 -0.00682 0.00258
Sc2 -0.00210 0.00282 -0.00264
Sc3 0.00073 -0.00137 0.00172
As1 -0.00112 0.00132 0.00207
As2 -0.00158 -0.00016 0.00018
As3 0.00207 0.00903 0.00176

F2 moved by 0.00466 0.00215 0.01409
F1 -0.00009 0.00669 0.00063
F2 -0.06591 0.03195 -0.04660
F3 -0.00031 -0.00043 0.00002
F4 0.00055 -0.00039 0.00010
F5 0.00173 -0.00066 0.00479
F6 -0.00014 0.00010 0.00083
F7 0.00067 -0.00004 0.00198
F8 0.00246 0.00384 -0.00247
F9 0.00076 -0.00054 -0.00045
F10 0.00166 -0.00220 -0.00816
F11 -0.00036 0.00048 0.00028
F12 0.00026 0.00022 -0.00056
F13 -0.00373 -0.00433 0.00971
F14 0.01245 -0.00349 -0.00774
F15 0.00941 -0.01705 -0.00201
F16 -0.01983 0.01599 0.00593
F17 -0.00408 0.00216 0.00056
F18 -0.00065 -0.00681 0.00569
F19 0.00004 0.00322 0.00031
F20 0.00048 -0.00020 0.00121
F21 -0.00054 -0.00024 0.00060
F22 0.00028 0.00029 0.00113
F23 -0.00065 -0.00352 -0.00320
F24 0.00442 -0.00094 -0.00039
F25 -0.00279 0.00104 -0.00183
F26 0.00137 0.00352 0.00078
F27 -0.00030 -0.00143 0.00220
F28 0.00415 0.00281 0.00269
F29 0.00296 -0.00006 0.00382
F30 -0.00345 0.00129 0.00494
F31 -0.00232 0.00023 0.00115
F32 -0.00183 -0.00599 0.00278
Si1 0.06497 -0.02484 0.04156
Si2 -0.00106 0.00433 -0.00048
Sc1 0.00247 -0.00323 -0.00603
Sc2 -0.00198 0.00497 -0.00254
Sc3 -0.00196 -0.00165 -0.00459
As1 -0.00077 -0.00068 -0.00076
As2 0.00382 -0.00105 -0.01383
As3 -0.00225 -0.00334 0.00790

F2 moved by -0.00466 -0.00215 -0.01409
F1 0.00072 0.00485 -0.00173
F2 0.05742 -0.02528 0.05074
F3 -0.00074 -0.00036 -0.00175
F4 0.00018 -0.00028 -0.00033
F5 -0.00024 -0.00029 -0.00263
F6 -0.00024 0.00057 -0.00029
F7 -0.00132 0.00024 -0.00193
F8 -0.00135 -0.00114 -0.00054
F9 0.00041 -0.00039 -0.00184
F10 0.00128 -0.00203 -0.00814
F11 0.00023 0.00013 -0.00074
F12 0.00098 0.00084 -0.00164
F13 0.00466 0.00290 -0.00924
F14 -0.01323 0.00427 0.01283
F15 -0.00990 0.01839 0.00515
F16 0.02053 -0.01576 -0.01147
F17 -0.00401 0.00257 -0.00019
F18 -0.00106 -0.00696 0.00449
F19 0.00020 0.00212 -0.00106
F20 0.00012 0.00010 -0.00204
F21 0.00111 -0.00025 -0.00045
F22 -0.00075 -0.00034 -0.00119
F23 -0.00026 -0.00055 0.00037
F24 0.00532 -0.00182 0.00175
F25 -0.00435 0.00160 0.00049
F26 0.00126 0.00359 0.00402
F27 -0.00050 -0.00311 0.00424
F28 0.00371 0.00303 0.00162
F29 0.00470 -0.00325 -0.01316
F30 -0.00028 0.00031 -0.00124
F31 0.00094 -0.00178 -0.00553
F32 -0.00054 -0.00520 0.00009
Si1 -0.05870 0.01986 -0.04344
Si2 0.00013 0.00335 0.00291
Sc1 -0.00320 -0.00171 0.00892
Sc2 0.00104 -0.00262 0.00298
Sc3 0.00206 0.00081 0.00401
As1 -0.00112 0.00017 0.00475
As2 -0.00560 0.00298 0.00823
As3 0.00034 0.00043 -0.00705

F3 moved by 0.01500 -0.00001 -0.00002
F1 0.00019 0.00533 -0.00098
F2 -0.00269 0.00247 0.00276
F3 -0.14988 0.02064 -0.17187
F4 -0.00004 -0.00100 0.00437
F5 0.00107 -0.00063 0.00061
F6 0.00236 0.00124 -0.00017
F7 -0.00005 -0.00130 0.00051
F8 0.00075 0.00104 -0.00109
F9 0.03261 -0.01364 0.01825
F10 0.00179 -0.00180 -0.00752
F11 -0.00379 -0.00131 -0.01801
F12 -0.00722 0.00132 -0.00019
F13 0.00096 -0.00078 0.00034
F14 -0.00036 0.00042 0.00274
F15 -0.00018 0.00036 0.00192
F16 0.00029 0.00010 -0.00209
F17 -0.00314 0.00221 0.00005
F18 -0.00042 -0.00670 0.00503
F19 0.00770 0.01953 0.01956
F20 0.00285 0.00040 -0.00188
F21 0.00164 0.00063 0.00051
F22 -0.00144 -0.00129 -0.00101
F23 -0.00005 -0.00133 -0.00039
F24 0.00507 -0.00140 0.00078
F25 -0.00342 0.00134 -0.00030
F26 0.00135 0.00365 0.00273
F27 -0.00045 -0.00231 0.00364
F28 0.00677 0.00506 0.00512
F29 0.00431 -0.00161 -0.00489
F30 -0.00181 0.00128 0.00091
F31 -0.00107 -0.00059 -0.00255
F32 -0.00078 -0.00476 0.00086
Si1 0.00132 -0.00136 -0.00268
Si2 -0.00360 0.00256 0.00015
Sc1 0.00330 -0.00680 0.00271
Sc2 -0.00967 0.00191 -0.00419
Sc3 -0.00335 0.00219 0.00105
As1 0.12180 -0.02320 0.14764
As2 -0.00125 -0.00014 -0.00102
As3 -0.00155 -0.00172 -0.00145

F3 moved by -0.01500 0.00001 0.00002
F1 0.00044 0.00621 -0.00012
F2 -0.00273 0.00253 0.00231
F3 0.15060 -0.02244 0.17715
F4 0.00085 0.00032 -0.00459
F5 0.00044 -0.00032 0.00157
F6 -0.00274 -0.00060 0.00068
F7 -0.00061 0.00152 -0.00052
F8 0.00031 0.00160 -0.00192
F9 -0.03283 0.01335 -0.02114
F10 0.00115 -0.00241 -0.00877
F11 0.00358 0.00190 0.01766
F12 0.00853 -0.00047 -0.00181
F13 0.00009 -0.00057 -0.00004
F14 -0.00044 0.00040 0.00220
F15 -0.00032 0.00078 0.00113
F16 0.00068 -0.00011 -0.00351
F17 -0.00494 0.00252 0.00032
F18 -0.00129 -0.00707 0.00515
F19 -0.00754 -0.01470 -0.02074
F20 -0.00225 -0.00045 0.00102
F21 -0.00107 -0.00114 -0.00034
F22 0.00097 0.00123 0.00094
F23 -0.00085 -0.00273 -0.00245
F24 0.00467 -0.00136 0.00059
F25 -0.00373 0.00131 -0.00103
F26 0.00131 0.00349 0.00208
F27 -0.00036 -0.00221 0.00280
F28 0.00115 0.00084 -0.00072
F29 0.00343 -0.00166 -0.00422
F30 -0.00193 0.00032 0.00279
F31 -0.00037 -0.00094 -0.00175
F32 -0.00160 -0.00645 0.00201
Si1 0.00149 -0.00167 0.00010
Si2 0.00264 0.00507 0.00227
Sc1 -0.00395 0.00190 0.00018
Sc2 0.00876 0.00039 0.00478
Sc3 0.00344 -0.00298 -0.00158
As1 -0.12422 0.02371 -0.15015
As2 -0.00051 0.00208 -0.00459
As3 -0.00033 -0.00120 0.00224

F3 moved by 0.00457 0.01429 0.00002
F1 0.00007 0.00878 0.00040
F2 -0.00274 0.00266 0.00256
F3 -0.02644 -0.06801 -0.00880
F4 -0.00016 -0.00337 0.00030
F5 0.00062 0.00032 0.00088
F6 0.00020 -0.00066 0.00037
F7 -0.00072 0.00079 -0.00008
F8 0.00052 0.00125 -0.00136
F9 -0.00310 -0.00613 -0.00182
F10 0.00155 -0.00197 -0.00802
F11 -0.00255 -0.00749 0.00033
F12 -0.00408 0.02752 -0.02936
F13 0.00120 -0.00020 -0.00015
F14 -0.00030 0.00059 0.00247
F15 -0.00023 0.00058 0.00163
F16 0.00045 0.00042 -0.00221
F17 -0.00391 0.00234 0.00024
F18 -0.00078 -0.00653 0.00505
F19 0.02218 0.02090 0.02771
F20 0.00168 0.00090 -0.00118
F21 0.00099 0.00345 0.00024
F22 -0.00095 0.00191 0.00102
F23 -0.00049 -0.00231 -0.00161
F24 0.00486 -0.00147 0.00071
F25 -0.00347 0.00122 -0.00059
F26 0.00133 0.00347 0.00239
F27 -0.00042 -0.00240 0.00331
F28 0.00570 0.00383 0.00426
F29 0.00385 -0.00094 -0.00449
F30 -0.00136 0.00236 0.00180
F31 -0.00051 -0.00020 -0.00211
F32 -0.00049 -0.00431 0.00092
Si1 0.00129 -0.00222 -0.00172
Si2 -0.00116 0.00313 0.00077
Sc1 -0.00449 -0.01536 0.00094
Sc2 -0.00158 0.00302 0.00145
Sc3 0.00120 -0.00255 -0.00102
As1 0.01528 0.04187 0.00693
As2 -0.00211 -0.00434 -0.00239
As3 -0.00099 -0.00083 0.00021

F3 moved by -0.00457 -0.01429 -0.00002
F1 0.00054 0.00283 -0.00148
F2 -0.00267 0.00234 0.00251
F3 0.02464 0.06735 0.00550
F4 0.00093 0.00270 -0.00048
F5 0.00087 -0.00126 0.00127
F6 -0.00057 0.00135 0.00016
F7 0.00004 -0.00060 0.00009
F8 0.00054 0.00139 -0.00165
F9 0.00448 0.00511 -0.00031
F10 0.00139 -0.00225 -0.00828
F11 0.00243 0.00811 -0.00055
F12 0.00509 -0.02576 0.02634
F13 -0.00011 -0.00118 0.00045
F14 -0.00051 0.00023 0.00248
F15 -0.00026 0.00055 0.00142
F16 0.00052 -0.00043 -0.00339
F17 -0.00417 0.00238 0.00012
F18 -0.00093 -0.00724 0.00512
F19 -0.02264 -0.01602 -0.02928
F20 -0.00103 -0.00101 0.00033
F21 -0.00043 -0.00394 -0.00009
F22 0.00050 -0.00198 -0.00110
F23 -0.00042 -0.00173 -0.00119
F24 0.00488 -0.00129 0.00067
F25 -0.00368 0.00143 -0.00074
F26 0.00133 0.00367 0.00243
F27 -0.00038 -0.00212 0.00313
F28 0.00221 0.00204 0.00010
F29 0.00388 -0.00233 -0.00461
F30 -0.00238 -0.00077 0.00189
F31 -0.00092 -0.00132 -0.00218
F32 -0.00190 -0.00690 0.00195
Si1 0.00151 -0.00082 -0.00086
Si2 0.00021 0.00452 0.00168
Sc1 0.00373 0.01047 0.00196
Sc2 0.00058 -0.00067 -0.00103
Sc3 -0.00108 0.00172 0.00048
As1 -0.01577 -0.04273 -0.00023
As2 0.00038 0.00626 -0.00323
As3 -0.00089 -0.00210 0.00054

F3 moved by 0.00466 0.00215 0.01409
F1 0.00024 0.00908 -0.00077
F2 -0.00282 0.00254 0.00351
F3 -0.20000 0.03817 -0.40698
F4 0.00601 -0.00257 0.00489
F5 -0.00030 -0.00018 -0.00292
F6 0.00068 0.00092 -0.00100
F7 0.00017 -0.00078 -0.00002
F8 0.00010 0.00109 0.00025
F9 0.01138 -0.00555 0.00239
F10 0.00183 -0.00142 -0.00617
F11 -0.00387 -0.00018 0.02471
F12 0.00022 -0.01306 0.00446
F13 -0.00018 -0.00137 0.00015
F14 -0.00032 0.00042 0.00353
F15 -0.00014 0.00006 0.00302
F16 0.00039 0.00065 -0.00066
F17 -0.00325 0.00256 0.00070
F18 -0.00035 -0.00640 0.00500
F19 0.01824 0.02131 0.01737
F20 0.00140 0.00028 -0.00313
F21 0.00234 -0.00002 0.00069
F22 -0.00160 0.00030 -0.00167
F23 -0.00030 -0.00107 0.00068
F24 0.00415 -0.00106 0.00212
F25 -0.00328 0.00129 0.00056
F26 0.00132 0.00425 0.00405
F27 -0.00084 -0.00270 0.00498
F28 0.00869 0.00646 0.00671
F29 0.00358 -0.00127 -0.00412
F30 -0.00018 0.00074 -0.00269
F31 -0.00065 -0.00057 -0.00214
F32 -0.00159 -0.00674 0.00065
Si1 0.00136 -0.00166 -0.00687
Si2 -0.00421 0.00084 -0.00232
Sc1 0.00493 -0.00575 0.00659
Sc2 -0.00439 0.00294 0.00060
Sc3 -0.00199 -0.00025 0.00391
As1 0.16417 -0.03837 0.34573
As2 -0.00120 -0.00054 0.00223
As3 0.00016 -0.00238 -0.00807

F3 moved by -0.00466 -0.00215 -0.01409
F1 0.00038 0.00247 -0.00034
F2 -0.00259 0.00245 0.00155
F3 0.21670 -0.04517 0.43777
F4 -0.00530 0.00194 -0.00512
F5 0.00179 -0.00076 0.00509
F6 -0.00107 -0.00025 0.00157
F7 -0.00084 0.00098 0.00003
F8 0.00098 0.00154 -0.00324
F9 -0.01051 0.00478 -0.00453
F10 0.00111 -0.00280 -0.01013
F11 0.00425 0.00073 -0.02637
F12 0.00111 0.01454 -0.00663
F13 0.00126 0.00002 0.00017
F14 -0.00049 0.00040 0.00141
F15 -0.00035 0.00108 0.00002
F16 0.00058 -0.00067 -0.00495
F17 -0.00482 0.00217 -0.00033
F18 -0.00136 -0.00736 0.00517
F19 -0.01887 -0.01706 -0.01872
F20 -0.00081 -0.00040 0.00231
F21 -0.00180 -0.00049 -0.00054
F22 0.00116 -0.00033 0.00164
F23 -0.00060 -0.00297 -0.00349
F24 0.00561 -0.00171 -0.00076
F25 -0.00388 0.00136 -0.00190
F26 0.00134 0.00289 0.00076
F27 0.00004 -0.00182 0.00145
F28 -0.00067 -0.00050 -0.00225
F29 0.00416 -0.00200 -0.00499
F30 -0.00356 0.00085 0.00640
F31 -0.00078 -0.00095 -0.00216
F32 -0.00079 -0.00444 0.00221
Si1 0.00144 -0.00137 0.00432
Si2 0.00326 0.00679 0.00480
Sc1 -0.00573 0.00091 -0.00377
Sc2 0.00344 -0.00064 -0.00020
Sc3 0.00215 -0.00056 -0.00453
As1 -0.18335 0.04442 -0.37278
As2 -0.00055 0.00246 -0.00782
As3 -0.00207 -0.00055 0.00886

F4 moved by 0.01500 -0.00001 -0.00002
F1 0.00003 0.00611 -0.00003
F2 -0.00215 0.00198 0.00262
F3 -0.00102 -0.00083 0.00536
F4 -0.14965 0.03086 -0.08089
F5 -0.00004 -0.00010 0.00009
F6 0.00743 0.00690 -0.00290
F7 -0.00053 -0.01714 -0.00313
F8 0.00169 0.00189 -0.00227
F9 -0.01047 -0.00219 -0.02248
F10 0.00136 -0.00205 -0.00766
F11 0.04618 -0.01497 0.01655
F12 0.01504 0.01926 0.01567
F13 0.00672 -0.00476 0.00065
F14 -0.00033 0.00038 0.00236
F15 -0.00024 0.00052 0.00149
F16 0.00049 -0.00086 -0.00382
F17 -0.00401 0.00239 0.00035
F18 -0.00080 -0.00707 0.00513
F19 -0.00624 -0.00683 0.00651
F20 0.00638 -0.00567 -0.00654
F21 -0.00228 0.00097 -0.00117
F22 0.00211 -0.00239 -0.00040
F23 0.01227 0.00297 0.00982
F24 0.00710 -0.00110 0.00109
F25 -0.00342 0.00252 0.00031
F26 0.00174 0.00383 0.00273
F27 -0.00012 -0.00213 0.00443
F28 0.00424 0.00311 0.00245
F29 0.00361 -0.00157 -0.00418
F30 -0.00204 0.00104 0.00333
F31 -0.00056 -0.00079 -0.00152
F32 -0.00157 -0.00571 0.00181
Si1 0.00075 -0.00042 -0.00048
Si2 -0.00075 0.00369 0.00037
Sc1 -0.00883 -0.00035 0.00440
Sc2 -0.00472 0.00709 0.00630
Sc3 -0.00077 0.00231 0.00249
As1 0.08836 -0.01371 0.05179
As2 0.00098 0.00034 -0.00523
As3 -0.00605 -0.00752 -0.00545

F4 moved by -0.01500 0.00001 0.00002
F1 0.00059 0.00543 -0.00108
F2 -0.00328 0.00303 0.00244
F3 -0.00013 0.00004 -0.00710
F4 0.14822 -0.03125 0.07412
F5 0.00156 -0.00086 0.00212
F6 -0.00793 -0.00646 0.00357
F7 0.00003 0.01755 0.00317
F8 -0.00063 0.00073 -0.00075
F9 0.01202 0.00116 0.01970
F10 0.00157 -0.00217 -0.00864
F11 -0.04449 0.01488 -0.01647
F12 -0.01372 -0.01784 -0.01754
F13 -0.00578 0.00354 -0.00039
F14 -0.00048 0.00045 0.00257
F15 -0.00026 0.00062 0.00154
F16 0.00046 0.00088 -0.00178
F17 -0.00407 0.00233 0.00001
F18 -0.00091 -0.00670 0.00506
F19 0.00624 0.01257 -0.00756
F20 -0.00590 0.00574 0.00592
F21 0.00288 -0.00145 0.00133
F22 -0.00263 0.00234 0.00035
F23 -0.01365 -0.00717 -0.01309
F24 0.00260 -0.00167 0.00025
F25 -0.00370 0.00010 -0.00166
F26 0.00092 0.00330 0.00207
F27 -0.00068 -0.00239 0.00197
F28 0.00362 0.00274 0.00185
F29 0.00413 -0.00170 -0.00493
F30 -0.00171 0.00058 0.00039
F31 -0.00088 -0.00073 -0.00279
F32 -0.00080 -0.00547 0.00104
Si1 0.00209 -0.00265 -0.00206
Si2 -0.00019 0.00397 0.00208
Sc1 0.00824 -0.00479 -0.00160
Sc2 0.00152 -0.00421 -0.00544
Sc3 0.00083 -0.00303 -0.00309
As1 -0.08722 0.01227 -0.04166
As2 -0.00274 0.00158 -0.00038
As3 0.00416 0.00474 0.00642

F4 moved by 0.00457 0.01429 0.00002
F1 0.00038 0.00620 -0.00028
F2 -0.00284 0.00274 0.00254
F3 -0.00130 -0.00335 -0.00063
F4 -0.01548 -0.08026 -0.00578
F5 0.00093 0.00005 0.00138
F6 0.00389 0.00193 -0.00123
F7 -0.00899 0.01776 0.00308
F8 0.00087 0.00204 -0.00208
F9 -0.00435 -0.01068 0.00486
F10 0.00145 -0.00216 -0.00811
F11 -0.00113 -0.00707 0.00024
F12 0.02139 0.01493 0.01806
F13 0.00125 -0.00068 0.00011
F14 -0.00016 0.00079 0.00247
F15 -0.00026 0.00074 0.00166
F16 0.00035 0.00074 -0.00231
F17 -0.00405 0.00233 0.00029
F18 -0.00087 -0.00685 0.00515
F19 -0.01050 0.03003 -0.02769
F20 0.00117 -0.00025 -0.00087
F21 0.00097 0.00192 0.00004
F22 -0.00165 0.00126 0.00062
F23 0.00343 -0.00279 0.00115
F24 0.00517 -0.00131 0.00080
F25 -0.00264 0.00158 0.00018
F26 0.00157 0.00373 0.00256
F27 -0.00033 -0.00242 0.00357
F28 0.00394 0.00288 0.00225
F29 0.00389 -0.00145 -0.00450
F30 -0.00138 0.00253 0.00188
F31 -0.00067 -0.00061 -0.00211
F32 -0.00097 -0.00516 0.00116
Si1 0.00140 -0.00305 -0.00198
Si2 -0.00043 0.00390 0.00090
Sc1 -0.00309 -0.01274 0.00107
Sc2 0.00064 0.01269 0.00197
Sc3 -0.00191 -0.00815 -0.00123
As1 0.01457 0.04126 0.00485
As2 -0.00149 -0.00082 -0.00310
As3 -0.00282 -0.00222 -0.00100

F4 moved by -0.00457 -0.01429 -0.00002
F1 0.00024 0.00534 -0.00083
F2 -0.00257 0.00225 0.00252
F3 0.00021 0.00258 -0.00114
F4 0.01642 0.07959 0.00602
F5 0.00056 -0.00100 0.00080
F6 -0.00437 -0.00127 0.00183
F7 0.00799 -0.01705 -0.00299
F8 0.00019 0.00060 -0.00092
F9 0.00556 0.00962 -0.00760
F10 0.00149 -0.00206 -0.00821
F11 0.00081 0.00772 -0.00081
F12 -0.01956 -0.01344 -0.01964
F13 -0.00016 -0.00069 0.00021
F14 -0.00064 0.00003 0.00247
F15 -0.00023 0.00040 0.00137
F16 0.00062 -0.00076 -0.00330
F17 -0.00404 0.00239 0.00007
F18 -0.00084 -0.00692 0.00502
F19 0.01103 -0.02541 0.02780
F20 -0.00054 0.00012 0.00003
F21 -0.00039 -0.00242 0.00013
F22 0.00119 -0.00130 -0.00067
F23 -0.00439 -0.00125 -0.00399
F24 0.00458 -0.00146 0.00056
F25 -0.00454 0.00105 -0.00154
F26 0.00108 0.00341 0.00224
F27 -0.00047 -0.00209 0.00286
F28 0.00392 0.00296 0.00205
F29 0.00384 -0.00182 -0.00461
F30 -0.00236 -0.00093 0.00184
F31 -0.00077 -0.00091 -0.00219
F32 -0.00141 -0.00603 0.00170
Si1 0.00140 0.00002 -0.00056
Si2 -0.00051 0.00376 0.00160
Sc1 0.00231 0.00784 0.00178
Sc2 -0.00139 -0.01046 -0.00175
Sc3 0.00203 0.00731 0.00063
As1 -0.01712 -0.04175 -0.00209
As2 -0.00024 0.00275 -0.00253
As3 0.00095 -0.00069 0.00182

F4 moved by 0.00466 0.00215 0.01409
F1 0.00037 0.00699 0.00056
F2 -0.00240 0.00224 0.00274
F3 0.00346 -0.00194 0.00459
F4 -0.12027 0.01544 -0.29297
F5 -0.00007 0.00002 -0.00004
F6 0.00210 0.00220 -0.00327
F7 -0.00183 -0.00457 -0.00558
F8 0.00157 0.00305 -0.00430
F9 -0.01853 0.00811 0.05188
F10 0.00100 -0.00176 -0.00565
F11 0.01419 -0.00511 0.00018
F12 0.02033 0.01697 0.01025
F13 0.00333 -0.00254 -0.00212
F14 -0.00075 0.00030 0.00262
F15 -0.00041 0.00063 0.00215
F16 0.00034 0.00043 -0.00406
F17 -0.00469 0.00281 0.00177
F18 -0.00107 -0.00716 0.00624
F19 0.00432 -0.01958 0.00851
F20 0.00328 -0.00264 -0.00488
F21 -0.00213 0.00083 -0.00248
F22 0.00246 -0.00112 -0.00112
F23 0.01315 0.00133 0.00622
F24 0.00604 -0.00064 0.00143
F25 -0.00151 0.00255 0.00115
F26 0.00202 0.00436 0.00340
F27 -0.00019 -0.00253 0.00512
F28 0.00416 0.00328 0.00341
F29 0.00310 -0.00142 -0.00320
F30 -0.00209 0.00080 0.00340
F31 0.00000 -0.00088 -0.00054
F32 -0.00168 -0.00661 0.00239
Si1 0.00199 -0.00197 -0.00192
Si2 0.00082 0.00288 -0.00509
Sc1 -0.00713 -0.00135 0.00861
Sc2 -0.01885 0.01164 0.03202
Sc3 -0.00016 0.00050 0.00650
As1 0.10197 -0.01799 0.18673
As2 0.00075 0.00034 -0.00821
As3 -0.00706 -0.00790 -0.00647

F4 moved by -0.00466 -0.00215 -0.01409
F1 0.00025 0.00457 -0.00166
F2 -0.00301 0.00276 0.00233
F3 -0.00451 0.00113 -0.00631
F4 0.11004 -0.01288 0.27437
F5 0.00155 -0.00096 0.00218
F6 -0.00242 -0.00148 0.00378
F7 0.00125 0.00448 0.00555
F8 -0.00051 -0.00044 0.00133
F9 0.01857 -0.00864 -0.05200
F10 0.00194 -0.00246 -0.01067
F11 -0.01408 0.00559 -0.00081
F12 -0.01838 -0.01517 -0.01206
F13 -0.00220 0.00113 0.00245
F14 -0.00005 0.00052 0.00233
F15 -0.00008 0.00051 0.00089
F16 0.00063 -0.00045 -0.00153
F17 -0.00340 0.00192 -0.00140
F18 -0.00064 -0.00661 0.00392
F19 -0.00413 0.02441 -0.00925
F20 -0.00265 0.00251 0.00399
F21 0.00266 -0.00131 0.00262
F22 -0.00289 0.00106 0.00105
F23 -0.01448 -0.00542 -0.00918
F24 0.00369 -0.00213 -0.00007
F25 -0.00568 0.00006 -0.00252
F26 0.00064 0.00277 0.00141
F27 -0.00062 -0.00199 0.00131
F28 0.00370 0.00257 0.00089
F29 0.00463 -0.00185 -0.00590
F30 -0.00164 0.00080 0.00030
F31 -0.00143 -0.00064 -0.00376
F32 -0.00071 -0.00459 0.00047
Si1 0.00081 -0.00105 -0.00067
Si2 -0.00174 0.00476 0.00757
Sc1 0.00629 -0.00359 -0.00569
Sc2 0.01761 -0.00928 -0.03174
Sc3 0.00030 -0.00127 -0.00705
As1 -0.09211 0.01406 -0.16638
As2 -0.00247 0.00156 0.00261
As3 0.00520 0.00503 0.00727

F5 moved by 0.01500 -0.00001 -0.00002
F1 0.00240 -0.00724 0.01334
F2 -0.00264 0.00267 0.00352
F3 -0.00021 -0.00062 -0.00204
F4 -0.00044 0.00012 -0.00079
F5 -0.11327 0.00436 -0.07174
F6 -0.00315 -0.00606 0.00101
F7 0.00166 0.00610 0.00314
F8 0.00054 -0.00361 0.00908
F9 -0.00058 0.00020 -0.00226
F10 0.00154 -0.00191 -0.00785
F11 0.00112 -0.00035 -0.00103
F12 0.00032 -0.00049 -0.00220
F13 0.00191 -0.00161 -0.00002
F14 -0.00045 0.00054 0.00319
F15 -0.00036 0.00049 0.00255
F16 0.00082 0.00028 -0.00141
F17 -0.00499 0.00312 0.00038
F18 0.00081 -0.00561 0.00336
F19 0.00091 0.00339 -0.00151
F20 0.00270 -0.00084 -0.00175
F21 -0.00413 0.00097 -0.00553
F22 0.01550 0.00184 0.00558
F23 -0.00045 -0.00191 0.00035
F24 0.00518 -0.00205 0.00197
F25 -0.00404 0.00110 0.00044
F26 0.00140 0.00397 0.00427
F27 -0.00068 -0.00307 0.00487
F28 0.00448 0.00301 0.00217
F29 -0.00126 -0.00159 -0.00677
F30 0.03587 -0.00722 -0.00355
F31 0.00286 -0.00178 0.00280
F32 0.01323 0.01229 0.02176
Si1 0.00137 -0.00214 -0.00542
Si2 -0.00083 0.00188 0.00177
Sc1 -0.01186 -0.00260 0.01386
Sc2 -0.00177 0.00003 -0.00007
Sc3 0.00989 0.00138 -0.00371
As1 -0.00146 -0.00012 0.00647
As2 0.04721 0.00131 0.02091
As3 0.00077 0.00181 -0.00918

F5 moved by -0.01500 0.00001 0.00002
F1 -0.00200 0.01862 -0.01439
F2 -0.00278 0.00233 0.00153
F3 -0.00085 -0.00016 0.00031
F4 0.00116 -0.00078 0.00055
F5 0.11112 -0.00502 0.06955
F6 0.00279 0.00665 -0.00043
F7 -0.00230 -0.00589 -0.00315
F8 0.00050 0.00623 -0.01206
F9 0.00174 -0.00112 -0.00004
F10 0.00139 -0.00231 -0.00845
F11 -0.00125 0.00097 0.00058
F12 0.00090 0.00155 -0.00001
F13 -0.00082 0.00023 0.00031
F14 -0.00035 0.00028 0.00175
F15 -0.00014 0.00064 0.00048
F16 0.00014 -0.00029 -0.00421
F17 -0.00309 0.00161 0.00000
F18 -0.00255 -0.00819 0.00687
F19 -0.00068 0.00196 0.00076
F20 -0.00207 0.00070 0.00089
F21 0.00462 -0.00145 0.00567
F22 -0.01621 -0.00187 -0.00588
F23 -0.00046 -0.00215 -0.00318
F24 0.00457 -0.00071 -0.00061
F25 -0.00311 0.00155 -0.00177
F26 0.00126 0.00316 0.00053
F27 -0.00012 -0.00144 0.00156
F28 0.00337 0.00282 0.00214
F29 0.00893 -0.00169 -0.00252
F30 -0.03791 0.00845 0.00727
F31 -0.00433 0.00025 -0.00709
F32 -0.01545 -0.02287 -0.01844
Si1 0.00144 -0.00088 0.00291
Si2 -0.00010 0.00581 0.00064
Sc1 0.01123 -0.00227 -0.01079
Sc2 0.00080 0.00235 0.00055
Sc3 -0.00980 -0.00224 0.00335
As1 -0.00040 -0.00044 -0.00247
As2 -0.04659 0.00035 -0.02272
As3 -0.00267 -0.00473 0.00997

F5 moved by 0.00457 0.01429 0.00002
F1 -0.01641 0.02322 -0.02361
F2 -0.00268 0.00241 0.00267
F3 -0.00058 0.00037 -0.00101
F4 0.00048 0.00021 -0.00001
F5 -0.02950 -0.07344 0.00218
F6 -0.00063 0.00784 -0.00603
F7 0.00120 0.00091 0.00304
F8 0.00061 0.00142 -0.00135
F9 0.00060 0.00081 -0.00088
F10 0.00151 -0.00201 -0.00851
F11 -0.00033 0.00085 -0.00013
F12 0.00014 0.00220 -0.00053
F13 0.00057 -0.00062 0.00027
F14 -0.00045 0.00033 0.00253
F15 -0.00031 0.00049 0.00172
F16 0.00053 -0.00005 -0.00266
F17 -0.00399 0.00318 -0.00001
F18 0.00025 -0.00621 0.00386
F19 0.00072 0.00356 -0.00068
F20 0.00068 0.00041 0.00001
F21 0.00057 -0.00239 -0.00089
F22 0.00124 -0.00128 0.00139
F23 -0.00041 -0.00187 -0.00194
F24 0.00489 -0.00125 0.00060
F25 -0.00358 0.00147 -0.00076
F26 0.00144 0.00393 0.00262
F27 -0.00029 -0.00186 0.00269
F28 0.00378 0.00341 0.00207
F29 0.00267 -0.00707 -0.00418
F30 0.00105 -0.00488 0.00162
F31 -0.00058 -0.00427 -0.00129
F32 0.02441 0.01100 0.02765
Si1 0.00150 -0.00119 -0.00184
Si2 -0.00098 0.00205 0.00274
Sc1 -0.00162 -0.00076 0.00184
Sc2 -0.00250 -0.00476 0.00017
Sc3 0.00023 0.00985 -0.01296
As1 -0.00130 -0.00568 0.00175
As2 0.01814 0.04204 0.00658
As3 -0.00114 -0.00237 0.00119

F5 moved by -0.00457 -0.01429 -0.00002
F1 0.01745 -0.01207 0.02302
F2 -0.00273 0.00259 0.00239
F3 -0.00048 -0.00116 -0.00071
F4 0.00025 -0.00088 -0.00023
F5 0.03018 0.07270 -0.00157
F6 0.00023 -0.00700 0.00641
F7 -0.00188 -0.00071 -0.00309
F8 0.00045 0.00121 -0.00165
F9 0.00058 -0.00176 -0.00142
F10 0.00142 -0.00221 -0.00780
F11 0.00020 -0.00024 -0.00033
F12 0.00112 -0.00115 -0.00169
F13 0.00050 -0.00072 0.00003
F14 -0.00035 0.00049 0.00240
F15 -0.00018 0.00064 0.00131
F16 0.00044 0.00003 -0.00296
F17 -0.00409 0.00155 0.00038
F18 -0.00199 -0.00757 0.00634
F19 -0.00048 0.00177 -0.00007
F20 -0.00009 -0.00051 -0.00084
F21 -0.00002 0.00188 0.00108
F22 -0.00172 0.00123 -0.00146
F23 -0.00050 -0.00219 -0.00090
F24 0.00486 -0.00151 0.00076
F25 -0.00357 0.00118 -0.00057
F26 0.00122 0.00321 0.00218
F27 -0.00051 -0.00266 0.00373
F28 0.00408 0.00243 0.00223
F29 0.00500 0.00379 -0.00508
F30 -0.00496 0.00647 0.00210
F31 -0.00089 0.00274 -0.00303
F32 -0.02592 -0.02153 -0.02392
Si1 0.00131 -0.00183 -0.00068
Si2 0.00006 0.00561 -0.00030
Sc1 0.00092 -0.00417 0.00097
Sc2 0.00156 0.00707 0.00031
Sc3 -0.00007 -0.01105 0.01313
As1 -0.00061 0.00518 0.00224
As2 -0.02006 -0.04031 -0.01239
As3 -0.00076 -0.00055 -0.00037

F5 moved by 0.00466 0.00215 0.01409
F1 0.01586 -0.02213 0.01629
F2 -0.00217 0.00312 0.00626
F3 -0.00090 -0.00038 -0.00502
F4 -0.00077 0.00046 -0.00114
F5 -0.10324 0.01261 -0.20851
F6 -0.00359 -0.01676 0.00156
F7 0.00586 0.01405 0.00610
F8 0.00004 -0.01071 0.02436
F9 -0.00095 0.00032 -0.00434
F10 0.00120 -0.00224 -0.00622
F11 0.00149 -0.00037 -0.00169
F12 0.00050 0.00262 -0.00318
F13 0.00213 -0.00125 0.00098
F14 -0.00091 0.00099 0.00576
F15 -0.00044 0.00090 0.00527
F16 0.00036 0.00076 0.00233
F17 -0.00558 0.00276 0.00091
F18 -0.00145 -0.00746 0.00405
F19 0.00040 0.00137 -0.00284
F20 0.00277 -0.00028 -0.00403
F21 -0.01918 0.00372 0.00722
F22 0.02210 0.00253 0.00250
F23 -0.00028 -0.00144 0.00346
F24 0.00590 -0.00307 0.00405
F25 -0.00462 0.00063 0.00255
F26 0.00162 0.00454 0.00706
F27 -0.00100 -0.00445 0.00738
F28 0.00419 0.00252 0.00206
F29 0.00497 -0.00048 0.03153
F30 0.02150 -0.00516 -0.01791
F31 0.00865 -0.00271 0.00430
F32 0.02944 0.02111 0.02160
Si1 0.00173 -0.00480 -0.01808
Si2 0.00166 0.00491 -0.00058
Sc1 -0.00510 -0.00619 0.01818
Sc2 -0.00320 -0.00039 0.00057
Sc3 0.01443 -0.00433 0.04551
As1 -0.00129 -0.00118 0.01392
As2 0.00562 0.00881 0.05232
As3 0.00218 0.00708 -0.02459

F5 moved by -0.00466 -0.00215 -0.01409
F1 -0.01515 0.03300 -0.01744
F2 -0.00325 0.00187 -0.00121
F3 -0.00014 -0.00041 0.00333
F4 0.00153 -0.00114 0.00095
F5 0.09863 -0.01477 0.20746
F6 0.00329 0.01762 -0.00084
F7 -0.00667 -0.01421 -0.00621
F8 0.00102 0.01361 -0.02795
F9 0.00212 -0.00124 0.00209
F10 0.00173 -0.00197 -0.01013
F11 -0.00165 0.00101 0.00127
F12 0.00073 -0.00153 0.00101
F13 -0.00108 -0.00010 -0.00065
F14 0.00010 -0.00017 -0.00083
F15 -0.00005 0.00026 -0.00227
F16 0.00060 -0.00077 -0.00796
F17 -0.00251 0.00199 -0.00057
F18 -0.00024 -0.00625 0.00605
F19 -0.00018 0.00397 0.00213
F20 -0.00219 0.00019 0.00328
F21 0.02017 -0.00429 -0.00709
F22 -0.02306 -0.00260 -0.00252
F23 -0.00061 -0.00258 -0.00628
F24 0.00382 0.00035 -0.00273
F25 -0.00249 0.00203 -0.00391
F26 0.00104 0.00259 -0.00232
F27 0.00021 -0.00004 -0.00100
F28 0.00367 0.00334 0.00222
F29 0.00260 -0.00273 -0.03926
F30 -0.02546 0.00677 0.02153
F31 -0.01004 0.00116 -0.00862
F32 -0.03104 -0.03131 -0.01847
Si1 0.00110 0.00175 0.01558
Si2 -0.00260 0.00266 0.00320
Sc1 0.00451 0.00133 -0.01565
Sc2 0.00229 0.00279 -0.00026
Sc3 -0.01609 0.00516 -0.05328
As1 -0.00059 0.00061 -0.01012
As2 0.00001 -0.00773 -0.04825
As3 -0.00417 -0.01020 0.02569

F6 moved by 0.01500 -0.00001 -0.00002
F1 0.00021 0.00628 -0.00067
F2 -0.00261 0.00264 0.00253
F3 0.00202 -0.00080 -0.00070
F4 0.00808 0.00161 -0.00057
F5 -0.00223 0.00006 -0.00169
F6 -0.04741 -0.03975 -0.00619
F7 0.00464 0.00922 0.00132
F8 -0.00100 0.00203 0.00603
F9 0.01206 0.00629 0.00265
F10 0.00147 -0.00211 -0.00824
F11 0.01746 -0.00383 -0.00053
F12 0.00246 0.00025 -0.00150
F13 -0.00235 0.00099 -0.00033
F14 -0.00034 0.00048 0.00239
F15 -0.00019 0.00059 0.00153
F16 0.00081 0.00016 -0.00270
F17 -0.00421 0.00246 0.00031
F18 -0.00087 -0.00672 0.00501
F19 0.00848 0.00236 -0.00018
F20 -0.00194 -0.00003 0.00113
F21 -0.00165 -0.00381 -0.00008
F22 0.00569 0.00372 0.00004
F23 -0.00362 -0.00320 -0.00483
F24 0.00458 -0.00190 0.00102
F25 -0.00440 0.00097 -0.00087
F26 0.00111 0.00345 0.00296
F27 -0.00058 -0.00242 0.00300
F28 0.00382 0.00282 0.00206
F29 0.00357 -0.00167 -0.00463
F30 -0.00197 0.00059 0.00191
F31 -0.00065 -0.00089 -0.00198
F32 -0.00149 -0.00663 0.00193
Si1 0.00093 -0.00190 -0.00123
Si2 -0.00006 0.00370 0.00132
Sc1 -0.00437 -0.00305 0.00059
Sc2 0.01110 0.00891 -0.00354
Sc3 0.01240 0.01384 0.00084
As1 -0.02291 0.00074 0.00497
As2 0.00120 0.00187 -0.00199
As3 0.00267 0.00267 -0.00111

F6 moved by -0.01500 0.00001 0.00002
F1 0.00041 0.00528 -0.00043
F2 -0.00280 0.00235 0.00253
F3 -0.00308 0.00002 -0.00101
F4 -0.00728 -0.00216 0.00026
F5 0.00371 -0.00096 0.00381
F6 0.04684 0.04018 0.00639
F7 -0.00538 -0.00901 -0.00129
F8 0.00211 0.00060 -0.00902
F9 -0.01069 -0.00696 -0.00479
F10 0.00147 -0.00211 -0.00806
F11 -0.01812 0.00459 -0.00004
F12 -0.00121 0.00086 -0.00071
F13 0.00344 -0.00236 0.00062
F14 -0.00046 0.00034 0.00254
F15 -0.00030 0.00055 0.00151
F16 0.00015 -0.00018 -0.00292
F17 -0.00388 0.00227 0.00006
F18 -0.00084 -0.00705 0.00517
F19 -0.00800 0.00291 -0.00053
F20 0.00259 -0.00011 -0.00197
F21 0.00219 0.00327 0.00022
F22 -0.00617 -0.00387 -0.00011
F23 0.00270 -0.00088 0.00212
F24 0.00518 -0.00087 0.00035
F25 -0.00276 0.00168 -0.00046
F26 0.00155 0.00369 0.00185
F27 -0.00022 -0.00210 0.00344
F28 0.00404 0.00303 0.00225
F29 0.00416 -0.00160 -0.00448
F30 -0.00177 0.00101 0.00180
F31 -0.00079 -0.00064 -0.00231
F32 -0.00089 -0.00458 0.00094
Si1 0.00187 -0.00112 -0.00132
Si2 -0.00087 0.00395 0.00114
Sc1 0.00361 -0.00181 0.00229
Sc2 -0.01225 -0.00709 0.00423
Sc3 -0.01186 -0.01419 -0.00129
As1 0.02101 -0.00136 -0.00105
As2 -0.00290 0.00006 -0.00363
As3 -0.00458 -0.00562 0.00184

F6 moved by 0.00457 0.01429 0.00002
F1 -0.00057 0.00835 -0.00178
F2 -0.00258 0.00329 0.00214
F3 0.00115 -0.00183 -0.00033
F4 0.00915 -0.00026 -0.00041
F5 -0.00615 0.00900 -0.01639
F6 -0.05270 -0.21538 0.00996
F7 0.02632 0.05658 0.00629
F8 0.00181 -0.00231 0.02018
F9 0.01933 0.00395 0.00387
F10 0.00154 -0.00193 -0.00822
F11 0.00174 -0.00326 0.00007
F12 0.00266 0.00371 -0.00141
F13 -0.00974 0.01025 -0.00159
F14 -0.00062 0.00089 0.00222
F15 -0.00021 0.00054 0.00152
F16 0.00041 0.00103 -0.00208
F17 -0.00391 0.00253 0.00057
F18 -0.00057 -0.00596 0.00529
F19 0.00064 -0.00348 -0.00017
F20 -0.00936 0.01720 0.00598
F21 -0.01837 0.00888 0.00178
F22 0.01785 0.00712 -0.00145
F23 -0.00330 -0.00961 -0.02085
F24 0.00442 -0.00374 0.00086
F25 -0.00415 -0.00097 -0.00033
F26 0.00107 0.00284 0.00389
F27 -0.00055 -0.00315 0.00178
F28 0.00394 0.00313 0.00275
F29 0.00377 -0.00155 -0.00638
F30 -0.00457 0.00195 0.00293
F31 -0.00127 -0.00047 -0.00260
F32 -0.00263 -0.00698 0.00035
Si1 0.00137 -0.00377 -0.00070
Si2 -0.00086 0.00235 -0.00017
Sc1 0.00748 -0.02104 0.00117
Sc2 0.00746 0.05724 -0.02073
Sc3 0.01194 0.06026 0.00387
As1 -0.01630 0.00856 0.00101
As2 0.00906 -0.00165 0.00848
As3 0.00522 0.01770 -0.00142

F6 moved by -0.00457 -0.01429 -0.00002
F1 0.00121 0.00318 0.00070
F2 -0.00284 0.00172 0.00290
F3 -0.00215 0.00099 -0.00141
F4 -0.00824 -0.00053 0.00019
F5 0.00780 -0.01006 0.01898
F6 0.05245 0.21780 -0.00439
F7 -0.02692 -0.05661 -0.00640
F8 -0.00071 0.00517 -0.02343
F9 -0.01777 -0.00485 -0.00596
F10 0.00139 -0.00230 -0.00809
F11 -0.00158 0.00378 -0.00054
F12 -0.00145 -0.00278 -0.00079
F13 0.01055 -0.01149 0.00184
F14 -0.00019 -0.00006 0.00270
F15 -0.00029 0.00062 0.00149
F16 0.00055 -0.00100 -0.00356
F17 -0.00418 0.00218 -0.00021
F18 -0.00114 -0.00782 0.00490
F19 -0.00054 0.00884 -0.00058
F20 0.00974 -0.01712 -0.00657
F21 0.01927 -0.00934 -0.00165
F22 -0.01865 -0.00714 0.00147
F23 0.00234 0.00530 0.01800
F24 0.00532 0.00099 0.00050
F25 -0.00298 0.00362 -0.00099
F26 0.00159 0.00430 0.00091
F27 -0.00025 -0.00137 0.00465
F28 0.00391 0.00269 0.00154
F29 0.00397 -0.00170 -0.00272
F30 0.00079 -0.00031 0.00085
F31 -0.00017 -0.00103 -0.00171
F32 0.00025 -0.00410 0.00248
Si1 0.00146 0.00067 -0.00177
Si2 -0.00006 0.00537 0.00264
Sc1 -0.00802 0.01595 0.00158
Sc2 -0.00663 -0.04575 0.01793
Sc3 -0.01407 -0.07185 -0.00647
As1 0.01423 -0.00864 0.00301
As2 -0.01089 0.00338 -0.01422
As3 -0.00718 -0.02069 0.00213

F6 moved by 0.00466 0.00215 0.01409
F1 0.00055 0.00580 -0.00009
F2 -0.00227 0.00250 0.00293
F3 0.00000 -0.00048 -0.00194
F4 0.00064 -0.00035 -0.00272
F5 -0.00042 -0.00529 -0.00036
F6 -0.02660 -0.03314 -0.05860
F7 0.00216 0.00712 0.00219
F8 0.00359 0.00726 0.01298
F9 0.01266 0.00559 -0.00093
F10 0.00139 -0.00197 -0.00701
F11 0.00779 -0.00180 -0.00282
F12 0.00188 0.00139 -0.00254
F13 -0.00014 -0.00045 -0.00146
F14 -0.00043 0.00054 0.00276
F15 -0.00020 0.00047 0.00224
F16 0.00070 0.00025 -0.00286
F17 -0.00401 0.00262 0.00114
F18 -0.00091 -0.00688 0.00564
F19 0.00379 0.00183 -0.00185
F20 -0.00087 0.00499 -0.00237
F21 -0.00485 0.00173 -0.00161
F22 0.00407 0.00081 -0.00202
F23 -0.00193 -0.00865 0.01020
F24 0.00583 -0.00195 0.00197
F25 -0.00475 0.00151 0.00048
F26 0.00140 0.00392 0.00424
F27 -0.00063 -0.00268 0.00487
F28 0.00396 0.00333 0.00306
F29 0.00343 -0.00192 -0.00357
F30 -0.00111 0.00029 0.00076
F31 -0.00013 -0.00127 -0.00114
F32 -0.00082 -0.00796 0.00296
Si1 0.00077 -0.00196 -0.00297
Si2 -0.00039 0.00291 -0.00250
Sc1 -0.00002 -0.00438 0.00616
Sc2 -0.00249 -0.01930 0.02100
Sc3 0.01071 0.04008 0.01978
As1 -0.01044 0.00044 0.01264
As2 -0.00187 0.00501 -0.00616
As3 -0.00008 0.00010 -0.01253

F6 moved by -0.00466 -0.00215 -0.01409
F1 0.00008 0.00575 -0.00102
F2 -0.00315 0.00249 0.00214
F3 -0.00105 -0.00031 0.00020
F4 0.00004 -0.00032 0.00246
F5 0.00190 0.00429 0.00252
F6 0.02615 0.03508 0.05875
F7 -0.00291 -0.00698 -0.00221
F8 -0.00267 -0.00494 -0.01650
F9 -0.01123 -0.00634 -0.00136
F10 0.00154 -0.00224 -0.00930
F11 -0.00799 0.00245 0.00237
F12 -0.00064 -0.00031 0.00032
F13 0.00127 -0.00094 0.00177
F14 -0.00037 0.00028 0.00219
F15 -0.00030 0.00067 0.00081
F16 0.00026 -0.00027 -0.00273
F17 -0.00408 0.00212 -0.00076
F18 -0.00080 -0.00688 0.00453
F19 -0.00353 0.00350 0.00108
F20 0.00149 -0.00509 0.00148
F21 0.00540 -0.00220 0.00178
F22 -0.00452 -0.00087 0.00195
F23 0.00111 0.00484 -0.01337
F24 0.00391 -0.00080 -0.00060
F25 -0.00238 0.00114 -0.00181
F26 0.00126 0.00322 0.00055
F27 -0.00017 -0.00183 0.00156
F28 0.00390 0.00252 0.00124
F29 0.00430 -0.00136 -0.00553
F30 -0.00261 0.00130 0.00291
F31 -0.00129 -0.00026 -0.00315
F32 -0.00155 -0.00329 -0.00006
Si1 0.00205 -0.00106 0.00038
Si2 -0.00054 0.00473 0.00496
Sc1 -0.00075 -0.00051 -0.00325
Sc2 0.00152 0.02100 -0.01997
Sc3 -0.01053 -0.04152 -0.01976
As1 0.00852 -0.00094 -0.00853
As2 0.00012 -0.00302 0.00055
As3 -0.00185 -0.00309 0.01337

F7 moved by 0.01500 -0.00001 -0.00002
F1 0.00067 0.00549 -0.00004
F2 -0.00224 0.00189 0.00353
F3 -0.00025 -0.00089 -0.00034
F4 0.00005 -0.00919 -0.00033
F5 0.00271 0.00050 0.00692
F6 0.00480 0.02648 -0.00269
F7 -0.09539 -0.05400 0.01163
F8 -0.00011 0.00537 -0.00601
F9 -0.00268 -0.00172 -0.00049
F10 0.00149 -0.00219 -0.00838
F11 0.00132 -0.00036 -0.00081
F12 0.00652 -0.00348 0.00098
F13 0.02034 -0.00140 0.00135
F14 0.00050 0.00037 0.00271
F15 -0.00007 0.00042 0.00175
F16 0.00127 -0.00082 -0.00252
F17 -0.00420 0.00240 0.00008
F18 -0.00097 -0.00701 0.00466
F19 0.00092 0.00289 0.00008
F20 0.00986 -0.00133 -0.00752
F21 0.02050 0.00682 0.00295
F22 0.00290 -0.01426 -0.00715
F23 0.00055 0.00297 0.00444
F24 0.00506 -0.00054 0.00071
F25 -0.00388 0.00235 -0.00082
F26 0.00128 0.00388 0.00204
F27 -0.00043 -0.00190 0.00377
F28 0.00395 0.00292 0.00180
F29 0.00375 -0.00156 -0.00376
F30 0.00000 0.00037 0.00091
F31 -0.00046 -0.00080 -0.00194
F32 -0.00070 -0.00522 0.00180
Si1 -0.00081 0.00017 -0.00342
Si2 -0.00019 0.00396 0.00239
Sc1 -0.01935 0.00723 0.00332
Sc2 0.04136 0.03594 -0.00424
Sc3 0.01068 -0.00424 -0.00041
As1 -0.00232 0.00584 -0.00029
As2 -0.00430 0.00107 -0.00666
As3 -0.00219 -0.00839 -0.00003

F7 moved by -0.01500 0.00001 0.00002
F1 -0.00005 0.00606 -0.00106
F2 -0.00315 0.00311 0.00153
F3 -0.00081 0.00009 -0.00138
F4 0.00060 0.00848 0.00006
F5 -0.00125 -0.00144 -0.00478
F6 -0.00523 -0.02614 0.00327
F7 0.09605 0.05687 -0.01222
F8 0.00115 -0.00280 0.00306
F9 0.00381 0.00085 -0.00182
F10 0.00145 -0.00203 -0.00792
F11 -0.00146 0.00097 0.00036
F12 -0.00512 0.00441 -0.00308
F13 -0.01995 -0.00007 -0.00118
F14 -0.00129 0.00046 0.00223
F15 -0.00042 0.00072 0.00129
F16 -0.00029 0.00082 -0.00310
F17 -0.00389 0.00233 0.00029
F18 -0.00073 -0.00676 0.00552
F19 -0.00068 0.00247 -0.00082
F20 -0.00941 0.00117 0.00689
F21 -0.01951 -0.00698 -0.00274
F22 -0.00332 0.01446 0.00724
F23 -0.00146 -0.00705 -0.00731
F24 0.00470 -0.00223 0.00065
F25 -0.00328 0.00030 -0.00051
F26 0.00137 0.00325 0.00276
F27 -0.00037 -0.00262 0.00265
F28 0.00391 0.00293 0.00251
F29 0.00398 -0.00171 -0.00535
F30 -0.00376 0.00123 0.00283
F31 -0.00097 -0.00072 -0.00235
F32 -0.00169 -0.00599 0.00106
Si1 0.00357 -0.00321 0.00089
Si2 -0.00075 0.00369 0.00006
Sc1 0.01849 -0.01227 -0.00055
Sc2 -0.04309 -0.03607 0.00506
Sc3 -0.01068 0.00337 -0.00021
As1 0.00055 -0.00632 0.00429
As2 0.00261 0.00085 0.00104
As3 0.00031 0.00553 0.00081

F7 moved by 0.00457 0.01429 0.00002
F1 0.00088 0.00389 0.00032
F2 -0.00264 0.00132 0.00290
F3 -0.00179 0.00060 -0.00133
F4 -0.01603 0.01949 -0.00281
F5 0.00711 -0.00128 0.01558
F6 0.01010 0.06225 -0.00453
F7 -0.08076 -0.21828 -0.01660
F8 0.00228 0.01670 -0.01902
F9 -0.00721 0.00761 -0.00819
F10 0.00135 -0.00220 -0.00795
F11 -0.00216 0.00201 -0.00086
F12 -0.00133 -0.00369 -0.00162
F13 0.01802 -0.01063 0.00115
F14 0.00002 -0.00016 0.00262
F15 -0.00022 0.00054 0.00139
F16 0.00053 -0.00120 -0.00395
F17 -0.00418 0.00231 -0.00007
F18 -0.00109 -0.00764 0.00494
F19 -0.00028 0.00983 -0.00108
F20 0.01339 -0.00982 -0.00998
F21 0.02845 0.00136 0.00209
F22 -0.02659 0.00520 0.00946
F23 0.00333 0.00990 0.01138
F24 0.00497 0.00113 0.00027
F25 -0.00270 0.00361 -0.00112
F26 0.00154 0.00430 0.00096
F27 -0.00020 -0.00129 0.00428
F28 0.00390 0.00282 0.00171
F29 0.00393 -0.00168 -0.00312
F30 0.00006 -0.00006 0.00143
F31 -0.00032 -0.00097 -0.00178
F32 -0.00001 -0.00425 0.00220
Si1 0.00109 0.00147 -0.00121
Si2 -0.00003 0.00473 0.00209
Sc1 -0.00859 0.01864 0.00228
Sc2 0.04203 0.05320 -0.00426
Sc3 0.01379 0.05670 0.01936
As1 0.01443 -0.00884 0.01064
As2 -0.00811 0.00252 -0.01140
As3 -0.00703 -0.02012 0.00379

F7 moved by -0.00457 -0.01429 -0.00002
F1 -0.00025 0.00763 -0.00141
F2 -0.00270 0.00365 0.00220
F3 0.00073 -0.00135 -0.00040
F4 0.01719 -0.02053 0.00250
F5 -0.00556 0.00021 -0.01319
F6 -0.01037 -0.06145 0.00517
F7 0.08356 0.21792 0.01188
F8 -0.00124 -0.01390 0.01565
F9 0.00850 -0.00850 0.00601
F10 0.00158 -0.00200 -0.00834
F11 0.00198 -0.00136 0.00043
F12 0.00244 0.00487 -0.00064
F13 -0.01703 0.00958 -0.00093
F14 -0.00082 0.00097 0.00233
F15 -0.00026 0.00057 0.00166
F16 0.00046 0.00117 -0.00168
F17 -0.00391 0.00243 0.00044
F18 -0.00062 -0.00613 0.00524
F19 0.00053 -0.00446 0.00034
F20 -0.01286 0.01003 0.00932
F21 -0.02729 -0.00193 -0.00195
F22 0.02578 -0.00552 -0.00948
F23 -0.00425 -0.01405 -0.01445
F24 0.00474 -0.00389 0.00106
F25 -0.00441 -0.00099 -0.00024
F26 0.00111 0.00282 0.00381
F27 -0.00060 -0.00322 0.00212
F28 0.00397 0.00303 0.00261
F29 0.00380 -0.00160 -0.00595
F30 -0.00380 0.00165 0.00229
F31 -0.00111 -0.00056 -0.00250
F32 -0.00236 -0.00696 0.00069
Si1 0.00161 -0.00440 -0.00138
Si2 -0.00090 0.00290 0.00033
Sc1 0.00765 -0.02346 0.00067
Sc2 -0.04909 -0.05968 0.00632
Sc3 -0.01146 -0.04813 -0.01684
As1 -0.01625 0.00792 -0.00662
As2 0.00633 -0.00053 0.00565
As3 0.00511 0.01726 -0.00274

F7 moved by 0.00466 0.00215 0.01409
F1 0.00087 0.00543 0.00060
F2 -0.00042 0.00113 0.00422
F3 -0.00016 -0.00061 -0.00095
F4 -0.00520 0.00436 -0.00574
F5 0.00523 0.00179 0.00975
F6 0.00392 0.02258 -0.00035
F7 -0.02715 -0.06600 -0.03966
F8 -0.00036 0.00019 -0.00555
F9 0.00226 -0.00656 -0.00042
F10 0.00126 -0.00197 -0.00691
F11 -0.00029 0.00046 -0.00144
F12 0.00384 -0.00243 -0.00143
F13 0.01398 -0.00178 -0.00338
F14 0.00007 0.00007 0.00275
F15 0.00008 -0.00018 0.00221
F16 0.00128 -0.00090 -0.00407
F17 -0.00420 0.00231 0.00089
F18 -0.00112 -0.00741 0.00600
F19 0.00023 0.00417 -0.00141
F20 -0.00155 -0.00409 -0.00332
F21 0.01052 0.00120 -0.00242
F22 -0.01264 0.00479 -0.00069
F23 0.00089 0.00164 0.00080
F24 0.00532 -0.00106 0.00103
F25 -0.00383 0.00183 -0.00052
F26 0.00132 0.00351 0.00253
F27 -0.00043 -0.00221 0.00405
F28 0.00397 0.00290 0.00273
F29 0.00354 -0.00144 -0.00262
F30 -0.00072 0.00061 0.00162
F31 -0.00005 -0.00082 -0.00095
F32 -0.00038 -0.00506 0.00256
Si1 -0.00226 0.00203 -0.00302
Si2 0.00010 0.00435 -0.00218
Sc1 -0.00413 0.00425 0.00909
Sc2 0.00470 -0.00105 0.01608
Sc3 0.01051 0.03517 0.02364
As1 -0.00120 0.00235 0.01064
As2 -0.00593 0.00122 -0.01196
As3 -0.00195 -0.00476 -0.00223

F7 moved by -0.00466 -0.00215 -0.01409
F1 -0.00023 0.00611 -0.00170
F2 -0.00504 0.00389 0.00081
F3 -0.00090 -0.00017 -0.00079
F4 0.00587 -0.00488 0.00554
F5 -0.00365 -0.00263 -0.00740
F6 -0.00427 -0.02172 0.00089
F7 0.02599 0.06407 0.03990
F8 0.00143 0.00246 0.00254
F9 -0.00110 0.00554 -0.00184
F10 0.00167 -0.00225 -0.00940
F11 0.00015 0.00015 0.00098
F12 -0.00255 0.00345 -0.00077
F13 -0.01305 0.00039 0.00376
F14 -0.00088 0.00075 0.00219
F15 -0.00059 0.00133 0.00083
F16 -0.00032 0.00090 -0.00153
F17 -0.00389 0.00242 -0.00052
F18 -0.00059 -0.00637 0.00417
F19 0.00001 0.00118 0.00066
F20 0.00219 0.00397 0.00244
F21 -0.00990 -0.00168 0.00252
F22 0.01211 -0.00488 0.00053
F23 -0.00180 -0.00572 -0.00359
F24 0.00443 -0.00171 0.00033
F25 -0.00332 0.00081 -0.00081
F26 0.00134 0.00363 0.00228
F27 -0.00037 -0.00231 0.00238
F28 0.00389 0.00294 0.00157
F29 0.00419 -0.00183 -0.00647
F30 -0.00299 0.00098 0.00206
F31 -0.00138 -0.00070 -0.00335
F32 -0.00199 -0.00613 0.00031
Si1 0.00511 -0.00510 0.00044
Si2 -0.00102 0.00331 0.00466
Sc1 0.00331 -0.00913 -0.00624
Sc2 -0.00524 0.00381 -0.01563
Sc3 -0.01022 -0.03453 -0.02451
As1 -0.00062 -0.00291 -0.00659
As2 0.00412 0.00072 0.00629
As3 0.00005 0.00183 0.00302

F8 moved by 0.01500 -0.00001 -0.00002
F1 0.00026 0.00587 -0.00065
F2 -0.00119 0.00370 0.00385
F3 -0.00031 -0.00048 -0.00139
F4 0.00152 -0.00035 0.00061
F5 0.00074 -0.00039 0.00049
F6 -0.00177 0.00211 0.00381
F7 -0.00095 0.00217 -0.00105
F8 -0.08692 -0.01038 0.00435
F9 0.00077 -0.00043 -0.00104
F10 0.00197 -0.00204 -0.00825
F11 0.00260 -0.00131 -0.00225
F12 0.00077 -0.00041 -0.00122
F13 0.00026 0.00009 0.00005
F14 0.00084 0.00020 0.00280
F15 0.00130 -0.00008 0.00204
F16 0.00572 0.00142 -0.00180
F17 -0.00383 0.00236 0.00037
F18 -0.00076 -0.00681 0.00497
F19 0.00083 0.00292 -0.00045
F20 0.00009 0.00036 -0.00031
F21 0.00545 -0.00357 0.00493
F22 0.00104 0.00168 -0.00299
F23 -0.00077 0.00990 -0.00075
F24 0.00837 -0.02044 0.01797
F25 0.02760 0.01401 -0.02736
F26 -0.00487 0.00432 0.00245
F27 -0.00278 -0.00008 0.00142
F28 0.00414 0.00306 0.00201
F29 0.00382 -0.00163 -0.00453
F30 -0.00166 0.00076 0.00180
F31 -0.00080 -0.00072 -0.00221
F32 -0.00123 -0.00567 0.00140
Si1 -0.00633 -0.00171 -0.00567
Si2 -0.00155 0.00363 0.00138
Sc1 -0.00503 -0.00309 0.00182
Sc2 -0.00026 -0.00246 -0.00245
Sc3 0.01187 -0.00507 0.01973
As1 -0.00459 0.00090 0.00312
As2 -0.00047 0.00092 -0.00262
As3 0.04604 0.00672 -0.01442

F8 moved by -0.01500 0.00001 0.00002
F1 0.00036 0.00568 -0.00045
F2 -0.00423 0.00125 0.00118
F3 -0.00075 -0.00031 -0.00033
F4 -0.00080 -0.00031 -0.00085
F5 0.00072 -0.00055 0.00163
F6 0.00135 -0.00146 -0.00329
F7 0.00030 -0.00197 0.00106
F8 0.08757 0.01192 -0.00549
F9 0.00038 -0.00050 -0.00125
F10 0.00097 -0.00218 -0.00805
F11 -0.00277 0.00197 0.00184
F12 0.00046 0.00148 -0.00098
F13 0.00083 -0.00147 0.00026
F14 -0.00166 0.00061 0.00213
F15 -0.00179 0.00122 0.00098
F16 -0.00494 -0.00150 -0.00382
F17 -0.00425 0.00237 0.00001
F18 -0.00095 -0.00696 0.00520
F19 -0.00060 0.00242 -0.00029
F20 0.00053 -0.00047 -0.00052
F21 -0.00480 0.00300 -0.00465
F22 -0.00150 -0.00176 0.00299
F23 -0.00022 -0.01390 -0.00208
F24 0.00141 0.01794 -0.01679
F25 -0.03344 -0.01094 0.02501
F26 0.00748 0.00276 0.00255
F27 0.00194 -0.00446 0.00503
F28 0.00372 0.00279 0.00230
F29 0.00392 -0.00164 -0.00458
F30 -0.00209 0.00084 0.00192
F31 -0.00063 -0.00080 -0.00209
F32 -0.00115 -0.00553 0.00146
Si1 0.00919 -0.00126 0.00322
Si2 0.00060 0.00403 0.00108
Sc1 0.00430 -0.00179 0.00100
Sc2 -0.00070 0.00483 0.00294
Sc3 -0.01225 0.00441 -0.02088
As1 0.00274 -0.00144 0.00084
As2 -0.00125 0.00100 -0.00301
As3 -0.04808 -0.00928 0.01474

F8 moved by 0.00457 0.01429 0.00002
F1 0.00000 0.00693 -0.00185
F2 -0.00046 0.00380 0.00469
F3 -0.00073 -0.00040 -0.00117
F4 0.00129 0.00020 0.00161
F5 -0.00394 0.00116 -0.01008
F6 0.00002 -0.00309 0.00796
F7 0.00336 0.01465 -0.00480
F8 -0.03735 -0.10517 0.06714
F9 0.00058 -0.00004 -0.00103
F10 0.00115 -0.00157 -0.00974
F11 -0.00073 0.00031 0.00083
F12 0.00097 0.00212 -0.00109
F13 -0.00021 0.00247 0.00200
F14 0.00035 0.00025 0.00333
F15 0.00069 -0.00132 0.00233
F16 0.00387 0.00019 0.00006
F17 -0.00442 0.00260 -0.00106
F18 -0.00076 -0.00599 0.00386
F19 0.00005 0.00094 -0.00029
F20 -0.00037 0.00191 -0.00023
F21 -0.00745 0.00097 -0.00093
F22 0.00656 0.00172 -0.00366
F23 0.01354 0.03417 0.00412
F24 -0.00686 0.01271 -0.01898
F25 0.01608 0.00135 -0.01510
F26 -0.00046 -0.00186 0.00523
F27 0.00138 0.00083 -0.00163
F28 0.00384 0.00303 0.00120
F29 0.00413 -0.00165 -0.00607
F30 -0.00168 0.00078 0.00020
F31 -0.00127 -0.00055 -0.00323
F32 -0.00173 -0.00634 0.00042
Si1 -0.00494 0.00107 -0.00808
Si2 0.00007 0.00213 0.00615
Sc1 -0.00151 -0.00669 0.00220
Sc2 -0.00419 -0.01130 -0.01181
Sc3 0.00583 0.00915 0.00047
As1 -0.00103 -0.00035 0.00013
As2 0.00276 0.00030 0.00596
As3 0.01353 0.04060 -0.01911

F8 moved by -0.00457 -0.01429 -0.00002
F1 0.00063 0.00461 0.00074
F2 -0.00501 0.00117 0.00032
F3 -0.00032 -0.00039 -0.00056
F4 -0.00053 -0.00088 -0.00183
F5 0.00542 -0.00212 0.01223
F6 -0.00042 0.00369 -0.00736
F7 -0.00403 -0.01468 0.00501
F8 0.03698 0.10432 -0.06602
F9 0.00060 -0.00090 -0.00125
F10 0.00178 -0.00265 -0.00657
F11 0.00063 0.00029 -0.00130
F12 0.00026 -0.00107 -0.00112
F13 0.00126 -0.00380 -0.00168
F14 -0.00116 0.00057 0.00161
F15 -0.00119 0.00247 0.00069
F16 -0.00296 -0.00018 -0.00566
F17 -0.00367 0.00213 0.00142
F18 -0.00095 -0.00778 0.00631
F19 0.00019 0.00439 -0.00046
F20 0.00096 -0.00200 -0.00058
F21 0.00796 -0.00141 0.00107
F22 -0.00702 -0.00175 0.00364
F23 -0.01380 -0.03659 -0.00694
F24 0.01617 -0.01534 0.01999
F25 -0.02292 0.00106 0.01360
F26 0.00308 0.00894 -0.00020
F27 -0.00218 -0.00538 0.00805
F28 0.00402 0.00282 0.00310
F29 0.00361 -0.00162 -0.00304
F30 -0.00207 0.00083 0.00351
F31 -0.00016 -0.00097 -0.00106
F32 -0.00065 -0.00486 0.00244
Si1 0.00781 -0.00415 0.00556
Si2 -0.00101 0.00554 -0.00369
Sc1 0.00082 0.00174 0.00064
Sc2 0.00329 0.01371 0.01207
Sc3 -0.00576 -0.00997 -0.00116
As1 -0.00092 -0.00013 0.00385
As2 -0.00449 0.00161 -0.01157
As3 -0.01434 -0.04124 0.01615

F8 moved by 0.00466 0.00215 0.01409
F1 0.00099 0.00412 0.00229
F2 -0.00070 0.00407 0.00168
F3 -0.00010 -0.00040 0.00056
F4 0.00009 -0.00060 -0.00222
F5 0.01011 -0.00330 0.02283
F6 0.00663 0.01986 0.01204
F7 -0.00426 -0.01299 -0.00132
F8 -0.02459 0.04696 -0.18308
F9 0.00186 -0.00056 -0.00081
F10 0.00195 -0.00267 -0.00562
F11 -0.00168 0.00142 -0.00023
F12 0.00031 -0.00093 -0.00088
F13 0.00005 -0.00168 -0.00353
F14 -0.00044 0.00088 0.00110
F15 0.00022 0.00222 0.00101
F16 0.00203 0.00084 -0.00898
F17 -0.00309 0.00160 0.00250
F18 -0.00096 -0.00833 0.00755
F19 0.00056 0.00452 -0.00027
F20 0.00003 -0.00072 0.00024
F21 0.01580 -0.00585 0.00098
F22 -0.01258 -0.00336 0.00317
F23 -0.00317 -0.00646 -0.01776
F24 0.01695 -0.03152 0.01844
F25 -0.01993 -0.00358 -0.00183
F26 -0.00489 0.00054 0.04175
F27 -0.00439 -0.00893 0.00649
F28 0.00427 0.00279 0.00414
F29 0.00321 -0.00137 -0.00069
F30 -0.00250 0.00098 0.00585
F31 0.00083 -0.00083 0.00101
F32 0.00006 -0.00445 0.00429
Si1 -0.00178 -0.00585 0.00642
Si2 -0.00192 0.00663 -0.00794
Sc1 -0.00062 0.00217 0.00298
Sc2 0.00081 -0.00071 0.01130
Sc3 0.00889 -0.01743 0.06313
As1 -0.00125 -0.00093 0.00222
As2 -0.00843 0.00173 -0.02390
As3 0.02153 0.02211 0.03502

F8 moved by -0.00466 -0.00215 -0.01409
F1 -0.00035 0.00739 -0.00335
F2 -0.00471 0.00091 0.00339
F3 -0.00095 -0.00038 -0.00230
F4 0.00063 -0.00007 0.00193
F5 -0.00841 0.00230 -0.02017
F6 -0.00679 -0.01854 -0.01107
F7 0.00350 0.01296 0.00118
F8 0.02402 -0.04472 0.17831
F9 -0.00067 -0.00037 -0.00151
F10 0.00098 -0.00156 -0.01064
F11 0.00156 -0.00081 -0.00028
F12 0.00092 0.00195 -0.00135
F13 0.00104 0.00029 0.00375
F14 -0.00037 -0.00004 0.00385
F15 -0.00072 -0.00107 0.00205
F16 -0.00102 -0.00083 0.00333
F17 -0.00500 0.00312 -0.00210
F18 -0.00076 -0.00546 0.00265
F19 -0.00031 0.00086 -0.00050
F20 0.00058 0.00059 -0.00109
F21 -0.01489 0.00524 -0.00089
F22 0.01181 0.00324 -0.00321
F23 0.00208 0.00192 0.01477
F24 -0.00754 0.02944 -0.01716
F25 0.01250 0.00610 0.00094
F26 0.00781 0.00651 -0.03865
F27 0.00361 0.00440 0.00002
F28 0.00359 0.00306 0.00019
F29 0.00450 -0.00190 -0.00834
F30 -0.00121 0.00061 -0.00213
F31 -0.00224 -0.00070 -0.00526
F32 -0.00242 -0.00673 -0.00139
Si1 0.00456 0.00274 -0.00903
Si2 0.00100 0.00105 0.01027
Sc1 -0.00014 -0.00699 0.00001
Sc2 -0.00173 0.00304 -0.01046
Sc3 -0.00804 0.01414 -0.05762
As1 -0.00069 0.00041 0.00190
As2 0.00654 0.00024 0.01796
As3 -0.02233 -0.02233 -0.03804

F9 moved by 0.01500 -0.00001 -0.00002
F1 0.00007 0.00728 0.00044
F2 -0.00243 0.00221 0.00266
F3 0.03281 -0.01515 0.00241
F4 -0.01106 -0.00187 -0.01572
F5 -0.00040 -0.00010 -0.00020
F6 0.01108 0.01594 0.00671
F7 -0.00352 -0.00711 0.00399
F8 0.00073 0.00124 -0.00022
F9 -0.23189 0.05453 0.08384
F10 0.00194 -0.00216 -0.00854
F11 0.00657 -0.00252 -0.00720
F12 0.03633 0.02287 -0.01778
F13 0.00850 -0.00673 0.00049
F14 -0.00018 0.00034 0.00245
F15 -0.00012 0.00054 0.00140
F16 0.00070 -0.00081 -0.00335
F17 -0.00308 0.00190 -0.00129
F18 -0.00022 -0.00721 0.00445
F19 0.00109 -0.01272 -0.00673
F20 0.01453 -0.00869 -0.00068
F21 -0.00294 0.00127 -0.00071
F22 0.00301 -0.00165 -0.00048
F23 -0.00029 0.00153 0.00405
F24 0.00554 -0.00138 0.00084
F25 -0.00445 0.00183 -0.00050
F26 0.00124 0.00369 0.00268
F27 -0.00050 -0.00215 0.00382
F28 0.00545 0.00359 0.00239
F29 0.00373 -0.00141 -0.00460
F30 -0.00234 0.00110 0.00326
F31 -0.00091 -0.00047 -0.00206
F32 -0.00173 -0.00452 0.00119
Si1 0.00059 -0.00048 -0.00103
Si2 -0.00438 0.00432 0.00382
Sc1 -0.01341 0.00130 0.00282
Sc2 -0.00426 0.00541 -0.01416
Sc3 0.00088 -0.00269 -0.00077
As1 0.15218 -0.04608 -0.04160
As2 0.00215 -0.00141 -0.00325
As3 -0.00109 -0.00358 -0.00289

F9 moved by -0.01500 0.00001 0.00002
F1 0.00054 0.00422 -0.00155
F2 -0.00298 0.00279 0.00239
F3 -0.03259 0.01374 -0.00368
F4 0.01142 0.00130 0.01596
F5 0.00192 -0.00087 0.00241
F6 -0.01169 -0.01570 -0.00635
F7 0.00297 0.00731 -0.00394
F8 0.00034 0.00139 -0.00281
F9 0.21934 -0.04969 -0.07766
F10 0.00100 -0.00206 -0.00776
F11 -0.00677 0.00313 0.00670
F12 -0.03405 -0.02097 0.01497
F13 -0.00751 0.00546 -0.00021
F14 -0.00062 0.00049 0.00249
F15 -0.00038 0.00060 0.00163
F16 0.00026 0.00081 -0.00226
F17 -0.00499 0.00282 0.00166
F18 -0.00148 -0.00655 0.00573
F19 -0.00108 0.01814 0.00600
F20 -0.01427 0.00883 -0.00016
F21 0.00349 -0.00173 0.00087
F22 -0.00348 0.00162 0.00042
F23 -0.00061 -0.00567 -0.00698
F24 0.00420 -0.00138 0.00052
F25 -0.00269 0.00081 -0.00084
F26 0.00142 0.00345 0.00211
F27 -0.00030 -0.00237 0.00259
F28 0.00241 0.00226 0.00193
F29 0.00402 -0.00187 -0.00452
F30 -0.00144 0.00052 0.00050
F31 -0.00054 -0.00106 -0.00224
F32 -0.00065 -0.00665 0.00167
Si1 0.00222 -0.00257 -0.00151
Si2 0.00342 0.00333 -0.00141
Sc1 0.01272 -0.00645 0.00004
Sc2 0.00224 -0.00289 0.01383
Sc3 -0.00077 0.00199 0.00019
As1 -0.14041 0.03941 0.03785
As2 -0.00386 0.00336 -0.00239
As3 -0.00081 0.00070 0.00376

F9 moved by 0.00457 0.01429 0.00002
F1 0.00175 0.00873 0.00147
F2 -0.00282 0.00266 0.00252
F3 -0.00347 -0.00628 -0.00068
F4 -0.00473 -0.01038 0.00585
F5 0.00102 0.00073 0.00110
F6 0.00945 0.00745 0.00576
F7 -0.00258 0.00640 -0.00589
F8 0.00063 0.00172 -0.00129
F9 -0.01841 -0.07859 -0.01365
F10 0.00143 -0.00212 -0.00802
F11 -0.00111 -0.00223 -0.00006
F12 0.03259 0.01172 -0.01439
F13 0.00181 -0.00099 -0.00013
F14 -0.00033 0.00056 0.00250
F15 -0.00025 0.00063 0.00160
F16 0.00041 0.00039 -0.00233
F17 -0.00415 0.00224 0.00036
F18 -0.00095 -0.00687 0.00524
F19 -0.01587 0.02968 0.01112
F20 -0.00049 -0.00011 -0.00098
F21 0.00081 0.00202 0.00017
F22 -0.00126 0.00136 0.00024
F23 -0.00036 -0.00236 -0.00140
F24 0.00486 -0.00141 0.00076
F25 -0.00345 0.00127 -0.00054
F26 0.00135 0.00357 0.00246
F27 -0.00042 -0.00238 0.00338
F28 0.00389 0.00279 0.00220
F29 0.00399 -0.00097 -0.00453
F30 -0.00139 0.00217 0.00169
F31 -0.00053 -0.00005 -0.00211
F32 -0.00061 -0.00296 0.00036
Si1 0.00148 -0.00222 -0.00168
Si2 -0.00014 0.00406 0.00061
Sc1 -0.00299 -0.01312 0.00129
Sc2 0.00289 0.01287 0.00364
Sc3 -0.00111 -0.00891 -0.00097
As1 0.00249 0.04485 0.00760
As2 -0.00240 -0.00464 -0.00310
As3 -0.00111 -0.00125 -0.00026

F9 moved by -0.00457 -0.01429 -0.00002
F1 -0.00107 0.00288 -0.00250
F2 -0.00259 0.00234 0.00254
F3 0.00225 0.00556 -0.00101
F4 0.00535 0.00987 -0.00567
F5 0.00047 -0.00166 0.00107
F6 -0.01014 -0.00696 -0.00540
F7 0.00185 -0.00610 0.00573
F8 0.00044 0.00093 -0.00174
F9 0.01978 0.07740 0.01087
F10 0.00150 -0.00210 -0.00828
F11 0.00092 0.00286 -0.00037
F12 -0.03052 -0.01042 0.01179
F13 -0.00071 -0.00040 0.00042
F14 -0.00047 0.00026 0.00244
F15 -0.00024 0.00051 0.00143
F16 0.00056 -0.00040 -0.00328
F17 -0.00395 0.00249 0.00003
F18 -0.00077 -0.00690 0.00494
F19 0.01661 -0.02518 -0.01224
F20 0.00108 0.00000 0.00012
F21 -0.00024 -0.00251 -0.00002
F22 0.00081 -0.00141 -0.00030
F23 -0.00053 -0.00168 -0.00141
F24 0.00489 -0.00135 0.00061
F25 -0.00370 0.00138 -0.00079
F26 0.00131 0.00357 0.00235
F27 -0.00039 -0.00214 0.00306
F28 0.00396 0.00305 0.00211
F29 0.00373 -0.00230 -0.00457
F30 -0.00234 -0.00057 0.00201
F31 -0.00089 -0.00147 -0.00217
F32 -0.00178 -0.00830 0.00255
Si1 0.00133 -0.00082 -0.00089
Si2 -0.00076 0.00360 0.00182
Sc1 0.00224 0.00823 0.00160
Sc2 -0.00376 -0.01046 -0.00287
Sc3 0.00123 0.00809 0.00043
As1 -0.00536 -0.04474 -0.00295
As2 0.00065 0.00655 -0.00254
As3 -0.00081 -0.00170 0.00104

F9 moved by 0.00466 0.00215 0.01409
F1 0.00212 0.01049 0.00146
F2 -0.00260 0.00234 0.00326
F3 0.02636 -0.01186 -0.00168
F4 -0.02264 0.00993 0.05205
F5 -0.00057 0.00042 -0.00222
F6 0.00770 0.00924 0.00132
F7 -0.00089 -0.00801 0.00176
F8 0.00070 0.00143 -0.00082
F9 0.01380 -0.03446 -0.15257
F10 0.00116 -0.00172 -0.00658
F11 -0.00179 0.00026 -0.00388
F12 0.00437 0.00480 -0.01058
F13 0.00516 -0.00538 -0.00011
F14 -0.00042 0.00033 0.00313
F15 -0.00028 0.00028 0.00247
F16 0.00047 -0.00002 -0.00212
F17 -0.00503 0.00302 0.00176
F18 -0.00108 -0.00668 0.00528
F19 -0.00638 0.00815 -0.00439
F20 0.00279 -0.00214 -0.00474
F21 -0.00053 0.00035 -0.00077
F22 0.00027 -0.00043 -0.00111
F23 0.00092 0.00057 0.00270
F24 0.00517 -0.00116 0.00153
F25 -0.00321 0.00173 0.00034
F26 0.00156 0.00403 0.00348
F27 -0.00046 -0.00257 0.00476
F28 0.00418 0.00340 0.00282
F29 0.00303 -0.00120 -0.00355
F30 -0.00004 0.00066 -0.00095
F31 0.00020 -0.00059 -0.00114
F32 -0.00165 -0.00783 0.00174
Si1 0.00140 -0.00117 -0.00460
Si2 0.00097 0.00211 -0.00218
Sc1 -0.00336 -0.00210 0.00647
Sc2 0.00285 0.00650 0.02648
Sc3 0.00039 -0.00138 0.00442
As1 -0.03069 0.02361 0.08486
As2 -0.00138 -0.00120 -0.00176
As3 -0.00265 -0.00377 -0.00636

F9 moved by -0.00466 -0.00215 -0.01409
F1 -0.00143 0.00118 -0.00249
F2 -0.00281 0.00266 0.00180
F3 -0.02709 0.01090 -0.00006
F4 0.02435 -0.01095 -0.05446
F5 0.00206 -0.00136 0.00438
F6 -0.00827 -0.00878 -0.00080
F7 0.00025 0.00835 -0.00179
F8 0.00037 0.00120 -0.00218
F9 -0.01205 0.03351 0.15333
F10 0.00177 -0.00250 -0.00972
F11 0.00161 0.00037 0.00350
F12 -0.00353 -0.00393 0.00849
F13 -0.00421 0.00415 0.00041
F14 -0.00039 0.00049 0.00182
F15 -0.00021 0.00085 0.00057
F16 0.00049 0.00002 -0.00347
F17 -0.00308 0.00171 -0.00136
F18 -0.00063 -0.00709 0.00490
F19 0.00656 -0.00263 0.00382
F20 -0.00227 0.00209 0.00394
F21 0.00112 -0.00085 0.00094
F22 -0.00077 0.00039 0.00106
F23 -0.00183 -0.00465 -0.00557
F24 0.00457 -0.00161 -0.00017
F25 -0.00394 0.00092 -0.00167
F26 0.00110 0.00311 0.00132
F27 -0.00034 -0.00195 0.00167
F28 0.00366 0.00243 0.00147
F29 0.00470 -0.00207 -0.00555
F30 -0.00368 0.00093 0.00462
F31 -0.00162 -0.00093 -0.00315
F32 -0.00073 -0.00338 0.00112
Si1 0.00141 -0.00187 0.00204
Si2 -0.00186 0.00554 0.00463
Sc1 0.00276 -0.00288 -0.00365
Sc2 -0.00553 -0.00385 -0.02777
Sc3 -0.00030 0.00058 -0.00499
As1 0.02934 -0.02408 -0.08038
As2 -0.00039 0.00309 -0.00381
As3 0.00076 0.00088 0.00718

F10 moved by 0.01500 -0.00001 -0.00002
F1 0.00138 0.00629 -0.00031
F2 -0.00220 0.00237 0.00259
F3 -0.00020 -0.00041 -0.00058
F4 0.00026 -0.00032 -0.00058
F5 0.00082 -0.00044 0.00078
F6 -0.00019 0.00041 0.00018
F7 -0.00032 -0.00003 -0.00020
F8 0.00104 0.00082 -0.00107
F9 0.00106 -0.00065 -0.00160
F10 -0.06505 0.02417 0.07930
F11 -0.00020 0.00036 -0.00013
F12 0.00067 0.00049 -0.00112
F13 0.00062 -0.00070 0.00018
F14 0.00036 0.00199 0.00337
F15 -0.00053 0.00050 0.00174
F16 0.00058 0.00012 -0.00261
F17 0.00305 -0.01272 -0.02354
F18 -0.00965 -0.00565 -0.00267
F19 0.00020 0.00276 -0.00040
F20 0.00007 -0.00025 -0.00054
F21 0.00031 -0.00024 0.00001
F22 -0.00028 -0.00002 -0.00016
F23 0.00032 -0.00177 -0.00154
F24 0.01055 -0.00384 0.00228
F25 -0.00271 0.00184 -0.00109
F26 0.00224 0.00361 0.00238
F27 0.00307 -0.00076 0.00201
F28 0.00008 0.01355 0.02198
F29 0.00542 -0.00164 -0.00508
F30 -0.00192 0.00078 0.00234
F31 0.00315 -0.00263 0.00109
F32 -0.00068 -0.00666 0.00186
Si1 0.00040 -0.00232 -0.00197
Si2 0.06526 -0.01670 -0.07875
Sc1 -0.00001 -0.00242 0.00140
Sc2 -0.00065 0.00132 0.00108
Sc3 -0.00011 -0.00041 0.00015
As1 -0.00158 -0.00014 0.00241
As2 -0.00595 0.00179 -0.00525
As3 -0.00872 -0.00242 0.00202

F10 moved by -0.01500 0.00001 0.00002
F1 -0.00075 0.00525 -0.00079
F2 -0.00321 0.00264 0.00248
F3 -0.00085 -0.00037 -0.00114
F4 0.00048 -0.00034 0.00036
F5 0.00067 -0.00050 0.00140
F6 -0.00019 0.00026 0.00037
F7 -0.00035 0.00023 0.00021
F8 0.00003 0.00180 -0.00192
F9 0.00011 -0.00027 -0.00069
F10 0.06989 -0.02858 -0.09771
F11 0.00006 0.00026 -0.00032
F12 0.00057 0.00057 -0.00109
F13 0.00046 -0.00065 0.00013
F14 -0.00116 -0.00113 0.00158
F15 0.00003 0.00066 0.00128
F16 0.00038 -0.00013 -0.00299
F17 -0.01101 0.01706 0.02344
F18 0.00780 -0.00812 0.01300
F19 0.00004 0.00258 -0.00034
F20 0.00054 0.00015 -0.00027
F21 0.00026 -0.00025 0.00015
F22 -0.00019 -0.00004 0.00011
F23 -0.00121 -0.00227 -0.00125
F24 -0.00064 0.00096 -0.00081
F25 -0.00445 0.00080 -0.00024
F26 0.00041 0.00351 0.00242
F27 -0.00397 -0.00379 0.00443
F28 0.00785 -0.00781 -0.01773
F29 0.00231 -0.00163 -0.00402
F30 -0.00181 0.00081 0.00136
F31 -0.00465 0.00116 -0.00545
F32 -0.00170 -0.00453 0.00099
Si1 0.00240 -0.00074 -0.00057
Si2 -0.06810 0.02503 0.08365
Sc1 -0.00075 -0.00249 0.00143
Sc2 -0.00029 0.00098 -0.00067
Sc3 0.00023 -0.00040 -0.00076
As1 -0.00032 -0.00038 0.00154
As2 0.00423 0.00015 -0.00034
As3 0.00683 -0.00046 -0.00125

F10 moved by 0.00457 0.01429 0.00002
F1 0.00028 0.00440 -0.00083
F2 -0.00258 0.00346 0.00232
F3 -0.00014 -0.00036 -0.00017
F4 0.00039 -0.00040 0.00010
F5 0.00096 -0.00043 0.00079
F6 -0.00019 0.00054 0.00036
F7 -0.00040 -0.00001 0.00012
F8 0.00075 0.00169 -0.00203
F9 0.00068 -0.00052 -0.00087
F10 0.00597 -0.07724 -0.11046
F11 -0.00010 0.00031 0.00002
F12 0.00053 0.00017 -0.00089
F13 0.00075 -0.00082 0.00044
F14 0.00265 0.00437 0.00385
F15 -0.00035 0.00510 -0.00052
F16 0.00087 0.00084 -0.00295
F17 -0.01366 -0.00209 0.00947
F18 0.00026 -0.01057 -0.01882
F19 0.00026 0.00307 -0.00022
F20 0.00017 -0.00076 -0.00030
F21 0.00028 -0.00013 0.00013
F22 -0.00022 0.00007 -0.00029
F23 -0.00056 -0.00258 -0.00211
F24 0.00441 -0.00141 0.00019
F25 -0.00278 0.00168 -0.00113
F26 0.00148 0.00410 0.00233
F27 0.00101 -0.00198 0.00249
F28 0.00780 0.00619 0.02831
F29 0.00449 -0.00152 -0.00528
F30 -0.00211 0.00065 0.00147
F31 -0.00235 -0.00062 -0.00370
F32 -0.00112 -0.00450 0.00096
Si1 -0.00145 -0.00814 0.00073
Si2 0.00002 0.07959 0.09177
Sc1 -0.00018 -0.00223 0.00167
Sc2 -0.00049 0.00191 -0.00018
Sc3 -0.00004 -0.00112 0.00024
As1 -0.00143 -0.00020 0.00044
As2 -0.00101 0.00172 -0.00016
As3 -0.00294 -0.00223 0.00269

F10 moved by -0.00457 -0.01429 -0.00002
F1 0.00034 0.00714 -0.00027
F2 -0.00282 0.00154 0.00274
F3 -0.00092 -0.00043 -0.00155
F4 0.00034 -0.00026 -0.00032
F5 0.00054 -0.00052 0.00139
F6 -0.00019 0.00013 0.00019
F7 -0.00027 0.00022 -0.00011
F8 0.00032 0.00095 -0.00097
F9 0.00048 -0.00041 -0.00142
F10 -0.00305 0.07077 0.09263
F11 -0.00003 0.00030 -0.00047
F12 0.00070 0.00089 -0.00132
F13 0.00033 -0.00053 -0.00012
F14 -0.00337 -0.00344 0.00116
F15 -0.00013 -0.00404 0.00357
F16 0.00011 -0.00084 -0.00264
F17 0.00562 0.00697 -0.00904
F18 -0.00202 -0.00325 0.02885
F19 -0.00002 0.00227 -0.00052
F20 0.00043 0.00066 -0.00052
F21 0.00028 -0.00036 0.00004
F22 -0.00025 -0.00013 0.00024
F23 -0.00035 -0.00147 -0.00071
F24 0.00533 -0.00134 0.00117
F25 -0.00439 0.00096 -0.00020
F26 0.00117 0.00304 0.00247
F27 -0.00183 -0.00253 0.00393
F28 -0.00009 -0.00034 -0.02451
F29 0.00325 -0.00176 -0.00384
F30 -0.00163 0.00095 0.00225
F31 0.00092 -0.00091 -0.00060
F32 -0.00126 -0.00670 0.00191
Si1 0.00422 0.00508 -0.00331
Si2 -0.00083 -0.06981 -0.08726
Sc1 -0.00057 -0.00268 0.00116
Sc2 -0.00046 0.00040 0.00060
Sc3 0.00016 0.00030 -0.00084
As1 -0.00045 -0.00032 0.00351
As2 -0.00074 0.00022 -0.00546
As3 0.00106 -0.00070 -0.00187

F10 moved by 0.00466 0.00215 0.01409
F1 0.00037 0.00465 -0.00066
F2 -0.00217 0.00278 0.00234
F3 0.00021 -0.00046 0.00111
F4 0.00080 -0.00044 0.00217
F5 0.00109 -0.00090 0.00290
F6 -0.00027 0.00035 0.00144
F7 -0.00055 0.00031 0.00124
F8 0.00061 -0.00030 0.00131
F9 0.00036 -0.00028 0.00043
F10 0.06178 -0.12695 -0.49097
F11 -0.00038 0.00042 0.00131
F12 0.00081 0.00065 0.00003
F13 0.00074 -0.00032 0.00226
F14 0.00234 0.00370 0.00330
F15 0.00016 0.00080 -0.00006
F16 0.00090 0.00022 -0.00138
F17 -0.01269 0.00605 0.00170
F18 -0.00941 -0.01262 0.02544
F19 0.00024 0.00258 0.00071
F20 -0.00013 0.00028 0.00286
F21 0.00056 -0.00030 0.00134
F22 -0.00057 -0.00020 0.00130
F23 0.00014 -0.00091 0.00079
F24 0.01061 -0.00421 0.00133
F25 -0.00496 0.00127 -0.00089
F26 0.00141 0.00259 0.00094
F27 0.00020 -0.00186 0.00127
F28 0.00847 0.01863 0.02789
F29 0.00419 -0.00209 -0.00586
F30 -0.00181 0.00057 0.00338
F31 0.00126 -0.00230 -0.00196
F32 -0.00102 -0.00530 0.00141
Si1 -0.00209 -0.00364 -0.00063
Si2 -0.05396 0.11608 0.43558
Sc1 -0.00123 -0.00205 -0.00505
Sc2 0.00078 0.00004 -0.00650
Sc3 0.00037 -0.00019 -0.00587
As1 -0.00188 -0.00027 -0.00632
As2 -0.00247 0.00289 -0.00217
As3 -0.00285 0.00076 0.00251

F10 moved by -0.00466 -0.00215 -0.01409
F1 0.00026 0.00690 -0.00043
F2 -0.00324 0.00222 0.00271
F3 -0.00127 -0.00033 -0.00283
F4 -0.00007 -0.00022 -0.00239
F5 0.00042 -0.00004 -0.00070
F6 -0.00011 0.00032 -0.00089
F7 -0.00012 -0.00010 -0.00123
F8 0.00046 0.00293 -0.00431
F9 0.00080 -0.00065 -0.00272
F10 -0.06913 0.13349 0.51100
F11 0.00025 0.00020 -0.00176
F12 0.00042 0.00042 -0.00223
F13 0.00034 -0.00103 -0.00195
F14 -0.00309 -0.00279 0.00165
F15 -0.00065 0.00039 0.00306
F16 0.00007 -0.00023 -0.00423
F17 0.00458 -0.00122 -0.00106
F18 0.00798 -0.00097 -0.01566
F19 -0.00001 0.00275 -0.00145
F20 0.00073 -0.00038 -0.00369
F21 0.00000 -0.00019 -0.00118
F22 0.00011 0.00014 -0.00135
F23 -0.00104 -0.00314 -0.00362
F24 -0.00073 0.00138 0.00005
F25 -0.00220 0.00138 -0.00046
F26 0.00125 0.00454 0.00384
F27 -0.00097 -0.00263 0.00512
F28 -0.00080 -0.01341 -0.02445
F29 0.00355 -0.00118 -0.00324
F30 -0.00194 0.00104 0.00036
F31 -0.00269 0.00079 -0.00232
F32 -0.00136 -0.00590 0.00147
Si1 0.00486 0.00057 -0.00186
Si2 0.06313 -0.11890 -0.46849
Sc1 0.00048 -0.00287 0.00789
Sc2 -0.00173 0.00227 0.00693
Sc3 -0.00026 -0.00062 0.00528
As1 0.00000 -0.00025 0.01026
As2 0.00071 -0.00096 -0.00354
As3 0.00092 -0.00369 -0.00160

F11 moved by 0.01500 -0.00001 -0.00002
F1 0.00049 0.00522 -0.00092
F2 -0.00271 0.00250 0.00222
F3 -0.00406 -0.00185 -0.00388
F4 0.04475 -0.01550 0.00207
F5 0.00194 -0.00114 0.00248
F6 0.01793 -0.00372 0.00348
F7 0.00106 -0.00249 -0.00029
F8 0.00324 -0.00028 -0.00392
F9 0.00731 -0.00366 -0.00465
F10 0.00134 -0.00210 -0.00845
F11 -0.28056 0.07485 0.15007
F12 -0.00277 -0.01203 -0.00706
F13 0.00179 0.00503 0.00084
F14 -0.00060 0.00047 0.00225
F15 -0.00038 0.00058 0.00119
F16 -0.00009 0.00039 -0.00260
F17 -0.00404 0.00235 -0.00016
F18 -0.00091 -0.00683 0.00504
F19 0.02127 0.01782 -0.01485
F20 0.00106 0.00163 0.00017
F21 0.00246 -0.00044 0.00120
F22 -0.00437 -0.00475 0.00166
F23 0.00286 -0.00107 -0.00149
F24 0.00644 -0.00178 -0.00128
F25 -0.00243 0.00129 -0.00077
F26 0.00171 0.00309 0.00155
F27 0.00024 -0.00199 0.00253
F28 0.00364 0.00282 0.00195
F29 0.00431 -0.00171 -0.00501
F30 -0.00195 0.00138 0.00112
F31 -0.00086 -0.00072 -0.00270
F32 -0.00062 -0.00509 0.00088
Si1 0.00213 -0.00159 0.00003
Si2 -0.00018 0.00380 0.00207
Sc1 0.00899 -0.00842 -0.00327
Sc2 -0.02460 -0.00272 0.00196
Sc3 -0.00836 0.01172 -0.00262
As1 0.21399 -0.05464 -0.12516
As2 -0.00297 0.00109 -0.00097
As3 -0.00654 -0.00147 0.00523

F11 moved by -0.01500 0.00001 0.00002
F1 0.00014 0.00631 -0.00018
F2 -0.00271 0.00251 0.00285
F3 0.00327 0.00102 0.00195
F4 -0.04588 0.01553 -0.00279
F5 -0.00044 0.00018 -0.00028
F6 -0.01766 0.00418 -0.00275
F7 -0.00172 0.00274 0.00030
F8 -0.00212 0.00286 0.00083
F9 -0.00604 0.00273 0.00240
F10 0.00160 -0.00212 -0.00786
F11 0.29669 -0.08032 -0.16383
F12 0.00427 0.01303 0.00481
F13 -0.00075 -0.00624 -0.00056
F14 -0.00020 0.00036 0.00269
F15 -0.00012 0.00056 0.00185
F16 0.00106 -0.00037 -0.00299
F17 -0.00405 0.00238 0.00053
F18 -0.00080 -0.00694 0.00514
F19 -0.02173 -0.01318 0.01466
F20 -0.00047 -0.00166 -0.00095
F21 -0.00187 -0.00009 -0.00104
F22 0.00383 0.00478 -0.00173
F23 -0.00374 -0.00300 -0.00142
F24 0.00328 -0.00099 0.00262
F25 -0.00470 0.00135 -0.00057
F26 0.00094 0.00404 0.00324
F27 -0.00105 -0.00253 0.00388
F28 0.00421 0.00302 0.00235
F29 0.00343 -0.00156 -0.00410
F30 -0.00179 0.00020 0.00260
F31 -0.00057 -0.00081 -0.00159
F32 -0.00175 -0.00611 0.00199
Si1 0.00070 -0.00147 -0.00261
Si2 -0.00074 0.00386 0.00040
Sc1 -0.00970 0.00351 0.00613
Sc2 0.02352 0.00480 -0.00160
Sc3 0.00847 -0.01234 0.00200
As1 -0.23073 0.06034 0.14257
As2 0.00122 0.00087 -0.00468
As3 0.00465 -0.00141 -0.00429

F11 moved by 0.00457 0.01429 0.00002
F1 0.00033 0.00631 -0.00025
F2 -0.00281 0.00293 0.00258
F3 -0.00313 -0.00816 -0.00064
F4 0.00017 -0.00797 0.00032
F5 0.00048 0.00008 0.00091
F6 0.00122 -0.00310 0.00073
F7 -0.00054 0.00118 -0.00002
F8 -0.00020 0.00134 -0.00066
F9 -0.00005 -0.00314 -0.00114
F10 0.00148 -0.00212 -0.00815
F11 -0.01451 -0.07745 -0.00343
F12 -0.01689 0.03436 0.01693
F13 0.00326 0.00483 -0.00035
F14 -0.00011 0.00093 0.00255
F15 -0.00022 0.00066 0.00182
F16 0.00092 0.00209 -0.00118
F17 -0.00402 0.00233 0.00023
F18 -0.00082 -0.00673 0.00512
F19 0.02681 0.01301 -0.01546
F20 0.00173 0.00175 -0.00007
F21 0.00046 0.00256 0.00004
F22 -0.00064 0.01156 -0.00275
F23 -0.00034 -0.00271 -0.00220
F24 0.00481 -0.00168 0.00064
F25 -0.00339 0.00110 -0.00057
F26 0.00137 0.00350 0.00249
F27 -0.00040 -0.00240 0.00322
F28 0.00398 0.00292 0.00228
F29 0.00389 -0.00142 -0.00457
F30 -0.00152 0.00245 0.00210
F31 -0.00070 -0.00056 -0.00214
F32 -0.00099 -0.00512 0.00105
Si1 0.00116 -0.00359 -0.00266
Si2 -0.00064 0.00371 0.00094
Sc1 -0.00607 -0.01743 0.00010
Sc2 -0.00657 0.00237 0.00090
Sc3 0.00419 -0.00291 -0.00075
As1 0.01027 0.04574 0.00456
As2 -0.00112 -0.00122 -0.00280
As3 -0.00094 0.00000 0.00027

F11 moved by -0.00457 -0.01429 -0.00002
F1 0.00029 0.00523 -0.00085
F2 -0.00259 0.00206 0.00248
F3 0.00222 0.00732 -0.00129
F4 0.00094 0.00720 -0.00057
F5 0.00102 -0.00102 0.00129
F6 -0.00159 0.00377 -0.00018
F7 -0.00012 -0.00100 0.00001
F8 0.00129 0.00128 -0.00237
F9 0.00129 0.00218 -0.00118
F10 0.00146 -0.00210 -0.00816
F11 0.01331 0.07850 0.00357
F12 0.01752 -0.03236 -0.01859
F13 -0.00209 -0.00603 0.00062
F14 -0.00070 -0.00011 0.00239
F15 -0.00028 0.00048 0.00121
F16 0.00002 -0.00215 -0.00447
F17 -0.00408 0.00240 0.00013
F18 -0.00089 -0.00704 0.00506
F19 -0.02732 -0.00791 0.01515
F20 -0.00110 -0.00184 -0.00074
F21 0.00010 -0.00304 0.00012
F22 0.00021 -0.01204 0.00285
F23 -0.00053 -0.00133 -0.00062
F24 0.00495 -0.00108 0.00071
F25 -0.00376 0.00156 -0.00077
F26 0.00130 0.00363 0.00230
F27 -0.00040 -0.00212 0.00321
F28 0.00387 0.00292 0.00201
F29 0.00384 -0.00186 -0.00454
F30 -0.00223 -0.00085 0.00163
F31 -0.00073 -0.00096 -0.00215
F32 -0.00139 -0.00608 0.00182
Si1 0.00165 0.00056 0.00015
Si2 -0.00028 0.00395 0.00154
Sc1 0.00539 0.01251 0.00274
Sc2 0.00543 -0.00002 -0.00042
Sc3 -0.00411 0.00214 0.00017
As1 -0.01034 -0.04694 -0.00199
As2 -0.00062 0.00315 -0.00285
As3 -0.00101 -0.00293 0.00058

F11 moved by 0.00466 0.00215 0.01409
F1 0.00029 0.00668 -0.00015
F2 -0.00287 0.00273 0.00299
F3 -0.01891 0.00385 0.02928
F4 0.02770 -0.00996 -0.00333
F5 0.00026 -0.00022 0.00014
F6 0.00454 -0.00086 -0.00141
F7 -0.00055 -0.00089 -0.00103
F8 -0.00077 0.00256 -0.00160
F9 -0.00427 0.00053 -0.00397
F10 0.00153 -0.00190 -0.00676
F11 0.06984 -0.04149 -0.13079
F12 -0.00861 0.01660 -0.00173
F13 0.00065 -0.00167 -0.00169
F14 -0.00029 0.00053 0.00298
F15 -0.00020 0.00054 0.00239
F16 0.00106 0.00190 -0.00175
F17 -0.00390 0.00245 0.00087
F18 -0.00074 -0.00695 0.00561
F19 -0.00144 0.00231 -0.00790
F20 0.00174 0.00036 -0.00199
F21 -0.00031 0.00065 -0.00122
F22 0.00000 -0.00142 -0.00183
F23 -0.00070 -0.00218 -0.00133
F24 0.00286 -0.00065 0.00286
F25 -0.00336 0.00136 -0.00019
F26 0.00119 0.00423 0.00335
F27 -0.00093 -0.00262 0.00429
F28 0.00474 0.00353 0.00317
F29 0.00349 -0.00147 -0.00384
F30 -0.00159 0.00108 0.00158
F31 -0.00049 -0.00075 -0.00151
F32 -0.00144 -0.00610 0.00168
Si1 0.00140 -0.00282 -0.00433
Si2 -0.00151 0.00308 -0.00226
Sc1 -0.00354 -0.00491 0.00645
Sc2 -0.00363 0.00344 0.00775
Sc3 0.00239 -0.00184 0.00467
As1 -0.06504 0.03273 0.10844
As2 -0.00026 0.00030 -0.00454
As3 0.00158 -0.00274 -0.00342

F11 moved by -0.00466 -0.00215 -0.01409
F1 0.00034 0.00487 -0.00097
F2 -0.00254 0.00226 0.00208
F3 0.01729 -0.00454 -0.02968
F4 -0.02718 0.00941 0.00316
F5 0.00123 -0.00072 0.00202
F6 -0.00484 0.00151 0.00195
F7 -0.00012 0.00108 0.00104
F8 0.00187 0.00005 -0.00141
F9 0.00546 -0.00147 0.00164
F10 0.00141 -0.00232 -0.00955
F11 -0.06729 0.04146 0.12988
F12 0.00976 -0.01541 -0.00066
F13 0.00042 0.00031 0.00202
F14 -0.00051 0.00028 0.00196
F15 -0.00030 0.00060 0.00064
F16 -0.00012 -0.00197 -0.00387
F17 -0.00418 0.00228 -0.00051
F18 -0.00097 -0.00681 0.00455
F19 0.00186 0.00309 0.00701
F20 -0.00114 -0.00045 0.00116
F21 0.00088 -0.00114 0.00139
F22 -0.00048 0.00140 0.00176
F23 -0.00018 -0.00185 -0.00147
F24 0.00693 -0.00213 -0.00157
F25 -0.00379 0.00129 -0.00114
F26 0.00147 0.00290 0.00145
F27 0.00013 -0.00189 0.00214
F28 0.00312 0.00231 0.00113
F29 0.00424 -0.00180 -0.00528
F30 -0.00214 0.00052 0.00209
F31 -0.00095 -0.00077 -0.00280
F32 -0.00094 -0.00511 0.00118
Si1 0.00141 -0.00019 0.00179
Si2 0.00057 0.00457 0.00474
Sc1 0.00285 -0.00002 -0.00363
Sc2 0.00263 -0.00111 -0.00733
Sc3 -0.00231 0.00105 -0.00530
As1 0.06105 -0.03296 -0.10484
As2 -0.00149 0.00163 -0.00104
As3 -0.00354 -0.00019 0.00422

F12 moved by 0.01500 -0.00001 -0.00002
F1 -0.00047 0.00445 -0.00107
F2 -0.00245 0.00261 0.00204
F3 -0.00840 -0.00247 0.00151
F4 0.01468 0.01633 0.01292
F5 0.00045 -0.00089 0.00113
F6 0.00164 0.00189 0.00076
F7 0.00541 -0.00370 0.00202
F8 0.00069 0.00165 -0.00193
F9 0.03521 0.02103 -0.01161
F10 0.00152 -0.00222 -0.00795
F11 -0.00370 -0.01657 -0.00624
F12 -0.10537 -0.06814 0.00722
F13 0.01247 -0.00143 -0.00626
F14 -0.00053 0.00053 0.00201
F15 -0.00026 0.00084 0.00117
F16 0.00051 0.00061 -0.00396
F17 -0.00359 0.00203 -0.00010
F18 -0.00057 -0.00717 0.00554
F19 -0.00076 0.00965 -0.00024
F20 0.01614 -0.00285 0.00005
F21 -0.00609 0.00306 -0.00096
F22 0.00572 0.00211 0.00037
F23 0.00076 -0.00205 -0.00093
F24 0.00510 -0.00135 0.00063
F25 -0.00330 0.00156 -0.00054
F26 0.00144 0.00364 0.00235
F27 -0.00032 -0.00225 0.00327
F28 0.00413 0.00272 0.00244
F29 0.00394 -0.00165 -0.00472
F30 -0.00394 0.00607 0.00881
F31 -0.00108 -0.00070 -0.00174
F32 -0.00151 -0.00413 0.00154
Si1 0.00137 -0.00255 0.00097
Si2 -0.00172 0.00478 0.00048
Sc1 -0.00308 -0.01128 0.00019
Sc2 -0.02050 0.00937 -0.00149
Sc3 0.00026 0.00042 -0.00034
As1 0.05458 0.03828 -0.00155
As2 0.00363 0.00000 -0.00611
As3 -0.00208 -0.00222 0.00027

F12 moved by -0.01500 0.00001 0.00002
F1 0.00109 0.00707 -0.00004
F2 -0.00296 0.00239 0.00301
F3 0.00735 0.00207 -0.00344
F4 -0.01407 -0.01736 -0.01357
F5 0.00104 -0.00005 0.00106
F6 -0.00204 -0.00124 -0.00023
F7 -0.00623 0.00399 -0.00211
F8 0.00037 0.00100 -0.00109
F9 -0.03519 -0.02277 0.00994
F10 0.00141 -0.00200 -0.00836
F11 0.00335 0.01736 0.00582
F12 0.10730 0.07071 -0.00931
F13 -0.01108 0.00008 0.00630
F14 -0.00028 0.00029 0.00292
F15 -0.00023 0.00030 0.00186
F16 0.00046 -0.00060 -0.00168
F17 -0.00450 0.00269 0.00047
F18 -0.00115 -0.00660 0.00464
F19 0.00109 -0.00418 -0.00049
F20 -0.01503 0.00272 -0.00080
F21 0.00654 -0.00363 0.00114
F22 -0.00603 -0.00207 -0.00041
F23 -0.00167 -0.00203 -0.00192
F24 0.00463 -0.00141 0.00074
F25 -0.00385 0.00109 -0.00080
F26 0.00122 0.00350 0.00245
F27 -0.00048 -0.00227 0.00316
F28 0.00372 0.00311 0.00187
F29 0.00379 -0.00163 -0.00438
F30 0.00012 -0.00440 -0.00497
F31 -0.00036 -0.00082 -0.00255
F32 -0.00088 -0.00705 0.00133
Si1 0.00144 -0.00051 -0.00348
Si2 0.00080 0.00289 0.00196
Sc1 0.00255 0.00676 0.00258
Sc2 0.01944 -0.00690 0.00204
Sc3 -0.00015 -0.00127 -0.00023
As1 -0.05653 -0.04046 0.00555
As2 -0.00529 0.00194 0.00042
As3 0.00019 -0.00070 0.00055

F12 moved by 0.00457 0.01429 0.00002
F1 -0.00090 0.00475 0.00155
F2 -0.00248 0.00278 0.00198
F3 -0.00197 0.02503 -0.01804
F4 0.02221 0.01323 0.01279
F5 -0.00032 0.00138 0.00323
F6 0.00009 0.00416 0.00087
F7 -0.00227 -0.00419 -0.00062
F8 -0.00032 0.00331 -0.00309
F9 0.03178 0.01058 -0.00742
F10 0.00144 -0.00249 -0.00791
F11 -0.01276 0.03197 0.01219
F12 -0.09424 -0.31404 0.01602
F13 0.01197 -0.00607 -0.00586
F14 -0.00026 0.00073 0.00174
F15 -0.00024 0.00124 0.00102
F16 0.00114 0.00146 -0.00452
F17 -0.00381 0.00181 -0.00004
F18 -0.00066 -0.00761 0.00587
F19 0.00545 0.01943 0.00020
F20 0.01265 -0.00709 -0.00023
F21 -0.00888 0.03219 -0.01175
F22 0.00932 0.00652 0.00094
F23 0.00079 -0.00216 -0.00067
F24 0.00438 -0.00100 0.00111
F25 -0.00345 0.00190 -0.00069
F26 0.00135 0.00387 0.00231
F27 -0.00053 -0.00237 0.00348
F28 0.00364 0.00198 0.00216
F29 0.00359 -0.00117 -0.00403
F30 -0.00209 0.01281 0.01656
F31 -0.00077 -0.00039 -0.00069
F32 -0.00132 -0.00229 0.00196
Si1 0.00078 -0.00388 0.00157
Si2 -0.00091 0.00637 0.00022
Sc1 -0.02489 -0.02019 0.00111
Sc2 -0.01778 0.01738 -0.00165
Sc3 0.01040 -0.01182 0.00081
As1 0.05510 0.19049 -0.00805
As2 0.00521 -0.00488 -0.01424
As3 -0.00055 -0.00373 -0.00020

F12 moved by -0.00457 -0.01429 -0.00002
F1 0.00151 0.00670 -0.00270
F2 -0.00293 0.00221 0.00308
F3 0.00115 -0.02628 0.01701
F4 -0.02199 -0.01411 -0.01358
F5 0.00180 -0.00233 -0.00103
F6 -0.00046 -0.00345 -0.00032
F7 0.00170 0.00431 0.00065
F8 0.00138 -0.00066 0.00006
F9 -0.03135 -0.01154 0.00546
F10 0.00149 -0.00173 -0.00840
F11 0.01322 -0.03207 -0.01313
F12 0.10331 0.34013 -0.01909
F13 -0.01084 0.00452 0.00609
F14 -0.00055 0.00008 0.00320
F15 -0.00026 -0.00010 0.00201
F16 -0.00017 -0.00147 -0.00113
F17 -0.00428 0.00292 0.00041
F18 -0.00105 -0.00617 0.00432
F19 -0.00522 -0.01402 -0.00094
F20 -0.01203 0.00683 -0.00058
F21 0.00908 -0.03158 0.01134
F22 -0.00945 -0.00646 -0.00096
F23 -0.00170 -0.00189 -0.00215
F24 0.00536 -0.00176 0.00025
F25 -0.00371 0.00075 -0.00065
F26 0.00131 0.00327 0.00249
F27 -0.00027 -0.00214 0.00295
F28 0.00421 0.00386 0.00214
F29 0.00414 -0.00212 -0.00508
F30 -0.00162 -0.01090 -0.01238
F31 -0.00067 -0.00114 -0.00358
F32 -0.00107 -0.00889 0.00091
Si1 0.00203 0.00087 -0.00407
Si2 -0.00002 0.00131 0.00224
Sc1 0.02481 0.01645 0.00159
Sc2 0.01675 -0.01512 0.00208
Sc3 -0.01025 0.01111 -0.00138
As1 -0.06530 -0.21708 0.01332
As2 -0.00679 0.00691 0.00850
As3 -0.00134 0.00078 0.00103

F12 moved by 0.00466 0.00215 0.01409
F1 -0.00059 0.00796 0.00259
F2 -0.00271 0.00248 0.00291
F3 -0.00209 -0.02503 0.00673
F4 0.02272 0.01943 0.00906
F5 -0.00053 0.00061 -0.00047
F6 -0.00004 0.00114 -0.00078
F7 0.00278 -0.00263 -0.00035
F8 0.00033 0.00175 -0.00159
F9 -0.00062 -0.00090 -0.00819
F10 0.00147 -0.00198 -0.00696
F11 -0.00842 0.01988 -0.00149
F12 -0.03461 -0.05198 -0.06373
F13 -0.00165 -0.00295 -0.00094
F14 -0.00060 0.00028 0.00285
F15 -0.00029 0.00046 0.00207
F16 0.00053 0.00034 -0.00285
F17 -0.00394 0.00227 0.00064
F18 -0.00068 -0.00709 0.00568
F19 0.00021 0.00600 -0.00351
F20 0.00916 -0.00162 -0.00280
F21 -0.00160 -0.00427 -0.00193
F22 0.00259 0.00146 -0.00084
F23 0.00050 -0.00157 -0.00035
F24 0.00460 -0.00113 0.00130
F25 -0.00318 0.00147 -0.00005
F26 0.00141 0.00390 0.00306
F27 -0.00056 -0.00257 0.00416
F28 0.00446 0.00306 0.00291
F29 0.00331 -0.00106 -0.00379
F30 -0.00011 0.00891 0.00732
F31 -0.00042 -0.00045 -0.00107
F32 -0.00160 -0.00490 0.00168
Si1 0.00178 -0.00151 -0.00300
Si2 -0.00138 0.00386 -0.00181
Sc1 -0.00517 -0.00675 0.00976
Sc2 -0.00865 0.00545 0.00698
Sc3 0.00113 -0.00150 0.00410
As1 0.02128 0.03537 0.04296
As2 0.00230 -0.00365 -0.00692
As3 -0.00121 -0.00255 -0.00337

F12 moved by -0.00466 -0.00215 -0.01409
F1 0.00118 0.00363 -0.00358
F2 -0.00270 0.00252 0.00216
F3 0.00103 0.02391 -0.00835
F4 -0.02279 -0.02082 -0.00977
F5 0.00201 -0.00154 0.00265
F6 -0.00035 -0.00047 0.00133
F7 -0.00352 0.00286 0.00034
F8 0.00073 0.00089 -0.00142
F9 0.00201 0.00013 0.00591
F10 0.00147 -0.00224 -0.00935
F11 0.00850 -0.01938 0.00116
F12 0.03607 0.05332 0.06110
F13 0.00272 0.00157 0.00126
F14 -0.00020 0.00055 0.00209
F15 -0.00021 0.00068 0.00097
F16 0.00044 -0.00035 -0.00276
F17 -0.00415 0.00245 -0.00027
F18 -0.00103 -0.00668 0.00450
F19 0.00007 -0.00058 0.00279
F20 -0.00840 0.00148 0.00195
F21 0.00216 0.00375 0.00210
F22 -0.00302 -0.00149 0.00079
F23 -0.00142 -0.00248 -0.00247
F24 0.00515 -0.00164 0.00007
F25 -0.00398 0.00118 -0.00128
F26 0.00124 0.00324 0.00175
F27 -0.00025 -0.00195 0.00227
F28 0.00339 0.00278 0.00139
F29 0.00442 -0.00220 -0.00531
F30 -0.00356 -0.00705 -0.00343
F31 -0.00101 -0.00107 -0.00321
F32 -0.00078 -0.00628 0.00119
Si1 0.00102 -0.00152 0.00044
Si2 0.00045 0.00381 0.00427
Sc1 0.00421 0.00171 -0.00686
Sc2 0.00770 -0.00312 -0.00659
Sc3 -0.00101 0.00065 -0.00465
As1 -0.02300 -0.03539 -0.03861
As2 -0.00400 0.00552 0.00125
As3 -0.00067 -0.00036 0.00417

F13 moved by 0.01500 -0.00001 -0.00002
F1 0.00103 0.00621 -0.00102
F2 -0.00485 0.00554 -0.00170
F3 -0.00008 0.00014 -0.00185
F4 0.00665 -0.00160 0.00096
F5 0.00212 -0.00088 0.00242
F6 -0.00313 -0.00948 0.00198
F7 0.02014 0.01220 0.00600
F8 0.00024 0.00064 -0.00184
F9 0.00863 -0.00172 0.00140
F10 0.00155 -0.00191 -0.00800
F11 0.00122 0.00269 -0.00090
F12 0.01228 0.00871 -0.00846
F13 -0.08821 0.04581 -0.01175
F14 -0.00018 -0.00189 0.00742
F15 -0.00096 0.00018 0.00235
F16 -0.00343 -0.00518 0.00125
F17 -0.00412 0.00245 0.00033
F18 -0.00093 -0.00658 0.00534
F19 0.00046 -0.00111 -0.00047
F20 -0.01341 0.00583 0.01660
F21 0.01113 -0.00513 -0.00074
F22 -0.00828 -0.00045 0.00140
F23 0.00052 -0.01657 -0.01347
F24 0.00302 -0.00139 0.00010
F25 -0.00187 -0.00054 -0.00133
F26 0.00121 0.00330 0.00208
F27 -0.00048 -0.00248 0.00201
F28 0.00386 0.00300 0.00239
F29 0.00392 -0.00167 -0.00455
F30 0.00321 -0.00003 -0.00587
F31 -0.00070 -0.00081 -0.00301
F32 -0.00075 -0.00632 0.00127
Si1 0.00997 0.00066 -0.00905
Si2 -0.00035 0.00322 0.00033
Sc1 0.02093 -0.01667 -0.00302
Sc2 0.04090 -0.01715 0.01358
Sc3 -0.00535 -0.00357 -0.00271
As1 -0.01265 -0.00451 0.00280
As2 -0.00519 0.00230 0.00018
As3 0.00187 0.00476 0.00752

F13 moved by -0.01500 0.00001 0.00002
F1 -0.00039 0.00535 -0.00008
F2 -0.00061 -0.00055 0.00677
F3 -0.00096 -0.00095 0.00014
F4 -0.00586 0.00092 -0.00119
F5 -0.00061 -0.00007 -0.00021
F6 0.00267 0.00998 -0.00141
F7 -0.02017 -0.01170 -0.00581
F8 0.00082 0.00200 -0.00120
F9 -0.00740 0.00077 -0.00365
F10 0.00138 -0.00231 -0.00831
F11 -0.00132 -0.00212 0.00043
F12 -0.01127 -0.00775 0.00649
F13 0.08643 -0.04480 0.01011
F14 -0.00060 0.00273 -0.00253
F15 0.00047 0.00094 0.00071
F16 0.00447 0.00497 -0.00675
F17 -0.00398 0.00228 0.00004
F18 -0.00078 -0.00719 0.00483
F19 -0.00022 0.00640 -0.00028
F20 0.01364 -0.00580 -0.01769
F21 -0.01055 0.00471 0.00095
F22 0.00774 0.00037 -0.00147
F23 -0.00148 0.01231 0.01046
F24 0.00671 -0.00136 0.00126
F25 -0.00526 0.00317 -0.00001
F26 0.00144 0.00383 0.00271
F27 -0.00032 -0.00204 0.00441
F28 0.00401 0.00285 0.00192
F29 0.00381 -0.00160 -0.00454
F30 -0.00689 0.00163 0.00946
F31 -0.00072 -0.00071 -0.00128
F32 -0.00162 -0.00489 0.00161
Si1 -0.00725 -0.00359 0.00628
Si2 -0.00058 0.00442 0.00213
Sc1 -0.02162 0.01203 0.00624
Sc2 -0.03903 0.01699 -0.01142
Sc3 0.00553 0.00268 0.00212
As1 0.01064 0.00413 0.00119
As2 0.00339 -0.00036 -0.00584
As3 -0.00373 -0.00766 -0.00664

F13 moved by 0.00457 0.01429 0.00002
F1 -0.00050 0.00461 -0.00011
F2 -0.00089 0.00210 -0.00303
F3 -0.00050 0.00030 -0.00192
F4 -0.00169 0.00056 -0.00054
F5 0.00028 -0.00026 0.00115
F6 0.00054 0.00775 -0.00108
F7 0.00517 -0.00620 0.00241
F8 0.00119 0.00401 -0.00329
F9 -0.00279 0.00073 -0.00352
F10 0.00147 -0.00218 -0.00772
F11 0.00561 0.00469 -0.00373
F12 0.00347 -0.00200 -0.00465
F13 0.01752 -0.09867 -0.03163
F14 -0.00187 -0.00129 0.00102
F15 -0.00045 0.00106 -0.00045
F16 -0.00280 0.02237 -0.01838
F17 -0.00396 0.00232 0.00027
F18 -0.00078 -0.00742 0.00527
F19 0.00114 0.00818 -0.00067
F20 0.00153 -0.01625 -0.00681
F21 -0.00692 0.00197 -0.00086
F22 0.00819 0.00553 0.00294
F23 -0.00723 0.01286 0.01081
F24 0.00542 -0.00002 0.00161
F25 -0.00528 0.00363 -0.00005
F26 0.00142 0.00452 0.00278
F27 -0.00062 -0.00196 0.00471
F28 0.00391 0.00278 0.00217
F29 0.00368 -0.00172 -0.00447
F30 -0.00880 0.00180 0.01377
F31 -0.00080 -0.00081 -0.00107
F32 -0.00157 -0.00450 0.00173
Si1 0.00372 0.00267 0.01191
Si2 -0.00062 0.00452 0.00057
Sc1 -0.01222 0.04843 0.03310
Sc2 0.00136 0.01982 0.00319
Sc3 -0.00283 -0.00640 0.00078
As1 -0.00464 -0.00566 0.00768
As2 0.00418 0.00027 -0.00718
As3 -0.00210 -0.01212 -0.00672

F13 moved by -0.00457 -0.01429 -0.00002
F1 0.00112 0.00693 -0.00099
F2 -0.00451 0.00284 0.00807
F3 -0.00056 -0.00108 0.00020
F4 0.00240 -0.00121 0.00030
F5 0.00121 -0.00068 0.00102
F6 -0.00089 -0.00705 0.00162
F7 -0.00583 0.00633 -0.00242
F8 -0.00012 -0.00138 0.00029
F9 0.00395 -0.00165 0.00123
F10 0.00147 -0.00203 -0.00859
F11 -0.00590 -0.00421 0.00337
F12 -0.00223 0.00312 0.00245
F13 -0.01536 0.09540 0.03078
F14 0.00108 0.00206 0.00397
F15 -0.00004 0.00006 0.00346
F16 0.00360 -0.02152 0.01226
F17 -0.00413 0.00241 0.00010
F18 -0.00093 -0.00636 0.00490
F19 -0.00092 -0.00285 -0.00006
F20 -0.00102 0.01624 0.00549
F21 0.00746 -0.00247 0.00100
F22 -0.00855 -0.00548 -0.00289
F23 0.00656 -0.01709 -0.01381
F24 0.00433 -0.00275 -0.00025
F25 -0.00187 -0.00099 -0.00129
F26 0.00124 0.00261 0.00202
F27 -0.00018 -0.00256 0.00171
F28 0.00395 0.00306 0.00213
F29 0.00405 -0.00155 -0.00463
F30 0.00499 -0.00018 -0.00991
F31 -0.00063 -0.00071 -0.00321
F32 -0.00082 -0.00670 0.00115
Si1 -0.00094 -0.00544 -0.01449
Si2 -0.00031 0.00313 0.00191
Sc1 0.01024 -0.05209 -0.02818
Sc2 -0.00205 -0.01773 -0.00272
Sc3 0.00291 0.00566 -0.00132
As1 0.00283 0.00503 -0.00376
As2 -0.00586 0.00166 0.00150
As3 0.00020 0.00922 0.00756

F13 moved by 0.00466 0.00215 0.01409
F1 -0.00029 0.00571 0.00078
F2 -0.00711 -0.00332 0.01234
F3 -0.00023 -0.00049 -0.00131
F4 0.00220 -0.00072 -0.00231
F5 0.00088 -0.00038 0.00227
F6 -0.00130 -0.00265 -0.00072
F7 0.00701 0.00295 -0.00217
F8 0.00045 0.00339 -0.00573
F9 0.00251 -0.00098 -0.00117
F10 0.00152 -0.00180 -0.00599
F11 0.00182 0.00095 -0.00292
F12 -0.00170 -0.00167 -0.00218
F13 -0.03079 -0.03124 -0.18274
F14 0.00311 -0.00410 0.00955
F15 -0.00014 -0.00166 0.00326
F16 0.00037 -0.01123 -0.00524
F17 -0.00381 0.00213 0.00160
F18 -0.00066 -0.00714 0.00744
F19 0.00088 0.00556 -0.00110
F20 0.01475 -0.01064 0.05427
F21 -0.00328 0.00032 -0.00415
F22 0.00595 0.00474 -0.00059
F23 -0.00682 0.00595 -0.00139
F24 0.00382 -0.00028 0.00094
F25 -0.00348 0.00176 -0.00059
F26 0.00106 0.00367 0.00265
F27 -0.00077 -0.00230 0.00414
F28 0.00409 0.00280 0.00403
F29 0.00288 -0.00124 -0.00234
F30 -0.00710 0.00178 0.01105
F31 -0.00056 -0.00063 0.00016
F32 -0.00167 -0.00524 0.00270
Si1 0.00086 0.01631 -0.01379
Si2 -0.00122 0.00444 -0.00689
Sc1 -0.01624 0.05141 0.07892
Sc2 0.03724 -0.01715 0.04718
Sc3 -0.00231 -0.00270 0.00566
As1 -0.00565 0.00011 0.00815
As2 0.00389 -0.00060 -0.01318
As3 -0.00023 -0.00586 -0.00066

F13 moved by -0.00466 -0.00215 -0.01409
F1 0.00092 0.00583 -0.00189
F2 0.00191 0.00847 -0.00752
F3 -0.00083 -0.00028 -0.00044
F4 -0.00147 0.00008 0.00208
F5 0.00060 -0.00056 -0.00013
F6 0.00092 0.00337 0.00125
F7 -0.00770 -0.00281 0.00211
F8 0.00061 -0.00076 0.00275
F9 -0.00138 0.00007 -0.00116
F10 0.00142 -0.00242 -0.01032
F11 -0.00190 -0.00030 0.00245
F12 0.00300 0.00276 -0.00008
F13 0.03148 0.02839 0.17768
F14 -0.00407 0.00508 -0.00486
F15 -0.00035 0.00283 -0.00023
F16 0.00064 0.01124 -0.00018
F17 -0.00427 0.00260 -0.00123
F18 -0.00105 -0.00663 0.00274
F19 -0.00063 -0.00016 0.00035
F20 -0.01364 0.01002 -0.05277
F21 0.00380 -0.00081 0.00429
F22 -0.00636 -0.00476 0.00053
F23 0.00598 -0.01000 -0.00131
F24 0.00595 -0.00250 0.00043
F25 -0.00368 0.00090 -0.00073
F26 0.00160 0.00347 0.00217
F27 -0.00003 -0.00222 0.00230
F28 0.00376 0.00304 0.00028
F29 0.00486 -0.00204 -0.00678
F30 0.00337 -0.00020 -0.00734
F31 -0.00087 -0.00090 -0.00446
F32 -0.00072 -0.00596 0.00016
Si1 0.00189 -0.01969 0.01129
Si2 0.00028 0.00322 0.00934
Sc1 0.01327 -0.05272 -0.07325
Sc2 -0.03626 0.01775 -0.04618
Sc3 0.00247 0.00193 -0.00620
As1 0.00370 -0.00074 -0.00412
As2 -0.00562 0.00253 0.00761
As3 -0.00171 0.00290 0.00135

F14 moved by 0.01500 -0.00001 -0.00002
F1 0.00039 0.00549 -0.00069
F2 0.03030 0.01129 0.00421
F3 -0.00049 -0.00030 -0.00080
F4 0.00044 -0.00011 -0.00055
F5 0.00070 -0.00050 0.00057
F6 -0.00013 0.00009 0.00025
F7 0.00056 0.00026 0.00019
F8 0.00178 0.00172 -0.00201
F9 0.00080 -0.00046 -0.00124
F10 0.00223 0.00077 -0.00598
F11 -0.00026 0.00067 -0.00010
F12 0.00049 0.00072 -0.00130
F13 0.00073 -0.00229 0.00414
F14 -0.44151 -0.27267 -0.02882
F15 0.00039 0.01167 -0.00097
F16 0.00188 0.00946 0.00602
F17 -0.00450 0.00332 0.00033
F18 -0.00094 -0.00653 0.00584
F19 0.00002 0.00310 -0.00022
F20 0.00047 -0.00017 0.00016
F21 -0.00027 -0.00086 -0.00170
F22 0.00043 0.00001 0.00055
F23 -0.00013 -0.00338 -0.00220
F24 0.00520 -0.00115 0.00059
F25 -0.00061 -0.00291 -0.00076
F26 0.00283 0.00373 0.00250
F27 0.00001 -0.00306 0.00361
F28 0.00408 0.00352 0.00264
F29 0.00462 -0.00221 -0.00668
F30 -0.00194 0.00077 0.00189
F31 -0.00028 -0.00102 -0.00258
F32 -0.00105 -0.00564 0.00123
Si1 0.40426 0.24432 0.02236
Si2 0.00008 -0.00024 -0.00200
Sc1 0.00312 -0.00182 -0.00098
Sc2 -0.00202 0.00261 -0.00065
Sc3 -0.00258 0.00001 0.00059
As1 -0.00084 -0.00171 0.00252
As2 -0.00192 0.00189 -0.00072
As3 -0.00642 0.00162 0.00073

F14 moved by -0.01500 0.00001 0.00002
F1 0.00023 0.00606 -0.00042
F2 -0.03443 -0.00602 0.00088
F3 -0.00057 -0.00049 -0.00093
F4 0.00029 -0.00056 0.00032
F5 0.00080 -0.00044 0.00161
F6 -0.00025 0.00058 0.00029
F7 -0.00123 -0.00006 -0.00018
F8 -0.00072 0.00093 -0.00100
F9 0.00036 -0.00047 -0.00106
F10 0.00070 -0.00505 -0.01036
F11 0.00013 -0.00006 -0.00036
F12 0.00075 0.00034 -0.00090
F13 0.00031 0.00095 -0.00384
F14 0.41429 0.25052 0.03135
F15 -0.00110 -0.01052 0.00404
F16 -0.00110 -0.00941 -0.01164
F17 -0.00359 0.00140 0.00004
F18 -0.00077 -0.00724 0.00433
F19 0.00022 0.00223 -0.00052
F20 0.00013 0.00007 -0.00100
F21 0.00086 0.00037 0.00187
F22 -0.00091 -0.00007 -0.00061
F23 -0.00078 -0.00067 -0.00062
F24 0.00452 -0.00160 0.00077
F25 -0.00651 0.00559 -0.00056
F26 -0.00018 0.00344 0.00231
F27 -0.00082 -0.00145 0.00283
F28 0.00378 0.00231 0.00166
F29 0.00308 -0.00105 -0.00241
F30 -0.00180 0.00083 0.00181
F31 -0.00117 -0.00050 -0.00174
F32 -0.00134 -0.00556 0.00164
Si1 -0.37590 -0.22469 -0.02257
Si2 -0.00104 0.00793 0.00449
Sc1 -0.00388 -0.00309 0.00391
Sc2 0.00110 -0.00030 0.00109
Sc3 0.00271 -0.00084 -0.00119
As1 -0.00106 0.00120 0.00146
As2 0.00024 0.00003 -0.00491
As3 0.00454 -0.00464 0.00005

F14 moved by 0.00457 0.01429 0.00002
F1 0.00030 0.00585 -0.00042
F2 -0.00087 -0.00384 0.00304
F3 -0.00050 -0.00018 -0.00086
F4 0.00035 0.00013 -0.00041
F5 0.00086 -0.00060 0.00150
F6 -0.00011 0.00071 0.00030
F7 -0.00011 -0.00040 -0.00019
F8 0.00072 0.00134 -0.00112
F9 0.00058 -0.00029 -0.00126
F10 0.00315 0.00215 -0.00526
F11 -0.00008 0.00093 -0.00015
F12 0.00069 0.00088 -0.00138
F13 -0.00160 -0.00213 -0.00242
F14 -0.39438 -0.30650 -0.02624
F15 0.02057 0.01938 -0.00756
F16 0.01637 0.00912 0.01462
F17 -0.00429 0.00401 0.00016
F18 -0.00082 -0.00632 0.00585
F19 0.00008 0.00338 -0.00006
F20 0.00038 -0.00021 -0.00070
F21 -0.00035 -0.00104 -0.00011
F22 0.00036 -0.00034 0.00094
F23 -0.00071 -0.00068 -0.00053
F24 0.00488 0.00007 0.00073
F25 -0.00811 0.00516 -0.00071
F26 0.00150 0.00369 0.00230
F27 -0.00076 -0.00126 0.00264
F28 0.00421 0.00409 0.00253
F29 0.00327 -0.00224 -0.00416
F30 -0.00198 0.00074 0.00214
F31 -0.00053 -0.00095 -0.00200
F32 -0.00132 -0.00623 0.00155
Si1 0.35809 0.27756 0.02114
Si2 -0.00070 -0.00278 -0.00228
Sc1 0.00138 0.00195 -0.00115
Sc2 0.00000 0.00027 0.00065
Sc3 -0.00140 0.00062 -0.00093
As1 -0.00109 -0.00275 0.00247
As2 -0.00055 0.00205 -0.00368
As3 0.00243 -0.00529 0.00097

F14 moved by -0.00457 -0.01429 -0.00002
F1 0.00033 0.00571 -0.00068
F2 -0.00487 0.00867 0.00202
F3 -0.00055 -0.00060 -0.00086
F4 0.00037 -0.00079 0.00018
F5 0.00064 -0.00034 0.00067
F6 -0.00027 -0.00004 0.00024
F7 -0.00056 0.00061 0.00018
F8 0.00035 0.00129 -0.00189
F9 0.00059 -0.00063 -0.00104
F10 -0.00030 -0.00648 -0.01114
F11 -0.00006 -0.00031 -0.00030
F12 0.00055 0.00019 -0.00082
F13 0.00266 0.00080 0.00268
F14 0.36502 0.29271 0.02910
F15 -0.02039 -0.01767 0.01021
F16 -0.01501 -0.00897 -0.01979
F17 -0.00379 0.00072 0.00019
F18 -0.00089 -0.00744 0.00431
F19 0.00015 0.00195 -0.00068
F20 0.00022 0.00011 -0.00015
F21 0.00092 0.00055 0.00025
F22 -0.00081 0.00028 -0.00099
F23 -0.00019 -0.00337 -0.00228
F24 0.00490 -0.00286 0.00064
F25 0.00092 -0.00246 -0.00061
F26 0.00117 0.00343 0.00250
F27 -0.00004 -0.00326 0.00380
F28 0.00364 0.00175 0.00176
F29 0.00444 -0.00103 -0.00491
F30 -0.00176 0.00086 0.00156
F31 -0.00091 -0.00056 -0.00229
F32 -0.00107 -0.00498 0.00132
Si1 -0.32732 -0.26655 -0.02159
Si2 -0.00022 0.01044 0.00484
Sc1 -0.00211 -0.00685 0.00405
Sc2 -0.00094 0.00202 -0.00019
Sc3 0.00149 -0.00142 0.00037
As1 -0.00079 0.00223 0.00150
As2 -0.00116 -0.00013 -0.00198
As3 -0.00442 0.00244 -0.00018

F14 moved by 0.00466 0.00215 0.01409
F1 -0.00014 0.00645 0.00044
F2 0.00415 0.00381 -0.00667
F3 -0.00026 -0.00043 0.00014
F4 0.00028 -0.00017 -0.00010
F5 0.00143 -0.00065 0.00410
F6 -0.00023 0.00011 0.00061
F7 0.00016 0.00014 0.00021
F8 0.00121 0.00218 -0.00318
F9 0.00062 -0.00041 -0.00053
F10 0.00275 0.00032 -0.00676
F11 -0.00033 0.00064 0.00037
F12 0.00017 0.00005 -0.00059
F13 0.00501 -0.00433 0.00701
F14 -0.20101 -0.13356 -0.05618
F15 -0.00926 -0.00977 -0.00379
F16 0.02129 0.02233 0.01022
F17 -0.00436 0.00275 0.00071
F18 -0.00064 -0.00653 0.00613
F19 0.00008 0.00357 0.00038
F20 0.00073 -0.00045 0.00129
F21 -0.00171 0.00030 0.00170
F22 0.00096 0.00018 0.00133
F23 -0.00060 -0.00308 -0.00309
F24 0.00466 -0.00116 -0.00027
F25 -0.00407 0.00135 -0.00209
F26 0.00149 0.00305 0.00137
F27 -0.00035 -0.00197 0.00230
F28 0.00430 0.00318 0.00294
F29 0.00027 -0.00088 -0.00042
F30 -0.00326 0.00120 0.00463
F31 -0.00109 -0.00070 -0.00169
F32 -0.00185 -0.00604 0.00252
Si1 0.18109 0.11844 0.05578
Si2 -0.00122 0.00137 -0.00251
Sc1 0.00105 -0.00193 -0.00854
Sc2 -0.00288 0.00363 -0.00096
Sc3 -0.00023 -0.00083 -0.00243
As1 -0.00043 -0.00119 -0.00082
As2 0.00325 -0.00003 -0.00992
As3 -0.00114 -0.00092 0.00633

F14 moved by -0.00466 -0.00215 -0.01409
F1 0.00077 0.00509 -0.00155
F2 -0.00969 0.00113 0.01158
F3 -0.00080 -0.00036 -0.00187
F4 0.00045 -0.00049 -0.00014
F5 0.00006 -0.00029 -0.00194
F6 -0.00015 0.00055 -0.00008
F7 -0.00083 0.00007 -0.00022
F8 -0.00013 0.00046 0.00016
F9 0.00054 -0.00052 -0.00176
F10 0.00014 -0.00462 -0.00957
F11 0.00019 -0.00003 -0.00083
F12 0.00107 0.00101 -0.00162
F13 -0.00382 0.00289 -0.00656
F14 0.19644 0.13139 0.06372
F15 0.00860 0.01076 0.00690
F16 -0.01973 -0.02156 -0.01543
F17 -0.00372 0.00196 -0.00034
F18 -0.00108 -0.00726 0.00405
F19 0.00016 0.00177 -0.00112
F20 -0.00012 0.00035 -0.00212
F21 0.00226 -0.00078 -0.00153
F22 -0.00142 -0.00024 -0.00139
F23 -0.00030 -0.00098 0.00025
F24 0.00508 -0.00160 0.00163
F25 -0.00305 0.00126 0.00076
F26 0.00116 0.00409 0.00343
F27 -0.00045 -0.00255 0.00413
F28 0.00356 0.00265 0.00137
F29 0.00751 -0.00240 -0.00874
F30 -0.00048 0.00040 -0.00093
F31 -0.00034 -0.00082 -0.00260
F32 -0.00053 -0.00515 0.00034
Si1 -0.17497 -0.11892 -0.06134
Si2 0.00030 0.00636 0.00499
Sc1 -0.00177 -0.00296 0.01140
Sc2 0.00192 -0.00131 0.00143
Sc3 0.00034 0.00002 0.00189
As1 -0.00145 0.00066 0.00481
As2 -0.00500 0.00195 0.00429
As3 -0.00079 -0.00200 -0.00553

F15 moved by 0.01500 -0.00001 -0.00002
F1 0.00026 0.00572 -0.00063
F2 -0.00084 -0.02053 0.01576
F3 -0.00046 -0.00040 -0.00078
F4 0.00038 -0.00035 -0.00029
F5 0.00064 -0.00050 0.00091
F6 -0.00014 0.00036 0.00030
F7 -0.00016 0.00006 0.00030
F8 0.00207 0.00180 -0.00157
F9 0.00071 -0.00051 -0.00123
F10 0.00119 -0.00213 -0.00762
F11 -0.00019 0.00038 -0.00015
F12 0.00060 0.00055 -0.00115
F13 -0.00018 -0.00065 0.00049
F14 0.00033 0.02152 -0.01045
F15 -0.05343 -0.00081 0.00537
F16 -0.00839 -0.00028 -0.00209
F17 -0.00438 0.00462 -0.00133
F18 -0.00112 -0.00671 0.00527
F19 0.00011 0.00273 -0.00039
F20 0.00027 -0.00005 -0.00031
F21 0.00030 -0.00033 -0.00030
F22 -0.00033 -0.00001 -0.00001
F23 0.00042 -0.00331 -0.00181
F24 0.00873 0.00165 0.00218
F25 0.00746 -0.00265 -0.00311
F26 0.00586 0.00513 0.00362
F27 0.00070 -0.00255 0.00346
F28 0.00362 0.00214 0.00283
F29 0.00274 -0.00219 -0.00504
F30 -0.00168 0.00068 0.00150
F31 -0.00075 -0.00102 -0.00265
F32 -0.00128 -0.00588 0.00115
Si1 0.04998 0.00074 -0.00197
Si2 0.00208 0.00344 0.00013
Sc1 0.00014 -0.00244 0.00160
Sc2 -0.00054 0.00170 -0.00029
Sc3 -0.00067 -0.00051 -0.00056
As1 -0.00096 -0.00040 0.00216
As2 -0.00033 0.00218 -0.00100
As3 -0.01284 -0.00118 -0.00233

F15 moved by -0.01500 0.00001 0.00002
F1 0.00037 0.00584 -0.00048
F2 -0.00455 0.02515 -0.01056
F3 -0.00060 -0.00039 -0.00095
F4 0.00035 -0.00031 0.00006
F5 0.00086 -0.00044 0.00125
F6 -0.00024 0.00031 0.00024
F7 -0.00051 0.00014 -0.00030
F8 -0.00102 0.00081 -0.00140
F9 0.00046 -0.00042 -0.00108
F10 0.00175 -0.00208 -0.00868
F11 0.00006 0.00024 -0.00031
F12 0.00063 0.00052 -0.00106
F13 0.00125 -0.00068 -0.00020
F14 -0.00114 -0.02104 0.01552
F15 0.05299 -0.00111 0.00067
F16 0.00936 0.00037 -0.00375
F17 -0.00370 0.00015 0.00167
F18 -0.00059 -0.00705 0.00490
F19 0.00012 0.00260 -0.00036
F20 0.00033 -0.00004 -0.00053
F21 0.00028 -0.00017 0.00045
F22 -0.00015 -0.00005 -0.00006
F23 -0.00132 -0.00072 -0.00098
F24 0.00108 -0.00432 -0.00077
F25 -0.01488 0.00541 0.00195
F26 -0.00308 0.00203 0.00120
F27 -0.00150 -0.00195 0.00296
F28 0.00423 0.00372 0.00146
F29 0.00497 -0.00105 -0.00402
F30 -0.00206 0.00092 0.00219
F31 -0.00068 -0.00050 -0.00165
F32 -0.00110 -0.00533 0.00171
Si1 -0.04716 -0.00032 -0.00389
Si2 -0.00301 0.00413 0.00236
Sc1 -0.00090 -0.00250 0.00134
Sc2 -0.00041 0.00060 0.00074
Sc3 0.00079 -0.00029 -0.00001
As1 -0.00092 -0.00012 0.00185
As2 -0.00138 -0.00025 -0.00462
As3 0.01094 -0.00179 0.00308

F15 moved by 0.00457 0.01429 0.00002
F1 0.00008 0.00708 -0.00025
F2 -0.01350 0.01146 -0.00997
F3 -0.00071 -0.00032 -0.00130
F4 0.00032 -0.00015 -0.00012
F5 0.00064 -0.00053 0.00139
F6 -0.00015 0.00029 0.00018
F7 -0.00042 0.00012 -0.00063
F8 0.00039 -0.00024 0.00060
F9 0.00059 -0.00041 -0.00146
F10 0.00130 0.00254 -0.00848
F11 -0.00010 0.00041 -0.00025
F12 0.00087 0.00112 -0.00140
F13 -0.00004 -0.00005 -0.00199
F14 0.01015 0.02170 -0.01737
F15 -0.01705 -0.32223 0.25958
F16 -0.00221 -0.00670 -0.00247
F17 -0.00221 0.00752 -0.00414
F18 -0.00082 -0.00506 0.00426
F19 0.00004 0.00222 -0.00058
F20 0.00013 0.00026 -0.00132
F21 0.00073 -0.00065 -0.00057
F22 -0.00050 -0.00025 -0.00038
F23 0.00055 -0.00021 0.00054
F24 0.01147 0.00164 0.00308
F25 -0.00437 0.00059 0.00023
F26 0.00309 0.00290 0.00276
F27 0.00015 -0.00156 0.00313
F28 0.00306 0.00470 0.00043
F29 0.00122 0.00174 0.00103
F30 -0.00164 0.00071 0.00130
F31 -0.00128 -0.00059 -0.00175
F32 -0.00157 -0.00686 0.00158
Si1 0.01653 0.28817 -0.23140
Si2 0.00067 -0.00649 0.00618
Sc1 -0.00041 -0.00196 0.00475
Sc2 0.00027 -0.00101 0.00140
Sc3 -0.00034 0.00106 -0.00018
As1 -0.00090 -0.00073 0.00296
As2 0.00239 0.00123 -0.00558
As3 -0.00650 -0.00146 -0.00385

F15 moved by -0.00457 -0.01429 -0.00002
F1 0.00055 0.00449 -0.00086
F2 0.00833 -0.00643 0.01522
F3 -0.00035 -0.00047 -0.00043
F4 0.00041 -0.00051 -0.00011
F5 0.00085 -0.00041 0.00077
F6 -0.00023 0.00037 0.00036
F7 -0.00025 0.00008 0.00063
F8 0.00068 0.00286 -0.00360
F9 0.00058 -0.00052 -0.00084
F10 0.00162 -0.00662 -0.00786
F11 -0.00003 0.00020 -0.00021
F12 0.00037 -0.00006 -0.00081
F13 0.00112 -0.00128 0.00229
F14 -0.01141 -0.02159 0.02300
F15 0.01461 0.33702 -0.27529
F16 0.00321 0.00689 -0.00355
F17 -0.00578 -0.00265 0.00434
F18 -0.00089 -0.00868 0.00589
F19 0.00020 0.00310 -0.00017
F20 0.00047 -0.00036 0.00048
F21 -0.00015 0.00016 0.00072
F22 0.00002 0.00020 0.00031
F23 -0.00143 -0.00384 -0.00334
F24 -0.00152 -0.00431 -0.00163
F25 -0.00271 0.00201 -0.00158
F26 -0.00041 0.00421 0.00204
F27 -0.00094 -0.00297 0.00331
F28 0.00477 0.00117 0.00383
F29 0.00653 -0.00508 -0.01022
F30 -0.00210 0.00089 0.00240
F31 -0.00017 -0.00092 -0.00255
F32 -0.00082 -0.00435 0.00129
Si1 -0.01191 -0.30457 0.24727
Si2 -0.00158 0.01401 -0.00359
Sc1 -0.00035 -0.00300 -0.00180
Sc2 -0.00122 0.00332 -0.00095
Sc3 0.00046 -0.00187 -0.00038
As1 -0.00098 0.00023 0.00104
As2 -0.00411 0.00065 -0.00007
As3 0.00449 -0.00138 0.00461

F15 moved by 0.00466 0.00215 0.01409
F1 -0.00036 0.00649 0.00045
F2 -0.00157 -0.01109 0.00102
F3 -0.00017 -0.00040 0.00047
F4 0.00034 -0.00016 0.00045
F5 0.00167 -0.00060 0.00454
F6 -0.00016 0.00035 0.00097
F7 -0.00008 -0.00011 0.00063
F8 0.00142 0.00188 -0.00201
F9 0.00051 -0.00035 -0.00026
F10 0.00159 -0.00350 -0.00936
F11 -0.00041 0.00074 0.00070
F12 0.00032 0.00024 -0.00045
F13 0.00103 -0.00277 0.00173
F14 -0.00090 0.00143 -0.00746
F15 -0.01403 0.22048 -0.26098
F16 -0.00300 -0.01565 0.03433
F17 -0.00549 -0.00081 0.00186
F18 -0.00067 -0.00757 0.00565
F19 0.00006 0.00363 0.00066
F20 0.00054 -0.00050 0.00103
F21 -0.00142 -0.00024 0.00133
F22 0.00095 0.00007 0.00171
F23 -0.00020 -0.00239 -0.00185
F24 0.00836 0.00090 0.00043
F25 -0.00515 0.00184 -0.00215
F26 0.00202 0.00322 0.00080
F27 0.00020 -0.00192 0.00177
F28 0.00445 0.00070 0.00361
F29 0.00087 0.00356 0.00059
F30 -0.00346 0.00134 0.00476
F31 -0.00153 -0.00048 -0.00227
F32 -0.00187 -0.00496 0.00258
Si1 0.01783 -0.20110 0.23541
Si2 -0.00061 0.01061 0.00018
Sc1 0.00149 0.00054 -0.00857
Sc2 -0.00132 0.00247 -0.00227
Sc3 -0.00100 -0.00064 -0.00433
As1 -0.00063 -0.00163 -0.00249
As2 0.00445 -0.00211 -0.01003
As3 -0.00416 -0.00148 0.00674

F15 moved by -0.00466 -0.00215 -0.01409
F1 0.00099 0.00505 -0.00156
F2 -0.00391 0.01603 0.00384
F3 -0.00089 -0.00039 -0.00221
F4 0.00039 -0.00050 -0.00069
F5 -0.00019 -0.00034 -0.00239
F6 -0.00022 0.00033 -0.00044
F7 -0.00058 0.00031 -0.00064
F8 -0.00035 0.00077 -0.00104
F9 0.00065 -0.00058 -0.00205
F10 0.00135 -0.00070 -0.00691
F11 0.00028 -0.00012 -0.00116
F12 0.00091 0.00082 -0.00177
F13 0.00005 0.00139 -0.00145
F14 0.00019 -0.00036 0.01219
F15 0.01501 -0.20743 0.25755
F16 0.00382 0.01516 -0.03867
F17 -0.00256 0.00559 -0.00150
F18 -0.00104 -0.00619 0.00453
F19 0.00018 0.00172 -0.00141
F20 0.00007 0.00039 -0.00187
F21 0.00196 -0.00025 -0.00117
F22 -0.00140 -0.00013 -0.00177
F23 -0.00070 -0.00168 -0.00100
F24 0.00143 -0.00360 0.00094
F25 -0.00195 0.00078 0.00080
F26 0.00063 0.00391 0.00400
F27 -0.00101 -0.00261 0.00468
F28 0.00340 0.00521 0.00065
F29 0.00690 -0.00696 -0.00975
F30 -0.00028 0.00025 -0.00106
F31 0.00010 -0.00104 -0.00201
F32 -0.00051 -0.00625 0.00028
Si1 -0.01650 0.18650 -0.23218
Si2 -0.00033 -0.00309 0.00225
Sc1 -0.00222 -0.00540 0.01141
Sc2 0.00036 -0.00016 0.00277
Sc3 0.00111 -0.00017 0.00381
As1 -0.00125 0.00109 0.00652
As2 -0.00622 0.00406 0.00439
As3 0.00226 -0.00142 -0.00594

F16 moved by 0.01500 -0.00001 -0.00002
F1 0.00028 0.00572 -0.00068
F2 -0.00086 -0.01504 -0.01705
F3 -0.00072 -0.00037 -0.00090
F4 0.00038 -0.00048 -0.00025
F5 0.00109 -0.00053 0.00086
F6 0.00014 0.00016 0.00042
F7 0.00044 -0.00012 0.00062
F8 0.00595 0.00323 -0.00193
F9 0.00080 -0.00061 -0.00121
F10 0.00157 -0.00174 -0.00780
F11 -0.00064 0.00097 0.00049
F12 0.00065 0.00121 -0.00117
F13 -0.00344 -0.00269 0.00159
F14 0.00109 0.01620 0.02122
F15 -0.00913 0.00059 0.00088
F16 -0.06410 -0.00137 -0.00763
F17 -0.00420 0.00248 0.00021
F18 -0.00085 -0.00685 0.00526
F19 -0.00022 0.00172 -0.00114
F20 -0.00010 0.00025 -0.00024
F21 0.01202 0.00117 -0.00870
F22 0.00161 -0.00042 0.00537
F23 0.00013 -0.00257 -0.00174
F24 0.00581 -0.00061 0.00012
F25 0.00401 -0.00183 0.00128
F26 0.00264 0.00415 0.00255
F27 0.00032 -0.00297 0.00365
F28 0.00395 0.00299 0.00224
F29 0.00357 -0.00166 -0.00484
F30 -0.00164 0.00068 0.00112
F31 -0.00078 -0.00084 -0.00276
F32 -0.00121 -0.00560 0.00126
Si1 0.05138 0.00326 0.00375
Si2 -0.00037 0.00325 0.00057
Sc1 0.00790 -0.00347 0.00428
Sc2 -0.00095 0.00242 -0.00081
Sc3 -0.00749 0.00040 -0.00190
As1 0.00035 -0.00036 0.00185
As2 -0.00071 0.00112 -0.00113
As3 -0.00876 -0.00182 0.00226

F16 moved by -0.01500 0.00001 0.00002
F1 0.00035 0.00583 -0.00041
F2 -0.00454 0.01972 0.02186
F3 -0.00033 -0.00042 -0.00082
F4 0.00035 -0.00018 0.00002
F5 0.00041 -0.00041 0.00134
F6 -0.00052 0.00053 0.00012
F7 -0.00112 0.00030 -0.00062
F8 -0.00471 -0.00053 -0.00110
F9 0.00036 -0.00031 -0.00109
F10 0.00137 -0.00248 -0.00850
F11 0.00050 -0.00034 -0.00094
F12 0.00059 -0.00015 -0.00103
F13 0.00446 0.00148 -0.00139
F14 -0.00191 -0.01567 -0.01651
F15 0.00862 0.00059 0.00235
F16 0.06522 0.00018 -0.00087
F17 -0.00390 0.00224 0.00016
F18 -0.00086 -0.00692 0.00493
F19 0.00045 0.00363 0.00041
F20 0.00070 -0.00036 -0.00059
F21 -0.01181 -0.00174 0.00916
F22 -0.00207 0.00035 -0.00532
F23 -0.00104 -0.00147 -0.00108
F24 0.00394 -0.00214 0.00123
F25 -0.01132 0.00457 -0.00271
F26 0.00001 0.00298 0.00224
F27 -0.00113 -0.00154 0.00277
F28 0.00391 0.00285 0.00207
F29 0.00415 -0.00160 -0.00424
F30 -0.00210 0.00092 0.00260
F31 -0.00065 -0.00068 -0.00153
F32 -0.00117 -0.00560 0.00161
Si1 -0.04836 -0.00482 -0.00334
Si2 -0.00057 0.00442 0.00187
Sc1 -0.00864 -0.00135 -0.00142
Sc2 0.00003 -0.00012 0.00128
Sc3 0.00761 -0.00121 0.00129
As1 -0.00223 -0.00019 0.00211
As2 -0.00102 0.00080 -0.00456
As3 0.00685 -0.00115 -0.00139

F16 moved by 0.00457 0.01429 0.00002
F1 0.00036 0.00608 -0.00035
F2 -0.01128 0.00362 0.01476
F3 -0.00049 0.00001 -0.00029
F4 -0.00046 0.00065 0.00041
F5 0.00112 -0.00062 0.00173
F6 0.00007 0.00124 0.00038
F7 -0.00088 -0.00089 -0.00033
F8 0.00357 0.00163 -0.00122
F9 -0.00013 0.00014 -0.00103
F10 0.00161 -0.00120 -0.00798
F11 0.00013 0.00254 0.00156
F12 0.00120 0.00203 -0.00116
F13 -0.00540 0.02179 -0.01259
F14 0.00890 0.01129 0.02622
F15 -0.00330 -0.00611 -0.01305
F16 -0.02055 -0.15304 -0.15253
F17 -0.00414 0.00277 0.00007
F18 -0.00083 -0.00658 0.00517
F19 -0.00047 0.00388 0.00171
F20 -0.00003 -0.00007 -0.00161
F21 0.00581 -0.00163 -0.00360
F22 0.00071 -0.00193 0.00264
F23 -0.00015 -0.00002 0.00004
F24 0.00711 -0.00040 -0.00018
F25 -0.00523 0.00178 -0.00152
F26 0.00132 0.00276 0.00151
F27 -0.00003 -0.00146 0.00257
F28 0.00398 0.00326 0.00212
F29 0.00346 -0.00169 -0.00371
F30 -0.00153 0.00056 0.00148
F31 -0.00066 -0.00072 -0.00165
F32 -0.00128 -0.00607 0.00172
Si1 0.02040 0.11562 0.13766
Si2 -0.00046 0.00177 0.00117
Sc1 0.00151 0.00864 0.00354
Sc2 0.00435 -0.00321 0.00197
Sc3 -0.00367 0.00189 -0.00227
As1 -0.00007 -0.00552 -0.00145
As2 -0.00086 0.00121 -0.00469
As3 -0.00380 -0.00397 0.00274

F16 moved by -0.00457 -0.01429 -0.00002
F1 0.00026 0.00548 -0.00075
F2 0.00602 0.00150 -0.00977
F3 -0.00057 -0.00080 -0.00142
F4 0.00118 -0.00129 -0.00064
F5 0.00037 -0.00032 0.00045
F6 -0.00045 -0.00058 0.00016
F7 0.00021 0.00111 0.00032
F8 -0.00245 0.00100 -0.00180
F9 0.00129 -0.00106 -0.00126
F10 0.00132 -0.00303 -0.00833
F11 -0.00025 -0.00186 -0.00196
F12 0.00004 -0.00094 -0.00105
F13 0.00668 -0.02392 0.01326
F14 -0.01008 -0.01074 -0.02196
F15 0.00278 0.00723 0.01624
F16 0.02086 0.15366 0.15174
F17 -0.00395 0.00195 0.00030
F18 -0.00088 -0.00719 0.00501
F19 0.00069 0.00147 -0.00242
F20 0.00063 -0.00002 0.00079
F21 -0.00527 0.00116 0.00379
F22 -0.00119 0.00184 -0.00271
F23 -0.00075 -0.00404 -0.00287
F24 0.00269 -0.00234 0.00151
F25 -0.00189 0.00085 0.00019
F26 0.00134 0.00437 0.00328
F27 -0.00076 -0.00305 0.00385
F28 0.00388 0.00258 0.00218
F29 0.00427 -0.00157 -0.00538
F30 -0.00222 0.00104 0.00223
F31 -0.00077 -0.00080 -0.00264
F32 -0.00110 -0.00514 0.00115
Si1 -0.01687 -0.11837 -0.14518
Si2 -0.00047 0.00591 0.00129
Sc1 -0.00228 -0.01360 -0.00035
Sc2 -0.00532 0.00550 -0.00152
Sc3 0.00377 -0.00267 0.00170
As1 -0.00179 0.00494 0.00537
As2 -0.00086 0.00071 -0.00098
As3 0.00183 0.00106 -0.00189

F16 moved by 0.00466 0.00215 0.01409
F1 -0.00017 0.00609 0.00137
F2 -0.01247 0.01427 0.00854
F3 0.00010 0.00004 0.00108
F4 -0.00072 0.00058 -0.00117
F5 0.00222 -0.00079 0.00587
F6 0.00004 0.00113 0.00011
F7 0.00006 -0.00131 -0.00107
F8 0.00334 0.00440 -0.00846
F9 0.00002 0.00022 -0.00040
F10 0.00170 -0.00209 -0.00663
F11 0.00001 0.00240 0.00099
F12 -0.00037 -0.00041 -0.00062
F13 0.00230 -0.01403 -0.00281
F14 0.00962 0.02032 0.01883
F15 -0.00216 -0.00017 0.03480
F16 -0.02410 -0.16391 -0.37616
F17 -0.00434 0.00146 0.00173
F18 -0.00071 -0.00764 0.00709
F19 -0.00069 0.00811 0.00367
F20 0.00241 -0.00292 0.00055
F21 -0.00989 -0.00092 0.00192
F22 0.01073 -0.00030 0.01273
F23 -0.00075 -0.00446 -0.00638
F24 0.00382 -0.00133 -0.00111
F25 0.00208 -0.00139 -0.00160
F26 0.00098 0.00239 0.00098
F27 -0.00013 -0.00244 0.00264
F28 0.00449 0.00238 0.00393
F29 0.00183 -0.00048 -0.00058
F30 -0.00592 0.00210 0.00913
F31 -0.00055 -0.00058 0.00042
F32 -0.00184 -0.00535 0.00363
Si1 0.01990 0.13093 0.31545
Si2 -0.00115 0.00677 -0.00599
Sc1 0.00762 0.01208 -0.01941
Sc2 -0.00251 0.00423 0.00387
Sc3 -0.00493 -0.00131 0.00071
As1 0.00023 -0.00708 -0.00176
As2 0.00334 -0.00090 -0.01809
As3 -0.00354 -0.00005 0.01213

F16 moved by -0.00466 -0.00215 -0.01409
F1 0.00079 0.00546 -0.00246
F2 0.00712 -0.00921 -0.00325
F3 -0.00115 -0.00082 -0.00280
F4 0.00143 -0.00123 0.00090
F5 -0.00072 -0.00015 -0.00369
F6 -0.00042 -0.00045 0.00041
F7 -0.00073 0.00150 0.00105
F8 -0.00228 -0.00175 0.00537
F9 0.00114 -0.00114 -0.00190
F10 0.00123 -0.00213 -0.00966
F11 -0.00012 -0.00173 -0.00144
F12 0.00159 0.00145 -0.00159
F13 -0.00128 0.01281 0.00286
F14 -0.01067 -0.02005 -0.01421
F15 0.00181 0.00140 -0.03279
F16 0.02377 0.18001 0.40027
F17 -0.00375 0.00328 -0.00136
F18 -0.00100 -0.00614 0.00310
F19 0.00089 -0.00264 -0.00429
F20 -0.00176 0.00275 -0.00140
F21 0.01043 0.00044 -0.00190
F22 -0.01079 0.00023 -0.01230
F23 -0.00016 0.00038 0.00352
F24 0.00589 -0.00144 0.00248
F25 -0.00923 0.00404 0.00027
F26 0.00168 0.00475 0.00384
F27 -0.00067 -0.00210 0.00381
F28 0.00337 0.00347 0.00038
F29 0.00590 -0.00279 -0.00850
F30 0.00212 -0.00048 -0.00534
F31 -0.00088 -0.00095 -0.00469
F32 -0.00055 -0.00585 -0.00075
Si1 -0.01599 -0.14993 -0.34737
Si2 0.00022 0.00088 0.00839
Sc1 -0.00829 -0.01694 0.02263
Sc2 0.00157 -0.00190 -0.00330
Sc3 0.00491 0.00049 -0.00114
As1 -0.00211 0.00646 0.00580
As2 -0.00505 0.00283 0.01235
As3 0.00164 -0.00283 -0.01134

F17 moved by 0.01500 -0.00001 -0.00002
F1 0.00614 0.01139 -0.00272
F2 -0.00311 0.00271 0.00259
F3 0.00037 -0.00054 -0.00031
F4 0.00039 -0.00034 -0.00082
F5 -0.00021 -0.00011 -0.00030
F6 -0.00035 0.00053 0.00033
F7 -0.00049 0.00000 -0.00010
F8 0.00074 0.00086 -0.00049
F9 0.00153 -0.00087 -0.00245
F10 0.00855 -0.01438 -0.01773
F11 -0.00006 0.00034 -0.00009
F12 0.00107 0.00064 -0.00116
F13 0.00047 -0.00057 0.00041
F14 -0.00086 0.00030 0.00230
F15 -0.00059 0.00257 -0.00024
F16 0.00033 -0.00006 -0.00307
F17 -0.42289 0.23446 0.02854
F18 -0.00088 -0.01849 0.00740
F19 0.00043 0.00254 -0.00042
F20 -0.00021 0.00006 0.00100
F21 0.00060 -0.00037 0.00004
F22 -0.00054 -0.00016 0.00027
F23 0.00008 -0.00149 -0.00049
F24 0.00571 -0.00154 0.00368
F25 -0.00216 0.00109 -0.00027
F26 0.00294 0.00300 0.00429
F27 0.00224 -0.00216 0.00455
F28 0.03849 -0.00512 0.00717
F29 0.00359 -0.00088 -0.00426
F30 0.00044 0.00053 0.00045
F31 0.00161 -0.00127 -0.00078
F32 -0.00119 -0.00743 0.00146
Si1 0.00309 -0.00195 -0.00095
Si2 0.37102 -0.19990 -0.02210
Sc1 -0.00138 -0.00170 0.00069
Sc2 0.00075 0.00022 -0.00028
Sc3 0.00052 -0.00035 -0.00029
As1 -0.00367 0.00045 0.00294
As2 -0.00519 -0.00118 -0.00261
As3 -0.00738 -0.00080 -0.00622

F17 moved by -0.01500 0.00001 0.00002
F1 -0.00535 0.00035 0.00151
F2 -0.00231 0.00230 0.00247
F3 -0.00143 -0.00024 -0.00143
F4 0.00034 -0.00032 0.00058
F5 0.00169 -0.00082 0.00245
F6 -0.00003 0.00015 0.00021
F7 -0.00018 0.00020 0.00010
F8 0.00032 0.00178 -0.00251
F9 -0.00038 -0.00006 0.00014
F10 -0.00554 0.01037 0.00155
F11 -0.00007 0.00028 -0.00037
F12 0.00017 0.00043 -0.00105
F13 0.00061 -0.00079 -0.00010
F14 0.00005 0.00053 0.00264
F15 0.00010 -0.00141 0.00326
F16 0.00063 0.00005 -0.00255
F17 0.44228 -0.25185 -0.03061
F18 -0.00056 0.00463 0.00284
F19 -0.00019 0.00279 -0.00033
F20 0.00082 -0.00016 -0.00182
F21 -0.00004 -0.00013 0.00012
F22 0.00007 0.00010 -0.00032
F23 -0.00099 -0.00256 -0.00231
F24 0.00400 -0.00122 -0.00230
F25 -0.00497 0.00155 -0.00105
F26 -0.00026 0.00411 0.00057
F27 -0.00298 -0.00236 0.00195
F28 -0.03196 0.01122 -0.00312
F29 0.00412 -0.00237 -0.00483
F30 -0.00415 0.00107 0.00323
F31 -0.00303 -0.00024 -0.00351
F32 -0.00120 -0.00376 0.00141
Si1 -0.00027 -0.00112 -0.00157
Si2 -0.39868 0.22920 0.02716
Sc1 0.00062 -0.00321 0.00218
Sc2 -0.00170 0.00208 0.00071
Sc3 -0.00040 -0.00046 -0.00028
As1 0.00181 -0.00097 0.00109
As2 0.00348 0.00299 -0.00302
As3 0.00548 -0.00211 0.00688

F17 moved by 0.00457 0.01429 0.00002
F1 0.00458 0.00815 -0.00250
F2 -0.00299 0.00345 0.00227
F3 -0.00040 -0.00041 -0.00045
F4 0.00041 -0.00037 0.00012
F5 0.00117 0.00021 0.00072
F6 -0.00015 0.00054 0.00049
F7 -0.00035 0.00000 -0.00009
F8 0.00059 0.00142 -0.00200
F9 0.00043 -0.00057 -0.00073
F10 -0.01059 -0.00596 -0.00270
F11 -0.00008 0.00029 -0.00009
F12 0.00044 0.00011 -0.00104
F13 0.00060 -0.00072 -0.00002
F14 0.00037 0.00172 0.00231
F15 0.00173 0.00552 -0.00356
F16 0.00055 0.00035 -0.00389
F17 0.09595 -0.12251 -0.00403
F18 -0.02497 0.01263 -0.00427
F19 0.00014 0.00301 -0.00026
F20 0.00031 -0.00087 -0.00087
F21 0.00030 -0.00016 -0.00009
F22 -0.00018 0.00011 -0.00053
F23 -0.00052 -0.00226 -0.00152
F24 0.00487 -0.00218 0.00069
F25 -0.00349 0.00099 -0.00083
F26 0.00060 0.00332 0.00139
F27 -0.00016 -0.00300 0.00354
F28 0.02207 -0.00917 0.00524
F29 0.00520 -0.00024 -0.00520
F30 -0.00240 0.00149 0.00146
F31 -0.00131 -0.00006 -0.00246
F32 -0.00108 -0.00173 0.00154
Si1 0.00070 -0.00610 0.00165
Si2 -0.08749 0.11914 0.01044
Sc1 0.00007 -0.00241 0.00303
Sc2 -0.00066 0.00198 -0.00003
Sc3 -0.00027 -0.00123 0.00075
As1 -0.00077 -0.00003 0.00078
As2 -0.00300 -0.00540 -0.00110
As3 -0.00032 0.00097 0.00180

F17 moved by -0.00457 -0.01429 -0.00002
F1 -0.00382 0.00344 0.00133
F2 -0.00242 0.00155 0.00280
F3 -0.00065 -0.00037 -0.00128
F4 0.00033 -0.00029 -0.00036
F5 0.00031 -0.00116 0.00144
F6 -0.00023 0.00013 0.00005
F7 -0.00032 0.00020 0.00009
F8 0.00048 0.00123 -0.00101
F9 0.00073 -0.00036 -0.00156
F10 0.01353 0.00155 -0.01360
F11 -0.00005 0.00033 -0.00036
F12 0.00079 0.00095 -0.00117
F13 0.00048 -0.00064 0.00033
F14 -0.00119 -0.00091 0.00263
F15 -0.00231 -0.00450 0.00675
F16 0.00042 -0.00037 -0.00170
F17 -0.10315 0.12922 0.00472
F18 0.02270 -0.02597 0.01413
F19 0.00010 0.00233 -0.00048
F20 0.00029 0.00077 0.00005
F21 0.00026 -0.00033 0.00025
F22 -0.00028 -0.00017 0.00047
F23 -0.00039 -0.00179 -0.00131
F24 0.00486 -0.00058 0.00066
F25 -0.00365 0.00166 -0.00050
F26 0.00208 0.00383 0.00343
F27 -0.00063 -0.00151 0.00289
F28 -0.01418 0.01508 -0.00099
F29 0.00254 -0.00303 -0.00391
F30 -0.00133 0.00010 0.00223
F31 -0.00010 -0.00148 -0.00182
F32 -0.00128 -0.00956 0.00130
Si1 0.00211 0.00310 -0.00424
Si2 0.08611 -0.11365 -0.00798
Sc1 -0.00083 -0.00249 -0.00016
Sc2 -0.00029 0.00032 0.00049
Sc3 0.00039 0.00042 -0.00130
As1 -0.00112 -0.00050 0.00321
As2 0.00124 0.00739 -0.00453
As3 -0.00160 -0.00394 -0.00102

F17 moved by 0.00466 0.00215 0.01409
F1 0.00026 0.00513 -0.00145
F2 -0.00256 0.00236 0.00284
F3 -0.00039 -0.00034 -0.00011
F4 0.00054 -0.00028 0.00126
F5 0.00074 -0.00052 0.00139
F6 -0.00011 0.00075 0.00118
F7 -0.00047 -0.00016 0.00073
F8 0.00077 -0.00008 0.00114
F9 -0.00056 0.00001 0.00048
F10 -0.02066 0.01028 -0.00365
F11 -0.00039 0.00046 0.00061
F12 0.00045 0.00036 -0.00055
F13 0.00067 -0.00061 0.00155
F14 -0.00027 0.00052 0.00289
F15 -0.00145 -0.00189 0.00299
F16 0.00048 -0.00009 -0.00148
F17 -0.07733 0.03544 -0.04441
F18 0.00532 -0.02229 -0.00166
F19 0.00008 0.00304 0.00018
F20 0.00049 -0.00045 0.00181
F21 0.00056 -0.00037 0.00077
F22 -0.00051 -0.00021 0.00066
F23 0.00051 -0.00063 0.00116
F24 0.00858 -0.00259 0.00607
F25 -0.00347 0.00118 -0.00021
F26 0.00243 0.00249 0.00289
F27 0.00127 -0.00238 0.00366
F28 0.02667 -0.00228 -0.00512
F29 0.00444 -0.00143 -0.00591
F30 -0.00156 0.00075 0.00198
F31 -0.00070 -0.00083 -0.00325
F32 -0.00113 -0.00413 0.00103
Si1 0.00110 -0.00064 -0.00332
Si2 0.06659 -0.01978 0.05036
Sc1 -0.00107 -0.00153 -0.00186
Sc2 -0.00031 0.00033 -0.00521
Sc3 0.00006 -0.00013 -0.00367
As1 0.00024 -0.00105 -0.00224
As2 -0.00223 0.00050 0.00089
As3 -0.00714 0.00107 -0.00443

F17 moved by -0.00466 -0.00215 -0.01409
F1 0.00035 0.00641 0.00036
F2 -0.00285 0.00264 0.00223
F3 -0.00066 -0.00045 -0.00161
F4 0.00019 -0.00038 -0.00150
F5 0.00075 -0.00042 0.00079
F6 -0.00028 -0.00009 -0.00064
F7 -0.00020 0.00037 -0.00073
F8 0.00030 0.00270 -0.00413
F9 0.00175 -0.00095 -0.00281
F10 0.02335 -0.01439 -0.01260
F11 0.00025 0.00015 -0.00106
F12 0.00079 0.00070 -0.00166
F13 0.00041 -0.00074 -0.00125
F14 -0.00054 0.00030 0.00205
F15 0.00093 0.00301 0.00004
F16 0.00049 0.00008 -0.00413
F17 0.06633 -0.02907 0.04340
F18 -0.00692 0.00858 0.01200
F19 0.00016 0.00229 -0.00092
F20 0.00010 0.00036 -0.00264
F21 0.00000 -0.00012 -0.00061
F22 0.00004 0.00015 -0.00071
F23 -0.00140 -0.00341 -0.00396
F24 0.00125 -0.00019 -0.00447
F25 -0.00367 0.00146 -0.00112
F26 0.00025 0.00463 0.00193
F27 -0.00202 -0.00214 0.00279
F28 -0.01910 0.00811 0.00963
F29 0.00328 -0.00184 -0.00319
F30 -0.00217 0.00084 0.00173
F31 -0.00071 -0.00069 -0.00104
F32 -0.00125 -0.00711 0.00184
Si1 0.00172 -0.00240 0.00078
Si2 -0.06427 0.02569 -0.04719
Sc1 0.00032 -0.00339 0.00471
Sc2 -0.00064 0.00197 0.00567
Sc3 0.00006 -0.00067 0.00309
As1 -0.00214 0.00053 0.00623
As2 0.00048 0.00144 -0.00654
As3 0.00515 -0.00397 0.00520

F18 moved by 0.01500 -0.00001 -0.00002
F1 0.00274 0.00632 -0.00051
F2 -0.00251 0.00247 0.00269
F3 -0.00009 -0.00045 -0.00046
F4 0.00042 -0.00037 -0.00037
F5 0.00244 0.00019 -0.00023
F6 -0.00020 0.00064 0.00017
F7 -0.00045 -0.00011 -0.00021
F8 0.00063 0.00139 -0.00167
F9 0.00121 -0.00076 -0.00155
F10 -0.00720 0.00198 -0.01522
F11 -0.00012 0.00036 -0.00009
F12 0.00091 0.00064 -0.00104
F13 0.00046 -0.00058 0.00037
F14 -0.00049 0.00047 0.00272
F15 -0.00051 0.00069 0.00178
F16 0.00048 0.00002 -0.00266
F17 -0.00422 -0.02275 0.01060
F18 -0.06833 -0.05728 0.03606
F19 0.00024 0.00252 -0.00030
F20 -0.00098 0.00063 0.00114
F21 0.00075 -0.00037 0.00012
F22 -0.00080 -0.00013 -0.00022
F23 -0.00033 -0.00198 -0.00144
F24 0.00522 -0.00143 0.00093
F25 -0.00336 0.00138 -0.00075
F26 0.00166 0.00356 0.00255
F27 0.00018 -0.00215 0.00304
F28 0.00706 0.02819 -0.00462
F29 0.01469 0.00236 -0.00345
F30 0.00302 -0.00054 0.00438
F31 0.00932 -0.00386 -0.00202
F32 0.00010 -0.00616 0.00135
Si1 0.00131 -0.00193 -0.00230
Si2 0.05732 0.04852 -0.02934
Sc1 0.00029 -0.00216 -0.00061
Sc2 0.00024 0.00111 0.00051
Sc3 -0.00008 -0.00093 0.00136
As1 -0.00241 0.00011 0.00193
As2 -0.01596 0.00202 -0.00294
As3 -0.00271 -0.00163 0.00026

F18 moved by -0.01500 0.00001 0.00002
F1 -0.00208 0.00521 -0.00059
F2 -0.00290 0.00253 0.00238
F3 -0.00096 -0.00033 -0.00127
F4 0.00031 -0.00029 0.00012
F5 -0.00092 -0.00110 0.00236
F6 -0.00018 0.00004 0.00037
F7 -0.00022 0.00031 0.00021
F8 0.00044 0.00126 -0.00136
F9 -0.00005 -0.00017 -0.00075
F10 0.01025 -0.00608 -0.00120
F11 -0.00001 0.00026 -0.00037
F12 0.00033 0.00041 -0.00118
F13 0.00062 -0.00078 -0.00007
F14 -0.00032 0.00035 0.00222
F15 0.00001 0.00046 0.00125
F16 0.00048 -0.00003 -0.00296
F17 -0.00390 0.02720 -0.01018
F18 0.06529 0.04091 -0.02402
F19 0.00000 0.00282 -0.00045
F20 0.00160 -0.00073 -0.00195
F21 -0.00019 -0.00012 0.00003
F22 0.00034 0.00007 0.00015
F23 -0.00057 -0.00208 -0.00139
F24 0.00451 -0.00133 0.00043
F25 -0.00379 0.00127 -0.00059
F26 0.00099 0.00358 0.00226
F27 -0.00099 -0.00237 0.00339
F28 0.00078 -0.02280 0.00896
F29 -0.00664 -0.00544 -0.00554
F30 -0.00690 0.00219 -0.00080
F31 -0.01100 0.00244 -0.00217
F32 -0.00247 -0.00502 0.00151
Si1 0.00151 -0.00112 -0.00026
Si2 -0.05694 -0.03801 0.02982
Sc1 -0.00104 -0.00273 0.00352
Sc2 -0.00119 0.00120 -0.00005
Sc3 0.00020 0.00011 -0.00187
As1 0.00053 -0.00064 0.00208
As2 0.01419 -0.00011 -0.00264
As3 0.00081 -0.00131 0.00056

F18 moved by 0.00457 0.01429 0.00002
F1 0.00092 0.00315 -0.00059
F2 -0.00270 0.00293 0.00261
F3 -0.00023 -0.00011 -0.00037
F4 0.00021 -0.00025 -0.00043
F5 0.00250 0.00001 -0.00039
F6 -0.00003 0.00132 0.00005
F7 -0.00049 -0.00068 -0.00044
F8 0.00063 0.00222 -0.00316
F9 0.00045 -0.00044 -0.00098
F10 0.00001 -0.00482 -0.01601
F11 -0.00003 0.00046 -0.00030
F12 0.00044 -0.00007 -0.00111
F13 0.00080 -0.00127 -0.00003
F14 -0.00009 0.00088 0.00274
F15 -0.00016 0.00237 0.00058
F16 0.00052 0.00030 -0.00357
F17 -0.01497 0.01752 -0.01201
F18 -0.06674 -0.39482 0.22972
F19 0.00027 0.00374 -0.00048
F20 0.00074 -0.00112 0.00275
F21 0.00052 -0.00026 -0.00048
F22 -0.00030 -0.00001 -0.00186
F23 -0.00066 -0.00257 -0.00259
F24 0.00424 -0.00099 -0.00006
F25 -0.00335 0.00161 -0.00114
F26 0.00117 0.00427 0.00212
F27 -0.00011 -0.00202 0.00235
F28 0.01947 0.03075 -0.00924
F29 0.01316 0.00075 -0.00366
F30 -0.00320 0.00011 0.00135
F31 -0.00078 -0.00209 -0.00175
F32 -0.00053 -0.00367 0.00102
Si1 0.00075 -0.00455 -0.00085
Si2 0.05588 0.34873 -0.19818
Sc1 0.00079 -0.00007 0.00513
Sc2 -0.00016 0.00192 0.00056
Sc3 -0.00108 -0.00165 0.00415
As1 -0.00104 -0.00132 0.00179
As2 -0.00631 0.00312 -0.00148
As3 -0.00057 -0.00334 0.00420

F18 moved by -0.00457 -0.01429 -0.00002
F1 -0.00029 0.00838 -0.00052
F2 -0.00271 0.00206 0.00246
F3 -0.00084 -0.00067 -0.00138
F4 0.00052 -0.00041 0.00019
F5 -0.00097 -0.00096 0.00253
F6 -0.00034 -0.00063 0.00048
F7 -0.00018 0.00087 0.00044
F8 0.00044 0.00043 0.00014
F9 0.00070 -0.00048 -0.00132
F10 0.00303 0.00085 -0.00049
F11 -0.00011 0.00015 -0.00016
F12 0.00080 0.00113 -0.00111
F13 0.00028 -0.00009 0.00035
F14 -0.00071 -0.00006 0.00221
F15 -0.00033 -0.00122 0.00247
F16 0.00045 -0.00031 -0.00203
F17 0.00717 -0.01292 0.01264
F18 0.06723 0.40566 -0.24058
F19 -0.00004 0.00160 -0.00027
F20 -0.00013 0.00104 -0.00356
F21 0.00005 -0.00023 0.00064
F22 -0.00017 -0.00005 0.00177
F23 -0.00024 -0.00147 -0.00022
F24 0.00549 -0.00177 0.00143
F25 -0.00380 0.00104 -0.00019
F26 0.00149 0.00288 0.00269
F27 -0.00069 -0.00249 0.00409
F28 -0.01227 -0.02592 0.01396
F29 -0.00517 -0.00399 -0.00538
F30 -0.00050 0.00146 0.00237
F31 -0.00056 0.00053 -0.00254
F32 -0.00184 -0.00753 0.00184
Si1 0.00205 0.00152 -0.00173
Si2 -0.05906 -0.36486 0.22114
Sc1 -0.00154 -0.00478 -0.00227
Sc2 -0.00077 0.00037 -0.00014
Sc3 0.00118 0.00084 -0.00468
As1 -0.00081 0.00077 0.00223
As2 0.00446 -0.00111 -0.00414
As3 -0.00132 0.00039 -0.00341

F18 moved by 0.00466 0.00215 0.01409
F1 0.00080 0.00571 -0.00187
F2 -0.00241 0.00248 0.00312
F3 -0.00042 -0.00038 -0.00073
F4 0.00040 -0.00028 0.00091
F5 -0.00019 -0.00092 0.00019
F6 -0.00024 0.00077 0.00076
F7 -0.00079 -0.00009 0.00092
F8 0.00047 0.00030 0.00086
F9 0.00013 -0.00020 -0.00089
F10 -0.00859 -0.02294 0.01538
F11 -0.00012 0.00039 0.00034
F12 0.00109 0.00109 -0.00073
F13 0.00080 -0.00063 0.00243
F14 0.00033 0.00103 0.00330
F15 -0.00013 0.00002 0.00207
F16 0.00065 0.00007 -0.00095
F17 -0.00366 -0.01169 -0.00508
F18 0.00036 0.14504 -0.15361
F19 0.00013 0.00220 -0.00004
F20 0.00119 0.00449 0.00994
F21 0.00082 -0.00047 0.00102
F22 -0.00094 -0.00069 0.00155
F23 0.00000 -0.00073 0.00109
F24 0.00603 -0.00192 0.00139
F25 -0.00411 0.00132 -0.00011
F26 0.00149 0.00336 0.00266
F27 -0.00042 -0.00255 0.00356
F28 0.00797 0.01356 -0.01036
F29 0.01013 0.00048 -0.00624
F30 0.00419 -0.00090 0.00214
F31 -0.00091 -0.00098 -0.00435
F32 -0.00066 -0.00585 0.00004
Si1 -0.00018 -0.00192 -0.00471
Si2 -0.00432 -0.12920 0.14708
Sc1 -0.00348 -0.00060 -0.00520
Sc2 0.00184 -0.00169 -0.00576
Sc3 0.00130 0.00050 -0.00382
As1 -0.00127 -0.00060 -0.00025
As2 -0.00554 0.00302 0.00760
As3 -0.00178 -0.00058 -0.00368

F18 moved by -0.00466 -0.00215 -0.01409
F1 -0.00018 0.00582 0.00079
F2 -0.00300 0.00252 0.00194
F3 -0.00063 -0.00040 -0.00098
F4 0.00034 -0.00039 -0.00115
F5 0.00170 -0.00002 0.00201
F6 -0.00014 -0.00011 -0.00022
F7 0.00012 0.00030 -0.00093
F8 0.00060 0.00235 -0.00389
F9 0.00104 -0.00073 -0.00140
F10 0.01117 0.01819 -0.03100
F11 -0.00001 0.00023 -0.00079
F12 0.00014 -0.00004 -0.00147
F13 0.00028 -0.00072 -0.00215
F14 -0.00113 -0.00021 0.00163
F15 -0.00036 0.00113 0.00094
F16 0.00032 -0.00008 -0.00468
F17 -0.00450 0.01645 0.00522
F18 -0.00027 -0.15451 0.16412
F19 0.00011 0.00315 -0.00070
F20 -0.00063 -0.00481 -0.01114
F21 -0.00026 -0.00002 -0.00086
F22 0.00048 0.00064 -0.00164
F23 -0.00091 -0.00334 -0.00393
F24 0.00372 -0.00085 -0.00004
F25 -0.00305 0.00133 -0.00123
F26 0.00117 0.00377 0.00213
F27 -0.00038 -0.00197 0.00285
F28 -0.00004 -0.00751 0.01464
F29 -0.00227 -0.00369 -0.00285
F30 -0.00812 0.00255 0.00154
F31 -0.00046 -0.00056 0.00006
F32 -0.00172 -0.00534 0.00285
Si1 0.00298 -0.00113 0.00221
Si2 0.00198 0.13295 -0.14496
Sc1 0.00278 -0.00434 0.00812
Sc2 -0.00283 0.00404 0.00626
Sc3 -0.00121 -0.00133 0.00327
As1 -0.00062 0.00008 0.00421
As2 0.00382 -0.00108 -0.01338
As3 -0.00011 -0.00234 0.00455

F19 moved by 0.01500 -0.00001 -0.00002
F1 0.00042 0.00645 -0.00071
F2 -0.00266 0.00244 0.00244
F3 0.00713 0.02083 0.01336
F4 -0.00581 -0.00973 0.00789
F5 0.00154 -0.00010 0.00109
F6 0.00791 -0.00163 0.00172
F7 0.00046 -0.00060 -0.00004
F8 0.00125 0.00102 -0.00124
F9 0.00168 -0.01781 -0.00568
F10 0.00155 -0.00199 -0.00806
F11 0.02183 0.02222 -0.01267
F12 -0.00033 0.00640 -0.00161
F13 0.00088 0.00029 0.00069
F14 -0.00050 0.00041 0.00246
F15 -0.00025 0.00049 0.00146
F16 0.00015 -0.00050 -0.00346
F17 -0.00374 0.00229 0.00005
F18 -0.00074 -0.00676 0.00504
F19 -0.12677 -0.09060 -0.00302
F20 0.00091 0.00007 -0.00070
F21 0.00833 0.01269 0.00635
F22 0.01655 -0.01279 -0.00189
F23 0.00007 -0.00189 -0.00096
F24 0.00542 -0.00158 0.00039
F25 -0.00324 0.00122 -0.00041
F26 0.00146 0.00346 0.00241
F27 -0.00025 -0.00227 0.00328
F28 0.00456 0.00338 0.00255
F29 0.00433 -0.00132 -0.00499
F30 -0.00239 0.00398 -0.00046
F31 -0.00097 -0.00036 -0.00269
F32 -0.00002 -0.00417 -0.00157
Si1 0.00167 -0.00129 -0.00100
Si2 -0.00152 0.00328 0.00115
Sc1 0.00837 -0.01110 -0.00041
Sc2 -0.00588 0.00448 -0.00226
Sc3 -0.01069 -0.00126 -0.00033
As1 0.07434 0.07589 0.00157
As2 -0.00240 -0.00249 0.00006
As3 -0.00271 -0.00099 0.00013

F19 moved by -0.01500 0.00001 0.00002
F1 0.00021 0.00509 -0.00039
F2 -0.00275 0.00256 0.00263
F3 -0.00809 -0.02122 -0.01461
F4 0.00667 0.00884 -0.00806
F5 -0.00005 -0.00085 0.00110
F6 -0.00858 0.00241 -0.00123
F7 -0.00113 0.00077 0.00004
F8 -0.00018 0.00162 -0.00179
F9 -0.00049 0.01702 0.00348
F10 0.00139 -0.00223 -0.00824
F11 -0.02118 -0.02092 0.01165
F12 0.00153 -0.00538 -0.00059
F13 0.00020 -0.00164 -0.00039
F14 -0.00030 0.00042 0.00248
F15 -0.00024 0.00065 0.00158
F16 0.00082 0.00050 -0.00214
F17 -0.00435 0.00244 0.00032
F18 -0.00098 -0.00701 0.00513
F19 0.12684 0.09334 0.00241
F20 -0.00030 -0.00017 -0.00013
F21 -0.00787 -0.01352 -0.00639
F22 -0.01652 0.01227 0.00179
F23 -0.00097 -0.00215 -0.00187
F24 0.00433 -0.00118 0.00097
F25 -0.00391 0.00143 -0.00092
F26 0.00120 0.00368 0.00239
F27 -0.00055 -0.00224 0.00315
F28 0.00330 0.00246 0.00176
F29 0.00339 -0.00195 -0.00411
F30 -0.00130 -0.00237 0.00417
F31 -0.00046 -0.00116 -0.00160
F32 -0.00236 -0.00705 0.00450
Si1 0.00114 -0.00175 -0.00157
Si2 0.00059 0.00438 0.00131
Sc1 -0.00934 0.00616 0.00328
Sc2 0.00481 -0.00222 0.00273
Sc3 0.01086 0.00051 -0.00021
As1 -0.07690 -0.07402 0.00241
As2 0.00066 0.00446 -0.00573
As3 0.00080 -0.00194 0.00069

F19 moved by 0.00457 0.01429 0.00002
F1 0.00185 0.00899 -0.00125
F2 -0.00318 0.00305 0.00313
F3 0.01844 0.01941 0.01581
F4 -0.01097 0.02774 -0.02198
F5 0.00166 0.00033 -0.00056
F6 0.00211 -0.00636 0.00090
F7 0.00011 0.00696 0.00035
F8 0.00099 -0.00058 0.00063
F9 -0.01405 0.02669 0.00303
F10 0.00158 -0.00170 -0.00829
F11 0.02152 0.01266 -0.01027
F12 0.00690 0.01692 -0.00235
F13 -0.00288 0.00622 0.00332
F14 -0.00002 0.00099 0.00316
F15 -0.00019 0.00008 0.00252
F16 -0.00052 0.00135 0.00252
F17 -0.00407 0.00272 0.00051
F18 -0.00096 -0.00573 0.00448
F19 -0.13166 -0.35553 0.00650
F20 -0.00423 0.00655 -0.00105
F21 0.02218 0.02081 0.01240
F22 -0.01794 0.00307 0.00139
F23 -0.00142 -0.00332 -0.00292
F24 0.00526 -0.00207 0.00034
F25 -0.00320 0.00047 -0.00035
F26 0.00138 0.00318 0.00260
F27 -0.00030 -0.00247 0.00314
F28 0.00480 0.00400 0.00281
F29 0.00438 -0.00118 -0.00512
F30 0.00476 0.01349 -0.01321
F31 -0.00061 -0.00028 -0.00361
F32 0.00013 -0.00633 -0.00143
Si1 0.00145 -0.00289 -0.00603
Si2 -0.00093 0.00098 0.00123
Sc1 0.00854 -0.04019 -0.00453
Sc2 0.01241 -0.00483 0.00266
Sc3 -0.00725 0.00127 -0.00245
As1 0.09451 0.24573 0.00365
As2 -0.00901 -0.00287 0.00798
As3 -0.00163 0.00265 0.00034

F19 moved by -0.00457 -0.01429 -0.00002
F1 -0.00124 0.00254 0.00016
F2 -0.00224 0.00195 0.00193
F3 -0.01892 -0.01993 -0.01679
F4 0.01133 -0.02793 0.02097
F5 -0.00018 -0.00126 0.00275
F6 -0.00239 0.00702 -0.00033
F7 -0.00079 -0.00677 -0.00035
F8 0.00007 0.00322 -0.00364
F9 0.01468 -0.02698 -0.00502
F10 0.00136 -0.00252 -0.00801
F11 -0.02105 -0.01195 0.00945
F12 -0.00572 -0.01591 0.00014
F13 0.00405 -0.00768 -0.00314
F14 -0.00078 -0.00016 0.00178
F15 -0.00031 0.00106 0.00051
F16 0.00149 -0.00132 -0.00814
F17 -0.00402 0.00201 -0.00014
F18 -0.00075 -0.00804 0.00571
F19 0.12145 0.33335 -0.00649
F20 0.00493 -0.00674 0.00025
F21 -0.02246 -0.02199 -0.01285
F22 0.01749 -0.00288 -0.00142
F23 0.00052 -0.00075 0.00009
F24 0.00449 -0.00070 0.00102
F25 -0.00394 0.00218 -0.00098
F26 0.00128 0.00396 0.00220
F27 -0.00050 -0.00205 0.00329
F28 0.00306 0.00183 0.00150
F29 0.00337 -0.00208 -0.00399
F30 -0.00865 -0.01228 0.01748
F31 -0.00083 -0.00123 -0.00067
F32 -0.00248 -0.00478 0.00426
Si1 0.00135 -0.00019 0.00348
Si2 -0.00001 0.00669 0.00121
Sc1 -0.00941 0.03471 0.00742
Sc2 -0.01347 0.00735 -0.00222
Sc3 0.00748 -0.00222 0.00184
As1 -0.08543 -0.21858 -0.00006
As2 0.00737 0.00463 -0.01372
As3 -0.00028 -0.00557 0.00047

F19 moved by 0.00466 0.00215 0.01409
F1 0.00032 0.00682 -0.00048
F2 -0.00303 0.00292 0.00331
F3 0.02375 0.03070 0.01406
F4 0.00364 -0.02787 0.00989
F5 0.00002 -0.00021 -0.00130
F6 0.00248 -0.00105 -0.00078
F7 0.00036 0.00012 -0.00100
F8 0.00072 0.00106 -0.00099
F9 -0.00734 0.01241 -0.00597
F10 0.00148 -0.00186 -0.00708
F11 -0.00510 -0.00287 -0.00615
F12 0.00142 0.00506 -0.00471
F13 0.00003 0.00034 0.00012
F14 -0.00023 0.00076 0.00324
F15 -0.00026 0.00028 0.00272
F16 -0.00046 0.00229 0.00163
F17 -0.00401 0.00252 0.00074
F18 -0.00077 -0.00680 0.00531
F19 -0.05509 -0.06661 -0.07156
F20 -0.00030 0.00108 -0.00214
F21 0.01184 0.01383 0.00418
F22 0.00043 -0.00228 -0.00370
F23 -0.00001 -0.00193 -0.00094
F24 0.00481 -0.00140 0.00110
F25 -0.00284 0.00108 0.00007
F26 0.00151 0.00384 0.00320
F27 -0.00045 -0.00259 0.00408
F28 0.00476 0.00360 0.00308
F29 0.00333 -0.00169 -0.00394
F30 -0.00218 -0.00309 0.00100
F31 -0.00047 -0.00093 -0.00172
F32 -0.00317 -0.00775 0.00386
Si1 0.00161 -0.00291 -0.00605
Si2 -0.00119 0.00282 -0.00126
Sc1 0.00277 -0.01107 0.00781
Sc2 -0.00181 0.00280 0.00613
Sc3 -0.00429 -0.00043 0.00333
As1 0.02974 0.04809 0.04596
As2 -0.00003 0.00209 -0.00180
As3 -0.00206 -0.00114 -0.00329

F19 moved by -0.00466 -0.00215 -0.01409
F1 0.00031 0.00473 -0.00063
F2 -0.00238 0.00207 0.00175
F3 -0.02383 -0.03045 -0.01508
F4 -0.00292 0.02767 -0.01025
F5 0.00147 -0.00074 0.00347
F6 -0.00289 0.00174 0.00133
F7 -0.00103 0.00007 0.00100
F8 0.00035 0.00158 -0.00202
F9 0.00838 -0.01332 0.00361
F10 0.00146 -0.00235 -0.00922
F11 0.00484 0.00331 0.00574
F12 -0.00021 -0.00407 0.00247
F13 0.00107 -0.00173 0.00017
F14 -0.00057 0.00006 0.00170
F15 -0.00024 0.00086 0.00031
F16 0.00147 -0.00238 -0.00737
F17 -0.00408 0.00221 -0.00037
F18 -0.00094 -0.00697 0.00487
F19 0.05546 0.07104 0.07112
F20 0.00093 -0.00121 0.00131
F21 -0.01161 -0.01476 -0.00414
F22 -0.00099 0.00230 0.00363
F23 -0.00089 -0.00212 -0.00186
F24 0.00493 -0.00136 0.00026
F25 -0.00432 0.00157 -0.00140
F26 0.00115 0.00330 0.00161
F27 -0.00036 -0.00192 0.00235
F28 0.00311 0.00225 0.00123
F29 0.00440 -0.00158 -0.00516
F30 -0.00157 0.00467 0.00271
F31 -0.00096 -0.00059 -0.00258
F32 0.00073 -0.00348 -0.00093
Si1 0.00120 -0.00011 0.00353
Si2 0.00025 0.00483 0.00372
Sc1 -0.00363 0.00635 -0.00494
Sc2 0.00080 -0.00046 -0.00568
Sc3 0.00448 -0.00039 -0.00390
As1 -0.03187 -0.04867 -0.04264
As2 -0.00172 -0.00016 -0.00382
As3 0.00017 -0.00181 0.00407

F20 moved by 0.01500 -0.00001 -0.00002
F1 0.00164 0.00636 -0.00116
F2 -0.00336 0.00267 0.00291
F3 0.00204 0.00020 -0.00061
F4 0.00649 -0.00141 0.00115
F5 0.00313 -0.00083 0.00300
F6 -0.00248 -0.00897 0.00120
F7 0.00938 0.01088 -0.00691
F8 0.00031 0.00069 -0.00163
F9 0.01510 -0.00597 -0.00240
F10 0.00123 -0.00217 -0.00854
F11 0.00071 0.00154 0.00086
F12 0.01599 0.00845 0.00181
F13 -0.01284 0.00493 0.01897
F14 -0.00023 0.00044 0.00286
F15 -0.00028 0.00040 0.00180
F16 0.00009 -0.00023 -0.00043
F17 -0.00457 0.00255 0.00053
F18 -0.00215 -0.00603 0.00630
F19 0.00072 -0.00233 -0.00046
F20 -0.07803 0.03994 0.02124
F21 0.01247 -0.00298 0.00232
F22 -0.00930 0.00132 -0.00080
F23 -0.00399 -0.00924 -0.01300
F24 0.00364 -0.00170 0.00004
F25 -0.00276 0.00030 -0.00111
F26 0.00123 0.00318 0.00199
F27 -0.00028 -0.00231 0.00184
F28 0.00293 0.00313 0.00055
F29 0.00432 -0.00176 -0.00475
F30 0.00813 -0.00601 -0.00777
F31 -0.00049 -0.00088 -0.00338
F32 -0.00022 -0.00723 0.00092
Si1 0.00184 -0.00145 -0.00365
Si2 0.00296 0.00364 0.00161
Sc1 0.01629 -0.01021 0.00302
Sc2 0.04139 -0.01909 -0.02636
Sc3 -0.00371 -0.00276 -0.00187
As1 -0.01808 -0.00410 0.00103
As2 -0.00978 0.00311 0.00283
As3 0.00044 0.00396 0.00602

F20 moved by -0.01500 0.00001 0.00002
F1 -0.00102 0.00518 0.00007
F2 -0.00206 0.00232 0.00216
F3 -0.00307 -0.00101 -0.00109
F4 -0.00581 0.00074 -0.00143
F5 -0.00165 -0.00011 -0.00082
F6 0.00206 0.00967 -0.00063
F7 -0.00990 -0.01056 0.00671
F8 0.00075 0.00195 -0.00138
F9 -0.01370 0.00488 0.00007
F10 0.00170 -0.00205 -0.00779
F11 -0.00081 -0.00094 -0.00133
F12 -0.01519 -0.00750 -0.00415
F13 0.01420 -0.00638 -0.01832
F14 -0.00057 0.00038 0.00208
F15 -0.00022 0.00074 0.00123
F16 0.00088 0.00020 -0.00520
F17 -0.00354 0.00219 -0.00017
F18 0.00042 -0.00775 0.00381
F19 -0.00047 0.00768 -0.00028
F20 0.07858 -0.03998 -0.01951
F21 -0.01190 0.00250 -0.00215
F22 0.00883 -0.00147 0.00080
F23 0.00306 0.00511 0.01005
F24 0.00609 -0.00106 0.00132
F25 -0.00439 0.00234 -0.00023
F26 0.00143 0.00396 0.00281
F27 -0.00052 -0.00220 0.00458
F28 0.00494 0.00272 0.00373
F29 0.00340 -0.00151 -0.00435
F30 -0.01201 0.00776 0.01162
F31 -0.00093 -0.00064 -0.00090
F32 -0.00217 -0.00396 0.00195
Si1 0.00097 -0.00155 0.00110
Si2 -0.00388 0.00399 0.00097
Sc1 -0.01794 0.00668 -0.00085
Sc2 -0.04141 0.02013 0.02492
Sc3 0.00389 0.00187 0.00127
As1 0.01611 0.00373 0.00300
As2 0.00810 -0.00119 -0.00853
As3 -0.00232 -0.00685 -0.00518

F20 moved by 0.00457 0.01429 0.00002
F1 -0.00025 0.00461 -0.00007
F2 -0.00254 0.00227 0.00242
F3 0.00063 0.00062 -0.00070
F4 -0.00322 0.00091 -0.00078
F5 0.00074 0.00011 0.00158
F6 -0.00078 0.01458 0.00297
F7 0.00140 -0.00623 -0.00433
F8 0.00086 0.00296 -0.00264
F9 -0.00340 0.00052 -0.00132
F10 0.00121 -0.00278 -0.00776
F11 0.00171 0.00198 -0.00021
F12 0.00271 -0.00314 0.00004
F13 0.00203 -0.01705 -0.00340
F14 -0.00046 0.00029 0.00224
F15 -0.00026 0.00082 0.00111
F16 0.00065 -0.00019 -0.00504
F17 -0.00410 0.00157 -0.00002
F18 -0.00059 -0.00792 0.01020
F19 0.00041 0.00776 -0.00029
F20 0.01483 -0.07040 -0.00251
F21 -0.01108 0.00238 -0.00235
F22 0.01039 0.01942 -0.00746
F23 0.00119 0.00194 0.00436
F24 0.00538 -0.00097 0.00105
F25 -0.00393 0.00208 -0.00052
F26 0.00139 0.00390 0.00249
F27 -0.00043 -0.00218 0.00386
F28 0.00363 0.00180 0.00019
F29 0.00383 -0.00152 -0.00431
F30 -0.00939 0.00378 0.00900
F31 -0.00090 -0.00072 -0.00137
F32 -0.00152 -0.00388 0.00181
Si1 0.00123 -0.00103 0.00055
Si2 0.00105 0.00962 0.00105
Sc1 0.00247 0.02751 -0.00430
Sc2 -0.00714 0.02756 0.01067
Sc3 -0.00626 -0.00983 0.00174
As1 -0.00270 -0.00520 0.00232
As2 0.00295 -0.00019 -0.00803
As3 -0.00186 -0.00576 -0.00228

F20 moved by -0.00457 -0.01429 -0.00002
F1 0.00087 0.00692 -0.00103
F2 -0.00288 0.00272 0.00265
F3 -0.00173 -0.00140 -0.00102
F4 0.00392 -0.00156 0.00054
F5 0.00076 -0.00106 0.00063
F6 0.00049 -0.01405 -0.00253
F7 -0.00206 0.00635 0.00429
F8 0.00021 -0.00031 -0.00042
F9 0.00450 -0.00140 -0.00098
F10 0.00173 -0.00144 -0.00855
F11 -0.00189 -0.00136 -0.00026
F12 -0.00148 0.00423 -0.00225
F13 -0.00083 0.01555 0.00416
F14 -0.00034 0.00052 0.00270
F15 -0.00023 0.00031 0.00193
F16 0.00032 0.00016 -0.00059
F17 -0.00399 0.00316 0.00039
F18 -0.00112 -0.00586 0.00002
F19 -0.00018 -0.00241 -0.00045
F20 -0.01354 0.06850 0.00225
F21 0.01151 -0.00284 0.00246
F22 -0.01062 -0.01876 0.00713
F23 -0.00206 -0.00593 -0.00710
F24 0.00437 -0.00179 0.00031
F25 -0.00322 0.00057 -0.00082
F26 0.00127 0.00324 0.00231
F27 -0.00037 -0.00234 0.00257
F28 0.00423 0.00406 0.00412
F29 0.00390 -0.00176 -0.00479
F30 0.00558 -0.00219 -0.00523
F31 -0.00053 -0.00081 -0.00291
F32 -0.00086 -0.00732 0.00106
Si1 0.00157 -0.00196 -0.00311
Si2 -0.00198 -0.00197 0.00147
Sc1 -0.00422 -0.03123 0.00647
Sc2 0.00636 -0.02512 -0.01031
Sc3 0.00631 0.00911 -0.00225
As1 0.00092 0.00456 0.00166
As2 -0.00469 0.00214 0.00234
As3 -0.00006 0.00277 0.00309

F20 moved by 0.00466 0.00215 0.01409
F1 0.00032 0.00631 -0.00055
F2 -0.00298 0.00175 0.00440
F3 -0.00104 -0.00038 -0.00300
F4 -0.00435 0.00099 -0.00259
F5 0.00013 0.00035 -0.00173
F6 0.00056 0.00575 -0.00234
F7 -0.00431 -0.00535 -0.00194
F8 0.00062 0.00153 -0.00108
F9 0.00356 -0.00222 -0.00569
F10 0.00124 -0.00209 -0.00488
F11 0.00094 0.00105 -0.00170
F12 0.00546 0.00216 -0.00265
F13 0.01310 -0.01270 0.05325
F14 0.00018 -0.00004 0.00413
F15 -0.00015 -0.00036 0.00309
F16 0.00056 -0.00132 -0.00138
F17 -0.00286 0.00140 0.00218
F18 0.00034 -0.00408 0.01604
F19 0.00005 0.00155 -0.00193
F20 -0.00009 -0.00810 -0.17186
F21 0.00359 -0.00095 -0.00003
F22 -0.00131 0.00140 -0.00487
F23 0.00082 0.00196 0.00455
F24 0.00532 -0.00103 0.00184
F25 -0.00376 0.00173 0.00031
F26 0.00142 0.00391 0.00339
F27 -0.00070 -0.00259 0.00502
F28 0.00292 0.00179 0.00713
F29 0.00400 -0.00131 -0.00407
F30 -0.00474 0.00347 -0.00021
F31 -0.00103 -0.00045 -0.00172
F32 -0.00133 -0.00529 0.00143
Si1 0.00072 0.00209 -0.00860
Si2 -0.00155 0.00665 -0.01393
Sc1 0.01961 -0.02289 0.04375
Sc2 -0.02939 0.03349 0.07724
Sc3 -0.00245 -0.00123 0.00618
As1 -0.00236 -0.00158 0.01347
As2 0.00049 -0.00068 -0.00335
As3 -0.00164 -0.00469 -0.00737

F20 moved by -0.00466 -0.00215 -0.01409
F1 0.00032 0.00525 -0.00057
F2 -0.00241 0.00326 0.00066
F3 -0.00001 -0.00040 0.00127
F4 0.00518 -0.00167 0.00236
F5 0.00136 -0.00128 0.00386
F6 -0.00096 -0.00508 0.00290
F7 0.00360 0.00557 0.00201
F8 0.00044 0.00109 -0.00189
F9 -0.00238 0.00128 0.00339
F10 0.00169 -0.00214 -0.01139
F11 -0.00106 -0.00044 0.00125
F12 -0.00422 -0.00105 0.00046
F13 -0.01252 0.01184 -0.05531
F14 -0.00099 0.00087 0.00080
F15 -0.00034 0.00150 -0.00005
F16 0.00040 0.00133 -0.00419
F17 -0.00522 0.00331 -0.00179
F18 -0.00199 -0.00950 -0.00547
F19 0.00019 0.00377 0.00119
F20 -0.00071 0.00799 0.17561
F21 -0.00296 0.00044 0.00021
F22 0.00077 -0.00161 0.00484
F23 -0.00171 -0.00597 -0.00731
F24 0.00444 -0.00174 -0.00047
F25 -0.00340 0.00092 -0.00164
F26 0.00124 0.00323 0.00142
F27 -0.00010 -0.00193 0.00142
F28 0.00489 0.00401 -0.00272
F29 0.00374 -0.00196 -0.00504
F30 0.00103 -0.00190 0.00383
F31 -0.00041 -0.00107 -0.00259
F32 -0.00105 -0.00592 0.00143
Si1 0.00209 -0.00519 0.00603
Si2 0.00063 0.00105 0.01622
Sc1 -0.02130 0.01955 -0.04121
Sc2 0.03121 -0.03324 -0.07921
Sc3 0.00261 0.00044 -0.00675
As1 0.00037 0.00101 -0.00952
As2 -0.00227 0.00260 -0.00217
As3 -0.00027 0.00178 0.00810

F21 moved by 0.01500 -0.00001 -0.00002
F1 -0.00154 0.00658 -0.00088
F2 -0.00095 0.00155 0.00121
F3 0.00082 -0.00007 0.00082
F4 -0.00219 0.00120 -0.00205
F5 -0.00355 0.00126 -0.01859
F6 -0.00203 -0.01871 -0.00162
F7 0.01953 0.02271 0.00073
F8 0.00565 -0.00834 0.01444
F9 -0.00258 0.00111 -0.00121
F10 0.00149 -0.00212 -0.00785
F11 0.00205 -0.00017 -0.00148
F12 -0.00571 -0.00667 0.00006
F13 0.01140 -0.01178 -0.00560
F14 -0.00101 -0.00007 0.00064
F15 -0.00025 0.00103 -0.00035
F16 0.01252 0.00208 -0.01808
F17 -0.00372 0.00228 0.00039
F18 -0.00038 -0.00679 0.00550
F19 0.00819 0.02357 0.00630
F20 0.01259 -0.01600 0.00149
F21 -0.21103 0.03677 -0.00992
F22 0.04792 0.01659 -0.00533
F23 -0.00074 -0.00468 -0.00182
F24 0.00637 -0.00311 0.00192
F25 -0.00570 0.00088 0.00061
F26 0.00135 0.00355 0.00423
F27 -0.00056 -0.00281 0.00376
F28 0.00409 0.00287 0.00265
F29 0.00353 -0.00164 -0.00613
F30 -0.00950 0.00276 0.01646
F31 -0.00135 -0.00055 -0.00110
F32 -0.00323 -0.00547 0.00110
Si1 -0.00035 0.00098 0.01033
Si2 -0.00137 0.00391 -0.00025
Sc1 0.05013 -0.02245 0.02267
Sc2 -0.01231 0.00759 0.00454
Sc3 0.06416 -0.02868 -0.01209
As1 0.00086 -0.00471 0.00489
As2 0.01565 -0.00202 0.00038
As3 0.00167 0.00758 -0.01079

F21 moved by -0.01500 0.00001 0.00002
F1 0.00217 0.00494 -0.00022
F2 -0.00449 0.00345 0.00384
F3 -0.00190 -0.00068 -0.00260
F4 0.00297 -0.00188 0.00181
F5 0.00524 -0.00224 0.02094
F6 0.00183 0.01958 0.00216
F7 -0.02049 -0.02300 -0.00080
F8 -0.00462 0.01117 -0.01781
F9 0.00384 -0.00205 -0.00110
F10 0.00144 -0.00210 -0.00843
F11 -0.00227 0.00084 0.00106
F12 0.00692 0.00815 -0.00239
F13 -0.01026 0.01024 0.00572
F14 0.00013 0.00089 0.00434
F15 -0.00027 0.00010 0.00338
F16 -0.01130 -0.00199 0.01206
F17 -0.00436 0.00244 -0.00001
F18 -0.00133 -0.00699 0.00470
F19 -0.00802 -0.01803 -0.00692
F20 -0.01177 0.01551 -0.00224
F21 0.21444 -0.03812 0.00448
F22 -0.04871 -0.01668 0.00532
F23 -0.00014 0.00058 -0.00107
F24 0.00336 0.00036 -0.00058
F25 -0.00133 0.00170 -0.00188
F26 0.00133 0.00358 0.00056
F27 -0.00022 -0.00173 0.00268
F28 0.00377 0.00297 0.00167
F29 0.00420 -0.00163 -0.00296
F30 0.00556 -0.00110 -0.01268
F31 -0.00008 -0.00097 -0.00319
F32 0.00085 -0.00571 0.00176
Si1 0.00338 -0.00398 -0.01287
Si2 0.00044 0.00375 0.00263
Sc1 -0.04370 0.01503 -0.01650
Sc2 0.01115 -0.00504 -0.00395
Sc3 -0.07387 0.03110 0.01418
As1 -0.00276 0.00408 -0.00084
As2 -0.01741 0.00394 -0.00600
As3 -0.00380 -0.01047 0.01170

F21 moved by 0.00457 0.01429 0.00002
F1 0.00022 0.00559 -0.00086
F2 -0.00247 0.00181 0.00230
F3 0.00075 0.00312 -0.00086
F4 0.00072 0.00194 -0.00029
F5 0.00056 -0.00244 -0.00090
F6 -0.00419 0.00471 0.00126
F7 0.01215 0.00656 -0.00041
F8 -0.00103 0.00052 -0.00149
F9 0.00100 0.00183 -0.00130
F10 0.00148 -0.00200 -0.00814
F11 0.00045 0.00299 -0.00011
F12 0.00193 0.02866 -0.01034
F13 -0.00085 -0.00029 -0.00001
F14 -0.00116 -0.00034 0.00274
F15 -0.00032 0.00033 0.00104
F16 0.00551 -0.00125 -0.00828
F17 -0.00406 0.00246 0.00014
F18 -0.00083 -0.00683 0.00501
F19 0.01540 0.02678 0.00959
F20 0.00139 -0.00136 -0.00022
F21 -0.02930 -0.06040 0.00475
F22 -0.00279 -0.00184 0.00059
F23 -0.00050 -0.00112 -0.00091
F24 0.00484 -0.00124 0.00066
F25 -0.00473 0.00213 -0.00219
F26 0.00107 0.00341 0.00218
F27 -0.00054 -0.00192 0.00295
F28 0.00394 0.00301 0.00211
F29 0.00382 -0.00180 -0.00473
F30 -0.00219 -0.00062 0.00178
F31 -0.00076 -0.00090 -0.00220
F32 -0.00143 -0.00616 0.00160
Si1 0.00222 0.00192 0.00113
Si2 -0.00049 0.00348 0.00140
Sc1 0.00041 0.00932 0.00037
Sc2 -0.00231 -0.00702 0.00158
Sc3 0.00868 0.00852 -0.00232
As1 -0.00799 -0.02159 0.00274
As2 0.00024 0.00266 -0.00189
As3 0.00108 -0.00262 0.00147

F21 moved by -0.00457 -0.01429 -0.00002
F1 0.00041 0.00598 -0.00025
F2 -0.00294 0.00318 0.00277
F3 -0.00177 -0.00392 -0.00079
F4 -0.00001 -0.00260 0.00003
F5 0.00094 0.00151 0.00300
F6 0.00371 -0.00399 -0.00068
F7 -0.01319 -0.00646 0.00041
F8 0.00209 0.00208 -0.00147
F9 0.00011 -0.00274 -0.00098
F10 0.00146 -0.00222 -0.00817
F11 -0.00054 -0.00240 -0.00039
F12 -0.00060 -0.02855 0.00858
F13 0.00192 -0.00102 0.00034
F14 0.00036 0.00117 0.00220
F15 -0.00017 0.00081 0.00200
F16 -0.00448 0.00119 0.00262
F17 -0.00403 0.00227 0.00023
F18 -0.00088 -0.00694 0.00515
F19 -0.01457 -0.02072 -0.00985
F20 -0.00082 0.00136 -0.00062
F21 0.02909 0.06019 -0.00478
F22 0.00242 0.00179 -0.00067
F23 -0.00041 -0.00293 -0.00192
F24 0.00491 -0.00153 0.00070
F25 -0.00244 0.00053 0.00083
F26 0.00158 0.00373 0.00263
F27 -0.00026 -0.00260 0.00348
F28 0.00392 0.00284 0.00219
F29 0.00392 -0.00147 -0.00438
F30 -0.00154 0.00221 0.00184
F31 -0.00067 -0.00062 -0.00211
F32 -0.00095 -0.00506 0.00126
Si1 0.00058 -0.00495 -0.00369
Si2 -0.00045 0.00416 0.00107
Sc1 -0.00195 -0.01401 0.00210
Sc2 0.00143 0.00929 -0.00115
Sc3 -0.00745 -0.00959 0.00143
As1 0.00614 0.02105 0.00130
As2 -0.00199 -0.00072 -0.00365
As3 -0.00296 -0.00028 -0.00067

F21 moved by 0.00466 0.00215 0.01409
F1 -0.00047 0.00524 0.00056
F2 -0.00295 0.00287 0.00282
F3 0.00042 0.00026 0.00006
F4 -0.00144 0.00076 -0.00287
F5 -0.00577 0.00039 0.00436
F6 -0.00143 -0.00240 -0.00201
F7 0.00954 0.00829 -0.00334
F8 0.00609 -0.00377 0.00258
F9 -0.00095 0.00064 -0.00185
F10 0.00141 -0.00204 -0.00680
F11 0.00164 0.00021 -0.00214
F12 -0.00186 -0.00815 -0.00224
F13 0.00241 -0.00422 -0.00525
F14 -0.00232 0.00052 0.00412
F15 -0.00060 0.00013 0.00240
F16 -0.00400 -0.00061 -0.00275
F17 -0.00400 0.00220 0.00095
F18 -0.00068 -0.00742 0.00620
F19 0.01066 0.02252 0.00345
F20 0.00582 -0.00751 -0.00023
F21 -0.06913 0.00803 -0.06538
F22 0.01426 0.00574 -0.00115
F23 -0.00063 -0.00431 -0.00328
F24 0.00533 -0.00235 0.00137
F25 -0.00209 -0.00114 0.00201
F26 0.00183 0.00355 0.00380
F27 -0.00028 -0.00335 0.00433
F28 0.00414 0.00279 0.00306
F29 0.00309 -0.00141 -0.00308
F30 -0.00174 0.00021 0.01511
F31 -0.00054 -0.00075 -0.00011
F32 -0.00178 -0.00486 0.00258
Si1 0.00560 -0.00153 -0.00433
Si2 -0.00079 0.00470 -0.00294
Sc1 0.04952 -0.01764 0.03630
Sc2 -0.00512 0.00154 0.00715
Sc3 -0.01485 0.00245 0.01877
As1 -0.00009 -0.00547 0.00788
As2 0.00502 -0.00004 -0.01405
As3 -0.00332 0.00596 -0.00613

F21 moved by -0.00466 -0.00215 -0.01409
F1 0.00109 0.00630 -0.00167
F2 -0.00246 0.00214 0.00225
F3 -0.00148 -0.00103 -0.00179
F4 0.00217 -0.00141 0.00263
F5 0.00712 -0.00133 -0.00216
F6 0.00107 0.00295 0.00254
F7 -0.01022 -0.00806 0.00343
F8 -0.00516 0.00649 -0.00559
F9 0.00211 -0.00156 -0.00045
F10 0.00152 -0.00219 -0.00951
F11 -0.00176 0.00041 0.00168
F12 0.00308 0.00930 -0.00005
F13 -0.00132 0.00282 0.00551
F14 0.00155 0.00030 0.00079
F15 0.00011 0.00101 0.00064
F16 0.00495 0.00062 -0.00278
F17 -0.00409 0.00253 -0.00059
F18 -0.00103 -0.00635 0.00398
F19 -0.01014 -0.01672 -0.00412
F20 -0.00516 0.00733 -0.00058
F21 0.06601 -0.00758 0.06518
F22 -0.01443 -0.00568 0.00105
F23 -0.00027 0.00027 0.00048
F24 0.00442 -0.00041 -0.00001
F25 -0.00508 0.00384 -0.00339
F26 0.00082 0.00359 0.00101
F27 -0.00053 -0.00116 0.00210
F28 0.00372 0.00306 0.00125
F29 0.00464 -0.00186 -0.00604
F30 -0.00190 0.00134 -0.01100
F31 -0.00091 -0.00077 -0.00418
F32 -0.00062 -0.00633 0.00028
Si1 -0.00284 -0.00154 0.00173
Si2 -0.00015 0.00296 0.00541
Sc1 -0.04767 0.01155 -0.03313
Sc2 0.00413 0.00084 -0.00671
Sc3 0.01559 -0.00357 -0.01970
As1 -0.00179 0.00491 -0.00388
As2 -0.00661 0.00193 0.00843
As3 0.00144 -0.00892 0.00692

F22 moved by 0.01500 -0.00001 -0.00002
F1 0.00258 0.00481 -0.00024
F2 -0.00388 0.00286 0.00342
F3 -0.00170 -0.00081 -0.00186
F4 0.00276 -0.00259 0.00228
F5 0.01671 -0.00406 0.02060
F6 0.00577 0.01778 0.00027
F7 0.00266 -0.02858 -0.00992
F8 0.00174 0.00811 -0.01604
F9 0.00383 -0.00258 -0.00133
F10 0.00143 -0.00208 -0.00852
F11 -0.00410 0.00104 0.00125
F12 0.00643 0.00835 -0.00126
F13 -0.00735 0.01060 0.00755
F14 0.00028 0.00082 0.00345
F15 -0.00034 0.00033 0.00284
F16 0.00237 0.00040 0.00797
F17 -0.00436 0.00252 -0.00004
F18 -0.00142 -0.00675 0.00448
F19 0.01642 -0.02089 -0.00140
F20 -0.00864 0.01395 -0.00061
F21 0.04882 -0.01852 0.00210
F22 -0.21726 -0.02835 0.02196
F23 -0.00016 0.00029 -0.00104
F24 0.00381 -0.00004 -0.00027
F25 -0.00168 0.00160 -0.00148
F26 0.00137 0.00354 0.00083
F27 -0.00022 -0.00182 0.00277
F28 0.00377 0.00308 0.00167
F29 0.00442 -0.00169 -0.00307
F30 0.01121 -0.00161 -0.01211
F31 0.00008 -0.00097 -0.00332
F32 0.00139 -0.00534 0.00181
Si1 0.00232 -0.00299 -0.00807
Si2 0.00050 0.00333 0.00291
Sc1 0.05307 0.03290 0.00262
Sc2 0.01078 -0.00482 -0.00345
Sc3 0.06941 0.01378 -0.01876
As1 0.00111 0.00854 -0.00071
As2 -0.02026 0.00443 -0.00645
As3 -0.00372 -0.00857 0.00914

F22 moved by -0.01500 0.00001 0.00002
F1 -0.00196 0.00670 -0.00083
F2 -0.00154 0.00216 0.00165
F3 0.00071 -0.00006 0.00016
F4 -0.00199 0.00192 -0.00253
F5 -0.01503 0.00305 -0.01803
F6 -0.00611 -0.01674 0.00030
F7 -0.00353 0.02840 0.00978
F8 -0.00077 -0.00539 0.01281
F9 -0.00266 0.00166 -0.00094
F10 0.00151 -0.00214 -0.00781
F11 0.00409 -0.00068 -0.00170
F12 -0.00532 -0.00758 -0.00092
F13 0.00864 -0.01206 -0.00737
F14 -0.00107 0.00002 0.00149
F15 -0.00016 0.00082 0.00021
F16 -0.00131 -0.00037 -0.01356
F17 -0.00374 0.00222 0.00040
F18 -0.00028 -0.00698 0.00565
F19 -0.01664 0.02690 0.00072
F20 0.00947 -0.01391 -0.00015
F21 -0.04780 0.01786 -0.00202
F22 0.21434 0.03190 -0.01810
F23 -0.00074 -0.00434 -0.00180
F24 0.00592 -0.00271 0.00163
F25 -0.00546 0.00105 0.00013
F26 0.00129 0.00359 0.00396
F27 -0.00058 -0.00269 0.00365
F28 0.00410 0.00277 0.00263
F29 0.00330 -0.00157 -0.00600
F30 -0.01504 0.00324 0.01604
F31 -0.00150 -0.00056 -0.00095
F32 -0.00376 -0.00582 0.00109
Si1 0.00045 -0.00011 0.00543
Si2 -0.00143 0.00426 -0.00038
Sc1 -0.06128 -0.04244 -0.00082
Sc2 -0.01172 0.00690 0.00383
Sc3 -0.05947 -0.01365 0.01528
As1 -0.00338 -0.00866 0.00470
As2 0.01853 -0.00252 0.00059
As3 0.00183 0.00559 -0.00823

F22 moved by 0.00457 0.01429 0.00002
F1 0.00153 0.00542 -0.00053
F2 -0.00304 0.00220 0.00318
F3 -0.00211 0.00182 -0.00080
F4 -0.00117 0.00099 -0.00005
F5 0.00731 -0.00338 0.00923
F6 0.00528 0.01158 -0.00102
F7 -0.01302 0.00124 0.00492
F8 0.00254 0.00457 -0.00996
F9 0.00001 0.00077 -0.00140
F10 0.00146 -0.00200 -0.00845
F11 -0.00591 0.01401 -0.00181
F12 0.00438 0.00878 -0.00120
F13 -0.00225 0.00832 0.00643
F14 -0.00015 0.00022 0.00302
F15 -0.00026 0.00026 0.00206
F16 0.00072 -0.00164 0.00066
F17 -0.00426 0.00259 -0.00005
F18 -0.00112 -0.00679 0.00426
F19 -0.00675 0.00211 -0.00011
F20 -0.00114 0.02247 -0.00216
F21 0.03071 -0.01257 0.00226
F22 -0.09227 -0.09392 -0.00217
F23 0.00002 0.00054 0.00000
F24 0.00468 -0.00059 0.00005
F25 -0.00255 0.00163 -0.00112
F26 0.00137 0.00351 0.00146
F27 -0.00023 -0.00189 0.00303
F28 0.00403 0.00327 0.00174
F29 0.00418 -0.00183 -0.00384
F30 0.00597 -0.00162 -0.00769
F31 -0.00026 -0.00101 -0.00288
F32 -0.00007 -0.00632 0.00163
Si1 0.00152 -0.00022 -0.00461
Si2 -0.00008 0.00297 0.00310
Sc1 0.05416 0.04765 0.00542
Sc2 0.00640 -0.01539 -0.00367
Sc3 0.00682 0.01684 -0.00054
As1 0.00792 -0.01212 -0.00044
As2 -0.01114 0.00399 -0.00317
As3 -0.00329 -0.00646 0.00519

F22 moved by -0.00457 -0.01429 -0.00002
F1 -0.00091 0.00613 -0.00057
F2 -0.00237 0.00281 0.00189
F3 0.00103 -0.00261 -0.00090
F4 0.00189 -0.00165 -0.00019
F5 -0.00592 0.00243 -0.00712
F6 -0.00557 -0.01089 0.00152
F7 0.01244 -0.00088 -0.00495
F8 -0.00149 -0.00197 0.00695
F9 0.00115 -0.00170 -0.00090
F10 0.00148 -0.00222 -0.00786
F11 0.00565 -0.01301 0.00121
F12 -0.00319 -0.00778 -0.00099
F13 0.00338 -0.00984 -0.00628
F14 -0.00064 0.00062 0.00192
F15 -0.00024 0.00088 0.00099
F16 0.00031 0.00166 -0.00617
F17 -0.00383 0.00215 0.00042
F18 -0.00058 -0.00696 0.00591
F19 0.00704 0.00307 -0.00063
F20 0.00171 -0.02332 0.00151
F21 -0.03040 0.01227 -0.00219
F22 0.09651 0.09663 0.00301
F23 -0.00092 -0.00462 -0.00285
F24 0.00506 -0.00218 0.00131
F25 -0.00460 0.00101 -0.00021
F26 0.00129 0.00362 0.00334
F27 -0.00057 -0.00263 0.00340
F28 0.00384 0.00258 0.00257
F29 0.00355 -0.00144 -0.00527
F30 -0.00978 0.00326 0.01154
F31 -0.00118 -0.00051 -0.00140
F32 -0.00233 -0.00488 0.00123
Si1 0.00127 -0.00287 0.00202
Si2 -0.00086 0.00465 -0.00064
Sc1 -0.06020 -0.05484 -0.00316
Sc2 -0.00757 0.01761 0.00421
Sc3 -0.00577 -0.01782 -0.00025
As1 -0.00969 0.01178 0.00439
As2 0.00951 -0.00209 -0.00247
As3 0.00140 0.00358 -0.00438

F22 moved by 0.00466 0.00215 0.01409
F1 0.00098 0.00486 0.00014
F2 -0.00318 0.00312 0.00397
F3 -0.00201 0.00119 -0.00269
F4 0.00041 0.00002 -0.00055
F5 0.01145 -0.00219 0.00825
F6 0.00227 0.00512 -0.00172
F7 -0.00818 0.00426 -0.00194
F8 -0.00163 0.00089 -0.00206
F9 0.00093 -0.00044 -0.00225
F10 0.00133 -0.00231 -0.00689
F11 -0.00042 -0.00073 -0.00188
F12 0.00310 0.00469 -0.00223
F13 -0.00067 0.00607 0.00170
F14 0.00036 0.00125 0.00387
F15 -0.00025 0.00011 0.00372
F16 0.00592 0.00087 0.01102
F17 -0.00388 0.00185 0.00077
F18 -0.00122 -0.00859 0.00674
F19 0.00178 -0.00183 -0.00399
F20 -0.00305 0.00019 -0.00430
F21 0.01259 -0.00468 0.00119
F22 -0.05184 -0.03045 -0.03693
F23 -0.00059 -0.00163 -0.00138
F24 0.00457 -0.00136 0.00101
F25 -0.00323 0.00102 -0.00020
F26 0.00136 0.00369 0.00293
F27 -0.00051 -0.00258 0.00388
F28 0.00379 0.00261 0.00256
F29 0.00401 -0.00159 -0.00315
F30 0.00054 -0.00104 -0.00334
F31 -0.00036 -0.00088 -0.00181
F32 -0.00022 -0.00514 0.00208
Si1 0.00102 -0.00436 -0.01095
Si2 -0.00003 0.00637 -0.00218
Sc1 0.04062 0.02434 0.01969
Sc2 0.00165 -0.00522 0.00483
Sc3 -0.01002 0.00433 0.01460
As1 0.00129 -0.00335 0.00824
As2 -0.00776 0.00240 -0.00881
As3 -0.00100 -0.00089 -0.00197

F22 moved by -0.00466 -0.00215 -0.01409
F1 -0.00035 0.00668 -0.00124
F2 -0.00222 0.00187 0.00109
F3 0.00094 -0.00196 0.00094
F4 0.00032 -0.00069 0.00032
F5 -0.00972 0.00121 -0.00600
F6 -0.00264 -0.00449 0.00224
F7 0.00752 -0.00396 0.00205
F8 0.00271 0.00174 -0.00093
F9 0.00023 -0.00049 -0.00006
F10 0.00160 -0.00191 -0.00941
F11 0.00031 0.00128 0.00144
F12 -0.00188 -0.00366 0.00001
F13 0.00173 -0.00756 -0.00142
F14 -0.00117 -0.00044 0.00106
F15 -0.00025 0.00104 -0.00070
F16 -0.00520 -0.00087 -0.01711
F17 -0.00421 0.00287 -0.00040
F18 -0.00049 -0.00520 0.00346
F19 -0.00144 0.00708 0.00327
F20 0.00370 -0.00019 0.00345
F21 -0.01220 0.00425 -0.00101
F22 0.05336 0.03114 0.03620
F23 -0.00031 -0.00242 -0.00142
F24 0.00519 -0.00141 0.00036
F25 -0.00393 0.00163 -0.00113
F26 0.00130 0.00345 0.00189
F27 -0.00029 -0.00194 0.00256
F28 0.00407 0.00323 0.00175
F29 0.00373 -0.00169 -0.00595
F30 -0.00427 0.00265 0.00705
F31 -0.00107 -0.00064 -0.00248
F32 -0.00215 -0.00605 0.00078
Si1 0.00177 0.00137 0.00844
Si2 -0.00090 0.00131 0.00463
Sc1 -0.04251 -0.02992 -0.01621
Sc2 -0.00266 0.00750 -0.00440
Sc3 0.00938 -0.00519 -0.01483
As1 -0.00317 0.00289 -0.00417
As2 0.00599 -0.00047 0.00315
As3 -0.00090 -0.00202 0.00271

F23 moved by 0.01500 -0.00001 -0.00002
F1 0.00026 0.00578 -0.00024
F2 -0.00292 0.00281 0.00235
F3 -0.00013 -0.00056 -0.00081
F4 0.01354 -0.00037 0.01048
F5 0.00075 -0.00043 0.00125
F6 -0.00334 -0.00158 -0.00007
F7 0.00066 0.00375 0.00055
F8 0.00028 0.01568 -0.00637
F9 0.00072 -0.00042 0.00026
F10 0.00223 -0.00246 -0.00773
F11 0.00324 -0.00065 -0.00144
F12 0.00184 0.00146 -0.00062
F13 0.00156 -0.00821 -0.00582
F14 -0.00008 0.00004 0.00227
F15 0.00062 0.00133 0.00138
F16 0.00106 0.00012 -0.00333
F17 -0.00351 0.00212 0.00106
F18 -0.00074 -0.00715 0.00557
F19 0.00064 0.00147 0.00011
F20 -0.00321 0.00278 0.00166
F21 -0.00002 -0.00019 -0.00002
F22 0.00006 0.00037 -0.00034
F23 -0.08404 -0.01554 -0.03068
F24 0.03352 0.01669 0.02727
F25 0.00158 -0.02218 -0.01440
F26 -0.00125 0.00616 0.00378
F27 -0.00703 -0.00245 0.00155
F28 0.00416 0.00297 0.00256
F29 0.00367 -0.00164 -0.00418
F30 -0.00217 0.00094 0.00234
F31 -0.00068 -0.00080 -0.00185
F32 -0.00125 -0.00564 0.00173
Si1 -0.00049 -0.00217 -0.00038
Si2 -0.00210 0.00466 -0.00095
Sc1 -0.00054 -0.00318 0.00324
Sc2 0.00808 0.00153 0.00251
Sc3 0.00175 -0.00255 0.00402
As1 -0.00741 0.00200 -0.00285
As2 -0.00044 0.00102 -0.00462
As3 0.04103 0.00451 0.01076

F23 moved by -0.01500 0.00001 0.00002
F1 0.00037 0.00577 -0.00085
F2 -0.00249 0.00219 0.00271
F3 -0.00093 -0.00023 -0.00091
F4 -0.01236 -0.00026 -0.01036
F5 0.00074 -0.00052 0.00092
F6 0.00297 0.00227 0.00052
F7 -0.00133 -0.00352 -0.00053
F8 0.00085 -0.01315 0.00338
F9 0.00042 -0.00050 -0.00254
F10 0.00070 -0.00176 -0.00858
F11 -0.00336 0.00125 0.00100
F12 -0.00059 -0.00037 -0.00157
F13 -0.00047 0.00695 0.00616
F14 -0.00073 0.00079 0.00268
F15 -0.00113 -0.00019 0.00166
F16 -0.00010 -0.00013 -0.00228
F17 -0.00458 0.00261 -0.00069
F18 -0.00098 -0.00662 0.00461
F19 -0.00040 0.00384 -0.00084
F20 0.00379 -0.00285 -0.00247
F21 0.00058 -0.00029 0.00018
F22 -0.00052 -0.00043 0.00028
F23 0.08364 0.01249 0.02910
F24 -0.02498 -0.02003 -0.02694
F25 -0.00871 0.02446 0.01291
F26 0.00395 0.00101 0.00104
F27 0.00625 -0.00197 0.00507
F28 0.00369 0.00288 0.00175
F29 0.00406 -0.00164 -0.00492
F30 -0.00158 0.00066 0.00137
F31 -0.00076 -0.00072 -0.00244
F32 -0.00113 -0.00557 0.00114
Si1 0.00332 -0.00087 -0.00217
Si2 0.00119 0.00300 0.00342
Sc1 -0.00021 -0.00174 -0.00035
Sc2 -0.00907 0.00054 -0.00269
Sc3 -0.00164 0.00170 -0.00455
As1 0.00550 -0.00251 0.00674
As2 -0.00130 0.00092 -0.00103
As3 -0.04276 -0.00743 -0.00995

F23 moved by 0.00457 0.01429 0.00002
F1 0.00015 0.00548 0.00065
F2 -0.00407 0.00629 0.00081
F3 0.00026 -0.00095 -0.00003
F4 0.00916 -0.00270 0.00524
F5 0.00087 -0.00034 0.00168
F6 -0.00226 -0.00734 -0.00523
F7 0.00478 0.01170 0.00076
F8 0.01150 0.03670 -0.01570
F9 0.00409 -0.00190 0.00102
F10 0.00194 -0.00285 -0.00687
F11 0.00187 -0.00097 -0.00093
F12 0.00098 0.00067 -0.00047
F13 -0.01305 0.01649 0.00809
F14 -0.00160 0.00206 0.00149
F15 -0.00121 0.00302 0.00118
F16 0.00013 0.00222 -0.00559
F17 -0.00337 0.00189 0.00176
F18 -0.00077 -0.00754 0.00664
F19 0.00040 0.00099 0.00003
F20 -0.00764 0.00697 0.00559
F21 -0.00231 0.00149 -0.00171
F22 0.00206 0.00198 -0.00073
F23 -0.03856 -0.14594 -0.10043
F24 0.02688 0.00508 0.01871
F25 -0.02131 0.02497 0.01602
F26 0.00304 0.00912 0.00715
F27 -0.00220 -0.00683 0.00752
F28 0.00392 0.00271 0.00358
F29 0.00345 -0.00160 -0.00364
F30 -0.00400 0.00148 0.00520
F31 -0.00041 -0.00099 -0.00090
F32 -0.00132 -0.00552 0.00237
Si1 0.00625 -0.01133 0.00366
Si2 -0.00147 0.00600 -0.00464
Sc1 0.00466 -0.01192 -0.00053
Sc2 0.00804 0.00925 0.01050
Sc3 0.00069 -0.00812 0.01364
As1 -0.00738 0.00433 -0.00218
As2 0.00049 0.00121 -0.00910
As3 0.01723 0.05478 0.03537

F23 moved by -0.00457 -0.01429 -0.00002
F1 0.00048 0.00606 -0.00174
F2 -0.00136 -0.00124 0.00421
F3 -0.00131 0.00016 -0.00170
F4 -0.00843 0.00198 -0.00548
F5 0.00064 -0.00060 0.00052
F6 0.00190 0.00809 0.00566
F7 -0.00541 -0.01144 -0.00068
F8 -0.01102 -0.03566 0.01302
F9 -0.00288 0.00095 -0.00331
F10 0.00099 -0.00137 -0.00943
F11 -0.00198 0.00158 0.00046
F12 0.00025 0.00037 -0.00174
F13 0.01384 -0.01766 -0.00762
F14 0.00079 -0.00124 0.00344
F15 0.00072 -0.00187 0.00184
F16 0.00083 -0.00223 -0.00003
F17 -0.00472 0.00284 -0.00139
F18 -0.00094 -0.00624 0.00355
F19 -0.00016 0.00436 -0.00077
F20 0.00818 -0.00700 -0.00639
F21 0.00289 -0.00197 0.00187
F22 -0.00253 -0.00202 0.00069
F23 0.03972 0.14806 0.10294
F24 -0.01762 -0.00765 -0.01767
F25 0.01481 -0.02267 -0.01771
F26 -0.00038 -0.00194 -0.00235
F27 0.00144 0.00249 -0.00082
F28 0.00393 0.00313 0.00073
F29 0.00428 -0.00168 -0.00546
F30 0.00025 0.00012 -0.00147
F31 -0.00102 -0.00054 -0.00339
F32 -0.00106 -0.00568 0.00050
Si1 -0.00341 0.00829 -0.00618
Si2 0.00054 0.00167 0.00708
Sc1 -0.00537 0.00698 0.00337
Sc2 -0.00881 -0.00651 -0.00905
Sc3 -0.00067 0.00714 -0.01437
As1 0.00546 -0.00482 0.00622
As2 -0.00223 0.00073 0.00342
As3 -0.02068 -0.06297 -0.04082

F23 moved by 0.00466 0.00215 0.01409
F1 0.00028 0.00460 0.00240
F2 -0.00267 0.00319 0.00034
F3 0.00068 -0.00105 0.00112
F4 0.01611 -0.00162 0.00778
F5 0.00244 -0.00149 0.00571
F6 -0.00467 -0.01977 0.01519
F7 0.00631 0.01395 -0.00110
F8 0.00284 0.01610 -0.02230
F9 0.00642 -0.00236 0.00224
F10 0.00160 -0.00296 -0.00547
F11 0.00110 -0.00092 -0.00048
F12 0.00147 0.00138 -0.00007
F13 -0.01254 0.01565 0.00089
F14 -0.00124 0.00167 0.00068
F15 -0.00056 0.00317 0.00083
F16 0.00027 0.00191 -0.00848
F17 -0.00294 0.00184 0.00301
F18 -0.00083 -0.00822 0.00816
F19 0.00074 0.00046 0.00037
F20 -0.01284 0.01101 0.00929
F21 -0.00055 0.00066 -0.00210
F22 0.00056 0.00169 -0.00053
F23 -0.05593 -0.11631 -0.21509
F24 0.04193 0.01767 0.02019
F25 -0.01861 0.02405 0.00211
F26 0.00336 0.01322 0.00590
F27 -0.00201 0.00717 0.04454
F28 0.00361 0.00281 0.00506
F29 0.00316 -0.00190 -0.00204
F30 -0.00522 0.00173 0.00789
F31 0.00023 -0.00165 0.00102
F32 -0.00117 -0.00602 0.00378
Si1 0.00377 -0.00895 0.00847
Si2 -0.00116 0.00687 -0.01027
Sc1 0.00609 -0.01326 0.00063
Sc2 0.01611 0.01804 0.05691
Sc3 0.00156 0.00095 0.01124
As1 -0.00992 0.00460 -0.00544
As2 -0.00047 0.00394 -0.01901
As3 0.01264 0.00818 0.06661

F23 moved by -0.00466 -0.00215 -0.01409
F1 0.00035 0.00696 -0.00348
F2 -0.00270 0.00176 0.00472
F3 -0.00171 0.00025 -0.00284
F4 -0.01494 0.00094 -0.00791
F5 -0.00093 0.00054 -0.00351
F6 0.00414 0.01988 -0.01429
F7 -0.00681 -0.01341 0.00101
F8 -0.00161 -0.01300 0.01915
F9 -0.00508 0.00137 -0.00449
F10 0.00132 -0.00125 -0.01078
F11 -0.00117 0.00151 -0.00002
F12 -0.00022 -0.00032 -0.00215
F13 0.01344 -0.01695 -0.00085
F14 0.00043 -0.00084 0.00426
F15 0.00006 -0.00204 0.00222
F16 0.00070 -0.00191 0.00280
F17 -0.00514 0.00288 -0.00260
F18 -0.00088 -0.00556 0.00205
F19 -0.00048 0.00484 -0.00113
F20 0.01303 -0.01079 -0.00986
F21 0.00110 -0.00112 0.00220
F22 -0.00101 -0.00170 0.00044
F23 0.05710 0.11751 0.21470
F24 -0.03349 -0.02083 -0.01916
F25 0.01157 -0.02123 -0.00303
F26 -0.00068 -0.00612 -0.00104
F27 0.00144 -0.01185 -0.03991
F28 0.00426 0.00304 -0.00072
F29 0.00456 -0.00136 -0.00702
F30 0.00145 -0.00011 -0.00414
F31 -0.00164 0.00013 -0.00527
F32 -0.00121 -0.00518 -0.00089
Si1 -0.00099 0.00594 -0.01098
Si2 0.00023 0.00079 0.01256
Sc1 -0.00672 0.00817 0.00239
Sc2 -0.01601 -0.01263 -0.04999
Sc3 -0.00144 -0.00186 -0.01146
As1 0.00784 -0.00500 0.00951
As2 -0.00126 -0.00203 0.01322
As3 -0.01698 -0.01939 -0.07376

F24 moved by 0.01500 -0.00001 -0.00002
F1 0.00001 0.00616 -0.00086
F2 -0.00451 0.00394 0.00243
F3 -0.00033 -0.00046 -0.00170
F4 0.00263 -0.00074 0.00045
F5 0.00105 -0.00055 0.00210
F6 -0.00049 -0.00006 0.00145
F7 -0.00015 0.00018 0.00040
F8 0.00391 -0.01199 0.01248
F9 0.00125 -0.00070 -0.00101
F10 0.00702 -0.00435 -0.00367
F11 0.00153 -0.00027 -0.00283
F12 0.00085 -0.00006 -0.00138
F13 -0.00131 0.00048 -0.00056
F14 -0.00006 0.00028 0.00215
F15 0.00354 0.00609 0.00306
F16 0.00141 0.00200 -0.00452
F17 -0.00316 0.00208 0.00384
F18 -0.00049 -0.00766 0.00631
F19 0.00066 0.00290 -0.00065
F20 -0.00093 0.00087 0.00032
F21 0.00178 -0.00076 0.00014
F22 -0.00128 0.00011 -0.00003
F23 0.02934 0.01229 0.02748
F24 -0.42268 0.12674 0.01112
F25 0.00283 -0.00229 0.00208
F26 0.00616 -0.00747 -0.00143
F27 0.02602 -0.00072 -0.01073
F28 0.00584 0.00339 0.00289
F29 0.00299 -0.00127 -0.00380
F30 -0.00160 0.00080 0.00147
F31 -0.00108 -0.00038 -0.00288
F32 -0.00143 -0.00542 0.00144
Si1 0.00092 -0.00906 0.00033
Si2 -0.00664 0.00525 -0.00703
Sc1 -0.00042 -0.00291 0.00319
Sc2 0.00110 -0.00347 -0.00823
Sc3 0.00012 0.00076 -0.00520
As1 -0.00495 0.00110 0.00485
As2 0.00073 -0.00045 -0.00247
As3 0.34977 -0.11439 -0.03104

F24 moved by -0.01500 0.00001 0.00002
F1 0.00061 0.00539 -0.00024
F2 -0.00089 0.00104 0.00263
F3 -0.00073 -0.00032 -0.00003
F4 -0.00188 0.00008 -0.00067
F5 0.00044 -0.00039 0.00007
F6 0.00010 0.00070 -0.00091
F7 -0.00051 0.00005 -0.00040
F8 -0.00304 0.01441 -0.01529
F9 -0.00008 -0.00023 -0.00127
F10 -0.00418 0.00021 -0.01274
F11 -0.00163 0.00088 0.00238
F12 0.00039 0.00112 -0.00082
F13 0.00238 -0.00183 0.00084
F14 -0.00074 0.00052 0.00279
F15 -0.00411 -0.00509 -0.00009
F16 -0.00046 -0.00205 -0.00108
F17 -0.00487 0.00263 -0.00346
F18 -0.00121 -0.00612 0.00386
F19 -0.00042 0.00244 -0.00009
F20 0.00152 -0.00096 -0.00115
F21 -0.00123 0.00027 0.00001
F22 0.00082 -0.00016 -0.00003
F23 -0.02916 -0.01561 -0.02912
F24 0.40105 -0.11716 -0.00795
F25 -0.01004 0.00492 -0.00341
F26 -0.00367 0.01433 0.00605
F27 -0.02585 -0.00349 0.01631
F28 0.00203 0.00245 0.00140
F29 0.00473 -0.00200 -0.00530
F30 -0.00214 0.00080 0.00224
F31 -0.00036 -0.00113 -0.00142
F32 -0.00095 -0.00578 0.00143
Si1 0.00185 0.00612 -0.00288
Si2 0.00562 0.00243 0.00954
Sc1 -0.00032 -0.00200 -0.00032
Sc2 -0.00200 0.00574 0.00860
Sc3 0.00000 -0.00159 0.00468
As1 0.00303 -0.00161 -0.00089
As2 -0.00245 0.00236 -0.00317
As3 -0.32167 0.09862 0.02988

F24 moved by 0.00457 0.01429 0.00002
F1 0.00032 0.00637 -0.00085
F2 -0.00240 0.00430 0.00245
F3 -0.00049 -0.00050 -0.00077
F4 0.00132 -0.00047 0.00072
F5 0.00020 -0.00016 -0.00017
F6 -0.00077 -0.00199 0.00054
F7 0.00053 0.00238 -0.00016
F8 -0.01652 0.01712 -0.02496
F9 0.00079 -0.00056 -0.00087
F10 0.00088 -0.00211 -0.00897
F11 0.00004 -0.00005 -0.00011
F12 0.00072 0.00073 -0.00100
F13 -0.00003 0.00104 0.00086
F14 -0.00008 0.00178 0.00231
F15 0.00369 0.00429 0.00298
F16 0.00148 0.00133 -0.00362
F17 -0.00393 0.00153 0.00026
F18 -0.00079 -0.00672 0.00487
F19 0.00009 0.00211 -0.00032
F20 -0.00038 0.00073 0.00019
F21 -0.00092 0.00027 -0.00044
F22 0.00072 0.00040 -0.00048
F23 0.02622 0.00293 0.02100
F24 -0.00395 -0.07673 -0.00209
F25 -0.00483 -0.00230 -0.00087
F26 -0.02029 0.01795 0.01506
F27 0.02022 -0.00778 -0.00874
F28 0.00426 0.00271 0.00188
F29 0.00394 -0.00122 -0.00472
F30 -0.00196 0.00099 0.00186
F31 -0.00058 -0.00016 -0.00220
F32 -0.00113 -0.00525 0.00146
Si1 -0.00195 -0.00864 -0.00029
Si2 -0.00092 0.00462 0.00259
Sc1 0.00005 -0.00455 0.00173
Sc2 -0.00103 -0.00200 -0.00653
Sc3 0.00128 -0.00176 0.00647
As1 -0.00152 0.00059 0.00093
As2 -0.00091 -0.00121 -0.00186
As3 -0.00145 0.04999 0.00180

F24 moved by -0.00457 -0.01429 -0.00002
F1 0.00030 0.00517 -0.00025
F2 -0.00300 0.00070 0.00261
F3 -0.00057 -0.00029 -0.00096
F4 -0.00059 -0.00019 -0.00095
F5 0.00129 -0.00078 0.00235
F6 0.00039 0.00266 -0.00001
F7 -0.00119 -0.00217 0.00016
F8 0.01792 -0.01459 0.02228
F9 0.00038 -0.00036 -0.00142
F10 0.00204 -0.00211 -0.00737
F11 -0.00017 0.00066 -0.00034
F12 0.00051 0.00034 -0.00121
F13 0.00112 -0.00240 -0.00055
F14 -0.00072 -0.00095 0.00263
F15 -0.00433 -0.00326 -0.00002
F16 -0.00054 -0.00137 -0.00197
F17 -0.00415 0.00319 0.00012
F18 -0.00092 -0.00705 0.00530
F19 0.00015 0.00322 -0.00043
F20 0.00098 -0.00084 -0.00102
F21 0.00147 -0.00076 0.00060
F22 -0.00118 -0.00046 0.00043
F23 -0.02670 -0.00709 -0.02350
F24 0.01489 0.07354 0.00316
F25 -0.00238 0.00497 -0.00048
F26 0.02335 -0.01107 -0.01062
F27 -0.02085 0.00315 0.01495
F28 0.00359 0.00313 0.00242
F29 0.00380 -0.00206 -0.00439
F30 -0.00178 0.00061 0.00185
F31 -0.00085 -0.00137 -0.00209
F32 -0.00125 -0.00595 0.00141
Si1 0.00477 0.00563 -0.00228
Si2 0.00001 0.00304 -0.00006
Sc1 -0.00080 -0.00036 0.00112
Sc2 0.00007 0.00433 0.00701
Sc3 -0.00116 0.00094 -0.00699
As1 -0.00035 -0.00112 0.00304
As2 -0.00084 0.00315 -0.00378
As3 -0.00277 -0.05183 -0.00077

F24 moved by 0.00466 0.00215 0.01409
F1 0.00023 0.00536 0.00026
F2 -0.00300 0.00322 0.00136
F3 -0.00037 -0.00044 0.00034
F4 0.00151 -0.00047 0.00079
F5 0.00197 -0.00092 0.00423
F6 -0.00004 -0.00005 0.00179
F7 -0.00013 0.00007 0.00049
F8 0.01533 -0.02460 0.01485
F9 0.00095 -0.00052 -0.00028
F10 0.00428 -0.00365 -0.00678
F11 -0.00148 0.00065 0.00187
F12 0.00064 0.00084 -0.00059
F13 -0.00058 0.00098 0.00034
F14 -0.00035 0.00066 0.00143
F15 0.00271 0.00445 0.00115
F16 0.00036 0.00007 -0.00490
F17 -0.00103 0.00129 0.00551
F18 -0.00052 -0.00787 0.00614
F19 -0.00001 0.00239 0.00011
F20 -0.00073 0.00087 0.00114
F21 0.00168 -0.00070 0.00038
F22 -0.00126 -0.00026 0.00057
F23 0.03741 0.01247 0.01945
F24 -0.09669 0.01428 -0.07044
F25 -0.00340 0.00024 -0.00425
F26 -0.01410 0.02017 0.00438
F27 -0.01436 -0.00597 0.00189
F28 0.00477 0.00295 0.00296
F29 0.00356 -0.00164 -0.00369
F30 -0.00277 0.00103 0.00389
F31 -0.00040 -0.00084 -0.00130
F32 -0.00110 -0.00535 0.00226
Si1 0.00102 -0.00477 0.00498
Si2 -0.00491 0.00670 -0.00238
Sc1 0.00033 -0.00324 -0.00021
Sc2 -0.00061 -0.00351 -0.00857
Sc3 -0.00121 0.00223 -0.00805
As1 -0.00037 -0.00048 -0.00163
As2 -0.00109 0.00122 -0.00843
As3 0.07370 -0.01686 0.03890

F24 moved by -0.00466 -0.00215 -0.01409
F1 0.00040 0.00618 -0.00136
F2 -0.00240 0.00177 0.00370
F3 -0.00068 -0.00035 -0.00206
F4 -0.00077 -0.00019 -0.00101
F5 -0.00047 -0.00002 -0.00205
F6 -0.00034 0.00070 -0.00125
F7 -0.00054 0.00015 -0.00048
F8 -0.01402 0.02657 -0.01765
F9 0.00022 -0.00041 -0.00202
F10 -0.00141 -0.00055 -0.00955
F11 0.00132 -0.00003 -0.00226
F12 0.00059 0.00022 -0.00161
F13 0.00166 -0.00233 -0.00004
F14 -0.00045 0.00016 0.00351
F15 -0.00329 -0.00341 0.00186
F16 0.00061 -0.00008 -0.00070
F17 -0.00715 0.00346 -0.00539
F18 -0.00120 -0.00589 0.00403
F19 0.00025 0.00294 -0.00085
F20 0.00132 -0.00097 -0.00197
F21 -0.00111 0.00021 -0.00022
F22 0.00080 0.00020 -0.00063
F23 -0.03703 -0.01599 -0.02175
F24 0.10650 -0.01697 0.07215
F25 -0.00383 0.00243 0.00286
F26 0.01683 -0.01316 0.00050
F27 0.01342 0.00150 0.00466
F28 0.00307 0.00289 0.00135
F29 0.00418 -0.00164 -0.00542
F30 -0.00098 0.00057 -0.00017
F31 -0.00103 -0.00068 -0.00298
F32 -0.00128 -0.00586 0.00061
Si1 0.00176 0.00176 -0.00755
Si2 0.00406 0.00093 0.00484
Sc1 -0.00108 -0.00167 0.00308
Sc2 -0.00032 0.00580 0.00897
Sc3 0.00133 -0.00305 0.00749
As1 -0.00153 -0.00004 0.00560
As2 -0.00067 0.00072 0.00277
As3 -0.07678 0.01409 -0.03900

F25 moved by 0.01500 -0.00001 -0.00002
F1 0.00038 0.00531 -0.00019
F2 0.00079 0.00076 0.00247
F3 -0.00038 -0.00033 -0.00060
F4 0.00050 0.00062 0.00191
F5 0.00028 -0.00032 0.00009
F6 -0.00100 -0.00001 -0.00067
F7 -0.00063 0.00108 -0.00032
F8 0.03044 0.01181 -0.02989
F9 -0.00030 -0.00005 -0.00054
F10 0.00234 -0.00153 -0.01000
F11 0.00106 0.00014 -0.00034
F12 0.00089 0.00058 -0.00078
F13 0.00224 -0.00302 0.00005
F14 0.00252 -0.00533 0.00181
F15 0.01110 -0.00394 -0.00333
F16 0.00827 -0.00429 0.00141
F17 -0.00264 0.00200 -0.00012
F18 -0.00064 -0.00671 0.00442
F19 0.00045 0.00295 0.00026
F20 0.00112 -0.00069 -0.00078
F21 -0.00191 -0.00074 0.00244
F22 0.00166 0.00044 -0.00034
F23 0.00477 -0.02246 -0.01593
F24 0.01135 -0.00471 -0.00070
F25 -0.36738 0.11021 -0.05268
F26 0.02596 0.00747 0.01833
F27 0.00304 -0.01102 0.00923
F28 0.00393 0.00326 0.00134
F29 0.00467 -0.00214 -0.00525
F30 -0.00233 0.00087 0.00269
F31 -0.00053 -0.00083 -0.00156
F32 -0.00097 -0.00545 0.00158
Si1 -0.01825 0.01200 -0.00071
Si2 -0.00293 0.00307 0.00542
Sc1 -0.00270 -0.00044 -0.00195
Sc2 0.00172 0.00301 0.00558
Sc3 0.00586 -0.00388 0.00823
As1 -0.00297 -0.00114 -0.00133
As2 -0.00174 0.00174 -0.00363
As3 0.28187 -0.08829 0.06433

F25 moved by -0.01500 0.00001 0.00002
F1 0.00025 0.00622 -0.00091
F2 -0.00619 0.00420 0.00259
F3 -0.00068 -0.00045 -0.00112
F4 0.00022 -0.00128 -0.00214
F5 0.00122 -0.00062 0.00210
F6 0.00064 0.00069 0.00120
F7 -0.00003 -0.00090 0.00032
F8 -0.03059 -0.00974 0.02810
F9 0.00146 -0.00088 -0.00176
F10 0.00060 -0.00267 -0.00631
F11 -0.00120 0.00048 -0.00010
F12 0.00034 0.00049 -0.00143
F13 -0.00115 0.00164 0.00025
F14 -0.00337 0.00604 0.00311
F15 -0.01124 0.00494 0.00611
F16 -0.00706 0.00412 -0.00685
F17 -0.00545 0.00273 0.00049
F18 -0.00107 -0.00706 0.00575
F19 -0.00022 0.00239 -0.00100
F20 -0.00051 0.00058 -0.00005
F21 0.00246 0.00027 -0.00232
F22 -0.00213 -0.00050 0.00030
F23 -0.00552 0.01878 0.01333
F24 -0.00152 0.00196 0.00207
F25 0.38799 -0.11843 0.05754
F26 -0.02408 -0.00075 -0.01437
F27 -0.00361 0.00662 -0.00292
F28 0.00392 0.00258 0.00296
F29 0.00306 -0.00114 -0.00386
F30 -0.00141 0.00073 0.00102
F31 -0.00090 -0.00070 -0.00273
F32 -0.00141 -0.00576 0.00128
Si1 0.02090 -0.01475 -0.00180
Si2 0.00202 0.00457 -0.00294
Sc1 0.00200 -0.00445 0.00478
Sc2 -0.00268 -0.00064 -0.00508
Sc3 -0.00587 0.00307 -0.00885
As1 0.00111 0.00060 0.00531
As2 -0.00001 0.00022 -0.00200
As3 -0.31037 0.09681 -0.07011

F25 moved by 0.00457 0.01429 0.00002
F1 0.00031 0.00651 -0.00094
F2 -0.00296 0.00338 0.00245
F3 -0.00047 -0.00048 -0.00081
F4 0.00157 -0.00014 0.00141
F5 0.00039 -0.00021 0.00012
F6 -0.00078 -0.00197 0.00062
F7 0.00055 0.00240 -0.00021
F8 0.02154 0.00104 -0.01853
F9 0.00080 -0.00054 -0.00068
F10 0.00223 -0.00173 -0.00898
F11 0.00025 0.00003 -0.00018
F12 0.00093 0.00104 -0.00101
F13 -0.00071 0.00148 0.00070
F14 -0.00351 0.00372 0.00287
F15 -0.00068 -0.00027 0.00180
F16 -0.00021 0.00014 -0.00351
F17 -0.00383 0.00198 0.00006
F18 -0.00073 -0.00657 0.00482
F19 0.00012 0.00193 -0.00026
F20 -0.00042 0.00082 0.00004
F21 -0.00078 0.00052 -0.00171
F22 0.00061 0.00034 -0.00056
F23 -0.02135 0.02280 0.01993
F24 0.00343 -0.00495 0.00066
F25 -0.01038 -0.07620 -0.00107
F26 0.02416 0.00094 0.01739
F27 -0.01824 0.00741 -0.01232
F28 0.00423 0.00282 0.00185
F29 0.00371 -0.00124 -0.00448
F30 -0.00189 0.00097 0.00171
F31 -0.00063 -0.00015 -0.00223
F32 -0.00118 -0.00534 0.00151
Si1 0.00413 -0.00176 -0.00090
Si2 -0.00176 0.00372 0.00279
Sc1 0.00060 -0.00425 0.00226
Sc2 -0.00103 -0.00266 -0.00727
Sc3 0.00050 -0.00129 0.00633
As1 -0.00235 0.00045 0.00033
As2 -0.00064 -0.00130 -0.00210
As3 0.00438 0.04661 -0.00193

F25 moved by -0.00457 -0.01429 -0.00002
F1 0.00032 0.00504 -0.00016
F2 -0.00243 0.00161 0.00261
F3 -0.00059 -0.00030 -0.00092
F4 -0.00083 -0.00051 -0.00162
F5 0.00110 -0.00073 0.00206
F6 0.00040 0.00263 -0.00008
F7 -0.00122 -0.00218 0.00021
F8 -0.02070 0.00178 0.01566
F9 0.00036 -0.00038 -0.00162
F10 0.00072 -0.00248 -0.00735
F11 -0.00038 0.00058 -0.00027
F12 0.00031 0.00002 -0.00120
F13 0.00179 -0.00284 -0.00040
F14 0.00279 -0.00302 0.00205
F15 0.00020 0.00141 0.00122
F16 0.00121 -0.00017 -0.00208
F17 -0.00425 0.00274 0.00030
F18 -0.00098 -0.00720 0.00535
F19 0.00012 0.00341 -0.00048
F20 0.00102 -0.00092 -0.00087
F21 0.00133 -0.00102 0.00190
F22 -0.00107 -0.00040 0.00050
F23 0.01990 -0.02647 -0.02234
F24 0.00637 0.00216 0.00069
F25 0.00232 0.07913 -0.00075
F26 -0.02181 0.00626 -0.01292
F27 0.01720 -0.01184 0.01841
F28 0.00363 0.00303 0.00246
F29 0.00402 -0.00203 -0.00462
F30 -0.00185 0.00063 0.00200
F31 -0.00080 -0.00138 -0.00206
F32 -0.00120 -0.00586 0.00136
Si1 -0.00143 -0.00117 -0.00163
Si2 0.00083 0.00394 -0.00031
Sc1 -0.00136 -0.00065 0.00059
Sc2 0.00008 0.00499 0.00773
Sc3 -0.00036 0.00046 -0.00685
As1 0.00045 -0.00097 0.00365
As2 -0.00110 0.00323 -0.00354
As3 -0.00419 -0.05048 0.00326

F25 moved by 0.00466 0.00215 0.01409
F1 0.00039 0.00516 0.00061
F2 -0.00132 0.00223 0.00117
F3 -0.00013 -0.00043 0.00033
F4 0.00152 0.00052 0.00212
F5 0.00161 -0.00082 0.00362
F6 -0.00070 0.00028 0.00122
F7 -0.00043 0.00032 0.00013
F8 -0.01270 -0.00217 -0.00419
F9 0.00054 -0.00029 0.00003
F10 0.00141 -0.00224 -0.00879
F11 0.00020 0.00035 0.00023
F12 0.00086 0.00056 -0.00042
F13 0.00019 -0.00017 0.00036
F14 -0.00020 -0.00060 0.00096
F15 0.00026 0.00093 -0.00064
F16 0.00434 -0.00257 -0.00313
F17 -0.00328 0.00193 0.00047
F18 -0.00085 -0.00724 0.00552
F19 0.00045 0.00286 0.00043
F20 0.00001 0.00019 0.00062
F21 0.00072 -0.00217 0.00307
F22 -0.00035 -0.00005 0.00055
F23 -0.01505 0.01695 0.00142
F24 0.00894 -0.00381 -0.00393
F25 -0.15377 0.03530 -0.09296
F26 0.03548 0.00945 0.01405
F27 0.01455 -0.02238 0.01075
F28 0.00356 0.00270 0.00252
F29 0.00404 -0.00186 -0.00400
F30 -0.00300 0.00105 0.00442
F31 -0.00024 -0.00097 -0.00077
F32 -0.00096 -0.00540 0.00240
Si1 -0.00580 0.00312 0.00595
Si2 -0.00051 0.00505 0.00096
Sc1 -0.00164 -0.00151 -0.00205
Sc2 0.00034 -0.00186 -0.00373
Sc3 0.00300 0.00120 -0.00434
As1 -0.00302 -0.00084 -0.00337
As2 -0.00187 0.00184 -0.00939
As3 0.12336 -0.03459 0.07773

F25 moved by -0.00466 -0.00215 -0.01409
F1 0.00024 0.00639 -0.00172
F2 -0.00409 0.00276 0.00389
F3 -0.00093 -0.00035 -0.00206
F4 -0.00077 -0.00114 -0.00231
F5 -0.00012 -0.00012 -0.00146
F6 0.00030 0.00039 -0.00069
F7 -0.00025 -0.00011 -0.00014
F8 0.01396 0.00485 0.00090
F9 0.00062 -0.00063 -0.00232
F10 0.00152 -0.00198 -0.00751
F11 -0.00032 0.00027 -0.00069
F12 0.00038 0.00050 -0.00179
F13 0.00091 -0.00121 -0.00007
F14 -0.00062 0.00142 0.00397
F15 -0.00078 0.00022 0.00366
F16 -0.00326 0.00249 -0.00243
F17 -0.00481 0.00280 -0.00010
F18 -0.00086 -0.00653 0.00465
F19 -0.00021 0.00248 -0.00117
F20 0.00061 -0.00030 -0.00146
F21 -0.00016 0.00162 -0.00284
F22 -0.00010 0.00000 -0.00061
F23 0.01408 -0.02101 -0.00449
F24 0.00083 0.00105 0.00531
F25 0.15170 -0.03485 0.09141
F26 -0.03404 -0.00275 -0.00974
F27 -0.01558 0.01849 -0.00453
F28 0.00430 0.00314 0.00179
F29 0.00369 -0.00141 -0.00511
F30 -0.00074 0.00055 -0.00071
F31 -0.00119 -0.00056 -0.00353
F32 -0.00143 -0.00580 0.00047
Si1 0.00854 -0.00604 -0.00842
Si2 -0.00041 0.00261 0.00149
Sc1 0.00086 -0.00337 0.00490
Sc2 -0.00126 0.00418 0.00426
Sc3 -0.00280 -0.00203 0.00386
As1 0.00111 0.00031 0.00732
As2 0.00014 0.00009 0.00377
As3 -0.12916 0.03362 -0.07582

F26 moved by 0.01500 -0.00001 -0.00002
F1 0.00028 0.00607 -0.00061
F2 0.00115 0.00601 0.00079
F3 -0.00051 -0.00040 -0.00088
F4 0.00078 -0.00021 0.00046
F5 0.00081 -0.00038 0.00134
F6 -0.00042 0.00013 0.00044
F7 -0.00038 0.00035 -0.00003
F8 -0.00564 0.00143 -0.00644
F9 0.00049 -0.00041 -0.00088
F10 0.00238 -0.00224 -0.00835
F11 0.00032 0.00022 -0.00050
F12 0.00073 0.00052 -0.00105
F13 0.00042 -0.00055 -0.00011
F14 0.00110 0.00009 0.00220
F15 0.00415 0.00097 0.00073
F16 0.00180 -0.00044 -0.00353
F17 -0.00246 0.00109 0.00100
F18 -0.00052 -0.00716 0.00519
F19 0.00025 0.00268 -0.00023
F20 0.00021 0.00004 -0.00031
F21 0.00028 -0.00051 0.00066
F22 -0.00018 0.00000 -0.00002
F23 -0.00307 0.00057 0.00116
F24 0.00976 -0.02569 -0.01359
F25 0.02192 0.01763 0.02603
F26 -0.08732 -0.06678 -0.05448
F27 -0.00384 0.01247 0.00491
F28 0.00483 0.00313 0.00209
F29 0.00385 -0.00139 -0.00438
F30 -0.00203 0.00095 0.00219
F31 -0.00061 -0.00013 -0.00207
F32 -0.00111 -0.00515 0.00167
Si1 -0.00800 -0.00183 0.00194
Si2 -0.00397 0.00485 0.00105
Sc1 -0.00097 -0.00219 0.00119
Sc2 0.00005 0.00016 -0.00084
Sc3 0.00115 -0.00036 -0.00047
As1 -0.00184 -0.00023 0.00139
As2 -0.00089 -0.00085 -0.00358
As3 0.06698 0.05752 0.04590

F26 moved by -0.01500 0.00001 0.00002
F1 0.00035 0.00547 -0.00049
F2 -0.00665 -0.00114 0.00434
F3 -0.00055 -0.00039 -0.00085
F4 -0.00005 -0.00045 -0.00069
F5 0.00067 -0.00056 0.00081
F6 0.00003 0.00053 0.00009
F7 -0.00029 -0.00013 0.00003
F8 0.00672 0.00119 0.00313
F9 0.00067 -0.00052 -0.00142
F10 0.00055 -0.00198 -0.00795
F11 -0.00045 0.00039 0.00004
F12 0.00051 0.00054 -0.00116
F13 0.00066 -0.00081 0.00042
F14 -0.00192 0.00072 0.00274
F15 -0.00479 0.00015 0.00232
F16 -0.00083 0.00043 -0.00205
F17 -0.00565 0.00367 -0.00065
F18 -0.00119 -0.00661 0.00498
F19 -0.00001 0.00266 -0.00052
F20 0.00040 -0.00015 -0.00053
F21 0.00026 0.00003 -0.00050
F22 -0.00027 -0.00005 -0.00005
F23 0.00213 -0.00466 -0.00404
F24 -0.00004 0.02326 0.01512
F25 -0.02816 -0.01451 -0.02644
F26 0.09084 0.07362 0.05875
F27 0.00289 -0.01692 0.00146
F28 0.00302 0.00271 0.00222
F29 0.00388 -0.00189 -0.00473
F30 -0.00171 0.00065 0.00150
F31 -0.00083 -0.00141 -0.00224
F32 -0.00128 -0.00607 0.00118
Si1 0.01088 -0.00115 -0.00456
Si2 0.00306 0.00278 0.00140
Sc1 0.00022 -0.00272 0.00169
Sc2 -0.00100 0.00217 0.00131
Sc3 -0.00101 -0.00049 0.00000
As1 -0.00005 -0.00029 0.00262
As2 -0.00082 0.00282 -0.00200
As3 -0.07028 -0.06087 -0.04533

F26 moved by 0.00457 0.01429 0.00002
F1 0.00058 0.00700 -0.00061
F2 0.00368 0.00707 -0.00029
F3 -0.00045 -0.00052 -0.00018
F4 0.00075 -0.00022 0.00077
F5 0.00115 -0.00021 0.00198
F6 -0.00037 -0.00043 0.00082
F7 -0.00004 0.00082 -0.00027
F8 -0.00062 -0.00430 -0.00548
F9 0.00067 -0.00049 -0.00063
F10 0.00180 -0.00164 -0.00931
F11 -0.00040 0.00036 0.00051
F12 0.00072 0.00080 -0.00081
F13 0.00025 0.00040 0.00010
F14 0.00018 0.00041 0.00180
F15 0.00258 -0.00042 0.00060
F16 0.00144 -0.00111 -0.00426
F17 -0.00407 0.00187 -0.00046
F18 -0.00076 -0.00628 0.00481
F19 0.00005 0.00232 0.00003
F20 -0.00010 0.00042 0.00002
F21 0.00026 -0.00048 0.00027
F22 -0.00024 -0.00006 0.00011
F23 0.00122 0.00350 0.00768
F24 -0.00422 0.00906 0.01405
F25 0.00816 0.00222 0.01294
F26 -0.09578 -0.31764 -0.20638
F27 0.01121 0.03026 0.00822
F28 0.00444 0.00280 0.00167
F29 0.00409 -0.00083 -0.00427
F30 -0.00227 0.00130 0.00292
F31 0.00020 0.00135 -0.00133
F32 -0.00072 -0.00451 0.00222
Si1 -0.00718 0.00053 0.00395
Si2 -0.00169 0.00325 0.00373
Sc1 -0.00028 -0.00303 0.00072
Sc2 -0.00069 -0.00150 -0.00333
Sc3 0.00031 0.00074 -0.00087
As1 -0.00094 -0.00014 -0.00096
As2 -0.00279 -0.00450 -0.00552
As3 0.07978 0.27183 0.17500

F26 moved by -0.00457 -0.01429 -0.00002
F1 0.00004 0.00453 -0.00051
F2 -0.00932 -0.00223 0.00547
F3 -0.00061 -0.00027 -0.00155
F4 -0.00002 -0.00045 -0.00100
F5 0.00033 -0.00073 0.00016
F6 -0.00002 0.00108 -0.00029
F7 -0.00062 -0.00061 0.00027
F8 0.00167 0.00688 0.00213
F9 0.00049 -0.00044 -0.00166
F10 0.00115 -0.00259 -0.00701
F11 0.00027 0.00025 -0.00096
F12 0.00051 0.00026 -0.00139
F13 0.00083 -0.00175 0.00021
F14 -0.00100 0.00042 0.00314
F15 -0.00310 0.00159 0.00243
F16 -0.00048 0.00112 -0.00133
F17 -0.00399 0.00283 0.00083
F18 -0.00095 -0.00750 0.00537
F19 0.00019 0.00302 -0.00078
F20 0.00070 -0.00053 -0.00085
F21 0.00028 0.00000 -0.00011
F22 -0.00021 0.00001 -0.00017
F23 -0.00213 -0.00757 -0.01045
F24 0.01351 -0.01167 -0.01242
F25 -0.01498 0.00022 -0.01403
F26 0.09331 0.30671 0.19422
F27 -0.01138 -0.03310 -0.00184
F28 0.00343 0.00303 0.00263
F29 0.00364 -0.00244 -0.00485
F30 -0.00146 0.00029 0.00077
F31 -0.00166 -0.00291 -0.00301
F32 -0.00167 -0.00669 0.00063
Si1 0.01008 -0.00366 -0.00653
Si2 0.00070 0.00446 -0.00124
Sc1 -0.00047 -0.00189 0.00215
Sc2 -0.00026 0.00383 0.00376
Sc3 -0.00017 -0.00159 0.00040
As1 -0.00095 -0.00038 0.00494
As2 0.00110 0.00643 0.00000
As3 -0.07685 -0.25797 -0.15755

F26 moved by 0.00466 0.00215 0.01409
F1 0.00056 0.00580 0.00021
F2 -0.00098 0.00328 0.00025
F3 -0.00020 -0.00053 0.00080
F4 0.00084 -0.00022 0.00105
F5 0.00259 -0.00076 0.00547
F6 0.00025 0.00148 0.00187
F7 -0.00064 -0.00104 0.00038
F8 -0.00138 0.00314 0.03733
F9 0.00084 -0.00048 -0.00001
F10 0.00173 -0.00213 -0.00980
F11 -0.00081 0.00064 0.00097
F12 0.00061 0.00049 -0.00036
F13 0.00017 -0.00001 0.00033
F14 0.00017 0.00020 0.00125
F15 0.00250 0.00052 -0.00080
F16 0.00112 -0.00121 -0.00457
F17 -0.00190 0.00040 0.00044
F18 -0.00062 -0.00720 0.00534
F19 0.00016 0.00281 0.00049
F20 -0.00017 0.00025 0.00076
F21 0.00202 -0.00113 0.00120
F22 -0.00170 -0.00049 0.00108
F23 0.00039 0.00376 0.00300
F24 0.00125 0.00749 -0.00023
F25 0.02076 0.01596 0.01381
F26 -0.09243 -0.25122 -0.24936
F27 -0.00301 -0.00323 -0.00240
F28 0.00429 0.00260 0.00206
F29 0.00427 -0.00126 -0.00408
F30 -0.00307 0.00138 0.00471
F31 0.00029 0.00059 -0.00066
F32 -0.00049 -0.00422 0.00275
Si1 -0.00464 0.00017 0.00706
Si2 -0.00286 0.00564 0.00336
Sc1 -0.00009 -0.00206 -0.00183
Sc2 -0.00042 -0.00111 -0.00346
Sc3 -0.00147 0.00364 -0.01200
As1 -0.00105 -0.00052 -0.00380
As2 -0.00378 -0.00235 -0.01003
As3 0.07681 0.22094 0.20741

F26 moved by -0.00466 -0.00215 -0.01409
F1 0.00007 0.00574 -0.00130
F2 -0.00438 0.00174 0.00482
F3 -0.00085 -0.00025 -0.00253
F4 -0.00011 -0.00044 -0.00129
F5 -0.00109 -0.00019 -0.00327
F6 -0.00062 -0.00078 -0.00133
F7 -0.00003 0.00121 -0.00039
F8 0.00223 -0.00048 -0.03861
F9 0.00033 -0.00044 -0.00230
F10 0.00119 -0.00208 -0.00648
F11 0.00068 -0.00003 -0.00143
F12 0.00062 0.00057 -0.00185
F13 0.00091 -0.00135 -0.00004
F14 -0.00098 0.00061 0.00368
F15 -0.00300 0.00061 0.00385
F16 -0.00015 0.00119 -0.00106
F17 -0.00623 0.00436 -0.00008
F18 -0.00110 -0.00658 0.00484
F19 0.00008 0.00253 -0.00123
F20 0.00077 -0.00036 -0.00160
F21 -0.00144 0.00063 -0.00105
F22 0.00122 0.00043 -0.00113
F23 -0.00132 -0.00783 -0.00589
F24 0.00834 -0.01024 0.00139
F25 -0.02675 -0.01291 -0.01471
F26 0.09042 0.24039 0.24237
F27 0.00210 -0.00151 0.00867
F28 0.00356 0.00324 0.00226
F29 0.00345 -0.00201 -0.00500
F30 -0.00067 0.00022 -0.00101
F31 -0.00173 -0.00216 -0.00364
F32 -0.00190 -0.00700 0.00011
Si1 0.00739 -0.00316 -0.00960
Si2 0.00196 0.00201 -0.00095
Sc1 -0.00066 -0.00283 0.00473
Sc2 -0.00053 0.00341 0.00397
Sc3 0.00155 -0.00440 0.01134
As1 -0.00084 -0.00002 0.00781
As2 0.00206 0.00434 0.00438
As3 -0.07465 -0.20618 -0.19648

F27 moved by 0.01500 -0.00001 -0.00002
F1 -0.00007 0.00599 -0.00052
F2 -0.00250 0.00269 0.00255
F3 -0.00058 -0.00040 -0.00132
F4 0.00064 -0.00034 0.00002
F5 0.00046 -0.00026 0.00049
F6 -0.00037 0.00024 0.00009
F7 -0.00037 0.00032 -0.00005
F8 -0.00181 0.00396 -0.00540
F9 0.00048 -0.00045 -0.00119
F10 0.00505 -0.00173 -0.00876
F11 0.00058 0.00010 -0.00097
F12 0.00070 0.00037 -0.00127
F13 0.00046 -0.00089 -0.00019
F14 0.00001 -0.00010 0.00247
F15 0.00085 0.00079 0.00177
F16 0.00120 0.00015 -0.00278
F17 -0.00145 0.00177 0.00115
F18 -0.00027 -0.00676 0.00485
F19 0.00027 0.00272 -0.00048
F20 0.00043 -0.00012 -0.00078
F21 0.00011 -0.00034 0.00028
F22 -0.00005 0.00010 -0.00023
F23 -0.00707 -0.00182 -0.00130
F24 0.03026 0.01175 -0.02425
F25 -0.00025 -0.01845 0.01735
F26 -0.00197 0.01644 -0.00119
F27 -0.10292 -0.08093 0.09237
F28 0.00702 0.00317 0.00025
F29 0.00353 -0.00145 -0.00437
F30 -0.00166 0.00083 0.00127
F31 -0.00079 0.00089 -0.00343
F32 -0.00130 -0.00520 0.00128
Si1 -0.00151 -0.00132 -0.00143
Si2 -0.00748 0.00396 0.00217
Sc1 -0.00090 -0.00224 0.00223
Sc2 -0.00002 0.00137 0.00076
Sc3 0.00101 -0.00102 0.00125
As1 -0.00199 0.00005 0.00312
As2 0.00042 -0.00103 -0.00102
As3 0.08177 0.06720 -0.07475

F27 moved by -0.01500 0.00001 0.00002
F1 0.00069 0.00556 -0.00058
F2 -0.00290 0.00231 0.00252
F3 -0.00048 -0.00039 -0.00041
F4 0.00008 -0.00032 -0.00026
F5 0.00102 -0.00068 0.00167
F6 -0.00001 0.00043 0.00044
F7 -0.00030 -0.00012 0.00005
F8 0.00291 -0.00131 0.00235
F9 0.00068 -0.00048 -0.00111
F10 -0.00200 -0.00246 -0.00757
F11 -0.00071 0.00051 0.00052
F12 0.00054 0.00069 -0.00094
F13 0.00062 -0.00048 0.00049
F14 -0.00082 0.00093 0.00248
F15 -0.00135 0.00034 0.00128
F16 -0.00025 -0.00016 -0.00283
F17 -0.00667 0.00295 -0.00081
F18 -0.00144 -0.00700 0.00531
F19 -0.00003 0.00261 -0.00027
F20 0.00019 0.00001 -0.00007
F21 0.00045 -0.00015 -0.00013
F22 -0.00041 -0.00015 0.00017
F23 0.00621 -0.00224 -0.00183
F24 -0.02160 -0.01489 0.02655
F25 -0.00693 0.02091 -0.01852
F26 0.00478 -0.00939 0.00594
F27 0.10145 0.07773 -0.08750
F28 0.00090 0.00267 0.00399
F29 0.00419 -0.00182 -0.00473
F30 -0.00207 0.00077 0.00242
F31 -0.00065 -0.00237 -0.00089
F32 -0.00109 -0.00600 0.00158
Si1 0.00432 -0.00171 -0.00114
Si2 0.00649 0.00368 0.00034
Sc1 0.00015 -0.00267 0.00066
Sc2 -0.00093 0.00099 -0.00022
Sc3 -0.00090 0.00019 -0.00178
As1 0.00012 -0.00057 0.00089
As2 -0.00211 0.00291 -0.00455
As3 -0.08224 -0.07084 0.07645

F27 moved by 0.00457 0.01429 0.00002
F1 0.00000 0.00761 -0.00348
F2 -0.00298 0.00554 0.00306
F3 -0.00059 -0.00052 -0.00141
F4 0.00057 -0.00054 -0.00036
F5 -0.00012 0.00024 -0.00118
F6 -0.00040 -0.00053 -0.00004
F7 0.00000 0.00102 -0.00021
F8 0.00189 0.00458 -0.01048
F9 0.00065 -0.00061 -0.00148
F10 0.00400 -0.00219 -0.00840
F11 0.00038 0.00002 -0.00087
F12 0.00065 0.00036 -0.00145
F13 0.00031 -0.00038 0.00003
F14 -0.00105 0.00150 0.00283
F15 -0.00021 0.00144 0.00191
F16 0.00002 0.00106 -0.00289
F17 -0.00314 0.00141 0.00045
F18 -0.00057 -0.00666 0.00466
F19 0.00015 0.00248 -0.00071
F20 0.00029 0.00002 -0.00085
F21 -0.00029 0.00023 -0.00088
F22 0.00024 0.00025 -0.00059
F23 -0.00269 -0.00658 0.00898
F24 0.01397 -0.00310 -0.01032
F25 -0.01081 0.00764 -0.01487
F26 0.01398 0.03389 -0.00822
F27 -0.10420 -0.24513 0.20957
F28 0.00540 0.00234 0.00128
F29 0.00358 -0.00046 -0.00512
F30 -0.00097 0.00096 0.00001
F31 0.00017 0.00343 -0.00526
F32 -0.00114 -0.00444 0.00092
Si1 0.00334 -0.00749 -0.00256
Si2 -0.00447 0.00497 0.00272
Sc1 -0.00029 -0.00336 0.00380
Sc2 -0.00053 0.00122 -0.00027
Sc3 0.00034 -0.00183 0.00503
As1 -0.00155 0.00073 0.00401
As2 -0.00049 -0.00543 0.00353
As3 0.08648 0.20631 -0.17091

F27 moved by -0.00457 -0.01429 -0.00002
F1 0.00061 0.00391 0.00233
F2 -0.00246 -0.00050 0.00204
F3 -0.00047 -0.00027 -0.00032
F4 0.00015 -0.00012 0.00012
F5 0.00160 -0.00118 0.00333
F6 0.00002 0.00121 0.00057
F7 -0.00067 -0.00083 0.00022
F8 -0.00082 -0.00192 0.00751
F9 0.00051 -0.00031 -0.00082
F10 -0.00102 -0.00204 -0.00792
F11 -0.00051 0.00059 0.00042
F12 0.00058 0.00069 -0.00076
F13 0.00078 -0.00100 0.00028
F14 0.00023 -0.00068 0.00212
F15 -0.00030 -0.00028 0.00112
F16 0.00094 -0.00106 -0.00270
F17 -0.00493 0.00331 -0.00008
F18 -0.00114 -0.00713 0.00551
F19 0.00009 0.00286 -0.00004
F20 0.00033 -0.00014 0.00001
F21 0.00085 -0.00072 0.00103
F22 -0.00070 -0.00031 0.00053
F23 0.00179 0.00248 -0.01216
F24 -0.00441 0.00058 0.01179
F25 0.00398 -0.00500 0.01379
F26 -0.01198 -0.02844 0.01328
F27 0.10873 0.25143 -0.21835
F28 0.00245 0.00347 0.00303
F29 0.00414 -0.00280 -0.00400
F30 -0.00276 0.00064 0.00367
F31 -0.00156 -0.00480 0.00084
F32 -0.00124 -0.00675 0.00193
Si1 -0.00046 0.00440 -0.00003
Si2 0.00350 0.00275 -0.00023
Sc1 -0.00047 -0.00154 -0.00093
Sc2 -0.00041 0.00115 0.00080
Sc3 -0.00022 0.00100 -0.00559
As1 -0.00034 -0.00125 -0.00001
As2 -0.00121 0.00734 -0.00903
As3 -0.09328 -0.21876 0.18665

F27 moved by 0.00466 0.00215 0.01409
F1 0.00059 0.00226 0.00444
F2 -0.00236 0.00251 0.00156
F3 -0.00016 -0.00045 0.00057
F4 0.00164 -0.00039 0.00141
F5 0.00210 -0.00132 0.00441
F6 -0.00048 -0.00119 0.00211
F7 0.00024 0.00121 0.00047
F8 -0.00158 -0.00171 0.00050
F9 0.00115 -0.00051 0.00015
F10 0.00164 -0.00236 -0.00982
F11 -0.00046 0.00041 0.00073
F12 0.00069 0.00071 -0.00031
F13 -0.00065 0.00117 0.00105
F14 -0.00002 -0.00025 0.00159
F15 0.00029 0.00060 0.00014
F16 0.00102 -0.00057 -0.00342
F17 -0.00202 0.00199 0.00052
F18 -0.00083 -0.00762 0.00550
F19 0.00023 0.00255 0.00041
F20 -0.00096 0.00100 0.00150
F21 0.00066 -0.00063 0.00100
F22 -0.00053 0.00000 0.00064
F23 -0.00425 0.00202 0.04327
F24 0.00046 -0.00572 -0.00385
F25 0.00206 -0.02024 0.01035
F26 0.00404 0.01621 -0.00693
F27 0.04238 0.12671 -0.20906
F28 0.00206 0.00265 0.00329
F29 0.00419 -0.00250 -0.00420
F30 -0.00353 0.00088 0.00488
F31 -0.00094 -0.00261 -0.00052
F32 -0.00105 -0.00580 0.00227
Si1 -0.00108 0.00049 0.00309
Si2 -0.00032 0.00620 0.00253
Sc1 0.00044 -0.00331 -0.00237
Sc2 -0.00111 -0.00424 -0.01016
Sc3 0.00023 0.00123 -0.00475
As1 -0.00196 -0.00044 -0.00366
As2 -0.00116 0.00578 -0.00971
As3 -0.04073 -0.11469 0.17035

F27 moved by -0.00466 -0.00215 -0.01409
F1 0.00001 0.00940 -0.00574
F2 -0.00303 0.00249 0.00350
F3 -0.00090 -0.00033 -0.00231
F4 -0.00089 -0.00028 -0.00164
F5 -0.00061 0.00039 -0.00226
F6 0.00009 0.00182 -0.00156
F7 -0.00090 -0.00098 -0.00048
F8 0.00264 0.00439 -0.00362
F9 0.00003 -0.00042 -0.00245
F10 0.00129 -0.00185 -0.00645
F11 0.00033 0.00020 -0.00119
F12 0.00054 0.00035 -0.00190
F13 0.00171 -0.00249 -0.00076
F14 -0.00078 0.00107 0.00335
F15 -0.00077 0.00054 0.00290
F16 -0.00005 0.00056 -0.00220
F17 -0.00612 0.00274 -0.00016
F18 -0.00089 -0.00614 0.00468
F19 0.00001 0.00278 -0.00116
F20 0.00155 -0.00108 -0.00232
F21 -0.00010 0.00014 -0.00085
F22 0.00007 -0.00005 -0.00070
F23 0.00314 -0.00586 -0.04417
F24 0.00935 0.00303 0.00497
F25 -0.00892 0.02229 -0.01151
F26 -0.00131 -0.00893 0.01170
F27 -0.03999 -0.12526 0.21092
F28 0.00583 0.00320 0.00101
F29 0.00353 -0.00076 -0.00490
F30 -0.00020 0.00072 -0.00118
F31 -0.00047 0.00113 -0.00378
F32 -0.00133 -0.00540 0.00059
Si1 0.00384 -0.00352 -0.00562
Si2 -0.00060 0.00143 -0.00016
Sc1 -0.00118 -0.00162 0.00527
Sc2 0.00015 0.00648 0.01053
Sc3 -0.00010 -0.00205 0.00425
As1 0.00006 -0.00007 0.00768
As2 -0.00058 -0.00392 0.00409
As3 0.03546 0.10589 -0.16641

F28 moved by 0.01500 -0.00001 -0.00002
F1 0.00386 0.00323 -0.00021
F2 -0.00244 0.00234 0.00270
F3 0.00226 0.00051 0.00299
F4 0.00067 -0.00042 0.00003
F5 0.00129 -0.00080 0.00122
F6 -0.00030 0.00038 0.00033
F7 -0.00031 0.00006 0.00004
F8 0.00075 0.00115 -0.00119
F9 0.00209 -0.00098 -0.00130
F10 -0.00257 0.00318 -0.00288
F11 -0.00035 0.00046 0.00070
F12 0.00082 0.00017 -0.00055
F13 0.00047 -0.00068 0.00035
F14 -0.00025 0.00066 0.00277
F15 -0.00056 -0.00022 0.00229
F16 0.00050 0.00004 -0.00223
F17 0.03189 0.01022 0.01195
F18 0.00221 0.00884 0.00595
F19 0.00074 0.00337 0.00018
F20 -0.00071 -0.00004 -0.00112
F21 0.00044 -0.00029 0.00025
F22 -0.00040 0.00012 -0.00015
F23 -0.00021 -0.00210 -0.00181
F24 0.00677 -0.00164 0.00100
F25 -0.00356 0.00163 -0.00110
F26 0.00224 0.00381 0.00246
F27 0.00263 -0.00168 0.00016
F28 -0.37566 -0.22974 -0.15056
F29 0.00540 -0.00197 -0.00536
F30 -0.00179 0.00001 0.00221
F31 0.00037 -0.00292 -0.00205
F32 -0.00083 -0.00646 0.00138
Si1 0.00118 -0.00138 -0.00252
Si2 0.33928 0.20832 0.13570
Sc1 0.00085 -0.00223 0.00032
Sc2 -0.00031 0.00164 0.00038
Sc3 -0.00021 -0.00078 -0.00030
As1 -0.00454 0.00013 -0.00185
As2 -0.00583 0.00681 -0.00269
As3 -0.00593 -0.00272 0.00248

F28 moved by -0.01500 0.00001 0.00002
F1 -0.00333 0.00844 -0.00092
F2 -0.00298 0.00266 0.00236
F3 -0.00337 -0.00134 -0.00482
F4 0.00006 -0.00024 -0.00027
F5 0.00019 -0.00013 0.00094
F6 -0.00008 0.00029 0.00021
F7 -0.00036 0.00014 -0.00004
F8 0.00032 0.00148 -0.00181
F9 -0.00095 0.00006 -0.00100
F10 0.00524 -0.00750 -0.01359
F11 0.00022 0.00016 -0.00117
F12 0.00042 0.00090 -0.00166
F13 0.00062 -0.00068 -0.00004
F14 -0.00056 0.00016 0.00216
F15 0.00005 0.00138 0.00073
F16 0.00046 -0.00005 -0.00339
F17 -0.03860 -0.00528 -0.01113
F18 -0.00408 -0.02246 0.00426
F19 -0.00052 0.00195 -0.00094
F20 0.00130 -0.00007 0.00033
F21 0.00012 -0.00020 -0.00010
F22 -0.00007 -0.00018 0.00009
F23 -0.00069 -0.00194 -0.00098
F24 0.00296 -0.00112 0.00037
F25 -0.00358 0.00101 -0.00022
F26 0.00042 0.00332 0.00235
F27 -0.00349 -0.00283 0.00637
F28 0.36423 0.21775 0.14306
F29 0.00231 -0.00129 -0.00373
F30 -0.00193 0.00160 0.00147
F31 -0.00179 0.00142 -0.00222
F32 -0.00155 -0.00474 0.00149
Si1 0.00164 -0.00166 -0.00001
Si2 -0.32163 -0.18312 -0.12171
Sc1 -0.00163 -0.00267 0.00255
Sc2 -0.00062 0.00066 0.00004
Sc3 0.00033 -0.00003 -0.00026
As1 0.00268 -0.00065 0.00590
As2 0.00409 -0.00500 -0.00294
As3 0.00403 -0.00018 -0.00177

F28 moved by 0.00457 0.01429 0.00002
F1 0.00027 0.00449 -0.00093
F2 -0.00293 0.00321 0.00246
F3 0.00231 0.00013 0.00311
F4 0.00063 -0.00045 0.00025
F5 0.00101 -0.00011 0.00062
F6 -0.00032 0.00060 0.00069
F7 -0.00034 -0.00002 0.00002
F8 0.00072 0.00133 -0.00160
F9 0.00166 -0.00095 -0.00086
F10 0.01054 -0.00053 0.00648
F11 -0.00024 0.00038 0.00070
F12 0.00050 -0.00045 -0.00060
F13 0.00059 -0.00084 0.00010
F14 0.00022 0.00147 0.00249
F15 -0.00108 0.00233 -0.00058
F16 0.00055 0.00032 -0.00324
F17 -0.00127 -0.00499 0.00243
F18 0.02487 0.01891 0.00480
F19 0.00074 0.00382 0.00019
F20 0.00018 -0.00125 -0.00162
F21 0.00029 -0.00016 0.00000
F22 -0.00014 0.00032 -0.00048
F23 -0.00034 -0.00228 -0.00163
F24 0.00590 -0.00181 0.00071
F25 -0.00326 0.00122 -0.00110
F26 0.00180 0.00347 0.00205
F27 0.00077 -0.00272 0.00200
F28 -0.33353 -0.26595 -0.14674
F29 0.00459 -0.00092 -0.00491
F30 -0.00249 0.00095 0.00092
F31 -0.00330 0.00090 -0.00318
F32 -0.00138 -0.00402 0.00086
Si1 0.00110 -0.00496 0.00046
Si2 0.29835 0.25053 0.13259
Sc1 0.00039 -0.00227 0.00311
Sc2 -0.00049 0.00251 -0.00031
Sc3 -0.00025 -0.00167 0.00033
As1 -0.00381 0.00050 -0.00250
As2 0.00116 -0.00037 0.00025
As3 -0.00407 -0.00066 0.00263

F28 moved by -0.00457 -0.01429 -0.00002
F1 0.00039 0.00703 -0.00017
F2 -0.00248 0.00179 0.00261
F3 -0.00344 -0.00092 -0.00493
F4 0.00009 -0.00020 -0.00048
F5 0.00050 -0.00083 0.00156
F6 -0.00006 0.00007 -0.00015
F7 -0.00034 0.00021 -0.00001
F8 0.00034 0.00131 -0.00142
F9 -0.00052 0.00004 -0.00144
F10 -0.00753 -0.00384 -0.02258
F11 0.00011 0.00023 -0.00117
F12 0.00074 0.00153 -0.00162
F13 0.00049 -0.00052 0.00021
F14 -0.00103 -0.00065 0.00245
F15 0.00060 -0.00120 0.00364
F16 0.00041 -0.00034 -0.00236
F17 -0.00717 0.00955 -0.00212
F18 -0.02563 -0.03173 0.00530
F19 -0.00052 0.00150 -0.00094
F20 0.00041 0.00113 0.00082
F21 0.00028 -0.00033 0.00016
F22 -0.00033 -0.00038 0.00041
F23 -0.00057 -0.00178 -0.00120
F24 0.00384 -0.00094 0.00064
F25 -0.00390 0.00144 -0.00023
F26 0.00085 0.00368 0.00275
F27 -0.00157 -0.00178 0.00441
F28 0.31908 0.26053 0.14014
F29 0.00317 -0.00236 -0.00420
F30 -0.00124 0.00063 0.00279
F31 0.00186 -0.00241 -0.00111
F32 -0.00100 -0.00719 0.00200
Si1 0.00170 0.00194 -0.00304
Si2 -0.27759 -0.23225 -0.11923
Sc1 -0.00114 -0.00261 -0.00025
Sc2 -0.00045 -0.00021 0.00076
Sc3 0.00036 0.00087 -0.00087
As1 0.00197 -0.00105 0.00654
As2 -0.00298 0.00239 -0.00589
As3 0.00219 -0.00232 -0.00181

F28 moved by 0.00466 0.00215 0.01409
F1 0.00217 0.00386 -0.00127
F2 -0.00237 0.00224 0.00305
F3 0.00331 0.00105 0.00408
F4 0.00077 -0.00037 0.00114
F5 0.00095 -0.00059 0.00099
F6 -0.00032 0.00101 0.00119
F7 -0.00066 -0.00026 0.00076
F8 0.00049 0.00038 0.00071
F9 0.00136 -0.00070 -0.00054
F10 0.02080 0.02003 0.01280
F11 -0.00035 0.00055 0.00121
F12 0.00092 0.00021 -0.00020
F13 0.00075 -0.00075 0.00200
F14 0.00019 0.00088 0.00315
F15 0.00019 -0.00126 0.00296
F16 0.00058 0.00000 -0.00097
F17 0.01057 0.00486 -0.00574
F18 -0.00274 -0.00846 -0.00372
F19 0.00075 0.00355 0.00057
F20 -0.00144 -0.00167 0.00480
F21 0.00078 -0.00043 0.00089
F22 -0.00071 -0.00020 0.00047
F23 0.00001 -0.00081 0.00100
F24 0.00624 -0.00201 0.00141
F25 -0.00428 0.00133 -0.00023
F26 0.00158 0.00317 0.00235
F27 -0.00117 -0.00248 0.00396
F28 -0.28903 -0.19891 -0.17075
F29 0.00460 -0.00183 -0.00597
F30 -0.00099 -0.00022 0.00123
F31 -0.00172 -0.00078 -0.00398
F32 -0.00109 -0.00527 0.00058
Si1 0.00028 -0.00064 -0.00445
Si2 0.25810 0.18208 0.16260
Sc1 -0.00109 -0.00014 -0.00267
Sc2 0.00128 0.00016 -0.00560
Sc3 0.00015 -0.00082 -0.00298
As1 -0.00426 -0.00041 -0.00483
As2 -0.00276 0.00387 0.00291
As3 -0.00191 -0.00019 -0.00295

F28 moved by -0.00466 -0.00215 -0.01409
F1 -0.00157 0.00771 0.00018
F2 -0.00304 0.00276 0.00201
F3 -0.00454 -0.00194 -0.00599
F4 -0.00004 -0.00029 -0.00138
F5 0.00055 -0.00035 0.00120
F6 -0.00005 -0.00035 -0.00065
F7 0.00000 0.00047 -0.00076
F8 0.00058 0.00226 -0.00374
F9 -0.00021 -0.00022 -0.00176
F10 -0.01725 -0.02341 -0.02828
F11 0.00022 0.00006 -0.00168
F12 0.00031 0.00086 -0.00201
F13 0.00033 -0.00060 -0.00171
F14 -0.00099 -0.00004 0.00178
F15 -0.00068 0.00240 0.00007
F16 0.00038 -0.00001 -0.00466
F17 -0.01863 -0.00014 0.00588
F18 0.00078 -0.00561 0.01382
F19 -0.00052 0.00176 -0.00133
F20 0.00210 0.00162 -0.00573
F21 -0.00023 -0.00006 -0.00074
F22 0.00025 0.00015 -0.00052
F23 -0.00092 -0.00326 -0.00385
F24 0.00352 -0.00076 -0.00006
F25 -0.00287 0.00132 -0.00112
F26 0.00108 0.00397 0.00245
F27 0.00037 -0.00203 0.00245
F28 0.28141 0.19321 0.17202
F29 0.00312 -0.00144 -0.00312
F30 -0.00276 0.00184 0.00250
F31 0.00031 -0.00076 -0.00030
F32 -0.00129 -0.00594 0.00230
Si1 0.00252 -0.00242 0.00194
Si2 -0.24381 -0.16332 -0.15740
Sc1 0.00034 -0.00481 0.00555
Sc2 -0.00225 0.00216 0.00609
Sc3 -0.00003 0.00001 0.00241
As1 0.00243 -0.00011 0.00887
As2 0.00103 -0.00196 -0.00863
As3 -0.00002 -0.00274 0.00384

F29 moved by 0.01500 -0.00001 -0.00002
F1 0.00098 -0.00298 -0.01027
F2 -0.00474 0.00296 0.00217
F3 -0.00009 -0.00055 -0.00130
F4 0.00011 -0.00022 -0.00086
F5 -0.00437 -0.00006 0.00405
F6 -0.00049 0.00032 -0.00010
F7 -0.00045 0.00021 -0.00032
F8 0.00048 0.00161 -0.00222
F9 0.00044 -0.00028 -0.00202
F10 0.00302 -0.00196 -0.00834
F11 0.00037 0.00019 -0.00076
F12 0.00069 0.00022 -0.00167
F13 0.00059 -0.00089 -0.00089
F14 0.00037 -0.00043 -0.00147
F15 -0.00134 -0.00188 -0.00097
F16 0.00019 -0.00034 -0.00483
F17 -0.00430 0.00383 0.00066
F18 0.00965 -0.00079 0.00714
F19 0.00059 0.00305 -0.00116
F20 0.00077 -0.00024 -0.00041
F21 -0.00006 -0.00019 -0.00064
F22 0.00033 0.00012 -0.00009
F23 -0.00065 -0.00240 -0.00204
F24 0.00400 -0.00103 0.00058
F25 -0.00277 0.00091 -0.00068
F26 0.00132 0.00381 0.00281
F27 -0.00073 -0.00244 0.00370
F28 0.00547 0.00316 0.00239
F29 -0.30133 0.04647 0.18364
F30 0.00401 -0.00141 -0.00725
F31 0.03438 -0.00928 -0.00676
F32 0.01152 0.00558 -0.01728
Si1 0.00563 0.00259 0.01102
Si2 -0.00780 -0.00097 0.00198
Sc1 -0.00278 -0.00152 0.00615
Sc2 0.00027 0.00065 0.00172
Sc3 0.00102 -0.00045 0.00095
As1 -0.00220 -0.00037 0.00507
As2 0.24829 -0.04336 -0.16204
As3 -0.00045 -0.00164 0.00029

F29 moved by -0.01500 0.00001 0.00002
F1 -0.00058 0.01434 0.00911
F2 -0.00066 0.00202 0.00284
F3 -0.00097 -0.00024 -0.00044
F4 0.00062 -0.00044 0.00063
F5 0.00580 -0.00088 -0.00162
F6 0.00010 0.00033 0.00064
F7 -0.00022 0.00000 0.00033
F8 0.00058 0.00102 -0.00078
F9 0.00073 -0.00064 -0.00028
F10 -0.00009 -0.00228 -0.00794
F11 -0.00050 0.00042 0.00030
F12 0.00055 0.00085 -0.00053
F13 0.00049 -0.00047 0.00119
F14 -0.00116 0.00127 0.00649
F15 0.00089 0.00300 0.00398
F16 0.00078 0.00032 -0.00078
F17 -0.00377 0.00087 -0.00029
F18 -0.01168 -0.01322 0.00290
F19 -0.00035 0.00229 0.00041
F20 -0.00016 0.00013 -0.00043
F21 0.00061 -0.00030 0.00081
F22 -0.00078 -0.00018 0.00003
F23 -0.00025 -0.00165 -0.00078
F24 0.00575 -0.00174 0.00078
F25 -0.00439 0.00175 -0.00065
F26 0.00134 0.00333 0.00200
F27 -0.00007 -0.00207 0.00273
F28 0.00238 0.00265 0.00191
F29 0.29356 -0.04551 -0.17750
F30 -0.00775 0.00299 0.01091
F31 -0.03408 0.00735 0.00250
F32 -0.01368 -0.01621 0.01963
Si1 -0.00301 -0.00562 -0.01354
Si2 0.00683 0.00879 0.00046
Sc1 0.00204 -0.00340 -0.00326
Sc2 -0.00123 0.00166 -0.00126
Sc3 -0.00093 -0.00034 -0.00159
As1 0.00032 -0.00016 -0.00107
As2 -0.23569 0.04127 0.14164
As3 -0.00144 -0.00130 0.00051

F29 moved by 0.00457 0.01429 0.00002
F1 -0.02003 0.02526 0.01867
F2 -0.00258 0.00186 0.00394
F3 -0.00037 0.00024 -0.00073
F4 0.00035 -0.00013 -0.00017
F5 -0.00077 -0.00579 0.00408
F6 -0.00032 0.00041 -0.00013
F7 -0.00030 0.00008 0.00009
F8 0.00052 0.00139 -0.00144
F9 0.00076 0.00019 -0.00113
F10 0.00193 -0.00194 -0.00870
F11 -0.00001 0.00052 -0.00023
F12 0.00063 0.00092 -0.00077
F13 0.00052 -0.00082 0.00027
F14 -0.00072 -0.00027 0.00230
F15 -0.00114 0.00347 0.00580
F16 0.00037 -0.00016 -0.00222
F17 -0.00342 0.00397 0.00012
F18 0.00600 -0.00384 0.00640
F19 0.00056 0.00314 -0.00082
F20 0.00033 0.00005 -0.00007
F21 0.00017 -0.00039 0.00012
F22 -0.00011 -0.00015 0.00005
F23 -0.00051 -0.00209 -0.00187
F24 0.00496 -0.00096 0.00049
F25 -0.00381 0.00175 -0.00082
F26 0.00157 0.00437 0.00272
F27 -0.00032 -0.00120 0.00225
F28 0.00407 0.00382 0.00200
F29 -0.04206 -0.06622 0.00817
F30 -0.00192 -0.00263 0.00118
F31 0.00297 -0.01000 -0.00275
F32 0.02577 0.00583 -0.02332
Si1 0.00324 0.00101 -0.00417
Si2 -0.00397 -0.00021 0.00309
Sc1 -0.00047 -0.00150 0.00118
Sc2 -0.00045 0.00053 0.00032
Sc3 0.00023 0.00049 -0.00052
As1 -0.00188 -0.00294 0.00191
As2 0.03134 0.04613 -0.01708
As3 -0.00120 -0.00415 0.00174

F29 moved by -0.00457 -0.01429 -0.00002
F1 0.02113 -0.01420 -0.02020
F2 -0.00282 0.00313 0.00113
F3 -0.00069 -0.00103 -0.00100
F4 0.00038 -0.00053 -0.00006
F5 0.00224 0.00486 -0.00168
F6 -0.00007 0.00025 0.00067
F7 -0.00037 0.00013 -0.00008
F8 0.00055 0.00124 -0.00155
F9 0.00041 -0.00111 -0.00116
F10 0.00100 -0.00228 -0.00761
F11 -0.00013 0.00010 -0.00022
F12 0.00061 0.00015 -0.00144
F13 0.00056 -0.00053 0.00005
F14 -0.00008 0.00110 0.00268
F15 0.00062 -0.00222 -0.00264
F16 0.00060 0.00015 -0.00337
F17 -0.00468 0.00074 0.00024
F18 -0.00794 -0.00999 0.00371
F19 -0.00033 0.00220 0.00008
F20 0.00028 -0.00015 -0.00076
F21 0.00038 -0.00010 0.00005
F22 -0.00034 0.00010 -0.00011
F23 -0.00039 -0.00195 -0.00094
F24 0.00480 -0.00180 0.00088
F25 -0.00335 0.00090 -0.00051
F26 0.00109 0.00277 0.00209
F27 -0.00047 -0.00332 0.00418
F28 0.00378 0.00202 0.00230
F29 0.05114 0.06303 -0.01785
F30 -0.00186 0.00423 0.00259
F31 -0.00460 0.00846 -0.00148
F32 -0.02741 -0.01664 0.02546
Si1 -0.00048 -0.00409 0.00154
Si2 0.00311 0.00787 -0.00063
Sc1 -0.00026 -0.00342 0.00166
Sc2 -0.00051 0.00178 0.00012
Sc3 -0.00014 -0.00128 -0.00013
As1 0.00000 0.00241 0.00207
As2 -0.03511 -0.04421 0.01288
As3 -0.00071 0.00124 -0.00097

F29 moved by 0.00466 0.00215 0.01409
F1 -0.01427 0.01894 0.00307
F2 -0.00073 0.00417 0.01025
F3 -0.00070 -0.00018 -0.00043
F4 0.00066 -0.00033 0.00092
F5 -0.00269 -0.00017 0.03742
F6 -0.00035 -0.00143 0.00139
F7 0.00039 0.00127 0.00143
F8 0.00055 -0.00010 0.00235
F9 0.00054 -0.00029 -0.00036
F10 0.00145 -0.00259 -0.00936
F11 -0.00037 0.00043 0.00048
F12 0.00048 0.00107 -0.00047
F13 0.00055 -0.00068 0.00212
F14 -0.00228 0.00110 0.00610
F15 -0.00116 0.00615 0.00601
F16 0.00011 0.00079 0.00068
F17 -0.00375 0.00228 -0.00105
F18 0.00394 -0.00426 0.00375
F19 -0.00010 0.00242 0.00017
F20 0.00024 0.00021 0.00015
F21 -0.00129 0.00005 0.00182
F22 0.00129 0.00026 0.00088
F23 -0.00016 -0.00135 0.00061
F24 0.00536 -0.00161 0.00131
F25 -0.00405 0.00156 0.00003
F26 0.00153 0.00398 0.00292
F27 -0.00031 -0.00276 0.00358
F28 0.00359 0.00303 0.00103
F29 0.08567 -0.04000 -0.14622
F30 -0.00564 0.00106 0.00323
F31 0.01647 -0.00570 -0.01086
F32 -0.01178 -0.00961 -0.00072
Si1 0.00488 -0.00769 -0.01570
Si2 -0.00029 0.00443 0.00718
Sc1 0.00108 -0.00345 -0.00301
Sc2 -0.00142 0.00151 -0.00360
Sc3 -0.00253 0.00185 -0.01282
As1 -0.00033 -0.00100 -0.00142
As2 -0.07358 0.02761 0.11113
As3 -0.00103 -0.00095 -0.00406

F29 moved by -0.00466 -0.00215 -0.01409
F1 0.01504 -0.00759 -0.00400
F2 -0.00456 0.00088 -0.00488
F3 -0.00036 -0.00060 -0.00128
F4 0.00008 -0.00033 -0.00114
F5 0.00436 -0.00082 -0.03673
F6 -0.00002 0.00212 -0.00084
F7 -0.00106 -0.00109 -0.00143
F8 0.00052 0.00275 -0.00537
F9 0.00063 -0.00064 -0.00192
F10 0.00148 -0.00163 -0.00697
F11 0.00023 0.00019 -0.00092
F12 0.00075 -0.00001 -0.00173
F13 0.00053 -0.00068 -0.00179
F14 0.00141 -0.00026 -0.00106
F15 0.00064 -0.00481 -0.00287
F16 0.00085 -0.00079 -0.00625
F17 -0.00433 0.00245 0.00140
F18 -0.00577 -0.00955 0.00642
F19 0.00034 0.00292 -0.00090
F20 0.00036 -0.00031 -0.00096
F21 0.00188 -0.00054 -0.00165
F22 -0.00179 -0.00032 -0.00093
F23 -0.00074 -0.00270 -0.00342
F24 0.00439 -0.00115 0.00004
F25 -0.00311 0.00110 -0.00137
F26 0.00113 0.00316 0.00187
F27 -0.00049 -0.00176 0.00284
F28 0.00427 0.00282 0.00326
F29 -0.08127 0.03718 0.13798
F30 0.00183 0.00056 0.00060
F31 -0.01792 0.00416 0.00651
F32 0.00931 -0.00159 0.00384
Si1 -0.00201 0.00453 0.01294
Si2 -0.00064 0.00318 -0.00464
Sc1 -0.00181 -0.00146 0.00577
Sc2 0.00046 0.00082 0.00400
Sc3 0.00267 -0.00270 0.01230
As1 -0.00154 0.00049 0.00533
As2 0.07503 -0.02597 -0.11700
As3 -0.00088 -0.00200 0.00490

F30 moved by 0.01500 -0.00001 -0.00002
F1 0.02249 0.02306 -0.02207
F2 -0.00216 0.00226 0.00070
F3 -0.00047 0.00012 0.00083
F4 0.00021 0.00024 -0.00038
F5 0.03683 -0.00895 0.01505
F6 -0.00028 -0.00245 0.00152
F7 0.00156 0.00151 0.00036
F8 0.00075 0.00146 -0.00231
F9 0.00015 0.00017 0.00084
F10 0.00141 -0.00234 -0.00803
F11 -0.00016 0.00071 0.00003
F12 -0.00139 0.00096 0.00135
F13 0.00561 -0.00955 -0.00576
F14 -0.00047 0.00032 0.00102
F15 -0.00006 0.00075 -0.00027
F16 0.00071 0.00029 -0.00722
F17 -0.00175 0.00106 -0.00005
F18 0.00418 -0.00993 0.01053
F19 -0.00045 0.00985 -0.00159
F20 0.01044 -0.01124 -0.00519
F21 -0.00724 0.00183 0.00235
F22 0.01296 0.00407 -0.00249
F23 -0.00075 -0.00416 -0.00455
F24 0.00514 -0.00156 -0.00034
F25 -0.00404 0.00145 -0.00174
F26 0.00117 0.00319 0.00123
F27 -0.00020 -0.00138 0.00124
F28 0.00399 0.00225 0.00318
F29 0.00976 -0.00353 -0.01018
F30 -0.14166 0.01549 0.08741
F31 -0.00548 -0.00104 -0.00583
F32 0.00545 -0.02250 -0.01024
Si1 0.00071 -0.00092 0.00725
Si2 -0.00333 0.00806 -0.00270
Sc1 0.00809 0.00032 -0.00760
Sc2 -0.00697 0.00756 0.00273
Sc3 -0.00668 0.00087 -0.01344
As1 0.00045 -0.00481 -0.00241
As2 0.05211 -0.00251 -0.03099
As3 -0.00067 -0.00097 0.00771

F30 moved by -0.01500 0.00001 0.00002
F1 -0.02230 -0.01228 0.02161
F2 -0.00324 0.00274 0.00436
F3 -0.00060 -0.00090 -0.00257
F4 0.00055 -0.00090 0.00016
F5 -0.03700 0.00838 -0.01322
F6 -0.00008 0.00313 -0.00099
F7 -0.00221 -0.00133 -0.00037
F8 0.00032 0.00119 -0.00074
F9 0.00105 -0.00111 -0.00314
F10 0.00152 -0.00187 -0.00827
F11 0.00000 -0.00008 -0.00048
F12 0.00269 0.00020 -0.00353
F13 -0.00449 0.00817 0.00605
F14 -0.00033 0.00050 0.00392
F15 -0.00044 0.00038 0.00330
F16 0.00026 -0.00030 0.00159
F17 -0.00634 0.00365 0.00043
F18 -0.00575 -0.00391 -0.00020
F19 0.00063 -0.00461 0.00089
F20 -0.00971 0.01093 0.00424
F21 0.00785 -0.00232 -0.00214
F22 -0.01333 -0.00410 0.00231
F23 -0.00015 0.00011 0.00172
F24 0.00461 -0.00121 0.00170
F25 -0.00311 0.00119 0.00041
F26 0.00149 0.00394 0.00357
F27 -0.00060 -0.00314 0.00519
F28 0.00386 0.00360 0.00113
F29 -0.00201 0.00028 0.00109
F30 0.14392 -0.01475 -0.08891
F31 0.00421 -0.00051 0.00130
F32 -0.00767 0.01162 0.01322
Si1 0.00209 -0.00211 -0.00977
Si2 0.00246 -0.00038 0.00513
Sc1 -0.00871 -0.00528 0.00992
Sc2 0.00598 -0.00521 -0.00224
Sc3 0.00665 -0.00169 0.01305
As1 -0.00235 0.00424 0.00641
As2 -0.05856 0.00572 0.03074
As3 -0.00125 -0.00195 -0.00688

F30 moved by 0.00457 0.01429 0.00002
F1 0.02759 0.01779 -0.02324
F2 -0.00272 0.00244 0.00253
F3 -0.00005 0.00118 -0.00077
F4 0.00052 0.00151 -0.00054
F5 0.00459 -0.00639 0.00230
F6 -0.00042 0.00067 0.00002
F7 -0.00017 -0.00018 0.00017
F8 0.00056 0.00134 -0.00154
F9 0.00071 0.00102 -0.00096
F10 0.00143 -0.00233 -0.00832
F11 0.00048 0.00190 -0.00028
F12 0.00495 0.01080 0.00441
F13 0.00128 -0.00210 -0.00055
F14 -0.00045 0.00034 0.00245
F15 -0.00031 0.00057 0.00158
F16 0.00044 -0.00012 -0.00276
F17 -0.00360 0.00275 0.00004
F18 -0.00065 -0.00806 0.00544
F19 0.00300 0.01697 -0.00765
F20 -0.00318 0.00166 0.00225
F21 -0.00016 -0.00162 -0.00008
F22 0.00145 -0.00050 -0.00161
F23 -0.00041 -0.00203 -0.00157
F24 0.00495 -0.00125 0.00058
F25 -0.00365 0.00151 -0.00078
F26 0.00142 0.00391 0.00252
F27 -0.00031 -0.00184 0.00267
F28 0.00320 0.00311 0.00162
F29 0.00357 -0.00498 -0.00490
F30 -0.03045 -0.07440 0.00782
F31 -0.00294 -0.00668 0.00055
F32 -0.02063 0.01384 0.01810
Si1 0.00155 -0.00130 -0.00127
Si2 0.00025 0.00476 0.00211
Sc1 -0.00029 0.00266 0.00534
Sc2 -0.00014 -0.00002 -0.00081
Sc3 -0.00065 0.00111 -0.00099
As1 -0.00534 -0.01416 0.00203
As2 0.01565 0.03873 -0.00712
As3 -0.00119 -0.00259 0.00120

F30 moved by -0.00457 -0.01429 -0.00002
F1 -0.02786 -0.00673 0.02288
F2 -0.00269 0.00256 0.00253
F3 -0.00100 -0.00197 -0.00095
F4 0.00018 -0.00216 0.00028
F5 -0.00294 0.00545 -0.00010
F6 0.00004 -0.00002 0.00052
F7 -0.00049 0.00040 -0.00017
F8 0.00050 0.00129 -0.00147
F9 0.00043 -0.00194 -0.00132
F10 0.00150 -0.00189 -0.00798
F11 -0.00059 -0.00129 -0.00018
F12 -0.00383 -0.00999 -0.00684
F13 -0.00020 0.00076 0.00086
F14 -0.00035 0.00049 0.00249
F15 -0.00019 0.00057 0.00146
F16 0.00053 0.00011 -0.00285
F17 -0.00448 0.00198 0.00034
F18 -0.00108 -0.00571 0.00473
F19 -0.00271 -0.01125 0.00661
F20 0.00382 -0.00178 -0.00311
F21 0.00072 0.00113 0.00027
F22 -0.00188 0.00044 0.00154
F23 -0.00050 -0.00202 -0.00126
F24 0.00480 -0.00152 0.00078
F25 -0.00351 0.00114 -0.00055
F26 0.00123 0.00322 0.00228
F27 -0.00049 -0.00267 0.00376
F28 0.00467 0.00272 0.00270
F29 0.00421 0.00170 -0.00422
F30 0.02760 0.07569 -0.00492
F31 0.00159 0.00512 -0.00499
F32 0.01774 -0.02451 -0.01484
Si1 0.00125 -0.00173 -0.00127
Si2 -0.00118 0.00289 0.00032
Sc1 -0.00070 -0.00740 -0.00158
Sc2 -0.00080 0.00233 0.00127
Sc3 0.00073 -0.00191 0.00037
As1 0.00346 0.01362 0.00193
As2 -0.01687 -0.03681 0.00104
As3 -0.00071 -0.00033 -0.00038

F30 moved by 0.00466 0.00215 0.01409
F1 -0.01443 -0.00374 -0.00071
F2 -0.00388 0.00313 0.00545
F3 -0.00133 0.00022 -0.00466
F4 0.00172 -0.00033 0.00091
F5 0.00610 -0.00226 -0.01309
F6 -0.00020 0.00065 -0.00066
F7 -0.00071 0.00030 0.00023
F8 0.00054 -0.00026 0.00253
F9 0.00177 -0.00064 -0.00370
F10 0.00191 -0.00274 -0.00672
F11 -0.00071 0.00110 -0.00025
F12 0.00714 0.01422 0.00171
F13 -0.00513 0.01058 0.00784
F14 -0.00039 0.00064 0.00479
F15 -0.00053 0.00018 0.00412
F16 -0.00015 -0.00010 0.00348
F17 -0.00466 0.00211 0.00064
F18 0.00297 -0.00914 0.00627
F19 -0.00177 -0.00770 0.00033
F20 -0.00663 0.00717 -0.00172
F21 0.01173 -0.00426 0.00966
F22 -0.00962 -0.00422 -0.00087
F23 -0.00006 0.00053 0.00310
F24 0.00460 -0.00129 0.00252
F25 -0.00293 0.00099 0.00139
F26 0.00162 0.00447 0.00470
F27 -0.00087 -0.00359 0.00605
F28 0.00418 0.00174 0.00174
F29 -0.00313 -0.00063 -0.00231
F30 0.03847 -0.02635 -0.16506
F31 -0.01120 0.00208 0.03923
F32 -0.01751 0.01424 0.00561
Si1 0.00315 -0.00281 -0.01399
Si2 -0.00173 0.00793 0.00015
Sc1 -0.01643 -0.00099 0.06057
Sc2 0.00451 -0.00475 -0.00095
Sc3 -0.00280 0.00232 0.00369
As1 -0.00351 -0.00335 0.01054
As2 0.02099 0.00588 0.04018
As3 -0.00119 -0.00134 -0.01275

F30 moved by -0.00466 -0.00215 -0.01409
F1 0.01525 0.01534 -0.00077
F2 -0.00153 0.00187 -0.00042
F3 0.00028 -0.00102 0.00299
F4 -0.00100 -0.00034 -0.00114
F5 -0.00437 0.00127 0.01556
F6 -0.00018 -0.00001 0.00124
F7 0.00005 -0.00009 -0.00021
F8 0.00052 0.00290 -0.00555
F9 -0.00062 -0.00029 0.00145
F10 0.00103 -0.00148 -0.00962
F11 0.00057 -0.00050 -0.00019
F12 -0.00606 -0.01351 -0.00401
F13 0.00634 -0.01223 -0.00771
F14 -0.00042 0.00018 0.00011
F15 0.00003 0.00097 -0.00112
F16 0.00112 0.00010 -0.00918
F17 -0.00341 0.00262 -0.00029
F18 -0.00458 -0.00464 0.00393
F19 0.00202 0.01311 -0.00101
F20 0.00730 -0.00735 0.00102
F21 -0.01155 0.00391 -0.00988
F22 0.00937 0.00427 0.00091
F23 -0.00084 -0.00461 -0.00596
F24 0.00515 -0.00148 -0.00117
F25 -0.00424 0.00166 -0.00274
F26 0.00103 0.00266 0.00008
F27 0.00007 -0.00091 0.00035
F28 0.00367 0.00410 0.00255
F29 0.01090 -0.00267 -0.00688
F30 -0.04229 0.02798 0.17032
F31 0.00948 -0.00352 -0.04174
F32 0.01505 -0.02530 -0.00301
Si1 -0.00034 -0.00023 0.01162
Si2 0.00078 -0.00029 0.00241
Sc1 0.01804 -0.00440 -0.06210
Sc2 -0.00558 0.00718 0.00133
Sc3 0.00293 -0.00314 -0.00456
As1 0.00168 0.00292 -0.00674
As2 -0.02504 -0.00341 -0.04359
As3 -0.00070 -0.00159 0.01368

F31 moved by 0.01500 -0.00001 -0.00002
F1 0.00906 0.01696 0.01605
F2 -0.00324 0.00239 0.00099
F3 -0.00088 -0.00006 -0.00073
F4 0.00053 -0.00033 0.00059
F5 0.00436 -0.00147 0.00997
F6 -0.00012 -0.00027 0.00096
F7 -0.00008 0.00043 0.00058
F8 0.00045 0.00076 0.00024
F9 0.00040 -0.00022 -0.00016
F10 0.00541 -0.00512 -0.00685
F11 -0.00021 0.00037 0.00006
F12 0.00026 0.00059 -0.00068
F13 0.00055 -0.00076 0.00033
F14 0.00005 0.00048 0.00193
F15 -0.00028 0.00000 0.00076
F16 0.00042 0.00007 -0.00262
F17 -0.00172 0.00097 -0.00037
F18 0.00947 -0.01032 0.00193
F19 -0.00014 0.00286 -0.00006
F20 0.00052 -0.00031 -0.00079
F21 -0.00035 -0.00009 0.00047
F22 0.00055 0.00020 0.00005
F23 -0.00041 -0.00172 -0.00048
F24 0.00452 -0.00112 0.00110
F25 -0.00340 0.00136 -0.00023
F26 0.00144 0.00451 0.00329
F27 -0.00046 -0.00131 0.00283
F28 0.00500 -0.00016 0.00117
F29 0.03724 -0.00843 0.00340
F30 -0.00674 0.00000 -0.00729
F31 -0.25900 0.02218 -0.19605
F32 -0.00247 -0.01186 0.01143
Si1 0.00177 -0.00092 0.00155
Si2 -0.01259 0.01398 0.00276
Sc1 0.00010 -0.00256 0.00209
Sc2 -0.00122 0.00169 -0.00136
Sc3 -0.00107 0.00006 -0.00499
As1 0.00030 -0.00123 -0.00030
As2 0.21247 -0.01910 0.16096
As3 -0.00056 -0.00247 -0.00254

F31 moved by -0.01500 0.00001 0.00002
F1 -0.00851 -0.00589 -0.01752
F2 -0.00214 0.00259 0.00408
F3 -0.00018 -0.00072 -0.00100
F4 0.00021 -0.00033 -0.00082
F5 -0.00284 0.00053 -0.00783
F6 -0.00026 0.00094 -0.00041
F7 -0.00059 -0.00023 -0.00057
F8 0.00062 0.00188 -0.00325
F9 0.00076 -0.00071 -0.00214
F10 -0.00238 0.00080 -0.00938
F11 0.00007 0.00024 -0.00051
F12 0.00098 0.00048 -0.00152
F13 0.00052 -0.00058 -0.00002
F14 -0.00084 0.00035 0.00303
F15 -0.00020 0.00114 0.00229
F16 0.00055 -0.00008 -0.00298
F17 -0.00635 0.00372 0.00073
F18 -0.01084 -0.00360 0.00809
F19 0.00037 0.00247 -0.00069
F20 0.00007 0.00022 -0.00005
F21 0.00092 -0.00040 -0.00030
F22 -0.00103 -0.00026 -0.00011
F23 -0.00049 -0.00233 -0.00234
F24 0.00524 -0.00164 0.00027
F25 -0.00377 0.00130 -0.00111
F26 0.00122 0.00263 0.00151
F27 -0.00033 -0.00319 0.00358
F28 0.00285 0.00594 0.00311
F29 -0.03125 0.00554 -0.01271
F30 0.00297 0.00163 0.01136
F31 0.26891 -0.02527 0.20659
F32 0.00034 0.00076 -0.00858
Si1 0.00095 -0.00210 -0.00415
Si2 0.01157 -0.00609 -0.00029
Sc1 -0.00079 -0.00238 0.00070
Sc2 0.00027 0.00063 0.00182
Sc3 0.00118 -0.00087 0.00442
As1 -0.00217 0.00071 0.00430
As2 -0.22436 0.02268 -0.18100
As3 -0.00135 -0.00048 0.00335

F31 moved by 0.00457 0.01429 0.00002
F1 0.02404 0.01905 0.02343
F2 -0.00349 0.00241 0.00330
F3 -0.00047 0.00021 -0.00076
F4 0.00039 -0.00017 -0.00003
F5 0.00090 -0.00397 0.00268
F6 -0.00029 0.00047 -0.00003
F7 -0.00029 0.00001 0.00016
F8 0.00054 0.00134 -0.00106
F9 0.00081 0.00023 -0.00086
F10 0.00086 -0.00230 -0.00885
F11 -0.00007 0.00052 -0.00017
F12 0.00057 0.00091 -0.00073
F13 0.00049 -0.00073 0.00037
F14 -0.00052 0.00031 0.00247
F15 -0.00051 0.00064 0.00161
F16 0.00038 0.00008 -0.00253
F17 -0.00383 0.00281 -0.00003
F18 -0.00077 -0.00826 0.00498
F19 0.00042 0.00307 -0.00063
F20 0.00025 -0.00004 -0.00018
F21 0.00029 -0.00040 0.00018
F22 -0.00019 -0.00015 -0.00003
F23 -0.00048 -0.00213 -0.00197
F24 0.00511 -0.00081 0.00054
F25 -0.00357 0.00196 -0.00081
F26 0.00198 0.00581 0.00359
F27 0.00110 0.00158 0.00019
F28 0.00221 0.00428 0.00216
F29 0.00646 -0.01044 -0.00343
F30 -0.00360 -0.00525 0.00304
F31 -0.05929 -0.06189 -0.04203
F32 -0.01882 0.01034 -0.02128
Si1 0.00262 -0.00153 -0.00196
Si2 0.00169 0.00504 0.00248
Sc1 -0.00004 -0.00176 0.00092
Sc2 -0.00057 0.00073 0.00012
Sc3 0.00006 0.00040 -0.00076
As1 -0.00148 -0.00289 0.00146
As2 0.04920 0.04601 0.03305
As3 -0.00218 -0.00548 0.00137

F31 moved by -0.00457 -0.01429 -0.00002
F1 -0.02417 -0.00805 -0.02530
F2 -0.00193 0.00258 0.00176
F3 -0.00059 -0.00100 -0.00097
F4 0.00035 -0.00049 -0.00020
F5 0.00063 0.00303 -0.00046
F6 -0.00009 0.00020 0.00058
F7 -0.00038 0.00019 -0.00015
F8 0.00052 0.00129 -0.00192
F9 0.00036 -0.00116 -0.00144
F10 0.00209 -0.00194 -0.00746
F11 -0.00007 0.00010 -0.00028
F12 0.00067 0.00016 -0.00148
F13 0.00058 -0.00061 -0.00006
F14 -0.00028 0.00051 0.00247
F15 0.00001 0.00050 0.00142
F16 0.00058 -0.00009 -0.00306
F17 -0.00426 0.00192 0.00039
F18 -0.00095 -0.00550 0.00519
F19 -0.00019 0.00225 -0.00011
F20 0.00035 -0.00005 -0.00065
F21 0.00028 -0.00009 -0.00001
F22 -0.00028 0.00009 -0.00002
F23 -0.00042 -0.00191 -0.00083
F24 0.00463 -0.00195 0.00083
F25 -0.00357 0.00068 -0.00051
F26 0.00069 0.00137 0.00125
F27 -0.00196 -0.00622 0.00634
F28 0.00568 0.00151 0.00212
F29 0.00146 0.00720 -0.00560
F30 -0.00014 0.00689 0.00096
F31 0.05701 0.06008 0.03706
F32 0.01610 -0.02124 0.02371
Si1 0.00020 -0.00150 -0.00059
Si2 -0.00265 0.00264 0.00002
Sc1 -0.00067 -0.00317 0.00187
Sc2 -0.00037 0.00158 0.00032
Sc3 0.00004 -0.00121 0.00016
As1 -0.00040 0.00238 0.00253
As2 -0.04920 -0.04349 -0.03728
As3 0.00027 0.00254 -0.00062

F31 moved by 0.00466 0.00215 0.01409
F1 0.01941 0.01757 0.01247
F2 -0.00675 0.00480 0.00650
F3 -0.00098 -0.00007 -0.00070
F4 0.00101 -0.00046 0.00152
F5 0.00637 -0.00189 0.00872
F6 -0.00003 -0.00030 0.00143
F7 -0.00006 0.00047 0.00127
F8 0.00046 0.00012 0.00234
F9 0.00065 -0.00030 0.00014
F10 0.00551 -0.00546 -0.00837
F11 -0.00063 0.00052 0.00065
F12 0.00089 0.00189 -0.00019
F13 -0.00027 0.00059 0.00260
F14 -0.00070 0.00068 0.00286
F15 -0.00077 0.00098 0.00126
F16 -0.00012 0.00070 -0.00008
F17 -0.00213 0.00135 -0.00142
F18 0.00188 -0.00759 0.00196
F19 -0.00042 0.00150 0.00047
F20 -0.00080 0.00100 0.00018
F21 0.00108 -0.00059 0.00196
F22 -0.00111 -0.00036 0.00076
F23 -0.00016 -0.00083 0.00162
F24 0.00413 -0.00106 0.00180
F25 -0.00298 0.00117 0.00066
F26 0.00154 0.00497 0.00416
F27 -0.00138 -0.00405 0.00506
F28 0.00401 0.00130 0.00019
F29 0.00899 -0.00402 -0.00951
F30 -0.00655 0.00334 0.03967
F31 -0.25785 0.01668 -0.31086
F32 0.00807 -0.01740 0.00894
Si1 0.00580 -0.00464 -0.00429
Si2 -0.01007 0.01236 0.00938
Sc1 0.00449 -0.00497 -0.00943
Sc2 -0.00075 0.00088 -0.00467
Sc3 -0.00172 0.00055 -0.00757
As1 0.00022 -0.00118 -0.00225
As2 0.22195 -0.01619 0.24852
As3 -0.00032 -0.00206 -0.00778

F31 moved by -0.00466 -0.00215 -0.01409
F1 -0.01949 -0.00679 -0.01390
F2 0.00126 0.00024 -0.00135
F3 -0.00007 -0.00073 -0.00102
F4 -0.00028 -0.00020 -0.00175
F5 -0.00488 0.00096 -0.00651
F6 -0.00035 0.00096 -0.00089
F7 -0.00060 -0.00026 -0.00126
F8 0.00061 0.00252 -0.00535
F9 0.00051 -0.00063 -0.00243
F10 -0.00250 0.00118 -0.00793
F11 0.00049 0.00009 -0.00110
F12 0.00033 -0.00085 -0.00202
F13 0.00136 -0.00197 -0.00231
F14 -0.00011 0.00014 0.00207
F15 0.00027 0.00017 0.00175
F16 0.00108 -0.00070 -0.00554
F17 -0.00598 0.00339 0.00178
F18 -0.00367 -0.00614 0.00820
F19 0.00066 0.00385 -0.00121
F20 0.00142 -0.00112 -0.00100
F21 -0.00054 0.00010 -0.00181
F22 0.00067 0.00031 -0.00081
F23 -0.00074 -0.00323 -0.00446
F24 0.00561 -0.00169 -0.00045
F25 -0.00417 0.00149 -0.00200
F26 0.00113 0.00220 0.00065
F27 0.00058 -0.00046 0.00134
F28 0.00381 0.00458 0.00411
F29 -0.00118 0.00077 0.00063
F30 0.00315 -0.00186 -0.03773
F31 0.27882 -0.02142 0.32710
F32 -0.01056 0.00670 -0.00611
Si1 -0.00298 0.00159 0.00180
Si2 0.00922 -0.00476 -0.00676
Sc1 -0.00529 0.00010 0.01239
Sc2 -0.00021 0.00145 0.00512
Sc3 0.00184 -0.00136 0.00698
As1 -0.00212 0.00067 0.00621
As2 -0.24560 0.02162 -0.27309
As3 -0.00159 -0.00090 0.00862

F32 moved by 0.01500 -0.00001 -0.00002
F1 -0.00306 0.00759 -0.00027
F2 -0.00325 0.00251 0.00202
F3 -0.00011 0.00022 -0.00152
F4 -0.00002 0.00002 -0.00057
F5 0.01500 0.02102 0.02492
F6 -0.00049 -0.00108 0.00097
F7 0.00016 0.00118 0.00053
F8 0.00049 0.00076 -0.00009
F9 0.00004 0.00033 -0.00159
F10 0.00197 -0.00219 -0.00813
F11 0.00050 0.00034 -0.00069
F12 0.00031 0.00051 -0.00143
F13 0.00097 -0.00120 -0.00042
F14 -0.00026 0.00024 0.00174
F15 -0.00034 0.00021 0.00088
F16 0.00046 -0.00009 -0.00348
F17 -0.00405 0.00247 0.00023
F18 0.00043 -0.00661 0.00518
F19 0.00130 0.00367 -0.00302
F20 0.00128 -0.00071 -0.00078
F21 -0.00176 0.00015 0.00008
F22 0.00235 0.00033 0.00009
F23 -0.00051 -0.00215 -0.00135
F24 0.00463 -0.00125 0.00083
F25 -0.00335 0.00126 -0.00048
F26 0.00141 0.00404 0.00305
F27 -0.00050 -0.00217 0.00338
F28 0.00428 0.00261 0.00219
F29 0.01632 0.02203 -0.02330
F30 0.00463 -0.02155 -0.01431
F31 -0.00218 -0.01865 0.01102
F32 -0.08473 -0.06832 0.01235
Si1 0.00201 -0.00055 0.00193
Si2 -0.00281 0.00394 0.00124
Sc1 -0.00279 -0.00130 0.00759
Sc2 -0.00059 0.00136 0.00047
Sc3 -0.00112 0.00132 -0.00848
As1 -0.00146 -0.00311 0.00444
As2 0.05553 0.05473 -0.01408
As3 -0.00075 -0.00190 -0.00118

F32 moved by -0.01500 0.00001 0.00002
F1 0.00372 0.00401 -0.00082
F2 -0.00215 0.00248 0.00304
F3 -0.00093 -0.00100 -0.00022
F4 0.00075 -0.00068 0.00032
F5 -0.01369 -0.02248 -0.02323
F6 0.00011 0.00175 -0.00044
F7 -0.00083 -0.00097 -0.00053
F8 0.00057 0.00187 -0.00292
F9 0.00113 -0.00125 -0.00073
F10 0.00095 -0.00202 -0.00817
F11 -0.00063 0.00028 0.00022
F12 0.00094 0.00057 -0.00078
F13 0.00010 -0.00014 0.00072
F14 -0.00054 0.00058 0.00320
F15 -0.00015 0.00093 0.00216
F16 0.00050 0.00008 -0.00213
F17 -0.00406 0.00227 0.00014
F18 -0.00215 -0.00715 0.00499
F19 -0.00104 0.00166 0.00221
F20 -0.00068 0.00062 -0.00004
F21 0.00232 -0.00065 0.00009
F22 -0.00281 -0.00039 -0.00015
F23 -0.00039 -0.00191 -0.00147
F24 0.00512 -0.00152 0.00053
F25 -0.00380 0.00139 -0.00085
F26 0.00125 0.00310 0.00176
F27 -0.00030 -0.00234 0.00305
F28 0.00357 0.00324 0.00212
F29 -0.00890 -0.02585 0.01479
F30 -0.00848 0.02294 0.01793
F31 0.00064 0.01709 -0.01518
F32 0.08185 0.05699 -0.00922
Si1 0.00079 -0.00247 -0.00448
Si2 0.00193 0.00367 0.00121
Sc1 0.00206 -0.00361 -0.00478
Sc2 -0.00034 0.00094 0.00000
Sc3 0.00123 -0.00213 0.00790
As1 -0.00045 0.00256 -0.00039
As2 -0.05611 -0.05141 0.00814
As3 -0.00116 -0.00104 0.00198

F32 moved by 0.00457 0.01429 0.00002
F1 0.00096 0.01222 0.00109
F2 -0.00267 0.00170 0.00203
F3 0.00041 0.00083 -0.00266
F4 0.00014 0.00024 -0.00131
F5 0.02146 0.01681 0.02727
F6 -0.00126 -0.00123 -0.00138
F7 0.00018 0.00166 0.00039
F8 0.00046 0.00043 0.00021
F9 0.00144 0.00216 -0.00427
F10 0.00061 -0.00071 -0.00772
F11 0.00059 0.00064 -0.00108
F12 0.00191 0.00338 -0.00140
F13 -0.00001 0.00047 0.00037
F14 -0.00040 -0.00025 0.00191
F15 -0.00054 -0.00071 0.00224
F16 0.00048 -0.00050 -0.00269
F17 -0.00580 0.00690 0.00162
F18 -0.00101 -0.00469 0.00471
F19 0.00183 0.00174 -0.00359
F20 -0.00095 0.00196 -0.00004
F21 -0.00022 -0.00071 0.00088
F22 0.00078 -0.00071 0.00051
F23 -0.00050 -0.00197 -0.00182
F24 0.00497 -0.00104 0.00088
F25 -0.00336 0.00152 -0.00049
F26 0.00180 0.00466 0.00372
F27 -0.00005 -0.00120 0.00278
F28 0.00322 0.00467 0.00249
F29 0.01771 0.01342 -0.01870
F30 -0.01581 0.01820 0.01840
F31 -0.00698 0.01143 -0.01088
F32 -0.08356 -0.42108 0.05537
Si1 0.00174 0.00228 -0.00046
Si2 0.00355 -0.00523 0.00006
Sc1 0.00157 -0.00221 -0.00491
Sc2 0.00125 -0.00272 0.00278
Sc3 -0.00042 0.00555 -0.00853
As1 -0.00582 -0.00630 0.00989
As2 0.06410 0.34211 -0.06638
As3 -0.00186 -0.00370 -0.00135

F32 moved by -0.00457 -0.01429 -0.00002
F1 -0.00031 -0.00061 -0.00219
F2 -0.00274 0.00331 0.00303
F3 -0.00144 -0.00162 0.00092
F4 0.00060 -0.00091 0.00107
F5 -0.02091 -0.01826 -0.02618
F6 0.00088 0.00189 0.00193
F7 -0.00085 -0.00147 -0.00040
F8 0.00061 0.00222 -0.00324
F9 -0.00025 -0.00302 0.00189
F10 0.00232 -0.00350 -0.00858
F11 -0.00072 -0.00003 0.00062
F12 -0.00067 -0.00232 -0.00081
F13 0.00109 -0.00183 -0.00007
F14 -0.00040 0.00108 0.00303
F15 0.00005 0.00185 0.00078
F16 0.00048 0.00049 -0.00293
F17 -0.00231 -0.00210 -0.00122
F18 -0.00071 -0.00907 0.00546
F19 -0.00161 0.00355 0.00286
F20 0.00156 -0.00207 -0.00080
F21 0.00079 0.00022 -0.00072
F22 -0.00125 0.00066 -0.00057
F23 -0.00040 -0.00208 -0.00100
F24 0.00477 -0.00172 0.00048
F25 -0.00379 0.00113 -0.00085
F26 0.00086 0.00247 0.00108
F27 -0.00075 -0.00332 0.00365
F28 0.00463 0.00117 0.00181
F29 -0.01065 -0.01696 0.01029
F30 0.01266 -0.01698 -0.01519
F31 0.00589 -0.01306 0.00697
F32 0.08693 0.44585 -0.05879
Si1 0.00105 -0.00534 -0.00208
Si2 -0.00443 0.01288 0.00240
Sc1 -0.00230 -0.00273 0.00779
Sc2 -0.00219 0.00507 -0.00231
Sc3 0.00051 -0.00644 0.00801
As1 0.00390 0.00584 -0.00584
As2 -0.07091 -0.37500 0.06748
As3 -0.00005 0.00079 0.00216

F32 moved by 0.00466 0.00215 0.01409
F1 -0.00094 0.00475 -0.00453
F2 -0.00312 0.00268 0.00371
F3 -0.00082 -0.00038 -0.00185
F4 0.00059 -0.00053 0.00048
F5 0.02622 0.02684 0.02208
F6 0.00003 -0.00147 0.00173
F7 0.00022 0.00125 0.00111
F8 0.00049 0.00005 0.00212
F9 0.00034 -0.00087 -0.00119
F10 0.00188 -0.00251 -0.00815
F11 -0.00034 0.00015 -0.00002
F12 0.00083 0.00145 -0.00110
F13 0.00041 -0.00030 0.00131
F14 -0.00056 0.00043 0.00331
F15 -0.00058 0.00050 0.00266
F16 0.00031 0.00022 -0.00077
F17 -0.00429 0.00320 -0.00001
F18 -0.00062 -0.00685 0.00374
F19 -0.00212 0.00090 0.00203
F20 -0.00012 0.00060 -0.00038
F21 -0.00064 0.00006 0.00141
F22 0.00093 0.00005 0.00061
F23 -0.00020 -0.00122 0.00066
F24 0.00483 -0.00127 0.00157
F25 -0.00334 0.00136 0.00032
F26 0.00166 0.00457 0.00392
F27 -0.00052 -0.00253 0.00415
F28 0.00386 0.00256 0.00145
F29 -0.00800 -0.01147 -0.00559
F30 -0.01322 0.01729 0.00514
F31 0.00745 -0.02913 0.00832
F32 -0.02609 -0.03491 -0.06541
Si1 0.00263 -0.00194 -0.00654
Si2 -0.00119 0.00478 0.00352
Sc1 0.00158 -0.00419 -0.00308
Sc2 -0.00070 0.00144 -0.00207
Sc3 -0.00268 0.00122 -0.01154
As1 0.00010 0.00120 0.00285
As2 0.01678 0.02424 0.04026
As3 -0.00115 -0.00221 -0.00626

F32 moved by -0.00466 -0.00215 -0.01409
F1 0.00158 0.00685 0.00346
F2 -0.00230 0.00232 0.00135
F3 -0.00023 -0.00040 0.00012
F4 0.00014 -0.00013 -0.00072
F5 -0.02559 -0.02871 -0.02039
F6 -0.00042 0.00215 -0.00122
F7 -0.00089 -0.00106 -0.00111
F8 0.00058 0.00259 -0.00514
F9 0.00083 -0.00005 -0.00112
F10 0.00105 -0.00170 -0.00815
F11 0.00021 0.00047 -0.00044
F12 0.00041 -0.00037 -0.00111
F13 0.00066 -0.00104 -0.00100
F14 -0.00025 0.00038 0.00162
F15 0.00008 0.00063 0.00038
F16 0.00065 -0.00024 -0.00484
F17 -0.00381 0.00157 0.00039
F18 -0.00109 -0.00690 0.00644
F19 0.00243 0.00445 -0.00286
F20 0.00071 -0.00070 -0.00045
F21 0.00121 -0.00055 -0.00125
F22 -0.00142 -0.00011 -0.00067
F23 -0.00071 -0.00284 -0.00349
F24 0.00492 -0.00149 -0.00021
F25 -0.00381 0.00129 -0.00166
F26 0.00101 0.00258 0.00090
F27 -0.00028 -0.00198 0.00228
F28 0.00399 0.00329 0.00285
F29 0.01572 0.00831 -0.00369
F30 0.00961 -0.01575 -0.00126
F31 -0.00867 0.02708 -0.01246
F32 0.02360 0.02249 0.06892
Si1 0.00019 -0.00106 0.00401
Si2 0.00027 0.00282 -0.00107
Sc1 -0.00230 -0.00072 0.00588
Sc2 -0.00024 0.00086 0.00254
Sc3 0.00280 -0.00204 0.01102
As1 -0.00201 -0.00175 0.00116
As2 -0.01796 -0.01978 -0.04615
As3 -0.00076 -0.00074 0.00706

Si1 moved by 0.01500 -0.00001 -0.00002
F1 0.00099 0.00630 0.00005
F2 0.40128 -0.23393 -0.02794
F3 -0.00061 -0.00048 -0.00085
F4 -0.00031 -0.00012 0.00069
F5 0.00071 -0.00036 0.00141
F6 -0.00066 0.00043 -0.00028
F7 -0.00251 0.00055 -0.00328
F8 -0.00724 -0.00291 -0.00176
F9 -0.00023 -0.00012 -0.00093
F10 0.00045 -0.00475 -0.01111
F11 0.00065 -0.00017 -0.00038
F12 0.00057 -0.00012 -0.00059
F13 0.00920 -0.00105 -0.00316
F14 0.37670 0.22371 0.02595
F15 0.04835 -0.00163 0.00520
F16 0.05031 0.00251 -0.00266
F17 -0.00236 0.00109 -0.00051
F18 -0.00096 -0.00753 0.00354
F19 0.00038 0.00265 -0.00023
F20 0.00075 -0.00038 -0.00122
F21 -0.00164 0.00121 0.00494
F22 0.00076 -0.00019 -0.00069
F23 -0.00234 0.00357 0.00082
F24 0.00444 -0.00481 0.00094
F25 -0.02297 0.01034 -0.00323
F26 -0.00816 -0.00257 0.00004
F27 -0.00331 0.00062 0.00113
F28 0.00369 0.00268 0.00108
F29 0.00821 -0.00107 -0.00241
F30 -0.00258 0.00118 0.00391
F31 -0.00029 0.00037 0.00225
F32 -0.00057 -0.00543 0.00251
Si1 -0.87876 0.00848 0.00095
Si2 -0.00115 0.00874 0.00806
Sc1 -0.00911 -0.00155 -0.00250
Sc2 -0.00010 -0.00388 0.00601
Sc3 0.00941 0.00014 0.00415
As1 -0.00072 0.00094 0.00036
As2 -0.00503 -0.00157 -0.01367
As3 0.03469 -0.00089 0.00341

Si1 moved by -0.01500 0.00001 0.00002
F1 -0.00034 0.00523 -0.00116
F2 -0.37986 0.21618 0.03024
F3 -0.00045 -0.00030 -0.00087
F4 0.00103 -0.00054 -0.00094
F5 0.00077 -0.00058 0.00070
F6 0.00028 0.00021 0.00080
F7 0.00187 -0.00031 0.00324
F8 0.00828 0.00549 -0.00142
F9 0.00140 -0.00080 -0.00136
F10 0.00246 0.00055 -0.00519
F11 -0.00078 0.00079 -0.00007
F12 0.00065 0.00117 -0.00162
F13 -0.00804 -0.00040 0.00353
F14 -0.40346 -0.24606 -0.02337
F15 -0.04879 -0.00088 0.00108
F16 -0.04942 -0.00423 -0.00588
F17 -0.00571 0.00365 0.00087
F18 -0.00076 -0.00624 0.00663
F19 -0.00015 0.00271 -0.00050
F20 -0.00012 0.00025 0.00041
F21 0.00211 -0.00169 -0.00485
F22 -0.00113 0.00015 0.00065
F23 0.00146 -0.00777 -0.00376
F24 0.00537 0.00195 0.00041
F25 0.01620 -0.00804 0.00191
F26 0.01074 0.00952 0.00477
F27 0.00253 -0.00525 0.00535
F28 0.00415 0.00317 0.00322
F29 -0.00040 -0.00223 -0.00676
F30 -0.00118 0.00042 -0.00018
F31 -0.00110 -0.00189 -0.00650
F32 -0.00179 -0.00576 0.00035
Si1 0.88054 0.04008 0.00149
Si2 0.00025 -0.00114 -0.00557
Sc1 0.00849 -0.00333 0.00511
Sc2 -0.00095 0.00627 -0.00551
Sc3 -0.00932 -0.00098 -0.00446
As1 -0.00114 -0.00150 0.00362
As2 0.00314 0.00352 0.00809
As3 -0.03691 -0.00139 -0.00257

Si1 moved by 0.00457 0.01429 0.00002
F1 0.00068 0.00384 -0.00171
F2 -0.09850 0.12557 0.01316
F3 -0.00041 -0.00117 -0.00096
F4 0.00122 -0.00214 -0.00042
F5 0.00012 0.00008 -0.00204
F6 -0.00070 -0.00172 0.00008
F7 0.00060 0.00263 0.00172
F8 -0.00208 0.00275 -0.00628
F9 0.00133 -0.00138 -0.00091
F10 0.00041 -0.00928 -0.00992
F11 0.00011 -0.00190 -0.00130
F12 -0.00036 -0.00174 -0.00032
F13 0.00515 0.00259 0.01600
F14 0.32771 0.26542 0.02491
F15 0.01383 0.30347 -0.24865
F16 0.01934 0.11687 0.12394
F17 -0.00392 -0.00249 0.00169
F18 -0.00127 -0.01000 0.00479
F19 0.00042 0.00126 -0.00161
F20 0.00049 0.00029 0.00291
F21 0.00206 0.00288 0.00039
F22 -0.00131 0.00169 -0.00295
F23 -0.00169 -0.00988 -0.00660
F24 -0.00263 -0.00723 0.00059
F25 0.00320 -0.00023 -0.00034
F26 -0.00190 0.00396 0.00316
F27 -0.00114 -0.00736 0.00548
F28 0.00400 -0.00063 0.00322
F29 0.00908 -0.00018 -0.01158
F30 -0.00151 0.00095 0.00095
F31 -0.00003 -0.00062 -0.00415
F32 -0.00008 -0.00203 0.00046
Si1 -0.26678 -0.80328 0.07862
Si2 0.00032 0.02524 0.00014
Sc1 -0.00305 -0.02280 0.00398
Sc2 -0.00757 0.01059 -0.00520
Sc3 0.00500 -0.00622 0.00484
As1 -0.00130 0.00827 0.00369
As2 -0.00728 -0.00198 0.00799
As3 0.00836 0.01593 0.00219

Si1 moved by -0.00457 -0.01429 -0.00002
F1 -0.00006 0.00768 0.00061
F2 0.09389 -0.11844 -0.00816
F3 -0.00065 0.00039 -0.00078
F4 -0.00049 0.00148 0.00016
F5 0.00136 -0.00102 0.00420
F6 0.00032 0.00242 0.00045
F7 -0.00128 -0.00246 -0.00171
F8 0.00310 -0.00004 0.00317
F9 -0.00017 0.00045 -0.00139
F10 0.00255 0.00506 -0.00630
F11 -0.00021 0.00251 0.00081
F12 0.00160 0.00278 -0.00191
F13 -0.00417 -0.00402 -0.01602
F14 -0.35701 -0.27892 -0.02213
F15 -0.01633 -0.28872 0.23301
F16 -0.01916 -0.11679 -0.12446
F17 -0.00415 0.00723 -0.00129
F18 -0.00043 -0.00379 0.00541
F19 -0.00018 0.00413 0.00087
F20 0.00013 -0.00042 -0.00378
F21 -0.00156 -0.00337 -0.00020
F22 0.00089 -0.00174 0.00292
F23 0.00073 0.00584 0.00372
F24 0.01211 0.00448 0.00078
F25 -0.01035 0.00292 -0.00100
F26 0.00448 0.00324 0.00167
F27 0.00027 0.00287 0.00097
F28 0.00387 0.00650 0.00110
F29 -0.00139 -0.00313 0.00253
F30 -0.00224 0.00065 0.00276
F31 -0.00140 -0.00092 -0.00016
F32 -0.00230 -0.00917 0.00240
Si1 0.30018 0.79869 -0.06499
Si2 -0.00132 -0.01763 0.00217
Sc1 0.00229 0.01814 -0.00127
Sc2 0.00671 -0.00826 0.00574
Sc3 -0.00487 0.00534 -0.00537
As1 -0.00063 -0.00884 0.00039
As2 0.00557 0.00397 -0.01356
As3 -0.00978 -0.01908 -0.00138

Si1 moved by 0.00466 0.00215 0.01409
F1 0.00281 0.00217 -0.00581
F2 0.06075 -0.02112 0.04402
F3 -0.00184 -0.00053 -0.00603
F4 0.00106 -0.00149 -0.00066
F5 -0.00329 0.00035 -0.01487
F6 -0.00036 0.00056 -0.00166
F7 -0.00281 0.00134 -0.00177
F8 -0.00613 -0.00504 0.00773
F9 0.00069 -0.00096 -0.00437
F10 0.00039 -0.00167 -0.00875
F11 0.00139 -0.00193 -0.00362
F12 0.00255 0.00214 -0.00357
F13 -0.00369 0.01521 -0.01091
F14 0.17375 0.11652 0.06349
F15 0.01673 -0.18573 0.23248
F16 0.01974 0.16476 0.34056
F17 -0.00329 0.00412 -0.00238
F18 -0.00190 -0.00675 0.00136
F19 0.00049 -0.00233 -0.00466
F20 -0.00180 0.00245 -0.00709
F21 0.01096 -0.00049 -0.00503
F22 -0.00649 -0.00105 -0.00806
F23 -0.00028 0.00289 0.00722
F24 0.00517 -0.00267 0.00644
F25 -0.00725 0.00371 0.00568
F26 0.00142 0.00621 0.00856
F27 -0.00141 -0.00345 0.00756
F28 0.00269 0.00443 -0.00112
F29 0.01712 -0.00764 -0.02194
F30 0.00597 -0.00161 -0.01279
F31 0.00212 -0.00195 -0.00501
F32 0.00211 -0.00519 -0.00466
Si1 -0.27172 -0.06863 -0.70225
Si2 0.00237 -0.00140 0.01263
Sc1 -0.01304 -0.01357 0.05655
Sc2 0.00816 -0.01002 0.00537
Sc3 0.00691 0.00136 0.01344
As1 -0.00342 0.00727 0.01739
As2 -0.02441 0.01059 0.03884
As3 0.00769 -0.00090 -0.03235

Si1 moved by -0.00466 -0.00215 -0.01409
F1 -0.00223 0.00944 0.00474
F2 -0.06963 0.02823 -0.03948
F3 0.00079 -0.00026 0.00433
F4 -0.00032 0.00082 0.00046
F5 0.00478 -0.00129 0.01716
F6 -0.00003 0.00009 0.00222
F7 0.00212 -0.00112 0.00178
F8 0.00710 0.00759 -0.01062
F9 0.00046 0.00004 0.00209
F10 0.00255 -0.00251 -0.00763
F11 -0.00151 0.00254 0.00318
F12 -0.00131 -0.00107 0.00138
F13 0.00476 -0.01631 0.01104
F14 -0.17809 -0.11814 -0.05542
F15 -0.01580 0.19885 -0.23523
F16 -0.01999 -0.14852 -0.31606
F17 -0.00479 0.00063 0.00269
F18 0.00021 -0.00697 0.00878
F19 -0.00026 0.00766 0.00394
F20 0.00239 -0.00255 0.00626
F21 -0.01038 0.00000 0.00522
F22 0.00604 0.00099 0.00799
F23 -0.00062 -0.00688 -0.00993
F24 0.00460 -0.00009 -0.00505
F25 0.00004 -0.00105 -0.00703
F26 0.00126 0.00094 -0.00377
F27 0.00061 -0.00103 -0.00117
F28 0.00516 0.00141 0.00539
F29 -0.00977 0.00457 0.01332
F30 -0.00972 0.00321 0.01651
F31 -0.00364 0.00045 0.00067
F32 -0.00455 -0.00604 0.00756
Si1 0.28145 0.03731 0.67247
Si2 -0.00331 0.00891 -0.00994
Sc1 0.01214 0.00874 -0.05351
Sc2 -0.00902 0.01222 -0.00501
Sc3 -0.00671 -0.00214 -0.01413
As1 0.00151 -0.00780 -0.01352
As2 0.02319 -0.00879 -0.04476
As3 -0.00955 -0.00207 0.03303

Si2 moved by 0.01500 -0.00001 -0.00002
F1 -0.00830 0.00296 -0.00057
F2 -0.00330 0.00260 0.00209
F3 -0.00365 -0.00011 -0.00383
F4 0.00009 -0.00020 0.00133
F5 0.00041 -0.00092 0.00359
F6 0.00021 -0.00022 0.00030
F7 -0.00005 0.00047 0.00045
F8 -0.00054 0.00223 -0.00284
F9 -0.00332 0.00111 0.00143
F10 0.06915 -0.02346 -0.09102
F11 0.00021 0.00003 -0.00138
F12 -0.00065 0.00047 -0.00164
F13 0.00066 -0.00087 -0.00065
F14 0.00017 -0.00002 0.00155
F15 0.00231 0.00091 0.00049
F16 0.00059 -0.00004 -0.00355
F17 0.39443 -0.22321 -0.02614
F18 0.05567 0.03377 -0.02276
F19 -0.00094 0.00251 -0.00077
F20 0.00371 0.00045 -0.00280
F21 -0.00063 0.00003 0.00000
F22 0.00074 0.00007 0.00010
F23 -0.00210 -0.00256 -0.00155
F24 -0.00124 0.00011 -0.00232
F25 -0.00607 0.00077 0.00017
F26 -0.00218 0.00346 0.00101
F27 -0.00736 -0.00416 0.00589
F28 0.32493 0.19014 0.12392
F29 -0.00344 -0.00307 -0.00172
F30 -0.00481 0.00247 0.00128
F31 -0.01271 0.00528 -0.00930
F32 -0.00356 -0.00068 0.00071
Si1 0.00066 -0.00039 0.00179
Si2 -0.84590 0.01989 0.01572
Sc1 -0.00127 -0.00430 0.00509
Sc2 -0.00320 0.00174 -0.00048
Sc3 0.00011 0.00050 -0.00196
As1 0.00832 -0.00178 0.00393
As2 0.03166 -0.00521 0.00196
As3 0.02112 -0.00076 0.00249

Si2 moved by -0.01500 0.00001 0.00002
F1 0.00890 0.00845 -0.00045
F2 -0.00207 0.00236 0.00297
F3 0.00259 -0.00067 0.00212
F4 0.00064 -0.00046 -0.00156
F5 0.00113 -0.00006 -0.00133
F6 -0.00059 0.00087 0.00023
F7 -0.00061 -0.00026 -0.00045
F8 0.00161 0.00042 -0.00019
F9 0.00448 -0.00203 -0.00370
F10 -0.06421 0.01840 0.07226
F11 -0.00034 0.00059 0.00092
F12 0.00188 0.00060 -0.00056
F13 0.00042 -0.00048 0.00094
F14 -0.00096 0.00083 0.00340
F15 -0.00279 0.00018 0.00258
F16 0.00038 0.00002 -0.00204
F17 -0.37527 0.20584 0.02382
F18 -0.05860 -0.05063 0.03484
F19 0.00117 0.00281 0.00002
F20 -0.00312 -0.00055 0.00190
F21 0.00118 -0.00051 0.00016
F22 -0.00119 -0.00012 -0.00017
F23 0.00118 -0.00151 -0.00134
F24 0.01102 -0.00284 0.00362
F25 -0.00112 0.00191 -0.00154
F26 0.00485 0.00372 0.00378
F27 0.00661 -0.00025 0.00038
F28 -0.33597 -0.20226 -0.13136
F29 0.01117 -0.00031 -0.00734
F30 0.00099 -0.00089 0.00254
F31 0.01148 -0.00703 0.00514
F32 0.00119 -0.01059 0.00221
Si1 0.00208 -0.00254 -0.00437
Si2 0.83576 0.03195 0.00179
Sc1 0.00061 -0.00066 -0.00224
Sc2 0.00221 0.00061 0.00102
Sc3 -0.00003 -0.00130 0.00138
As1 -0.01019 0.00123 0.00003
As2 -0.03352 0.00753 -0.00801
As3 -0.02304 -0.00237 -0.00142

Si2 moved by 0.00457 0.01429 0.00002
F1 -0.00151 0.01266 0.00051
F2 -0.00194 -0.00117 0.00311
F3 -0.00268 -0.00062 -0.00434
F4 0.00015 -0.00018 -0.00062
F5 -0.00124 -0.00177 0.00380
F6 -0.00019 -0.00132 -0.00038
F7 -0.00012 0.00110 0.00048
F8 0.00002 -0.00005 0.00122
F9 -0.00012 0.00009 -0.00228
F10 0.00186 0.07155 0.07983
F11 -0.00001 0.00011 -0.00131
F12 0.00113 0.00275 -0.00189
F13 0.00000 0.00014 0.00055
F14 -0.00414 -0.00508 0.00172
F15 0.00018 -0.00938 0.00968
F16 -0.00004 -0.00191 0.00036
F17 -0.09069 0.11989 0.00931
F18 0.05874 0.36173 -0.21306
F19 -0.00073 -0.00007 -0.00093
F20 0.00118 0.00595 0.00081
F21 0.00008 -0.00053 0.00095
F22 -0.00037 -0.00069 0.00282
F23 -0.00016 -0.00030 0.00106
F24 0.00435 -0.00058 0.00220
F25 -0.00502 0.00125 0.00104
F26 0.00125 0.00258 0.00363
F27 -0.00238 -0.00181 0.00627
F28 0.28042 0.23904 0.12135
F29 -0.00312 -0.00460 -0.00106
F30 0.00125 0.00098 0.00456
F31 0.00517 -0.00072 0.00148
F32 -0.00181 -0.01318 0.00357
Si1 0.00594 0.01869 -0.00999
Si2 -0.25315 -0.79219 0.00341
Sc1 -0.00290 -0.00495 -0.00644
Sc2 -0.00051 -0.00292 0.00081
Sc3 0.00171 0.00383 -0.00690
As1 0.00252 0.00009 0.00914
As2 0.00387 0.00277 -0.01462
As3 0.00292 -0.00119 -0.00991

Si2 moved by -0.00457 -0.01429 -0.00002
F1 0.00211 -0.00104 -0.00158
F2 -0.00352 0.00621 0.00191
F3 0.00163 -0.00018 0.00263
F4 0.00059 -0.00049 0.00038
F5 0.00272 0.00085 -0.00157
F6 -0.00019 0.00196 0.00093
F7 -0.00054 -0.00088 -0.00049
F8 0.00105 0.00268 -0.00423
F9 0.00130 -0.00103 -0.00002
F10 0.00088 -0.07781 -0.09829
F11 -0.00012 0.00050 0.00086
F12 0.00010 -0.00169 -0.00033
F13 0.00107 -0.00148 -0.00029
F14 0.00332 0.00591 0.00314
F15 -0.00073 0.01070 -0.00688
F16 0.00100 0.00190 -0.00606
F17 0.08297 -0.11292 -0.00909
F18 -0.05823 -0.35121 0.20227
F19 0.00097 0.00539 0.00019
F20 -0.00058 -0.00605 -0.00170
F21 0.00048 0.00004 -0.00081
F22 -0.00008 0.00065 -0.00289
F23 -0.00074 -0.00377 -0.00389
F24 0.00542 -0.00221 -0.00083
F25 -0.00210 0.00136 -0.00238
F26 0.00142 0.00451 0.00116
F27 0.00160 -0.00274 0.00017
F28 -0.29463 -0.24403 -0.12822
F29 0.01063 0.00135 -0.00791
F30 -0.00502 0.00066 -0.00083
F31 -0.00660 -0.00074 -0.00575
F32 -0.00062 0.00201 -0.00066
Si1 -0.00305 -0.02186 0.00774
Si2 0.27193 0.78612 0.03356
Sc1 0.00219 -0.00002 0.00940
Sc2 -0.00045 0.00526 -0.00029
Sc3 -0.00161 -0.00465 0.00632
As1 -0.00443 -0.00057 -0.00515
As2 -0.00529 -0.00110 0.00875
As3 -0.00492 -0.00159 0.01070

Si2 moved by 0.00466 0.00215 0.01409
F1 -0.00169 0.00892 0.00211
F2 -0.00425 0.00273 0.00120
F3 -0.00267 -0.00047 -0.00539
F4 -0.00056 -0.00034 -0.00587
F5 0.00087 0.00056 -0.00017
F6 0.00000 -0.00144 -0.00336
F7 0.00085 0.00086 -0.00366
F8 0.00029 0.00619 -0.01133
F9 0.00188 -0.00133 -0.00465
F10 -0.06183 0.12100 0.46173
F11 0.00080 -0.00033 -0.00438
F12 -0.00033 0.00008 -0.00406
F13 -0.00036 -0.00099 -0.00775
F14 -0.00389 -0.00309 -0.00023
F15 -0.00055 0.00431 0.00104
F16 -0.00019 -0.00015 -0.00951
F17 0.06003 -0.01957 0.04855
F18 -0.00391 -0.13802 0.15186
F19 -0.00036 0.00226 -0.00303
F20 0.00162 0.00068 -0.01583
F21 -0.00134 0.00038 -0.00363
F22 0.00153 0.00124 -0.00369
F23 -0.00292 -0.00700 -0.01099
F24 -0.00471 0.00298 -0.00150
F25 -0.00052 0.00144 -0.00177
F26 0.00021 0.00590 0.00407
F27 -0.00172 -0.00154 0.00532
F28 0.24805 0.17094 0.16034
F29 0.00161 -0.00085 0.00215
F30 -0.00580 0.00330 0.00181
F31 -0.00161 0.00162 0.00394
F32 -0.00189 -0.00659 0.00400
Si1 0.00833 -0.00122 0.00777
Si2 -0.24294 -0.13523 -0.82668
Sc1 0.00487 -0.00905 0.02198
Sc2 -0.00629 0.00720 0.02498
Sc3 -0.00116 -0.00130 0.01462
As1 0.00206 0.00173 0.02215
As2 0.00930 -0.00707 -0.02065
As3 0.00913 -0.00870 0.00848

Si2 moved by -0.00466 -0.00215 -0.01409
F1 0.00235 0.00263 -0.00325
F2 -0.00117 0.00226 0.00389
F3 0.00163 -0.00030 0.00365
F4 0.00129 -0.00031 0.00562
F5 0.00060 -0.00149 0.00226
F6 -0.00038 0.00216 0.00390
F7 -0.00154 -0.00068 0.00367
F8 0.00076 -0.00354 0.00833
F9 -0.00074 0.00042 0.00234
F10 0.05443 -0.11457 -0.44198
F11 -0.00092 0.00095 0.00391
F12 0.00158 0.00099 0.00184
F13 0.00145 -0.00038 0.00810
F14 0.00305 0.00385 0.00518
F15 0.00006 -0.00316 0.00205
F16 0.00115 0.00014 0.00394
F17 -0.07148 0.02607 -0.04882
F18 0.00354 0.12829 -0.14120
F19 0.00060 0.00308 0.00228
F20 -0.00102 -0.00084 0.01530
F21 0.00192 -0.00088 0.00378
F22 -0.00202 -0.00132 0.00363
F23 0.00200 0.00297 0.00822
F24 0.01427 -0.00565 0.00285
F25 -0.00663 0.00121 0.00047
F26 0.00243 0.00126 0.00078
F27 0.00086 -0.00300 0.00118
F28 -0.25575 -0.17635 -0.15874
F29 0.00611 -0.00241 -0.01123
F30 0.00216 -0.00176 0.00178
F31 0.00013 -0.00313 -0.00829
F32 -0.00049 -0.00461 -0.00118
Si1 -0.00547 -0.00175 -0.01046
Si2 0.26995 0.13767 0.79582
Sc1 -0.00573 0.00431 -0.01916
Sc2 0.00545 -0.00498 -0.02469
Sc3 0.00130 0.00048 -0.01512
As1 -0.00397 -0.00229 -0.01810
As2 -0.01107 0.00899 0.01530
As3 -0.01078 0.00569 -0.00790

Sc1 moved by 0.01500 -0.00001 -0.00002
F1 -0.00290 0.00497 0.00267
F2 -0.00237 0.00209 0.00550
F3 0.00311 -0.00586 0.00443
F4 -0.00818 -0.00040 -0.00445
F5 -0.01087 0.00189 -0.00070
F6 -0.00417 0.00967 0.00053
F7 -0.01923 -0.00227 0.00270
F8 -0.00413 0.00154 -0.00021
F9 -0.01249 0.00100 -0.00030
F10 0.00184 -0.00202 -0.00919
F11 0.00927 -0.00868 -0.00534
F12 -0.00250 -0.02485 -0.00131
F13 0.02181 -0.01956 -0.02004
F14 0.00308 0.00112 0.00270
F15 0.00027 0.00037 0.00334
F16 0.00877 -0.00066 0.00298
F17 -0.00504 0.00316 -0.00034
F18 -0.00018 -0.00586 0.00138
F19 0.00900 0.00931 -0.00092
F20 0.01810 -0.00292 0.01633
F21 0.04377 -0.01273 0.03668
F22 0.06071 0.04422 0.01948
F23 -0.00060 0.00325 0.00463
F24 0.00483 -0.00093 0.00138
F25 -0.00592 0.00309 -0.00147
F26 0.00074 0.00386 0.00287
F27 -0.00092 -0.00201 0.00422
F28 0.00517 0.00333 0.00093
F29 0.00144 -0.00098 -0.00233
F30 0.00647 -0.00153 -0.01852
F31 -0.00028 -0.00057 0.00293
F32 -0.00365 -0.00276 0.00388
Si1 -0.00739 -0.00148 -0.01171
Si2 -0.00142 0.00145 0.00751
Sc1 -0.29246 0.03086 0.01543
Sc2 0.03588 -0.04463 -0.01805
Sc3 0.12154 -0.00733 -0.01718
As1 0.00263 0.03574 0.00415
As2 0.02295 -0.00617 -0.03030
As3 0.00326 -0.00668 -0.00431

Sc1 moved by -0.01500 0.00001 0.00002
F1 0.00346 0.00655 -0.00378
F2 -0.00301 0.00290 -0.00047
F3 -0.00414 0.00510 -0.00617
F4 0.00891 -0.00021 0.00417
F5 0.01226 -0.00285 0.00263
F6 0.00380 -0.00917 0.00000
F7 0.01862 0.00271 -0.00264
F8 0.00520 0.00101 -0.00269
F9 0.01364 -0.00187 -0.00198
F10 0.00110 -0.00220 -0.00711
F11 -0.00941 0.00929 0.00491
F12 0.00313 0.02551 -0.00086
F13 -0.02070 0.01768 0.01997
F14 -0.00393 -0.00030 0.00221
F15 -0.00077 0.00078 -0.00035
F16 -0.00777 0.00068 -0.00873
F17 -0.00304 0.00158 0.00071
F18 -0.00151 -0.00788 0.00878
F19 -0.00873 -0.00392 0.00016
F20 -0.01617 0.00108 -0.01638
F21 -0.05012 0.01496 -0.03993
F22 -0.05370 -0.03920 -0.01844
F23 -0.00029 -0.00738 -0.00750
F24 0.00493 -0.00185 -0.00001
F25 -0.00122 -0.00047 0.00017
F26 0.00193 0.00327 0.00195
F27 0.00012 -0.00252 0.00221
F28 0.00269 0.00251 0.00339
F29 0.00627 -0.00230 -0.00681
F30 -0.01029 0.00336 0.02308
F31 -0.00117 -0.00095 -0.00716
F32 0.00121 -0.00839 -0.00101
Si1 0.01023 -0.00155 0.00940
Si2 0.00046 0.00618 -0.00507
Sc1 0.29100 -0.04110 -0.01141
Sc2 -0.03727 0.04666 0.01848
Sc3 -0.12164 0.00704 0.01657
As1 -0.00472 -0.03671 -0.00012
As2 -0.02421 0.00807 0.02478
As3 -0.00518 0.00390 0.00503

Sc1 moved by 0.00457 0.01429 0.00002
F1 0.00120 0.01004 -0.00048
F2 -0.00340 0.00699 0.00222
F3 -0.00356 -0.01366 0.00049
F4 -0.00006 -0.01136 0.00071
F5 -0.00298 0.00201 -0.00342
F6 -0.00201 -0.01504 0.00140
F7 0.00318 0.01739 0.00179
F8 -0.00153 -0.00260 0.00432
F9 0.00035 -0.01191 0.00010
F10 0.00161 -0.00188 -0.00810
F11 -0.00291 -0.01559 -0.00036
F12 -0.00931 -0.02329 -0.00017
F13 -0.00589 0.04757 0.04204
F14 0.00127 0.00483 0.00220
F15 -0.00006 0.00102 0.00498
F16 0.00208 0.01132 0.01214
F17 -0.00363 0.00242 0.00075
F18 -0.00037 -0.00431 0.00542
F19 -0.00542 -0.02985 -0.00128
F20 -0.00186 0.03064 -0.01867
F21 -0.00331 0.01300 0.00031
F22 0.05589 0.05373 0.01573
F23 -0.00119 -0.00963 -0.00878
F24 0.00441 -0.00319 0.00055
F25 -0.00239 -0.00053 -0.00024
F26 0.00140 0.00301 0.00294
F27 -0.00036 -0.00315 0.00275
F28 0.00451 0.00314 0.00405
F29 0.00402 -0.00076 -0.00528
F30 0.00332 0.00429 -0.00426
F31 -0.00067 0.00003 -0.00324
F32 -0.00084 -0.00478 0.00007
Si1 -0.00047 -0.02224 -0.01277
Si2 -0.00249 0.00123 -0.00273
Sc1 -0.05919 -0.17799 -0.03686
Sc2 -0.03948 0.03181 0.01111
Sc3 0.04338 -0.00611 -0.01199
As1 0.02966 0.11015 -0.00175
As2 -0.00322 -0.00678 0.00355
As3 0.00030 0.01008 0.00071

Sc1 moved by -0.00457 -0.01429 -0.00002
F1 -0.00063 0.00140 -0.00061
F2 -0.00201 -0.00199 0.00285
F3 0.00253 0.01286 -0.00229
F4 0.00092 0.01064 -0.00091
F5 0.00435 -0.00294 0.00560
F6 0.00162 0.01583 -0.00084
F7 -0.00389 -0.01726 -0.00176
F8 0.00254 0.00529 -0.00736
F9 0.00093 0.01093 -0.00240
F10 0.00132 -0.00235 -0.00819
F11 0.00278 0.01620 -0.00008
F12 0.00959 0.02320 -0.00192
F13 0.00835 -0.05030 -0.04393
F14 -0.00207 -0.00401 0.00272
F15 -0.00044 0.00013 -0.00196
F16 -0.00100 -0.01112 -0.01794
F17 -0.00446 0.00230 -0.00039
F18 -0.00133 -0.00947 0.00477
F19 0.00567 0.03578 0.00061
F20 0.00382 -0.03209 0.01867
F21 0.00372 -0.01333 -0.00002
F22 -0.05075 -0.05120 -0.01505
F23 0.00030 0.00558 0.00598
F24 0.00531 0.00044 0.00083
F25 -0.00477 0.00320 -0.00110
F26 0.00126 0.00414 0.00186
F27 -0.00045 -0.00137 0.00369
F28 0.00333 0.00268 0.00024
F29 0.00369 -0.00251 -0.00381
F30 -0.00710 -0.00259 0.00778
F31 -0.00077 -0.00155 -0.00096
F32 -0.00158 -0.00628 0.00282
Si1 0.00325 0.01918 0.01030
Si2 0.00156 0.00650 0.00517
Sc1 0.05024 0.17334 0.04075
Sc2 0.03860 -0.02934 -0.01074
Sc3 -0.04234 0.00511 0.01126
As1 -0.03202 -0.11058 0.00585
As2 0.00201 0.00864 -0.00963
As3 -0.00216 -0.01308 0.00007

Sc1 moved by 0.00466 0.00215 0.01409
F1 0.00751 0.01066 -0.00568
F2 0.00137 0.00065 -0.00519
F3 0.00119 -0.00474 0.00573
F4 0.00084 -0.00327 0.00523
F5 0.00877 -0.00278 0.01361
F6 -0.00231 0.00055 0.00547
F7 -0.00297 0.00225 0.00799
F8 -0.00062 0.00146 0.00089
F9 -0.00163 -0.00237 0.00400
F10 0.00157 -0.00177 -0.01493
F11 -0.00241 -0.00437 0.00486
F12 -0.00266 -0.00956 0.00760
F13 0.00176 0.03158 0.07252
F14 -0.00155 -0.00056 -0.00640
F15 0.00002 0.00379 -0.00798
F16 0.00553 0.00263 -0.02127
F17 -0.00496 0.00440 -0.00320
F18 -0.00257 -0.00190 -0.00256
F19 -0.00006 -0.00577 0.00714
F20 0.00668 -0.00237 0.04405
F21 0.02920 -0.00814 0.03963
F22 0.02539 0.02304 0.02396
F23 0.00107 -0.00426 -0.00204
F24 0.00643 -0.00175 -0.00132
F25 -0.00716 0.00334 -0.00354
F26 0.00094 0.00293 -0.00052
F27 0.00020 -0.00022 -0.00099
F28 0.00330 0.00508 -0.00196
F29 0.00766 -0.00297 -0.00965
F30 -0.00837 0.00702 0.06108
F31 0.00008 -0.00125 -0.01198
F32 0.00404 -0.01285 -0.00328
Si1 -0.00461 -0.00093 0.04965
Si2 0.00246 -0.00624 0.02313
Sc1 -0.07263 -0.06077 -0.22082
Sc2 -0.01465 0.00933 -0.04899
Sc3 0.05714 -0.00809 -0.03947
As1 0.00666 0.02936 -0.02246
As2 -0.05196 0.01180 0.04394
As3 0.00126 -0.00293 0.01370

Sc1 moved by -0.00466 -0.00215 -0.01409
F1 -0.00686 0.00087 0.00459
F2 -0.00683 0.00436 0.01027
F3 -0.00220 0.00394 -0.00735
F4 -0.00013 0.00261 -0.00555
F5 -0.00720 0.00181 -0.01130
F6 0.00193 0.00012 -0.00493
F7 0.00234 -0.00205 -0.00802
F8 0.00170 0.00122 -0.00404
F9 0.00275 0.00147 -0.00625
F10 0.00137 -0.00242 -0.00139
F11 0.00232 0.00498 -0.00535
F12 0.00390 0.01058 -0.00986
F13 0.00116 -0.03631 -0.07523
F14 0.00071 0.00136 0.01142
F15 -0.00053 -0.00267 0.01102
F16 -0.00461 -0.00259 0.01522
F17 -0.00315 0.00036 0.00357
F18 0.00083 -0.01178 0.01264
F19 0.00036 0.01132 -0.00781
F20 -0.00528 0.00118 -0.04456
F21 -0.03142 0.00879 -0.04004
F22 -0.02420 -0.02220 -0.02442
F23 -0.00199 0.00014 -0.00091
F24 0.00330 -0.00100 0.00266
F25 0.00006 -0.00072 0.00219
F26 0.00171 0.00419 0.00529
F27 -0.00100 -0.00430 0.00739
F28 0.00457 0.00080 0.00626
F29 0.00006 -0.00031 0.00058
F30 0.00198 -0.00460 -0.05236
F31 -0.00145 -0.00028 0.00773
F32 -0.00639 0.00166 0.00616
Si1 0.00762 -0.00197 -0.05257
Si2 -0.00337 0.01372 -0.02059
Sc1 0.07354 0.05696 0.22260
Sc2 0.01360 -0.00685 0.04967
Sc3 -0.05726 0.00731 0.03896
As1 -0.00862 -0.02992 0.02640
As2 0.04979 -0.00979 -0.04942
As3 -0.00319 0.00003 -0.01270

Sc2 moved by 0.01500 -0.00001 -0.00002
F1 -0.00095 0.00378 -0.00117
F2 -0.00062 0.00354 0.00008
F3 -0.00973 0.00143 -0.00230
F4 -0.00156 0.00140 -0.01928
F5 -0.00052 -0.00222 -0.00111
F6 0.01147 0.00379 -0.00633
F7 0.04224 0.03562 -0.01416
F8 0.00074 -0.00271 0.00035
F9 -0.00208 0.00392 0.00408
F10 0.00129 -0.00206 -0.00675
F11 -0.02399 0.00177 0.00413
F12 -0.01939 -0.01125 -0.00146
F13 0.03894 -0.01039 0.02673
F14 -0.00197 0.00140 0.00029
F15 -0.00032 0.00137 0.00053
F16 -0.00001 0.00524 -0.00560
F17 -0.00282 0.00178 0.00005
F18 -0.00014 -0.00680 0.00734
F19 -0.00521 0.01806 -0.00238
F20 0.04118 -0.01949 -0.04223
F21 -0.01140 0.00150 -0.00124
F22 0.01097 0.00373 -0.00204
F23 0.00821 0.00391 0.01173
F24 0.00637 -0.00245 0.00017
F25 -0.00133 0.00000 -0.00036
F26 0.00185 0.00317 0.00234
F27 0.00005 -0.00247 0.00238
F28 0.00409 0.00285 0.00400
F29 0.00462 -0.00184 -0.00577
F30 -0.00834 0.00321 0.00899
F31 -0.00146 -0.00063 -0.00221
F32 -0.00131 -0.00375 0.00095
Si1 0.00185 -0.00915 0.00884
Si2 -0.00317 0.00467 -0.00430
Sc1 0.03628 -0.05499 -0.01750
Sc2 -0.22080 0.00066 0.01501
Sc3 0.00321 0.04460 0.00866
As1 0.10360 -0.02707 0.02716
As2 0.00460 0.00055 -0.00233
As3 -0.00452 0.00533 0.00468

Sc2 moved by -0.01500 0.00001 0.00002
F1 0.00157 0.00773 0.00005
F2 -0.00482 0.00147 0.00500
F3 0.00869 -0.00219 0.00050
F4 0.00474 -0.00278 0.01819
F5 0.00205 0.00121 0.00335
F6 -0.01188 -0.00352 0.00682
F7 -0.04218 -0.03291 0.01367
F8 0.00028 0.00526 -0.00338
F9 0.00436 -0.00509 -0.00549
F10 0.00165 -0.00215 -0.00954
F11 0.02412 -0.00101 -0.00469
F12 0.02056 0.01224 -0.00084
F13 -0.04104 0.01176 -0.02834
F14 0.00115 -0.00060 0.00467
F15 -0.00018 -0.00024 0.00251
F16 0.00097 -0.00524 0.00003
F17 -0.00527 0.00295 0.00032
F18 -0.00157 -0.00697 0.00286
F19 0.00547 -0.01254 0.00156
F20 -0.04157 0.02111 0.04367
F21 0.01207 -0.00209 0.00140
F22 -0.01153 -0.00378 0.00197
F23 -0.00896 -0.00821 -0.01473
F24 0.00325 -0.00031 0.00116
F25 -0.00572 0.00255 -0.00101
F26 0.00080 0.00394 0.00244
F27 -0.00086 -0.00206 0.00393
F28 0.00377 0.00299 0.00030
F29 0.00312 -0.00144 -0.00334
F30 0.00460 -0.00161 -0.00531
F31 0.00002 -0.00089 -0.00210
F32 -0.00106 -0.00744 0.00191
Si1 0.00100 0.00614 -0.01148
Si2 0.00225 0.00299 0.00673
Sc1 -0.03687 0.05040 0.02057
Sc2 0.21826 -0.00455 -0.01529
Sc3 -0.00302 -0.04473 -0.00916
As1 -0.10476 0.02598 -0.02224
As2 -0.00640 0.00143 -0.00328
As3 0.00284 -0.00779 -0.00344

Sc2 moved by 0.00457 0.01429 0.00002
F1 0.00052 0.00574 -0.00143
F2 -0.00097 0.00080 0.00558
F3 -0.00258 0.00175 0.00004
F4 0.00478 0.01015 0.00160
F5 -0.00079 -0.00654 -0.00005
F6 0.01011 0.04597 -0.03056
F7 0.05000 0.06047 -0.02584
F8 -0.00289 -0.01135 0.00018
F9 0.00358 0.01125 0.00265
F10 0.00157 -0.00139 -0.00903
F11 -0.01083 0.00302 0.00423
F12 0.00227 0.01074 -0.00152
F13 -0.00383 0.02017 -0.00743
F14 0.00050 -0.00060 0.00403
F15 0.00026 -0.00152 0.00273
F16 0.00155 -0.00313 -0.00022
F17 -0.00455 0.00330 -0.00057
F18 -0.00068 -0.00605 0.00276
F19 0.00167 0.00016 0.00072
F20 -0.00596 0.02608 0.02185
F21 0.00261 -0.00973 -0.00042
F22 -0.00228 -0.01359 -0.00301
F23 0.00264 0.00733 0.01624
F24 0.00093 -0.00350 -0.00247
F25 -0.00116 -0.00349 -0.00353
F26 0.00053 0.00108 0.00078
F27 -0.00009 -0.00235 -0.00256
F28 0.00444 0.00411 0.00136
F29 0.00362 -0.00217 -0.00436
F30 0.00220 -0.00156 -0.00352
F31 -0.00044 -0.00130 -0.00254
F32 -0.00104 -0.00899 0.00210
Si1 -0.00333 0.00709 -0.00950
Si2 -0.00076 -0.00019 0.00620
Sc1 -0.03273 0.02568 0.01134
Sc2 -0.06674 -0.30698 -0.01686
Sc3 0.03483 0.13224 0.01784
As1 0.00813 -0.02642 -0.00789
As2 -0.00281 0.00735 0.00071
As3 0.00766 0.02636 0.03035

Sc2 moved by -0.00457 -0.01429 -0.00002
F1 0.00009 0.00584 0.00032
F2 -0.00439 0.00421 -0.00051
F3 0.00159 -0.00259 -0.00177
F4 -0.00411 -0.01081 -0.00173
F5 0.00221 0.00562 0.00210
F6 -0.01225 -0.05440 0.03430
F7 -0.04444 -0.05141 0.02408
F8 0.00393 0.01391 -0.00298
F9 -0.00234 -0.01230 -0.00507
F10 0.00136 -0.00283 -0.00727
F11 0.01098 -0.00249 -0.00474
F12 -0.00106 -0.00964 -0.00071
F13 0.00426 -0.02109 0.00759
F14 -0.00131 0.00144 0.00088
F15 -0.00075 0.00266 0.00031
F16 -0.00057 0.00317 -0.00538
F17 -0.00353 0.00143 0.00095
F18 -0.00102 -0.00770 0.00743
F19 -0.00145 0.00505 -0.00147
F20 0.00613 -0.02611 -0.02239
F21 -0.00227 0.00933 0.00055
F22 0.00206 0.01355 0.00289
F23 -0.00359 -0.01180 -0.02035
F24 0.00878 0.00069 0.00385
F25 -0.00597 0.00607 0.00222
F26 0.00213 0.00604 0.00405
F27 -0.00072 -0.00219 0.00893
F28 0.00342 0.00172 0.00297
F29 0.00412 -0.00110 -0.00477
F30 -0.00602 0.00320 0.00730
F31 -0.00100 -0.00021 -0.00176
F32 -0.00136 -0.00220 0.00074
Si1 0.00608 -0.01020 0.00699
Si2 -0.00018 0.00783 -0.00381
Sc1 0.03193 -0.03118 -0.00850
Sc2 0.06261 0.30988 0.01710
Sc3 -0.03460 -0.13319 -0.01832
As1 -0.01059 0.02625 0.01191
As2 0.00122 -0.00553 -0.00624
As3 -0.00943 -0.02889 -0.02975

Sc2 moved by 0.00466 0.00215 0.01409
F1 -0.00051 0.00348 -0.00361
F2 -0.00518 0.00635 0.00008
F3 -0.00751 0.00298 0.00033
F4 0.00590 0.00179 0.02529
F5 -0.00009 -0.00184 0.00092
F6 0.00093 -0.00877 0.01777
F7 0.01340 0.01359 0.01030
F8 -0.00242 -0.01253 0.01251
F9 -0.01212 0.00971 0.03209
F10 0.00225 -0.00263 -0.01479
F11 -0.00635 0.00119 0.00858
F12 -0.00610 -0.00238 0.00632
F13 0.02146 -0.00074 0.04890
F14 -0.00149 0.00120 0.00108
F15 -0.00067 0.00179 -0.00113
F16 -0.00046 0.00294 0.00039
F17 -0.00426 0.00224 -0.00525
F18 -0.00037 -0.00648 -0.00081
F19 -0.00340 0.00952 0.00551
F20 -0.01502 0.01747 0.07631
F21 0.00155 -0.00114 0.00524
F22 -0.00101 -0.00387 0.00519
F23 0.00445 0.00812 0.05265
F24 -0.00321 -0.00607 -0.00542
F25 0.00236 -0.00868 -0.00528
F26 0.00033 -0.00005 -0.00075
F27 0.00022 -0.00295 -0.00824
F28 0.00421 0.00251 -0.00328
F29 0.00541 -0.00212 -0.00904
F30 -0.00067 -0.00068 0.00137
F31 -0.00237 -0.00042 -0.00666
F32 -0.00098 -0.00316 -0.00133
Si1 0.00618 -0.00934 0.00474
Si2 -0.00193 0.00420 0.02547
Sc1 -0.01267 0.00412 -0.04832
Sc2 -0.05272 -0.06514 -0.22000
Sc3 0.00285 0.01474 -0.02485
As1 0.05505 -0.02524 -0.04815
As2 -0.00040 0.00108 0.01418
As3 0.01528 0.05523 0.05165

Sc2 moved by -0.00466 -0.00215 -0.01409
F1 0.00111 0.00802 0.00253
F2 -0.00018 -0.00143 0.00498
F3 0.00643 -0.00376 -0.00200
F4 -0.00488 -0.00251 -0.02537
F5 0.00162 0.00085 0.00141
F6 -0.00136 0.01000 -0.01783
F7 -0.01447 -0.01370 -0.01058
F8 0.00352 0.01537 -0.01574
F9 0.01489 -0.01095 -0.03230
F10 0.00069 -0.00160 -0.00150
F11 0.00632 -0.00059 -0.00906
F12 0.00729 0.00342 -0.00846
F13 -0.02208 0.00074 -0.04928
F14 0.00070 -0.00038 0.00383
F15 0.00019 -0.00065 0.00415
F16 0.00143 -0.00295 -0.00610
F17 -0.00381 0.00247 0.00560
F18 -0.00132 -0.00731 0.01099
F19 0.00363 -0.00414 -0.00617
F20 0.01286 -0.01548 -0.07446
F21 -0.00095 0.00065 -0.00511
F22 0.00051 0.00385 -0.00521
F23 -0.00609 -0.01560 -0.06245
F24 0.01298 0.00340 0.00683
F25 -0.00953 0.01142 0.00398
F26 0.00233 0.00724 0.00556
F27 -0.00101 -0.00150 0.01468
F28 0.00367 0.00333 0.00759
F29 0.00231 -0.00116 -0.00003
F30 -0.00315 0.00230 0.00249
F31 0.00095 -0.00111 0.00240
F32 -0.00140 -0.00801 0.00422
Si1 -0.00346 0.00637 -0.00713
Si2 0.00094 0.00351 -0.02302
Sc1 0.01212 -0.00923 0.05106
Sc2 0.05517 0.06839 0.22541
Sc3 -0.00275 -0.01559 0.02429
As1 -0.05662 0.02454 0.05135
As2 -0.00131 0.00088 -0.02007
As3 -0.01738 -0.05909 -0.05152

Sc3 moved by 0.01500 -0.00001 -0.00002
F1 -0.00041 0.00715 -0.00226
F2 -0.00442 0.00235 0.00100
F3 -0.00393 0.00187 -0.00233
F4 -0.00038 -0.00218 0.00019
F5 0.01054 -0.00350 0.01447
F6 0.01184 0.01006 0.00599
F7 0.01049 0.01002 0.00606
F8 0.01268 0.00353 0.00315
F9 0.00148 -0.00198 -0.00083
F10 0.00129 -0.00216 -0.00775
F11 -0.00846 0.00727 0.00398
F12 0.00085 0.01137 -0.00170
F13 -0.00495 -0.00188 -0.00041
F14 -0.00305 -0.00025 0.00317
F15 -0.00098 0.00038 0.00070
F16 -0.00706 -0.00146 -0.00521
F17 -0.00359 0.00188 0.00011
F18 -0.00100 -0.00802 0.00664
F19 -0.01069 -0.00177 -0.00085
F20 -0.00353 -0.00534 -0.00101
F21 0.07437 -0.01539 -0.03830
F22 0.05914 -0.01430 -0.02805
F23 0.00126 -0.00184 -0.00044
F24 0.00490 -0.00010 -0.00090
F25 0.00237 -0.00013 0.00070
F26 0.00241 0.00348 0.00043
F27 0.00056 -0.00228 0.00308
F28 0.00366 0.00269 0.00238
F29 0.00484 -0.00174 -0.00757
F30 -0.00846 0.00220 0.00069
F31 -0.00183 -0.00039 -0.00373
F32 -0.00232 -0.00568 -0.00106
Si1 0.01081 0.00062 0.00237
Si2 -0.00038 0.00554 -0.00038
Sc1 0.12125 0.00334 0.02127
Sc2 0.00266 0.03633 -0.00319
Sc3 -0.28046 -0.01841 0.00522
As1 0.01585 -0.01094 -0.00191
As2 0.00706 -0.00275 0.01735
As3 -0.01448 -0.00756 0.00888

Sc3 moved by -0.01500 0.00001 0.00002
F1 0.00109 0.00434 0.00118
F2 -0.00104 0.00268 0.00409
F3 0.00287 -0.00271 0.00055
F4 0.00123 0.00144 -0.00038
F5 -0.00919 0.00251 -0.01222
F6 -0.01243 -0.00933 -0.00553
F7 -0.01091 -0.00947 -0.00585
F8 -0.01140 -0.00090 -0.00605
F9 -0.00017 0.00099 -0.00146
F10 0.00164 -0.00206 -0.00856
F11 0.00836 -0.00682 -0.00443
F12 0.00043 -0.01019 -0.00055
F13 0.00592 0.00066 0.00071
F14 0.00224 0.00109 0.00182
F15 0.00048 0.00075 0.00239
F16 0.00804 0.00151 -0.00018
F17 -0.00451 0.00286 0.00025
F18 -0.00072 -0.00573 0.00352
F19 0.01087 0.00680 0.00006
F20 0.00407 0.00542 0.00023
F21 -0.06362 0.01173 0.03568
F22 -0.06970 0.01353 0.03102
F23 -0.00213 -0.00215 -0.00243
F24 0.00477 -0.00260 0.00221
F25 -0.00936 0.00275 -0.00203
F26 0.00026 0.00366 0.00429
F27 -0.00135 -0.00224 0.00334
F28 0.00420 0.00315 0.00192
F29 0.00290 -0.00152 -0.00146
F30 0.00484 -0.00060 0.00283
F31 0.00041 -0.00113 -0.00058
F32 0.00002 -0.00548 0.00394
Si1 -0.00792 -0.00374 -0.00522
Si2 -0.00053 0.00208 0.00286
Sc1 -0.12205 -0.00881 -0.01828
Sc2 -0.00354 -0.03440 0.00364
Sc3 0.28078 0.02206 -0.00657
As1 -0.01798 0.01086 0.00596
As2 -0.00930 0.00472 -0.02312
As3 0.01234 0.00435 -0.00760

Sc3 moved by 0.00457 0.01429 0.00002
F1 0.00086 0.00537 0.00085
F2 -0.00420 0.00372 0.00095
F3 0.00089 -0.00261 -0.00152
F4 0.00262 -0.00941 0.00133
F5 0.00550 0.00858 -0.00171
F6 0.01810 0.07048 0.03071
F7 -0.00173 0.05187 0.02871
F8 -0.00032 0.01295 -0.01620
F9 -0.00146 -0.00868 -0.00012
F10 0.00141 -0.00283 -0.00771
F11 0.00887 -0.00373 -0.00326
F12 0.00142 -0.00796 -0.00085
F13 -0.00402 -0.00619 -0.00061
F14 -0.00080 0.00109 0.00197
F15 -0.00057 0.00201 0.00082
F16 -0.00104 0.00157 -0.00507
F17 -0.00385 0.00137 0.00054
F18 -0.00139 -0.00833 0.00681
F19 -0.00405 0.00346 -0.00056
F20 -0.00298 -0.01053 0.00062
F21 -0.00732 0.01391 -0.00134
F22 0.03196 0.00911 -0.01040
F23 -0.00192 -0.00889 0.00218
F24 0.00600 -0.00266 0.00275
F25 -0.00505 0.00110 0.00244
F26 0.00173 0.00468 0.00564
F27 -0.00068 -0.00348 0.00522
F28 0.00349 0.00169 0.00208
F29 0.00412 -0.00077 -0.00328
F30 -0.00266 0.00234 0.00375
F31 -0.00061 0.00002 -0.00191
F32 0.00011 -0.00011 0.00094
Si1 0.00477 -0.00676 0.00242
Si2 0.00042 0.00834 -0.00102
Sc1 0.02959 -0.00377 0.00235
Sc2 0.04294 0.13115 -0.01783
Sc3 -0.10395 -0.27149 0.00110
As1 -0.00818 0.02395 0.00398
As2 -0.00773 -0.00710 -0.01130
As3 -0.00037 0.00659 -0.02352

Sc3 moved by -0.00457 -0.01429 -0.00002
F1 -0.00020 0.00607 -0.00190
F2 -0.00118 0.00125 0.00413
F3 -0.00196 0.00184 -0.00024
F4 -0.00197 0.00880 -0.00159
F5 -0.00394 -0.00938 0.00370
F6 -0.01619 -0.05893 -0.02801
F7 -0.00118 -0.06119 -0.03180
F8 0.00134 -0.01044 0.01309
F9 0.00250 0.00781 -0.00220
F10 0.00152 -0.00139 -0.00859
F11 -0.00889 0.00434 0.00278
F12 -0.00031 0.00892 -0.00138
F13 0.00526 0.00472 0.00088
F14 0.00000 -0.00028 0.00297
F15 0.00008 -0.00087 0.00221
F16 0.00204 -0.00160 -0.00059
F17 -0.00424 0.00335 -0.00018
F18 -0.00032 -0.00546 0.00336
F19 0.00420 0.00205 -0.00019
F20 0.00376 0.01028 -0.00146
F21 0.00756 -0.01411 0.00172
F22 -0.03327 -0.00874 0.01050
F23 0.00108 0.00494 -0.00478
F24 0.00373 -0.00003 -0.00140
F25 -0.00204 0.00160 -0.00377
F26 0.00094 0.00246 -0.00090
F27 -0.00012 -0.00102 0.00124
F28 0.00437 0.00414 0.00221
F29 0.00362 -0.00249 -0.00574
F30 -0.00101 -0.00076 -0.00002
F31 -0.00080 -0.00154 -0.00237
F32 -0.00243 -0.01096 0.00194
Si1 -0.00202 0.00381 -0.00495
Si2 -0.00134 -0.00064 0.00350
Sc1 -0.03077 -0.00062 0.00046
Sc2 -0.04415 -0.12873 0.01812
Sc3 0.10587 0.26844 -0.00049
As1 0.00653 -0.02463 0.00017
As2 0.00562 0.00902 0.00518
As3 -0.00172 -0.00999 0.02435

Sc3 moved by 0.00466 0.00215 0.01409
F1 -0.00455 0.01460 -0.00882
F2 -0.00629 0.00161 -0.00129
F3 0.00003 -0.00127 0.00268
F4 0.00314 -0.00395 0.00635
F5 0.00170 -0.01281 0.06042
F6 0.00665 0.01774 0.02477
F7 0.00228 0.02813 0.02759
F8 0.02226 -0.00043 0.04892
F9 0.00007 -0.00265 0.00405
F10 0.00183 -0.00182 -0.01375
F11 -0.00313 0.00180 0.00609
F12 0.00074 0.00318 0.00303
F13 -0.00386 -0.00009 0.00626
F14 -0.00033 -0.00057 0.00026
F15 -0.00075 0.00093 -0.00284
F16 -0.00321 -0.00164 -0.00222
F17 -0.00390 0.00310 -0.00331
F18 0.00055 -0.00352 0.00113
F19 -0.00343 -0.00044 0.00345
F20 -0.00268 -0.00064 0.00619
F21 0.00471 0.00046 0.01319
F22 0.00618 0.00256 0.00974
F23 0.00379 0.00942 0.00740
F24 0.00039 0.00688 -0.00690
F25 0.00575 0.00482 -0.00719
F26 0.00143 0.00314 -0.00915
F27 0.00122 0.00234 -0.00223
F28 0.00377 0.00328 -0.00057
F29 0.00532 -0.00207 -0.01804
F30 -0.01629 0.00473 0.00967
F31 -0.00544 0.00044 -0.00849
F32 -0.00906 -0.01047 -0.00720
Si1 0.00839 0.00199 0.01222
Si2 -0.00188 -0.00109 0.01676
Sc1 0.02054 -0.00732 -0.02627
Sc2 0.01525 0.04526 -0.03295
Sc3 -0.08527 -0.04693 -0.23128
As1 0.00287 0.00373 -0.02109
As2 0.05065 -0.01123 0.07035
As3 -0.01951 -0.05117 0.06303

Sc3 moved by -0.00466 -0.00215 -0.01409
F1 0.00514 -0.00308 0.00770
F2 0.00095 0.00339 0.00635
F3 -0.00107 0.00047 -0.00434
F4 -0.00239 0.00328 -0.00660
F5 0.00152 0.00995 -0.05044
F6 -0.00699 -0.01629 -0.02454
F7 -0.00318 -0.02964 -0.02744
F8 -0.02221 0.00574 -0.05886
F9 0.00111 0.00172 -0.00630
F10 0.00110 -0.00239 -0.00255
F11 0.00298 -0.00118 -0.00656
F12 0.00046 -0.00217 -0.00520
F13 0.00493 -0.00127 -0.00605
F14 -0.00047 0.00139 0.00465
F15 0.00027 0.00021 0.00585
F16 0.00425 0.00164 -0.00350
F17 -0.00418 0.00163 0.00369
F18 -0.00224 -0.01023 0.00906
F19 0.00363 0.00583 -0.00415
F20 0.00327 0.00049 -0.00695
F21 -0.00499 -0.00069 -0.01276
F22 -0.00587 -0.00259 -0.00997
F23 -0.00474 -0.01360 -0.01038
F24 0.00931 -0.00966 0.00825
F25 -0.01294 -0.00223 0.00587
F26 0.00121 0.00393 0.01391
F27 -0.00203 -0.00687 0.00864
F28 0.00409 0.00257 0.00489
F29 0.00237 -0.00117 0.00895
F30 0.01236 -0.00307 -0.00579
F31 0.00398 -0.00194 0.00420
F32 0.00660 -0.00069 0.01000
Si1 -0.00573 -0.00502 -0.01464
Si2 0.00092 0.00873 -0.01432
Sc1 -0.02120 0.00260 0.02896
Sc2 -0.01620 -0.04302 0.03358
Sc3 0.08463 0.04585 0.22975
As1 -0.00471 -0.00425 0.02494
As2 -0.05180 0.01288 -0.07529
As3 0.01776 0.04877 -0.06262

As1 moved by 0.01500 -0.00001 -0.00002
F1 0.00199 0.00579 -0.00062
F2 -0.00345 0.00292 0.00291
F3 0.12283 -0.02418 0.14934
F4 0.08683 -0.01146 0.07278
F5 0.00019 -0.00064 0.00089
F6 -0.02212 -0.00858 -0.00113
F7 -0.00178 0.01663 -0.00235
F8 -0.00313 0.00243 -0.00074
F9 0.13990 -0.04005 -0.07136
F10 0.00083 -0.00242 -0.00889
F11 0.22986 -0.06296 -0.13868
F12 0.05607 0.04633 -0.00292
F13 -0.01108 -0.00095 -0.00095
F14 -0.00029 0.00022 0.00301
F15 -0.00027 0.00061 0.00185
F16 0.00178 0.00048 -0.00206
F17 -0.00678 0.00341 0.00219
F18 -0.00232 -0.00654 0.00517
F19 0.07590 0.07149 -0.00336
F20 -0.01679 0.00342 0.00324
F21 0.00203 -0.00819 0.00158
F22 0.00210 0.00854 0.00030
F23 -0.00692 -0.00668 -0.00798
F24 0.00089 -0.00072 0.00253
F25 -0.00562 0.00051 -0.00206
F26 0.00043 0.00386 0.00255
F27 -0.00146 -0.00256 0.00254
F28 0.00032 0.00104 0.00007
F29 0.00260 -0.00222 -0.00340
F30 -0.00048 -0.00425 -0.00058
F31 0.00052 -0.00172 -0.00116
F32 -0.00170 -0.01052 0.00346
Si1 0.00160 -0.00193 -0.00392
Si2 0.00879 0.00452 0.00127
Sc1 0.00308 0.02882 0.00365
Sc2 0.10347 -0.02211 0.02860
Sc3 0.01701 -0.01370 0.00015
As1 -0.78354 0.02049 -0.03396
As2 -0.00307 0.00921 -0.00408
As3 0.01169 0.00163 0.00205

As1 moved by -0.01500 0.00001 0.00002
F1 -0.00137 0.00577 -0.00048
F2 -0.00196 0.00207 0.00216
F3 -0.12319 0.02240 -0.14478
F4 -0.08884 0.01173 -0.07843
F5 0.00126 -0.00026 0.00125
F6 0.02182 0.00942 0.00179
F7 0.00109 -0.01649 0.00240
F8 0.00420 0.00020 -0.00223
F9 -0.15260 0.04522 0.07671
F10 0.00210 -0.00181 -0.00743
F11 -0.21487 0.05743 0.12488
F12 -0.05505 -0.04408 0.00066
F13 0.01221 -0.00055 0.00125
F14 -0.00051 0.00060 0.00193
F15 -0.00023 0.00053 0.00117
F16 -0.00080 -0.00051 -0.00357
F17 -0.00130 0.00130 -0.00184
F18 0.00061 -0.00724 0.00499
F19 -0.07533 -0.06847 0.00261
F20 0.01738 -0.00370 -0.00404
F21 -0.00159 0.00778 -0.00146
F22 -0.00241 -0.00852 -0.00034
F23 0.00600 0.00264 0.00522
F24 0.00887 -0.00204 -0.00116
F25 -0.00155 0.00214 0.00073
F26 0.00222 0.00328 0.00226
F27 0.00066 -0.00196 0.00389
F28 0.00754 0.00479 0.00421
F29 0.00512 -0.00104 -0.00571
F30 -0.00328 0.00586 0.00436
F31 -0.00196 0.00020 -0.00313
F32 -0.00069 -0.00062 -0.00062
Si1 0.00118 -0.00108 0.00139
Si2 -0.00972 0.00316 0.00124
Sc1 -0.00426 -0.03349 -0.00073
Sc2 -0.10491 0.02492 -0.02865
Sc3 -0.01683 0.01259 -0.00079
As1 0.78306 -0.02020 0.04314
As2 0.00142 -0.00740 -0.00158
As3 -0.01359 -0.00457 -0.00132

As1 moved by 0.00457 0.01429 0.00002
F1 -0.00039 -0.00143 -0.00395
F2 -0.00218 0.00081 0.00224
F3 0.01399 0.04217 0.00092
F4 0.01526 0.04152 0.00489
F5 0.00075 -0.00602 0.00092
F6 -0.00584 0.00581 -0.00104
F7 0.00507 -0.00501 0.00162
F8 0.00054 0.00117 -0.00224
F9 0.00508 0.04403 0.00490
F10 0.00139 -0.00218 -0.00845
F11 0.01167 0.04626 0.00239
F12 0.05965 0.21924 -0.00795
F13 -0.00716 -0.00476 0.00222
F14 -0.00176 -0.00170 0.00247
F15 -0.00039 0.00014 0.00035
F16 0.00078 -0.00504 -0.00859
F17 -0.00420 0.00270 -0.00023
F18 -0.00095 -0.00793 0.00482
F19 0.08945 0.21924 -0.00745
F20 -0.00870 -0.00263 0.00122
F21 -0.00340 -0.02265 -0.00031
F22 0.00860 -0.01193 -0.00354
F23 -0.00029 0.00041 0.00011
F24 0.00496 -0.00075 0.00051
F25 -0.00502 0.00204 -0.00156
F26 0.00108 0.00376 0.00216
F27 -0.00042 -0.00146 0.00257
F28 0.00319 0.00301 0.00114
F29 0.00340 -0.00446 -0.00454
F30 -0.00577 -0.01325 0.00129
F31 -0.00127 -0.00339 -0.00214
F32 -0.00402 -0.01229 0.00521
Si1 0.00264 0.00653 0.00392
Si2 0.00094 0.00480 0.00367
Sc1 0.03526 0.10633 0.00551
Sc2 0.00623 -0.02440 -0.00519
Sc3 -0.00521 0.02327 0.00305
As1 -0.21908 -0.66443 -0.00076
As2 0.00529 0.02757 -0.00248
As3 0.00076 -0.00510 0.00228

As1 moved by -0.00457 -0.01429 -0.00002
F1 0.00103 0.01294 0.00277
F2 -0.00324 0.00419 0.00283
F3 -0.01674 -0.04253 -0.00581
F4 -0.01367 -0.04236 -0.00367
F5 0.00076 0.00505 0.00124
F6 0.00554 -0.00527 0.00160
F7 -0.00563 0.00534 -0.00159
F8 0.00054 0.00143 -0.00074
F9 -0.00269 -0.04558 -0.00797
F10 0.00154 -0.00204 -0.00787
F11 -0.01409 -0.04478 -0.00120
F12 -0.04964 -0.19188 0.00453
F13 0.00815 0.00342 -0.00194
F14 0.00095 0.00252 0.00248
F15 -0.00011 0.00098 0.00269
F16 0.00017 0.00506 0.00305
F17 -0.00389 0.00203 0.00061
F18 -0.00077 -0.00582 0.00534
F19 -0.09996 -0.24207 0.00714
F20 0.00917 0.00257 -0.00200
F21 0.00389 0.02218 0.00040
F22 -0.00913 0.01201 0.00354
F23 -0.00064 -0.00450 -0.00298
F24 0.00480 -0.00203 0.00084
F25 -0.00212 0.00059 0.00023
F26 0.00158 0.00337 0.00264
F27 -0.00037 -0.00306 0.00385
F28 0.00466 0.00285 0.00317
F29 0.00435 0.00118 -0.00459
F30 0.00203 0.01486 0.00245
F31 -0.00017 0.00187 -0.00218
F32 0.00168 0.00112 -0.00241
Si1 0.00017 -0.00956 -0.00653
Si2 -0.00185 0.00280 -0.00119
Sc1 -0.03610 -0.11127 -0.00268
Sc2 -0.00675 0.02644 0.00574
Sc3 0.00522 -0.02393 -0.00370
As1 0.22100 0.66527 0.00630
As2 -0.00708 -0.02562 -0.00298
As3 -0.00268 0.00226 -0.00144

As1 moved by 0.00466 0.00215 0.01409
F1 -0.00037 -0.00412 -0.00237
F2 -0.00246 0.00218 -0.00027
F3 0.18365 -0.04534 0.37359
F4 0.06413 -0.00639 0.17565
F5 0.00484 -0.00297 0.01194
F6 -0.00402 -0.00315 0.00961
F7 -0.00202 0.01290 0.00749
F8 0.00064 -0.00057 -0.00134
F9 0.00289 0.01186 0.07222
F10 0.00168 -0.00384 -0.01655
F11 -0.06371 0.03426 0.10689
F12 0.02017 0.03364 0.04063
F13 -0.00293 0.00407 0.00519
F14 -0.00008 0.00037 -0.00043
F15 -0.00014 0.00144 -0.00327
F16 0.00074 -0.00392 -0.00673
F17 -0.00393 0.00122 -0.00364
F18 -0.00133 -0.00715 0.00291
F19 0.03419 0.05783 0.04220
F20 -0.00650 0.00109 0.01255
F21 0.00288 -0.00587 0.00540
F22 -0.00078 -0.00116 0.00682
F23 -0.00665 -0.00563 -0.00857
F24 0.00650 -0.00300 -0.00308
F25 -0.00743 0.00059 -0.00539
F26 0.00047 0.00096 -0.00281
F27 0.00036 -0.00056 -0.00335
F28 -0.00082 -0.00087 -0.00370
F29 0.00634 -0.00322 -0.00841
F30 -0.00625 -0.00131 0.01100
F31 -0.00264 -0.00125 -0.00541
F32 0.00052 -0.00087 0.00159
Si1 0.00015 0.00164 0.01448
Si2 0.00410 0.01062 0.02010
Sc1 0.00784 0.01783 -0.02178
Sc2 0.05115 -0.02595 -0.04763
Sc3 0.00002 0.00276 -0.02188
As1 -0.28309 -0.08323 -0.77715
As2 -0.00191 0.00899 -0.00304
As3 0.00371 0.00614 0.02651

As1 moved by -0.00466 -0.00215 -0.01409
F1 0.00099 0.01548 0.00126
F2 -0.00295 0.00283 0.00532
F3 -0.16728 0.03803 -0.34389
F4 -0.07530 0.00904 -0.19302
F5 -0.00331 0.00201 -0.00966
F6 0.00366 0.00376 -0.00909
F7 0.00140 -0.01270 -0.00757
F8 0.00044 0.00324 -0.00179
F9 -0.00152 -0.01298 -0.07519
F10 0.00124 -0.00039 0.00028
F11 0.06552 -0.03392 -0.10704
F12 -0.01911 -0.03304 -0.04322
F13 0.00402 -0.00538 -0.00497
F14 -0.00073 0.00046 0.00535
F15 -0.00037 -0.00028 0.00629
F16 0.00022 0.00397 0.00109
F17 -0.00416 0.00350 0.00402
F18 -0.00039 -0.00664 0.00730
F19 -0.03367 -0.05236 -0.04229
F20 0.00706 -0.00121 -0.01329
F21 -0.00238 0.00544 -0.00533
F22 0.00043 0.00108 -0.00686
F23 0.00575 0.00149 0.00561
F24 0.00321 0.00025 0.00442
F25 0.00034 0.00206 0.00405
F26 0.00219 0.00618 0.00758
F27 -0.00116 -0.00396 0.00974
F28 0.00862 0.00667 0.00798
F29 0.00139 -0.00007 -0.00068
F30 0.00244 0.00289 -0.00712
F31 0.00120 -0.00029 0.00114
F32 -0.00289 -0.01030 0.00132
Si1 0.00268 -0.00474 -0.01697
Si2 -0.00495 -0.00290 -0.01770
Sc1 -0.00880 -0.02275 0.02467
Sc2 -0.05226 0.02835 0.04845
Sc3 0.00007 -0.00358 0.02138
As1 0.27373 0.08671 0.76672
As2 0.00023 -0.00690 -0.00283
As3 -0.00568 -0.00906 -0.02551

As2 moved by 0.01500 -0.00001 -0.00002
F1 0.05643 0.06630 0.00251
F2 0.00198 0.00176 0.00613
F3 -0.00089 -0.00160 -0.00089
F4 0.00223 -0.00159 0.00118
F5 0.04616 0.00473 -0.01432
F6 0.00185 0.01016 -0.00296
F7 -0.00380 -0.00638 -0.00321
F8 0.00091 0.00502 -0.01018
F9 0.00359 -0.00302 -0.00228
F10 -0.00361 -0.00061 -0.00843
F11 -0.00216 0.00071 0.00107
F12 0.00509 0.00541 0.00004
F13 -0.00373 0.00593 0.00562
F14 -0.00149 0.00107 0.00713
F15 0.00027 0.00383 0.00652
F16 0.00063 -0.00006 0.00163
F17 -0.00841 0.00158 0.00029
F18 -0.01592 -0.00758 0.00513
F19 -0.00141 -0.00547 0.00228
F20 -0.00863 0.00682 0.00301
F21 0.01681 -0.00437 0.00144
F22 -0.01963 -0.00466 -0.00018
F23 -0.00002 -0.00073 -0.00131
F24 0.00645 -0.00192 0.00001
F25 -0.00443 0.00184 -0.00153
F26 0.00129 0.00154 -0.00039
F27 0.00086 -0.00229 0.00250
F28 -0.00103 0.00672 0.00118
F29 0.23849 -0.04194 -0.15011
F30 0.05617 -0.00051 0.00529
F31 0.22290 -0.02010 0.18391
F32 0.05407 0.04636 -0.00656
Si1 -0.00267 -0.00695 -0.02448
Si2 0.03213 -0.00201 0.00234
Sc1 0.02314 -0.01264 -0.05908
Sc2 0.00503 -0.00273 -0.00056
Sc3 0.00831 -0.01012 0.05291
As1 -0.00321 0.00698 0.00048
As2 -0.70009 -0.03837 -0.01362
As3 -0.00374 -0.00114 0.00745

As2 moved by -0.01500 0.00001 0.00002
F1 -0.05457 -0.05306 -0.00357
F2 -0.00739 0.00324 -0.00105
F3 -0.00014 0.00078 -0.00080
F4 -0.00150 0.00092 -0.00142
F5 -0.04756 -0.00536 0.01256
F6 -0.00224 -0.00945 0.00350
F7 0.00311 0.00654 0.00321
F8 0.00015 -0.00235 0.00708
F9 -0.00242 0.00210 -0.00002
F10 0.00656 -0.00357 -0.00796
F11 0.00203 -0.00011 -0.00151
F12 -0.00385 -0.00437 -0.00224
F13 0.00484 -0.00735 -0.00534
F14 0.00065 -0.00026 -0.00219
F15 -0.00078 -0.00266 -0.00351
F16 0.00033 0.00005 -0.00726
F17 0.00026 0.00326 0.00005
F18 0.01424 -0.00591 0.00489
F19 0.00165 0.01078 -0.00300
F20 0.00925 -0.00693 -0.00376
F21 -0.01624 0.00388 -0.00129
F22 0.01916 0.00462 0.00019
F23 -0.00088 -0.00333 -0.00152
F24 0.00327 -0.00084 0.00134
F25 -0.00270 0.00080 0.00019
F26 0.00136 0.00557 0.00517
F27 -0.00166 -0.00223 0.00393
F28 0.00890 -0.00079 0.00309
F29 -0.24549 0.04272 0.15588
F30 -0.05460 0.00082 -0.00705
F31 -0.21397 0.01693 -0.17383
F32 -0.05758 -0.05937 0.00968
Si1 0.00554 0.00388 0.02193
Si2 -0.03304 0.00919 0.00045
Sc1 -0.02394 0.00776 0.06182
Sc2 -0.00597 0.00503 0.00097
Sc3 -0.00813 0.00928 -0.05344
As1 0.00128 -0.00742 0.00348
As2 0.70014 0.03900 -0.01213
As3 0.00184 -0.00177 -0.00658

As2 moved by 0.00457 0.01429 0.00002
F1 0.07146 0.36604 0.01660
F2 -0.00177 0.00355 0.00154
F3 -0.00170 -0.00572 -0.00124
F4 0.00034 -0.00232 0.00011
F5 0.01556 0.04211 -0.00102
F6 0.00132 0.00059 0.00350
F7 -0.00130 -0.00043 -0.00101
F8 0.00062 0.00185 -0.00338
F9 -0.00078 -0.00611 -0.00212
F10 0.00071 -0.00118 -0.00662
F11 -0.00061 -0.00178 -0.00019
F12 0.00101 -0.00363 -0.00421
F13 0.00052 0.00019 -0.00005
F14 0.00016 0.00142 0.00246
F15 0.00108 0.00152 -0.00049
F16 0.00068 0.00019 -0.00347
F17 -0.00728 -0.00369 0.00126
F18 -0.00439 -0.00539 0.00662
F19 -0.00366 -0.00245 0.00312
F20 -0.00034 0.00017 -0.00144
F21 0.00249 0.00110 -0.00001
F22 -0.00285 0.00056 -0.00005
F23 -0.00028 -0.00144 0.00154
F24 0.00402 -0.00330 0.00141
F25 -0.00312 -0.00101 0.00007
F26 -0.00045 -0.00197 -0.00056
F27 -0.00189 -0.00802 0.00934
F28 0.00803 0.00086 0.00344
F29 0.03810 0.04349 -0.01995
F30 0.01093 0.03964 0.00393
F31 0.04540 0.04447 0.03161
F32 0.06917 0.37050 -0.05088
Si1 -0.00227 -0.00544 0.00269
Si2 0.00327 0.00616 -0.00521
Sc1 -0.00008 -0.01103 -0.00268
Sc2 0.00074 0.00661 -0.00076
Sc3 -0.00094 -0.01037 0.00625
As1 0.00633 0.02599 0.00315
As2 -0.25120 -0.89504 0.01190
As3 0.00289 0.01330 -0.00523

As2 moved by -0.00457 -0.01429 -0.00002
F1 -0.07698 -0.39207 -0.02026
F2 -0.00364 0.00147 0.00354
F3 0.00064 0.00493 -0.00039
F4 0.00040 0.00165 -0.00031
F5 -0.01402 -0.04302 0.00307
F6 -0.00166 0.00017 -0.00294
F7 0.00061 0.00055 0.00100
F8 0.00045 0.00086 0.00022
F9 0.00194 0.00520 -0.00008
F10 0.00226 -0.00310 -0.00971
F11 0.00045 0.00240 -0.00023
F12 0.00017 0.00462 0.00207
F13 0.00059 -0.00164 0.00032
F14 -0.00097 -0.00059 0.00249
F15 -0.00156 -0.00031 0.00348
F16 0.00028 -0.00018 -0.00218
F17 -0.00066 0.00834 -0.00094
F18 0.00276 -0.00847 0.00357
F19 0.00388 0.00786 -0.00379
F20 0.00101 -0.00037 0.00062
F21 -0.00191 -0.00158 0.00010
F22 0.00236 -0.00059 -0.00003
F23 -0.00063 -0.00264 -0.00442
F24 0.00573 0.00054 -0.00009
F25 -0.00405 0.00367 -0.00144
F26 0.00309 0.00907 0.00528
F27 0.00109 0.00356 -0.00304
F28 -0.00020 0.00492 0.00084
F29 -0.02837 -0.04684 0.00936
F30 -0.01492 -0.03802 -0.00014
F31 -0.04845 -0.04649 -0.03737
F32 -0.06627 -0.34644 0.04729
Si1 0.00509 0.00225 -0.00524
Si2 -0.00445 0.00184 0.00773
Sc1 -0.00080 0.00627 0.00590
Sc2 -0.00178 -0.00419 0.00117
Sc3 0.00113 0.00940 -0.00642
As1 -0.00814 -0.02653 0.00054
As2 0.25025 0.89976 -0.00596
As3 -0.00480 -0.01629 0.00636

As2 moved by 0.00466 0.00215 0.01409
F1 0.03245 0.11282 0.05030
F2 0.00188 -0.00152 -0.00819
F3 0.00088 -0.00164 0.00353
F4 -0.00143 -0.00050 -0.00448
F5 0.03235 0.01039 0.03553
F6 0.00135 0.01390 -0.00537
F7 -0.00501 -0.00892 -0.00782
F8 0.00080 0.01100 -0.02638
F9 0.00077 -0.00212 -0.00044
F10 -0.00230 0.00178 -0.00701
F11 0.00104 -0.00043 -0.00214
F12 -0.00122 -0.00899 -0.00278
F13 0.00223 -0.00397 -0.00899
F14 0.00137 -0.00072 -0.00383
F15 0.00180 -0.00170 -0.00472
F16 0.00215 -0.00232 -0.01713
F17 -0.00551 0.00286 0.00380
F18 -0.00551 -0.00552 0.01565
F19 0.00187 0.00957 -0.00056
F20 0.00319 -0.00503 -0.00101
F21 0.00794 -0.00120 -0.01175
F22 -0.00904 -0.00044 -0.00508
F23 -0.00202 -0.00719 -0.01564
F24 0.00549 -0.00097 -0.00522
F25 -0.00451 0.00207 -0.00725
F26 0.00029 -0.00031 -0.00538
F27 0.00137 0.00257 -0.00437
F28 0.00336 0.00659 0.00738
F29 -0.07084 0.02463 0.10940
F30 -0.01309 0.01138 0.05354
F31 0.23633 -0.01761 0.27036
F32 0.01312 -0.00184 0.04826
Si1 -0.01052 0.01035 0.03624
Si2 0.01343 -0.01033 -0.01709
Sc1 -0.01983 0.00825 0.03788
Sc2 0.00162 0.00420 0.01639
Sc3 0.02102 -0.01874 0.08326
As1 -0.00163 0.00616 0.00206
As2 -0.23282 -0.13147 -0.64492
As3 -0.00291 -0.00502 0.04392

As2 moved by -0.00466 -0.00215 -0.01409
F1 -0.03135 -0.10085 -0.05013
F2 -0.00717 0.00644 0.01315
F3 -0.00194 0.00086 -0.00530
F4 0.00216 -0.00015 0.00422
F5 -0.03819 -0.01055 -0.04290
F6 -0.00172 -0.01328 0.00593
F7 0.00437 0.00913 0.00783
F8 0.00026 -0.00836 0.02334
F9 0.00039 0.00123 -0.00188
F10 0.00522 -0.00599 -0.00923
F11 -0.00117 0.00105 0.00166
F12 0.00244 0.01013 0.00057
F13 -0.00112 0.00258 0.00923
F14 -0.00215 0.00154 0.00878
F15 -0.00225 0.00281 0.00777
F16 -0.00117 0.00230 0.01150
F17 -0.00261 0.00187 -0.00340
F18 0.00380 -0.00821 -0.00552
F19 -0.00164 -0.00423 -0.00022
F20 -0.00253 0.00489 0.00014
F21 -0.00745 0.00071 0.01197
F22 0.00864 0.00040 0.00501
F23 0.00112 0.00315 0.01281
F24 0.00426 -0.00180 0.00658
F25 -0.00264 0.00057 0.00592
F26 0.00234 0.00737 0.01014
F27 -0.00215 -0.00702 0.01077
F28 0.00450 -0.00076 -0.00306
F29 0.07561 -0.02761 -0.11821
F30 0.01146 -0.01025 -0.05169
F31 -0.21571 0.01264 -0.25523
F32 -0.01604 -0.01231 -0.04511
Si1 0.01309 -0.01328 -0.03878
Si2 -0.01431 0.01797 0.01944
Sc1 0.01921 -0.01311 -0.03477
Sc2 -0.00261 -0.00188 -0.01586
Sc3 -0.02123 0.01805 -0.08423
As1 -0.00027 -0.00681 0.00208
As2 0.21747 0.13864 0.62970
As3 0.00100 0.00213 -0.04306

As3 moved by 0.01500 -0.00001 -0.00002
F1 0.00092 0.00464 0.00047
F2 -0.00574 0.00033 0.00247
F3 -0.00113 -0.00026 0.00051
F4 -0.00472 -0.00068 -0.00492
F5 0.00250 -0.00124 0.00410
F6 0.00345 0.00568 -0.00075
F7 -0.00158 -0.00588 0.00027
F8 0.04754 0.00069 0.00659
F9 0.00047 -0.00059 -0.00289
F10 -0.00632 -0.00175 -0.00759
F11 -0.00565 0.00212 0.00404
F12 -0.00052 0.00130 -0.00113
F13 0.00329 -0.00272 0.00033
F14 -0.00589 0.00577 0.00326
F15 -0.01212 -0.00130 0.00230
F16 -0.00731 -0.00043 -0.00296
F17 -0.01046 0.00508 -0.00459
F18 -0.00262 -0.00595 0.00467
F19 -0.00163 0.00252 -0.00095
F20 0.00164 -0.00140 -0.00135
F21 0.00307 0.00099 -0.00356
F22 -0.00306 -0.00161 0.00109
F23 0.04140 0.00444 -0.00050
F24 0.32540 -0.10180 -0.01308
F25 0.30604 -0.09476 0.05280
F26 0.07063 0.06358 0.05092
F27 0.08095 0.06644 -0.07541
F28 -0.00105 0.00122 0.00309
F29 0.00434 -0.00204 -0.00471
F30 -0.00159 0.00046 0.00158
F31 -0.00031 -0.00217 -0.00137
F32 -0.00099 -0.00661 0.00133
Si1 0.03721 -0.00365 -0.00351
Si2 0.02159 0.00095 0.00480
Sc1 0.00388 -0.00255 0.00242
Sc2 -0.00415 0.01114 0.01703
Sc3 -0.01343 0.00472 -0.01667
As1 0.01167 -0.00248 0.00317
As2 -0.00366 0.00588 -0.00482
As3 -0.87214 0.05193 -0.01652

As3 moved by -0.01500 0.00001 0.00002
F1 -0.00030 0.00692 -0.00157
F2 0.00027 0.00476 0.00258
F3 0.00008 -0.00053 -0.00224
F4 0.00548 -0.00001 0.00462
F5 -0.00096 0.00028 -0.00181
F6 -0.00381 -0.00501 0.00136
F7 0.00092 0.00606 -0.00026
F8 -0.04663 0.00159 -0.00899
F9 0.00074 -0.00036 0.00059
F10 0.00924 -0.00252 -0.00860
F11 0.00554 -0.00152 -0.00456
F12 0.00175 -0.00026 -0.00108
F13 -0.00229 0.00145 -0.00004
F14 0.00506 -0.00492 0.00165
F15 0.01166 0.00263 0.00069
F16 0.00830 0.00050 -0.00272
F17 0.00240 -0.00038 0.00506
F18 0.00091 -0.00786 0.00557
F19 0.00188 0.00282 0.00020
F20 -0.00110 0.00135 0.00057
F21 -0.00241 -0.00150 0.00369
F22 0.00252 0.00154 -0.00113
F23 -0.04236 -0.00837 -0.00209
F24 -0.34610 0.11179 0.01623
F25 -0.28617 0.08601 -0.04780
F26 -0.06664 -0.05599 -0.04576
F27 -0.08305 -0.07022 0.08106
F28 0.00892 0.00461 0.00128
F29 0.00336 -0.00121 -0.00436
F30 -0.00215 0.00114 0.00214
F31 -0.00111 0.00066 -0.00292
F32 -0.00140 -0.00458 0.00156
Si1 -0.03437 0.00022 0.00114
Si2 -0.02257 0.00682 -0.00265
Sc1 -0.00458 -0.00241 0.00050
Sc2 0.00317 -0.00898 -0.01687
Sc3 0.01345 -0.00541 0.01577
As1 -0.01360 0.00200 0.00093
As2 0.00194 -0.00399 -0.00089
As3 0.87395 -0.05709 0.00913

As3 moved by 0.00457 0.01429 0.00002
F1 0.00028 0.00114 0.00189
F2 -0.00602 -0.00789 0.00291
F3 -0.00096 0.00036 -0.00141
F4 -0.00706 0.00069 -0.00639
F5 0.00440 -0.00262 0.01001
F6 0.00487 0.01990 -0.00251
F7 -0.00735 -0.01829 0.00142
F8 0.02190 0.03821 0.01699
F9 -0.00149 0.00038 -0.00351
F10 -0.00186 -0.00244 -0.00534
F11 -0.00180 0.00234 -0.00043
F12 -0.00045 -0.00125 -0.00168
F13 0.00729 -0.01388 -0.00432
F14 0.00092 -0.00280 0.00301
F15 -0.00353 -0.00021 0.00167
F16 -0.00217 -0.00259 -0.00097
F17 -0.00539 0.00546 0.00070
F18 -0.00154 -0.00840 0.00616
F19 0.00004 0.00659 -0.00097
F20 0.00584 -0.00636 -0.00479
F21 0.00972 -0.00380 0.00425
F22 -0.00783 -0.00338 0.00354
F23 0.01893 0.05993 0.00543
F24 0.00713 0.04885 0.00135
F25 -0.00253 0.05106 -0.00265
F26 0.07663 0.26009 0.16926
F27 0.09262 0.21496 -0.19059
F28 0.00121 0.00363 0.00393
F29 0.00385 -0.00440 -0.00360
F30 -0.00131 -0.00058 0.00193
F31 -0.00153 -0.00489 -0.00159
F32 -0.00154 -0.00803 0.00112
Si1 0.01233 0.01548 -0.00415
Si2 0.00705 0.00284 -0.00518
Sc1 -0.00413 0.01073 -0.00007
Sc2 0.00477 0.02978 0.05749
Sc3 -0.00977 0.01132 -0.05544
As1 0.00588 -0.00560 0.00982
As2 -0.00143 0.01715 -0.00941
As3 -0.21603 -0.70346 0.00208

As3 moved by -0.00457 -0.01429 -0.00002
F1 0.00036 0.01043 -0.00297
F2 0.00082 0.01278 0.00214
F3 -0.00009 -0.00115 -0.00031
F4 0.00776 -0.00134 0.00611
F5 -0.00287 0.00167 -0.00774
F6 -0.00525 -0.01923 0.00303
F7 0.00669 0.01848 -0.00149
F8 -0.02209 -0.03838 -0.01613
F9 0.00268 -0.00131 0.00121
F10 0.00474 -0.00174 -0.01092
F11 0.00166 -0.00172 -0.00002
F12 0.00169 0.00232 -0.00053
F13 -0.00624 0.01254 0.00453
F14 -0.00170 0.00357 0.00191
F15 0.00313 0.00127 0.00137
F16 0.00321 0.00252 -0.00470
F17 -0.00272 -0.00072 -0.00034
F18 -0.00017 -0.00536 0.00403
F19 0.00020 -0.00125 0.00023
F20 -0.00530 0.00630 0.00399
F21 -0.00912 0.00328 -0.00411
F22 0.00732 0.00331 -0.00359
F23 -0.01809 -0.05821 -0.00199
F24 0.00532 -0.05281 -0.00008
F25 -0.00703 -0.04733 0.00087
F26 -0.07890 -0.27004 -0.18115
F27 -0.08845 -0.20972 0.18211
F28 0.00665 0.00223 0.00039
F29 0.00388 0.00113 -0.00545
F30 -0.00244 0.00219 0.00182
F31 0.00013 0.00338 -0.00263
F32 -0.00084 -0.00318 0.00178
Si1 -0.00997 -0.01820 0.00168
Si2 -0.00792 0.00473 0.00759
Sc1 0.00338 -0.01563 0.00298
Sc2 -0.00567 -0.02753 -0.05692
Sc3 0.00986 -0.01205 0.05485
As1 -0.00775 0.00505 -0.00582
As2 -0.00035 -0.01524 0.00357
As3 0.21340 0.70497 0.02068

As3 moved by 0.00466 0.00215 0.01409
F1 0.00021 0.00978 -0.00685
F2 -0.00567 -0.00048 0.01073
F3 -0.00249 0.00016 -0.00851
F4 -0.00771 0.00013 -0.00744
F5 -0.00726 0.00269 -0.01949
F6 0.00014 0.00342 -0.01277
F7 -0.00211 -0.00091 -0.00270
F8 0.00212 -0.00731 0.04778
F9 -0.00290 0.00000 -0.00774
F10 0.00047 -0.00031 -0.00636
F11 0.00266 -0.00048 -0.00417
F12 0.00001 -0.00010 -0.00484
F13 0.00894 -0.01240 -0.00227
F14 -0.00132 0.00179 0.00851
F15 -0.00640 -0.00342 0.00941
F16 -0.00026 0.00120 0.00837
F17 -0.01201 0.00687 -0.00429
F18 -0.00156 -0.00307 0.00047
F19 -0.00063 0.00325 -0.00421
F20 0.00674 -0.00569 -0.01013
F21 -0.00815 0.00401 -0.00396
F22 0.00603 0.00118 -0.00454
F23 0.02444 0.04698 0.06490
F24 0.06604 -0.01178 0.04417
F25 0.14008 -0.03892 0.07129
F26 0.07234 0.20049 0.20117
F27 -0.03428 -0.10321 0.16812
F28 0.00420 0.00413 -0.00165
F29 0.00389 -0.00078 -0.00913
F30 0.00512 -0.00088 -0.01348
F31 -0.00352 0.00013 -0.00945
F32 -0.00268 -0.00745 -0.00463
Si1 0.01531 0.00144 -0.03605
Si2 0.00824 -0.00779 0.01057
Sc1 -0.00417 0.00121 0.01582
Sc2 0.00326 0.03667 0.05939
Sc3 0.00275 -0.02363 0.05134
As1 0.00508 -0.00036 0.02873
As2 0.00496 -0.00319 0.03823
As3 -0.27996 -0.09333 -0.65441

As3 moved by -0.00466 -0.00215 -0.01409
F1 0.00040 0.00169 0.00575
F2 0.00027 0.00547 -0.00566
F3 0.00144 -0.00095 0.00684
F4 0.00839 -0.00081 0.00715
F5 0.00877 -0.00364 0.02171
F6 -0.00050 -0.00274 0.01320
F7 0.00145 0.00109 0.00273
F8 -0.00211 0.00753 -0.04743
F9 0.00407 -0.00094 0.00547
F10 0.00250 -0.00392 -0.01002
F11 -0.00279 0.00109 0.00373
F12 0.00121 0.00114 0.00264
F13 -0.00786 0.01102 0.00258
F14 0.00053 -0.00099 -0.00358
F15 0.00596 0.00459 -0.00645
F16 0.00122 -0.00122 -0.01393
F17 0.00412 -0.00224 0.00469
F18 -0.00013 -0.01073 0.00969
F19 0.00086 0.00210 0.00347
F20 -0.00616 0.00558 0.00933
F21 0.00871 -0.00447 0.00411
F22 -0.00651 -0.00123 0.00452
F23 -0.02303 -0.04298 -0.06005
F24 -0.05483 0.00871 -0.04193
F25 -0.14361 0.03975 -0.07355
F26 -0.07383 -0.21102 -0.20686
F27 0.03676 0.10443 -0.16497
F28 0.00368 0.00169 0.00592
F29 0.00385 -0.00249 0.00000
F30 -0.00887 0.00248 0.01719
F31 0.00208 -0.00164 0.00512
F32 0.00031 -0.00369 0.00749
Si1 -0.01255 -0.00444 0.03356
Si2 -0.00940 0.01560 -0.00794
Sc1 0.00346 -0.00611 -0.01302
Sc2 -0.00415 -0.03399 -0.05878
Sc3 -0.00280 0.02257 -0.05195
As1 -0.00691 -0.00014 -0.02478
As2 -0.00669 0.00511 -0.04378
As3 0.27259 0.09873 0.65778
```

### The modes' shifts

Each relaxed mode's eigenvector was applied to the two cells' dynamical matrices, which gives its frequency in each to first order and keeps the modes paired. The bulk modulus from the two cells is 0.4504/0.02400 = 18.8 GPa. For the highest mode the slope is (1044.46 − 1042.04)/0.4504 = 5.36 cm⁻¹ per GPa, and its Grüneisen parameter, the modulus times the slope over the frequency, is 18.8 × 5.36/1043.3 = 0.10. An error bar is half the difference between the slopes from squeezing and from stretching, so it holds both the noise and the curvature.

| cm⁻¹ | Symmetry | Squeezed | Stretched | Slope (cm⁻¹ per GPa) | Grüneisen parameter | Kinetic energy and motion |
| --- | --- | --- | --- | --- | --- | --- |
| 31.44 | A | 33.28 | 30.58 | 6.01 ± 2.26 | 3.59 | F 77% |
| 37.23 | A | 38.88 | 36.76 | 4.70 ± 2.67 | 2.37 | F 81% |
| 41.98 | A | 42.97 | 42.08 | 1.98 ± 2.44 | 0.88 | F 82% |
| 44.52 | A | 46.29 | 43.30 | 6.62 ± 1.31 | 2.79 | F 71%, As 23% |
| 50.17 | A | 52.52 | 48.72 | 8.44 ± 2.08 | 3.16 | F 78% |
| 53.42 | A | 54.62 | 52.82 | 4.01 ± 1.41 | 1.41 | F 75%, As 16% |
| 57.83 | A | 60.11 | 56.01 | 9.12 ± 1.12 | 2.96 | F 74%, As 17% |
| 59.78 | A | 62.60 | 57.67 | 10.95 ± 1.67 | 3.44 | F 81% |
| 62.07 | A | 64.34 | 60.33 | 8.91 ± 1.27 | 2.69 | F 74% |
| 62.36 | A | 64.44 | 61.13 | 7.34 ± 1.99 | 2.21 | F 86% |
| 66.85 | A | 69.60 | 64.58 | 11.13 ± 1.20 | 3.12 | F 77% |
| 70.97 | A | 71.78 | 70.73 | 2.33 ± 1.31 | 0.62 | F 73%, As 17% |
| 77.81 | A | 81.75 | 74.84 | 15.35 ± 2.31 | 3.70 | F 88%; turns SiF₄ groups |
| 78.89 | A | 82.28 | 76.15 | 13.62 ± 1.57 | 3.24 | F 70% |
| 83.15 | A | 85.89 | 81.00 | 10.85 ± 1.44 | 2.45 | F 89% |
| 88.15 | A | 92.00 | 84.95 | 15.65 ± 1.60 | 3.33 | F 85% |
| 89.33 | A | 91.59 | 87.68 | 8.68 ± 1.43 | 1.82 | F 79% |
| 95.40 | A | 97.09 | 94.28 | 6.25 ± 1.34 | 1.23 | F 81% |
| 97.95 | A | 100.61 | 95.78 | 10.71 ± 1.21 | 2.05 | F 73% |
| 100.01 | A | 102.27 | 98.10 | 9.27 ± 0.88 | 1.74 | F 76% |
| 105.05 | A | 106.27 | 104.16 | 4.68 ± 0.77 | 0.84 | F 82% |
| 106.45 | A | 109.17 | 104.31 | 10.80 ± 1.39 | 1.90 | F 80% |
| 113.37 | A | 116.37 | 111.00 | 11.92 ± 1.51 | 1.97 | F 88% |
| 114.14 | A | 117.50 | 111.31 | 13.74 ± 1.31 | 2.26 | F 80% |
| 119.98 | A | 122.01 | 118.33 | 8.17 ± 0.95 | 1.28 | F 87% |
| 123.16 | A | 125.45 | 121.13 | 9.60 ± 0.69 | 1.46 | F 76%, Sc 15% |
| 131.00 | A | 134.37 | 128.04 | 14.05 ± 1.05 | 2.01 | F 84% |
| 137.40 | A | 140.28 | 134.92 | 11.89 ± 1.02 | 1.62 | F 83% |
| 148.07 | A | 149.78 | 146.62 | 7.03 ± 0.68 | 0.89 | F 85% |
| 152.91 | A | 155.50 | 150.62 | 10.82 ± 0.78 | 1.33 | F 71%, Sc 22% |
| 153.83 | A | 154.40 | 153.39 | 2.24 ± 0.33 | 0.27 | F 65%, Sc 28% |
| 158.91 | A | 160.73 | 157.38 | 7.44 ± 0.73 | 0.88 | F 86% |
| 165.74 | A | 166.82 | 164.76 | 4.57 ± 0.28 | 0.52 | F 88% |
| 187.30 | A | 187.84 | 186.87 | 2.14 ± 0.26 | 0.21 | F 90% |
| 190.37 | A | 191.07 | 189.77 | 2.90 ± 0.25 | 0.29 | F 83%, Sc 15% |
| 195.86 | A | 197.33 | 194.55 | 6.18 ± 0.44 | 0.59 | F 65%, Sc 34% |
| 202.78 | A | 203.45 | 202.20 | 2.77 ± 0.24 | 0.26 | F 71%, Sc 27% |
| 211.27 | A | 212.61 | 210.13 | 5.50 ± 0.50 | 0.49 | F 92% |
| 223.17 | A | 224.30 | 222.17 | 4.74 ± 0.34 | 0.40 | F 84% |
| 232.01 | A | 233.13 | 231.06 | 4.59 ± 0.44 | 0.37 | F 91%; bends AsF₆ groups |
| 238.51 | A | 239.34 | 237.82 | 3.38 ± 0.33 | 0.27 | F 95%; bends AsF₆ groups |
| 238.90 | A | 239.77 | 238.20 | 3.48 ± 0.40 | 0.27 | F 97%; bends AsF₆ groups |
| 242.65 | A | 243.57 | 241.85 | 3.81 ± 0.28 | 0.29 | F 94% |
| 246.08 | A | 246.67 | 245.67 | 2.22 ± 0.46 | 0.17 | F 95%; bends AsF₆ groups |
| 247.02 | A | 247.61 | 246.53 | 2.40 ± 0.28 | 0.18 | F 93%; bends AsF₆ groups |
| 248.06 | A | 248.85 | 247.38 | 3.28 ± 0.26 | 0.25 | F 88% |
| 252.99 | A | 253.54 | 252.62 | 2.03 ± 0.44 | 0.15 | F 92%; bends AsF₆ groups |
| 254.09 | A | 255.08 | 253.21 | 4.16 ± 0.27 | 0.31 | F 89% |
| 260.93 | A | 261.57 | 260.37 | 2.66 ± 0.21 | 0.19 | F 93%; bends AsF₆ groups |
| 266.28 | A | 267.12 | 265.76 | 3.02 ± 0.76 | 0.21 | F 99%; bends SiF₄ groups |
| 272.23 | A | 273.31 | 271.22 | 4.66 ± 0.19 | 0.32 | F 96%; bends AsF₆ groups |
| 273.75 | A | 275.24 | 272.52 | 6.02 ± 0.66 | 0.41 | F 94%; bends SiF₄ groups |
| 274.80 | A | 275.60 | 274.12 | 3.29 ± 0.33 | 0.22 | F 79%, Sc 17% |
| 282.90 | A | 283.93 | 281.94 | 4.41 ± 0.21 | 0.29 | F 90%; bends SiF₄ groups |
| 285.72 | A | 287.28 | 284.30 | 6.61 ± 0.37 | 0.43 | F 73%, Sc 22% |
| 286.58 | A | 288.11 | 285.19 | 6.48 ± 0.39 | 0.42 | F 77%, Sc 18% |
| 319.61 | A | 319.74 | 319.49 | 0.55 ± 0.03 | 0.03 | F 87% |
| 329.88 | A | 330.14 | 329.63 | 1.12 ± 0.02 | 0.06 | F 76% |
| 334.84 | A | 336.01 | 333.69 | 5.17 ± 0.11 | 0.29 | F 80% |
| 336.52 | A | 337.35 | 335.72 | 3.63 ± 0.08 | 0.20 | F 94%; bends AsF₆ groups |
| 339.14 | A | 339.83 | 338.52 | 2.91 ± 0.19 | 0.16 | F 83%; bends AsF₆ groups |
| 342.88 | A | 344.41 | 341.43 | 6.61 ± 0.23 | 0.36 | F 74%, As 19%; bends AsF₆ groups |
| 347.08 | A | 347.66 | 346.48 | 2.61 ± 0.01 | 0.14 | F 78%; bends AsF₆ groups |
| 349.31 | A | 350.31 | 348.35 | 4.36 ± 0.16 | 0.23 | F 78%; bends AsF₆ groups |
| 350.64 | A | 350.87 | 350.46 | 0.91 ± 0.12 | 0.05 | F 82%; bends AsF₆ groups |
| 353.92 | A | 354.42 | 353.46 | 2.12 ± 0.11 | 0.11 | F 85%; bends AsF₆ groups |
| 357.76 | A | 358.43 | 357.11 | 2.94 ± 0.10 | 0.15 | F 92%; bends AsF₆ groups |
| 359.88 | A | 360.07 | 359.77 | 0.65 ± 0.19 | 0.03 | F 82%; bends AsF₆ groups |
| 361.73 | A | 362.14 | 361.44 | 1.56 ± 0.28 | 0.08 | F 83%; bends AsF₆ groups |
| 364.73 | A | 365.16 | 364.39 | 1.71 ± 0.20 | 0.09 | F 75%, As 15%; bends AsF₆ groups |
| 366.89 | A | 368.02 | 365.83 | 4.86 ± 0.23 | 0.25 | F 89%; bends AsF₆ groups |
| 369.61 | A | 370.33 | 368.95 | 3.06 ± 0.14 | 0.16 | F 85%; bends AsF₆ groups |
| 374.13 | A | 374.81 | 373.60 | 2.70 ± 0.39 | 0.14 | F 78% |
| 374.90 | A | 375.48 | 374.59 | 1.98 ± 0.62 | 0.10 | F 76%; bends SiF₄ groups |
| 377.47 | A | 378.80 | 376.18 | 5.83 ± 0.13 | 0.29 | F 87%; bends AsF₆ groups |
| 378.34 | A | 379.45 | 377.38 | 4.59 ± 0.38 | 0.23 | F 77%; bends SiF₄ groups |
| 381.81 | A | 382.55 | 381.28 | 2.83 ± 0.52 | 0.14 | F 79%; bends SiF₄ groups |
| 383.95 | A | 385.08 | 382.96 | 4.70 ± 0.36 | 0.23 | F 79%; bends SiF₄ groups |
| 388.36 | A | 389.46 | 387.38 | 4.63 ± 0.29 | 0.22 | F 77%; bends AsF₆ groups |
| 393.35 | A | 394.17 | 392.57 | 3.55 ± 0.14 | 0.17 | F 78%, As 19%; bends AsF₆ groups |
| 395.99 | A | 396.92 | 395.10 | 4.04 ± 0.14 | 0.19 | F 73%, As 15%; bends AsF₆ groups |
| 406.07 | A | 407.48 | 404.70 | 6.18 ± 0.16 | 0.29 | F 82%; bends AsF₆ groups |
| 413.46 | A | 415.17 | 411.69 | 7.71 ± 0.05 | 0.35 | F 79%; stretches Sc–F |
| 431.98 | A | 433.32 | 430.56 | 6.13 ± 0.11 | 0.27 | F 52%, Sc 43%; stretches Sc–F |
| 441.89 | A | 443.94 | 439.77 | 9.25 ± 0.06 | 0.39 | Sc 63%, F 35%; stretches Sc–F |
| 454.79 | A | 459.59 | 449.85 | 21.62 ± 0.10 | 0.89 | F 79%, Sc 20%; stretches Sc–F |
| 462.15 | A | 465.95 | 458.26 | 17.07 ± 0.01 | 0.69 | F 75%, Sc 24%; stretches Sc–F |
| 468.42 | A | 471.26 | 465.51 | 12.77 ± 0.05 | 0.51 | F 72%, Sc 27%; stretches Sc–F |
| 480.56 | A | 483.52 | 477.54 | 13.30 ± 0.03 | 0.52 | F 83%; stretches Sc–F |
| 481.28 | A | 483.77 | 478.67 | 11.33 ± 0.15 | 0.44 | F 90%; stretches Sc–F |
| 510.14 | A | 511.29 | 508.93 | 5.23 ± 0.11 | 0.19 | F 85%; stretches Sc–F |
| 518.55 | A | 521.01 | 516.00 | 11.12 ± 0.07 | 0.40 | F 86%; stretches Sc–F |
| 533.90 | A | 535.79 | 531.88 | 8.67 ± 0.21 | 0.30 | F 90%; stretches As–F out of phase |
| 544.19 | A | 545.91 | 542.42 | 7.74 ± 0.02 | 0.27 | F 87%; stretches As–F out of phase |
| 556.15 | A | 558.61 | 553.44 | 11.46 ± 0.46 | 0.39 | F 95%; stretches As–F out of phase |
| 597.06 | A | 599.23 | 594.79 | 9.86 ± 0.12 | 0.31 | F 96%; stretches As–F out of phase |
| 600.05 | A | 602.54 | 597.48 | 11.22 ± 0.07 | 0.35 | F 96%; stretches Sc–F |
| 648.68 | A | 650.65 | 646.67 | 8.84 ± 0.02 | 0.26 | F 88%; stretches As–F |
| 663.43 | A | 663.03 | 663.83 | -1.76 ± 0.04 | -0.05 | F 78%, As 21%; stretches As–F out of phase |
| 677.07 | A | 677.91 | 675.72 | 4.86 ± 1.10 | 0.13 | F 95%; stretches As–F |
| 685.93 | A | 686.47 | 684.80 | 3.70 ± 1.28 | 0.10 | F 94%; stretches As–F |
| 714.67 | A | 714.93 | 714.35 | 1.29 ± 0.15 | 0.03 | F 78%, As 21%; stretches As–F out of phase |
| 721.49 | A | 720.25 | 722.12 | -4.15 ± 1.38 | -0.11 | F 81%, As 19%; stretches As–F out of phase |
| 743.88 | A | 744.66 | 742.93 | 3.84 ± 0.35 | 0.10 | F 83%, As 17%; stretches As–F |
| 748.01 | A | 748.64 | 747.04 | 3.56 ± 0.72 | 0.09 | F 80%, As 20%; stretches As–F out of phase |
| 759.41 | A | 761.56 | 757.19 | 9.70 ± 0.07 | 0.24 | F 80%, As 20%; stretches As–F out of phase |
| 762.29 | A | 762.32 | 761.61 | 1.59 ± 1.45 | 0.04 | F 71%, As 29%; stretches As–F out of phase |
| 767.14 | A | 766.82 | 767.30 | -1.06 ± 0.36 | -0.03 | F 92%; stretches Si–F symmetrically |
| 771.55 | A | 772.44 | 770.51 | 4.29 ± 0.30 | 0.10 | F 78%, As 21%; stretches As–F out of phase |
| 784.07 | A | 784.48 | 782.94 | 3.43 ± 1.58 | 0.08 | F 72%, As 28%; stretches As–F out of phase |
| 785.42 | A | 785.33 | 784.65 | 1.51 ± 1.91 | 0.04 | F 97%; stretches Si–F symmetrically |
| 924.28 | A | 920.56 | 927.79 | -16.06 ± 0.65 | -0.33 | F 54%, Si 46%; stretches Si–F out of phase |
| 996.97 | A | 996.65 | 996.21 | 0.96 ± 2.39 | 0.02 | F 50%, Si 50%; stretches Si–F out of phase |
| 1012.10 | A | 1011.92 | 1011.57 | 0.78 ± 1.55 | 0.01 | F 50%, Si 50%; stretches Si–F out of phase |
| 1021.78 | A | 1021.05 | 1021.26 | -0.47 ± 2.80 | -0.01 | Si 51%, F 49%; stretches Si–F out of phase |
| 1032.63 | A | 1033.26 | 1031.53 | 3.83 ± 1.01 | 0.07 | Si 50%, F 50%; stretches Si–F out of phase |
| 1043.34 | A | 1044.46 | 1042.04 | 5.36 ± 0.36 | 0.10 | Si 51%, F 49%; stretches Si–F out of phase |

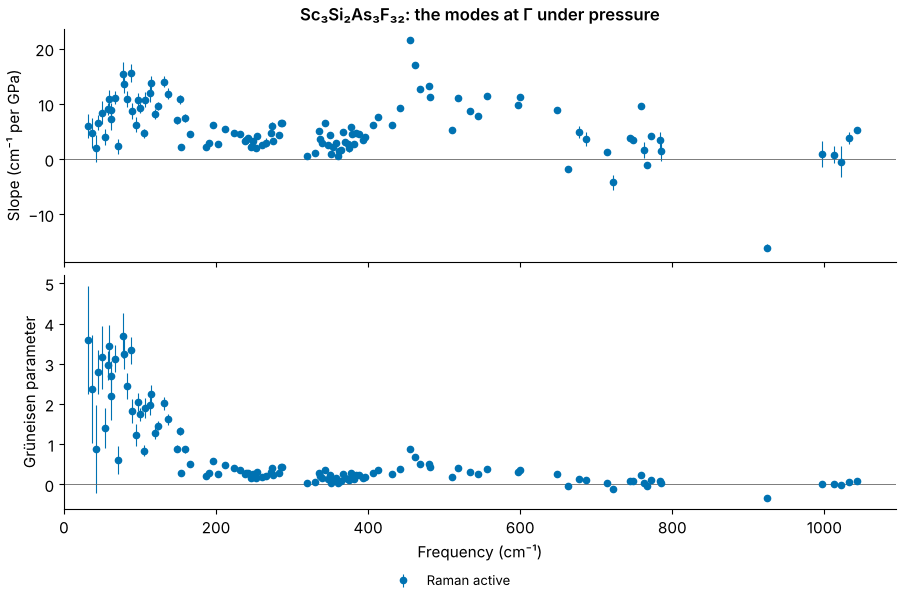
The slope with pressure (top) and the Grüneisen parameter (bottom) of each mode at Γ of polymorph S1 of Sc3Si2As3F32. An error bar is half the difference between the slopes from squeezing and from stretching.

The error bars are numerical, and rounded up. They leave out the functional's own error, which is usually the larger, and all effects of temperature.


```
Our DFT code, r²SCAN+rVV10, the forces in the squeezed cell: 40 atoms (P1 at rest), 4×3×2 k-points, 500 eV, 4 s (median of 241 runs) on one NVIDIA H100 GPU
Our DFT code, r²SCAN+rVV10, the forces in the stretched cell: 40 atoms (P1 at rest), 4×3×2 k-points, 500 eV, 4 s (median of 241 runs) on one NVIDIA H100 GPU
```

## Optical properties of Sc3Si2As3F32 in polymorph S1

It is one ordered structure, in space group P1.

#### Set-up

The cell has 40 atoms, and these vectors in Å, which fix the axes x, y and z and all fractional coordinates: a₁ = (7.3033, 0.0877, 0.0041); a₂ = (2.2673, 7.3738, -0.0162); a₃ = (3.4845, 1.6600, 10.4817). The ground state is that of r²SCAN+rVV10 in VASP, at 600 eV on a 3×3×2 mesh, with 310 valence electrons.

```
       N       E                     dE             d eps       ncg     rms          rms(c)
DAV:   1    -0.316081623127E+03   -0.31608E+03   -0.68527E+00  6480   0.195E+01    0.382E+00
DAV:   2    -0.315931591248E+03    0.15003E+00   -0.67151E-01  6992   0.665E+00    0.258E+00
DAV:   3    -0.315927287166E+03    0.43041E-02   -0.11828E-01  7056   0.231E+00    0.123E+00
DAV:   4    -0.315927433526E+03   -0.14636E-03   -0.21288E-02  6832   0.135E+00    0.290E-01
DAV:   5    -0.315926884614E+03    0.54891E-03   -0.56162E-03  7464   0.607E-01    0.947E-02
DAV:   6    -0.315926867438E+03    0.17176E-04   -0.10092E-03  6976   0.264E-01    0.487E-02
DAV:   7    -0.315926821059E+03    0.46379E-04   -0.69377E-05  4736   0.107E-01    0.242E-02
DAV:   8    -0.315926777121E+03    0.43938E-04   -0.59729E-05  4336   0.897E-02    0.101E-02
DAV:   9    -0.315926762387E+03    0.14734E-04   -0.78764E-05  4296   0.611E-02    0.616E-03
DAV:  10    -0.315926756218E+03    0.61688E-05   -0.11209E-05  2696   0.350E-02
   1 F= -.31592676E+03 E0= -.31592676E+03  d E =-.116580E-26
```

Its density was then held while many empty bands were found on other meshes. ε₂ is the sum of the squared dipoles of all the vertical transitions at each energy, integrated by tetrahedra, and ε₁ follows from it by the Kramers–Kronig relation. This treats electrons and holes as independent, so it has no excitons, no local fields and no transitions that need a phonon. These are the optical run's main settings.

```
ENCUT = 600
NBANDS = 321
ISMEAR = -5
SIGMA = 0.03
METAGGA = R2SCAN
LUSE_VDW = True
BPARAM = 11.95
CPARAM = 0.0093
ICHARG = 11
LOPTICS = True
OMEGAMAX = 120
NEDOS = 12001
CSHIFT = 1e-06
```

#### Convergence

On the 3×2×2 mesh VASP's real part begins with the static tensor:

```
  frequency dependent      REAL DIELECTRIC FUNCTION (independent particle, no local field effects) density-density
     E(ev)        X           Y           Z          XY          YZ          ZX
    0.000000    1.981399    1.979732    1.946728   -0.012654    0.009843   -0.001266
```

On the 4×3×2 mesh VASP's real part begins with the static tensor:

```
  frequency dependent      REAL DIELECTRIC FUNCTION (independent particle, no local field effects) density-density
     E(ev)        X           Y           Z          XY          YZ          ZX
    0.000000    1.989865    1.989645    1.954725   -0.012885    0.010378   -0.001893
```

| Mesh | Distinct points | Bands | Complete to (eV) | Least direct gap (eV) | ε₁(0) along x | Along y | Along z | Mean |
| --- | --- | --- | --- | --- | --- | --- | --- | --- |
| 3×2×2 | 8 | 328 | 30.89 | 6.163 | 1.981 | 1.980 | 1.947 | 1.969 |
| 4×3×2 | 14 | 336 | 31.51 | 6.163 | 1.990 | 1.990 | 1.955 | 1.978 |

A run is complete up to its top band's lowest level, measured from the valence top. VASP rounds the number of bands up to suit its processors, so two meshes can have unlike numbers. The finer mesh is the one used from here on. As a check, the static limit was also summed directly from the dipoles at the mesh's points, as ε = 1 + (8π e²/V) Σ w r²/ΔE, where r² is the squared dipole as a mean over x, y and z, with e² = 14.400 eV Å, V = 562.49 Å³ and w each point's weight with its spins. That gives 1.975, against 1.978 from VASP. Up to 28 eV, where both runs are complete, this sum is 1.900 on the coarser mesh and 1.900 on the finer. The table shows how this sum and the oscillator strengths build up with the transitions' energy.

| Up to (eV) | ε₁(0) so far | Electrons' worth of strength |
| --- | --- | --- |
| 7 | 1.009 | 0.18 |
| 8 | 1.105 | 2.41 |
| 9 | 1.174 | 4.41 |
| 10 | 1.232 | 6.54 |
| 11 | 1.296 | 9.43 |
| 12 | 1.385 | 14.22 |
| 13 | 1.434 | 17.34 |
| 14 | 1.486 | 21.26 |
| 16 | 1.595 | 31.20 |
| 18 | 1.658 | 38.53 |
| 20 | 1.713 | 46.69 |
| 22 | 1.776 | 58.06 |
| 24 | 1.828 | 69.17 |
| 26 | 1.869 | 79.59 |
| 28 | 1.900 | 88.85 |
| 30 | 1.923 | 96.73 |
| all | 1.975 | 122.17 |

A complete set of bands would give about the cell's 310 electrons, so 188 are missing, all in transitions above 31.51 eV. One electron's strength at the energy ΔE adds (4π e² ħ²/mV)/ΔE² = 2.45 eV²/ΔE² to the static permittivity. So the permittivity here is too low, by at most 188 × 2.45/31.51² = 0.46, and by less as far as those transitions lie higher.

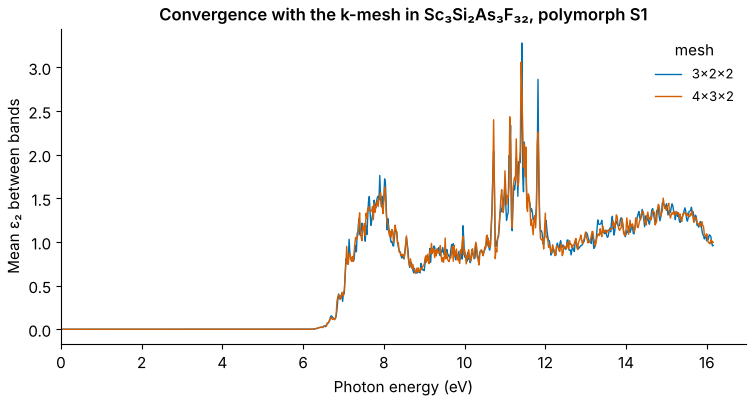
The mean ε₂ of transitions between bands on each k-mesh, as calculated, with no shift and no further smoothing.

#### The gap

The band edges were sought on the finer mesh and in a further run at the held density, at Γ and at the band edges' own points. These are VASP's levels in eV round the gap, where the edges and the least direct gap lie.

```
 k-point     1 :       0.0000    0.0000    0.0000
  band No.  band energies     occupation
    154      -3.1327      2.00000
    155      -3.0651      2.00000
    156       3.0981      0.00000
    157       3.3233      0.00000
```

So r²SCAN+rVV10 has the valence top at Γ and the conduction bottom at Γ, and its gap is 3.0981 − (-3.0651) = 6.163 eV. The least direct gap is 6.163 eV, at Γ.

A semilocal functional tends to make gaps too narrow, so the levels were calculated again in the hybrid HSE06. A gap needs fewer k-points than a spectrum does. It was run at 500 eV on a 2×2×2 mesh, with the band edges' own points added at no weight where the mesh lacks them. r²SCAN was run first with the same settings and no rVV10, to give the starting orbitals and a gap to compare with.

```
 k-point     1 :       0.0000    0.0000    0.0000
  band No.  band energies     occupation
    154      -3.1328      2.00000
    155      -3.0668      2.00000
    156       3.1124      0.00000
    157       3.3262      0.00000
```

Its gap is 3.1124 − (-3.0668) = 6.179 eV, and its least direct gap among these few points 6.179 eV. The hybrid then took these settings and cycles.

```
ENCUT = 500
NBANDS = 176
GGA = PE
LHFCALC = True
HFSCREEN = 0.20787
PRECFOCK = Fast
```

```
       N       E                     dE             d eps       ncg     rms          rms(c)
DAV:   1    -0.285597664084E+03   -0.28560E+03   -0.52130E+00  4568   0.170E+01    0.430E+00
DAV:   2    -0.285652946463E+03   -0.55282E-01   -0.51751E-01  5084   0.586E+00    0.330E+00
DAV:   3    -0.285643524187E+03    0.94223E-02   -0.40939E-02  5336   0.117E+00    0.249E+00
DAV:   4    -0.285637717040E+03    0.58071E-02   -0.28524E-03  2508   0.462E-01    0.185E+00
DAV:   5    -0.285634555091E+03    0.31619E-02   -0.30448E-03  2596   0.387E-01    0.136E+00
DAV:   6    -0.285632855093E+03    0.17000E-02   -0.10700E-03  1856   0.345E-01    0.101E+00
DAV:   7    -0.285631959131E+03    0.89596E-03   -0.11212E-03  1816   0.327E-01    0.747E-01
DAV:   8    -0.285631503325E+03    0.45581E-03   -0.90421E-04  1652   0.315E-01    0.549E-01
DAV:   9    -0.285631285267E+03    0.21806E-03   -0.84766E-04  1540   0.291E-01
   1 F= -.28563129E+03 E0= -.28563129E+03  d E =-.745437E-51
```

These are its levels at every point that was run.

```
 k-point     1 :       0.0000    0.0000    0.0000
  band No.  band energies     occupation
    154      -4.3032      2.00000
    155      -4.2262      2.00000
    156       3.6767      0.00000
    157       3.9691      0.00000
 k-point     2 :       0.5000    0.0000    0.0000
  band No.  band energies     occupation
    154      -4.3064      2.00000
    155      -4.2836      2.00000
    156       3.8324      0.00000
    157       3.9755      0.00000
 k-point     3 :       0.0000    0.5000    0.0000
  band No.  band energies     occupation
    154      -4.3248      2.00000
    155      -4.2413      2.00000
    156       3.8459      0.00000
    157       4.0221      0.00000
 k-point     4 :       0.5000    0.5000    0.0000
  band No.  band energies     occupation
    154      -4.3288      2.00000
    155      -4.2938      2.00000
    156       3.8324      0.00000
    157       4.0469      0.00000
 k-point     5 :       0.0000    0.0000    0.5000
  band No.  band energies     occupation
    154      -4.3003      2.00000
    155      -4.2270      2.00000
    156       3.7647      0.00000
    157       4.0546      0.00000
 k-point     6 :       0.5000    0.0000    0.5000
  band No.  band energies     occupation
    154      -4.3104      2.00000
    155      -4.2813      2.00000
    156       3.8403      0.00000
    157       4.0594      0.00000
 k-point     7 :       0.0000    0.5000    0.5000
  band No.  band energies     occupation
    154      -4.3305      2.00000
    155      -4.2417      2.00000
    156       3.8637      0.00000
    157       4.0159      0.00000
 k-point     8 :       0.5000    0.5000    0.5000
  band No.  band energies     occupation
    154      -4.3346      2.00000
    155      -4.2955      2.00000
    156       3.8376      0.00000
    157       4.0306      0.00000
```

The valence top lies at Γ and the conduction bottom at Γ, so the gap is 3.6767 − (-4.2262) = 7.903 eV. Among these points the least direct gap is 7.903 eV, at Γ. At the same settings the hybrid thus changes the gap by +1.724 eV. Those settings, with no rVV10, a lower cutoff and fewer points, take the gap from r²SCAN+rVV10's 6.163 to 6.179 eV, which no error bar here covers. Against the gap of the spectrum's own bands, HSE06's lies 7.9029 − 6.1632 = 1.7397 eV higher. Moving all their empty levels up by that puts their least direct gap at 6.163 + 1.740 = 7.90 eV.

For an error bar both were run again on a 2×2×1 mesh. First r²SCAN, then HSE06:

```
 k-point     1 :       0.0000    0.0000    0.0000
  band No.  band energies     occupation
    154      -3.1327      2.00000
    155      -3.0667      2.00000
    156       3.1124      0.00000
    157       3.3263      0.00000
```

```
 k-point     1 :       0.0000    0.0000    0.0000
  band No.  band energies     occupation
    154      -4.3034      2.00000
    155      -4.2263      2.00000
    156       3.6774      0.00000
    157       3.9696      0.00000
```

Here the gaps are 3.1124 − (-3.0667) = 6.179 eV and 3.6774 − (-4.2263) = 7.904 eV, so the hybrid's change is +1.725 eV. HSE06's gaps on the two meshes differ by |7.9029 − 7.9037| = 0.0008 eV.

Spin–orbit coupling was left out, since no p, d or f shell of arsenic or a heavier element makes up 5% of either band edge.

#### Which transitions are allowed

A transition's oscillator strength along an axis is f = ΔE |r|² / (ħ²/2m), with r the dipole between its two states, read from VASP's file WAVEDER. It is added up over degenerate levels, for one spin. ħ²/2m is 3.810 eV Å². Here and below, physical constants are CODATA's. V1 is the highest filled band and C1 the lowest empty one. Here a transition counts as allowed if f reaches 0.05 along some axis, as forbidden if it stays under 0.001, and as weak in between. These are the lowest at the points of the further run, among those from at most the 11 highest filled bands to at most the 7 lowest empty ones, with r²SCAN+rVV10's own energies.

At Γ:

| ΔE (eV) | From | To | r² along x, y, z (Å²) | f along x | f along y | f along z | Kind |
| --- | --- | --- | --- | --- | --- | --- | --- |
| 6.163 | V1 (F p 100%) | C1 (F p 40%, As s 31% and Sc d 16%) | 0.0000, 0.0005, 0.0006 | 0.0000 | 0.0008 | 0.0009 | forbidden |
| 6.231 | V2 (F p 100%) | C1 (F p 40%, As s 31% and Sc d 16%) | 0.0004, 0.0012, 0.0007 | 0.0006 | 0.0020 | 0.0011 | weak |
| 6.272 | V3 (F p 100%) | C1 (F p 40%, As s 31% and Sc d 16%) | 0.0003, 0.0004, 0.0003 | 0.0005 | 0.0007 | 0.0005 | forbidden |
| 6.323 | V4 (F p 100%) | C1 (F p 40%, As s 31% and Sc d 16%) | 0.0000, 0.0001, 0.0007 | 0.0000 | 0.0002 | 0.0012 | weak |
| 6.336 | V5 (F p 100%) | C1 (F p 40%, As s 31% and Sc d 16%) | 0.0006, 0.0002, 0.0006 | 0.0009 | 0.0004 | 0.0009 | forbidden |
| 6.377 | V6 (F p 100%) | C1 (F p 40%, As s 31% and Sc d 16%) | 0.0004, 0.0000, 0.0001 | 0.0006 | 0.0000 | 0.0001 | forbidden |
| 6.388 | V1 (F p 100%) | C2 (Sc d 39%, F p 31% and As s 22%) | 0.0000, 0.0000, 0.0000 | 0.0001 | 0.0001 | 0.0001 | forbidden |
| 6.430 | V7 (F p 100%) | C1 (F p 40%, As s 31% and Sc d 16%) | 0.0005, 0.0001, 0.0021 | 0.0009 | 0.0001 | 0.0035 | weak |
| 6.456 | V2 (F p 100%) | C2 (Sc d 39%, F p 31% and As s 22%) | 0.0000, 0.0008, 0.0004 | 0.0000 | 0.0014 | 0.0006 | weak |
| 6.478 | V8 (F p 100%) | C1 (F p 40%, As s 31% and Sc d 16%) | 0.0004, 0.0001, 0.0015 | 0.0007 | 0.0001 | 0.0025 | weak |
| 6.497 | V3 (F p 100%) | C2 (Sc d 39%, F p 31% and As s 22%) | 0.0001, 0.0001, 0.0001 | 0.0002 | 0.0001 | 0.0001 | forbidden |
| 6.502 | V1 (F p 100%) | C3 (Sc d 86%) | 0.0002, 0.0000, 0.0008 | 0.0004 | 0.0000 | 0.0013 | weak |

The lowest transition, at Γ, goes from F p 100% to F p 40%, As s 31% and Sc d 16%. It is forbidden. None of the transitions listed is allowed.

#### The spectrum

These are rows of VASP's imaginary part, every 0.1 eV and then every 0.5, on the 4×3×2 mesh, from just under the gap, before any shift.

```
  frequency dependent IMAGINARY DIELECTRIC FUNCTION (independent particle, no local field effects) density-density
     E(ev)      X         Y         Z        XY        YZ        ZX
    5.900000    0.000000    0.000000    0.000000    0.000000    0.000000    0.000000
    6.000000    0.000000    0.000000    0.000000    0.000000    0.000000    0.000000
    6.100000    0.000000    0.000000    0.000000    0.000000    0.000000    0.000000
    6.200000    0.000080    0.000443    0.000365   -0.000089   -0.000306   -0.000002
    6.300000    0.003855    0.009177    0.008116    0.001562   -0.000208    0.001693
    6.400000    0.019652    0.012020    0.028798   -0.003449   -0.002395    0.004903
    6.500000    0.020225    0.023153    0.043708    0.006316   -0.000588   -0.010118
    6.600000    0.079103    0.051427    0.134245    0.002422   -0.017235   -0.010512
    6.700000    0.101197    0.113801    0.225318   -0.002986   -0.033079    0.022588
    6.800000    0.092894    0.124249    0.135036   -0.018324   -0.022382    0.042247
    6.900000    0.366170    0.355042    0.491124    0.017121    0.042994    0.075605
    7.000000    0.347522    0.354663    0.443752   -0.013750   -0.033246    0.088893
    7.100000    0.990472    0.519724    1.239041   -0.185601   -0.165158    0.067374
    7.200000    0.671703    0.633451    0.938930    0.026452   -0.022804    0.090054
    7.300000    1.010010    1.085236    1.100270   -0.055960    0.095066   -0.037303
    7.400000    1.336092    1.578467    1.213248   -0.047712    0.389577   -0.151282
    7.500000    0.939513    1.366626    0.972962    0.027242    0.151881   -0.103207
    7.600000    1.600644    1.362996    1.162887   -0.041094    0.183273   -0.222276
    7.700000    1.285228    1.512843    1.141272   -0.064220    0.273611   -0.152871
    7.800000    1.486458    1.677229    1.096638   -0.056920   -0.045538   -0.211465
    7.900000    1.506773    1.873221    1.042104   -0.047127   -0.064331    0.098121
    8.000000    1.417629    1.626173    1.429394   -0.082708    0.194571   -0.114036
    8.100000    1.248468    1.254219    1.245518   -0.032209    0.167168   -0.126581
    8.200000    1.254177    1.048668    1.035058   -0.032145    0.069898   -0.105946
    8.300000    1.368864    1.021514    1.081116   -0.104721   -0.020196    0.093912
    8.400000    0.987039    1.096083    0.832058    0.026309    0.004601    0.067939
    8.500000    0.843473    0.785409    0.762302   -0.044462   -0.032519    0.065588
    8.600000    0.836117    0.691818    0.712594   -0.026742   -0.041509    0.070281
    8.700000    0.709127    0.679013    0.638704    0.024966    0.064390    0.044457
    8.800000    0.700429    0.649107    0.600589   -0.010399   -0.046433   -0.025004
    8.900000    0.814845    0.649076    0.564660   -0.048860    0.002122   -0.012136
    9.000000    0.860049    0.818396    0.537741   -0.237921   -0.022996    0.060679
    9.100000    0.886578    0.864748    0.578768   -0.243457    0.015033    0.005697
    9.200000    0.953475    1.064252    0.498746   -0.233514    0.084225    0.004707
    9.300000    0.892113    0.928301    0.545394   -0.041472    0.030486    0.023492
    9.400000    1.078265    1.159191    0.806702   -0.268948    0.152711   -0.030431
    9.500000    0.656297    0.807841    0.810824   -0.110877    0.087016   -0.087948
    9.600000    0.762997    0.927667    0.661449   -0.115069   -0.055379   -0.043471
    9.700000    0.878712    1.130855    0.963060   -0.143281    0.129866    0.020842
    9.800000    1.075136    0.972460    0.792947   -0.199484    0.144961    0.026891
    9.900000    1.052291    0.935174    0.775053   -0.330256    0.040911    0.036202
   10.000000    1.132676    0.974557    0.842889   -0.242423   -0.019985    0.061580
   10.100000    1.303992    0.829372    0.749175   -0.101521   -0.013836    0.004527
   10.200000    1.071923    0.917389    0.838681   -0.000366   -0.004618    0.163304
   10.300000    1.007794    0.977613    0.908654    0.100283   -0.007456    0.044407
   10.400000    0.854652    0.887792    0.906651    0.017669   -0.001853    0.001017
   10.500000    0.946368    0.986234    0.945074    0.017254   -0.018785    0.024251
   10.600000    1.172486    1.097036    0.932403    0.226411   -0.027826    0.022953
   10.700000    1.447118    3.110581    0.592129    0.289606   -0.100935   -0.052479
   10.800000    0.751564    1.323273    0.539187    0.171619   -0.011457   -0.053626
   10.900000    1.488098    1.711895    1.077734   -0.071252   -0.139641   -0.031925
   11.000000    3.045453    1.358669    1.485299   -0.610116   -0.126927    0.229870
   11.100000    1.110530    0.919150    2.531616    0.014950   -0.080167    0.494448
   11.200000    1.462625    1.771987    1.703827    0.171414   -0.182172    0.441416
   11.300000    1.977792    1.474629    2.235902   -0.038425   -0.602019    0.578627
   11.400000    2.788075    2.554345    4.150349   -1.087852    1.855741   -1.801785
   11.500000    1.672998    2.051677    1.364782    0.539487   -0.065413   -0.190040
   11.600000    1.718753    1.363758    1.750556    0.198960   -0.035298   -0.479115
   11.700000    1.288580    0.909215    1.105075   -0.145762    0.047969   -0.061957
   11.800000    1.567854    3.651045    1.107625    0.912060    0.022357   -0.100727
   11.900000    1.144098    1.084290    0.966083   -0.094386    0.126636   -0.055925
   12.000000    1.048255    1.515440    1.257889    0.195194    0.172427   -0.106525
   12.100000    0.873803    1.205331    0.807308    0.175320    0.068874   -0.012366
   12.200000    0.837820    1.206784    0.643327    0.067055    0.122707    0.045460
   12.300000    1.101052    0.927958    0.775117   -0.017218   -0.048990    0.039420
   12.400000    1.165511    1.094318    0.711125   -0.028322    0.056994    0.021111
   12.500000    1.030579    1.038144    0.819270    0.042153   -0.042528    0.000613
   12.600000    1.093310    1.177642    0.790147    0.099523    0.015151   -0.015783
   12.700000    0.991275    1.054342    0.858070   -0.119824   -0.080469    0.000935
   12.800000    1.023860    0.946380    0.731194   -0.058109   -0.045633    0.004751
   12.900000    0.988473    1.125867    0.951385    0.099382   -0.061159    0.023207
   13.000000    1.120814    1.243445    1.035913    0.100983   -0.051936   -0.124332
   13.100000    1.029809    0.949756    0.963624    0.011718   -0.075682    0.018164
   13.200000    1.069849    1.044824    0.966204   -0.000722   -0.074054    0.002303
   13.300000    1.123737    1.075136    1.063586    0.041277    0.005980   -0.139204
   13.400000    1.068625    1.065092    1.011600    0.020433   -0.116972   -0.145590
   13.500000    1.162823    1.127299    1.030669   -0.073031    0.009710   -0.046885
   13.600000    1.226221    1.026646    1.157521    0.051056   -0.104062   -0.089889
   13.700000    1.234893    1.135946    1.273790   -0.092399   -0.035004   -0.058411
   13.800000    1.200373    1.048061    1.322765    0.019887   -0.032166    0.053161
   13.900000    1.249669    1.140879    1.557773   -0.001948    0.085184    0.045547
   14.000000    1.168921    0.983020    1.203326    0.003905   -0.011110   -0.021840
   14.100000    1.198792    1.050573    1.514660    0.065031    0.026558   -0.126179
   14.200000    1.144389    1.004173    1.138529    0.065892    0.047588   -0.014895
   14.300000    1.198507    1.154006    1.175565    0.065424   -0.040433   -0.006842
   14.400000    1.447263    1.151121    1.429126    0.047105   -0.068151   -0.031427
   14.500000    1.249241    1.058326    1.196377    0.005599    0.058300   -0.065129
   14.600000    1.339939    1.249821    1.316753    0.103692   -0.014003   -0.113356
   14.700000    1.297747    1.372066    1.507276   -0.062609   -0.068914    0.064720
   14.800000    1.318434    1.529894    1.456590    0.052723   -0.082913   -0.062274
   14.900000    1.326688    1.300296    1.465566    0.005609   -0.051444   -0.011450
   15.000000    1.416093    1.325068    1.280649    0.069641    0.012816   -0.073676
   15.100000    1.318402    1.202908    1.247119   -0.015122   -0.033394   -0.033518
   15.200000    1.328141    1.233461    1.302129    0.050985   -0.015013   -0.009928
   15.300000    1.222436    1.355947    1.454904    0.034041    0.080423   -0.043297
   15.400000    1.218230    1.377543    1.341786    0.011418    0.059297    0.058877
   15.500000    1.239577    1.402860    1.226229    0.031836    0.020555    0.014393
   15.600000    1.337643    1.394447    1.256940    0.038348    0.036945    0.037591
   15.700000    1.265430    1.257145    1.326024    0.087576    0.002077    0.040747
   15.800000    1.150986    1.295678    1.114971    0.100993    0.047300    0.010013
   15.900000    1.061615    1.266338    1.192933    0.006120    0.008701    0.057391
   16.000000    1.105246    1.133536    1.115500   -0.000438    0.042536    0.066584
   16.100000    1.037113    1.074346    0.995327   -0.015775    0.098816    0.016507
   16.500000    0.917857    0.934270    0.863715   -0.030053    0.010047    0.065223
   17.000000    0.862709    0.853678    0.840205   -0.005981   -0.017799    0.063982
   17.500000    0.737135    0.750246    0.787284   -0.008713   -0.051288   -0.047728
   18.000000    0.736170    0.739526    0.731817   -0.017816    0.009268   -0.034718
   18.500000    0.822191    0.750981    0.834263   -0.032720    0.017933   -0.056621
   19.000000    0.855922    0.832321    0.864228   -0.006655    0.059721   -0.049644
   19.500000    0.925567    0.876284    0.847505   -0.043067    0.055376   -0.013141
   20.000000    1.073911    1.123881    0.923520   -0.037034    0.001807    0.005197
   20.500000    1.082201    1.078523    1.004722    0.011619   -0.001292   -0.011555
   21.000000    1.131051    1.005590    1.070646    0.013223   -0.034152    0.032271
   21.500000    0.997833    0.969510    1.018933    0.022150   -0.010422   -0.003545
   22.000000    0.984325    0.980961    0.929436   -0.023017   -0.028689    0.051529
   22.500000    0.851326    0.910288    0.901284    0.017177    0.002961    0.047840
   23.000000    0.876326    0.950073    0.900233    0.014581   -0.022852   -0.003333
```

Every transition under 30 eV was moved up by the 1.740 eV that brings the gap to HSE06's, with its dipole kept, and ε₁ was found again. That takes the mean static permittivity from 1.98 to 1.87, with principal values from 1.85 to 1.89.

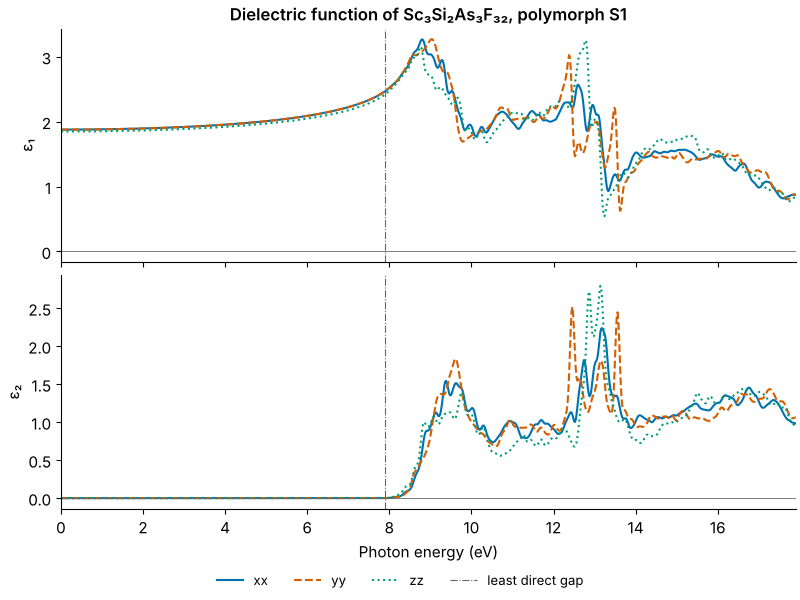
The real (top) and imaginary (bottom) diagonal parts of the dielectric tensor from independent transitions in r²SCAN+rVV10, moved up by 1.74 eV to HSE06's gap, smoothed by 0.05 eV.

The table gives the tensor that results, in the axes above, each value as a mean over 0.02 eV. The complex index is n + ik = √ε, the absorption coefficient is α = 4πk/λ, and the reflectance face on is |(√ε − 1)/(√ε + 1)|². In the table n, k and α are those of the mean of the tensor's diagonal, and R is the mean over its three principal polarisations.

| Energy (eV) | ε₁ xx | ε₁ yy | ε₁ zz | ε₁ xy | ε₁ xz | ε₁ yz | ε₂ xx | ε₂ yy | ε₂ zz | ε₂ xy | ε₂ xz | ε₂ yz | n | k | α (1/µm) | R (%) |
| --- | --- | --- | --- | --- | --- | --- | --- | --- | --- | --- | --- | --- | --- | --- | --- | --- |
| 0.0 | 1.88 | 1.88 | 1.85 | -0.01 | 0.00 | 0.01 | 0.00 | 0.00 | 0.00 | 0.00 | 0.00 | 0.00 | 1.367 | 0.000 | 0.00 | 2.4 |
| 0.5 | 1.88 | 1.88 | 1.85 | -0.01 | 0.00 | 0.01 | 0.00 | 0.00 | 0.00 | 0.00 | 0.00 | 0.00 | 1.367 | 0.000 | 0.00 | 2.4 |
| 1.0 | 1.88 | 1.88 | 1.85 | -0.01 | 0.00 | 0.01 | 0.00 | 0.00 | 0.00 | 0.00 | 0.00 | 0.00 | 1.368 | 0.000 | 0.00 | 2.4 |
| 1.5 | 1.89 | 1.89 | 1.86 | -0.01 | 0.00 | 0.01 | 0.00 | 0.00 | 0.00 | 0.00 | 0.00 | 0.00 | 1.370 | 0.000 | 0.00 | 2.4 |
| 2.0 | 1.90 | 1.89 | 1.86 | -0.01 | 0.00 | 0.01 | 0.00 | 0.00 | 0.00 | 0.00 | 0.00 | 0.00 | 1.373 | 0.000 | 0.00 | 2.5 |
| 2.5 | 1.91 | 1.91 | 1.87 | -0.01 | 0.00 | 0.01 | 0.00 | 0.00 | 0.00 | 0.00 | 0.00 | 0.00 | 1.377 | 0.000 | 0.00 | 2.5 |
| 3.0 | 1.92 | 1.92 | 1.89 | -0.01 | 0.00 | 0.01 | 0.00 | 0.00 | 0.00 | 0.00 | 0.00 | 0.00 | 1.381 | 0.000 | 0.00 | 2.6 |
| 3.5 | 1.93 | 1.93 | 1.90 | -0.01 | 0.00 | 0.01 | 0.00 | 0.00 | 0.00 | 0.00 | 0.00 | 0.00 | 1.387 | 0.000 | 0.00 | 2.6 |
| 4.0 | 1.95 | 1.95 | 1.92 | -0.01 | 0.00 | 0.01 | 0.00 | 0.00 | 0.00 | 0.00 | 0.00 | 0.00 | 1.394 | 0.000 | 0.00 | 2.7 |
| 4.5 | 1.98 | 1.98 | 1.94 | -0.01 | 0.00 | 0.01 | 0.00 | 0.00 | 0.00 | 0.00 | 0.00 | 0.00 | 1.402 | 0.000 | 0.00 | 2.8 |
| 5.0 | 2.01 | 2.01 | 1.97 | -0.01 | 0.00 | 0.01 | 0.00 | 0.00 | 0.00 | 0.00 | 0.00 | 0.00 | 1.413 | 0.000 | 0.00 | 2.9 |
| 5.5 | 2.04 | 2.04 | 2.00 | -0.02 | 0.00 | 0.01 | 0.00 | 0.00 | 0.00 | 0.00 | 0.00 | 0.00 | 1.425 | 0.000 | 0.00 | 3.1 |
| 6.0 | 2.09 | 2.09 | 2.05 | -0.02 | 0.00 | 0.01 | 0.00 | 0.00 | 0.00 | 0.00 | 0.00 | 0.00 | 1.440 | 0.000 | 0.00 | 3.3 |
| 6.5 | 2.15 | 2.15 | 2.10 | -0.02 | 0.00 | 0.02 | 0.00 | 0.00 | 0.00 | 0.00 | 0.00 | 0.00 | 1.460 | 0.000 | 0.00 | 3.5 |
| 7.0 | 2.22 | 2.22 | 2.17 | -0.02 | 0.00 | 0.02 | 0.00 | 0.00 | 0.00 | 0.00 | 0.00 | 0.00 | 1.486 | 0.000 | 0.00 | 3.8 |
| 7.1 | 2.24 | 2.24 | 2.19 | -0.02 | 0.00 | 0.02 | 0.00 | 0.00 | 0.00 | 0.00 | 0.00 | 0.00 | 1.492 | 0.000 | 0.00 | 3.9 |
| 7.2 | 2.26 | 2.26 | 2.21 | -0.02 | 0.00 | 0.02 | 0.00 | 0.00 | 0.00 | 0.00 | 0.00 | 0.00 | 1.498 | 0.000 | 0.00 | 4.0 |
| 7.3 | 2.28 | 2.28 | 2.23 | -0.02 | 0.00 | 0.02 | 0.00 | 0.00 | 0.00 | 0.00 | 0.00 | 0.00 | 1.506 | 0.000 | 0.00 | 4.1 |
| 7.4 | 2.31 | 2.31 | 2.26 | -0.02 | 0.00 | 0.02 | 0.00 | 0.00 | 0.00 | 0.00 | 0.00 | 0.00 | 1.513 | 0.000 | 0.00 | 4.2 |
| 7.5 | 2.33 | 2.33 | 2.28 | -0.03 | 0.00 | 0.02 | 0.00 | 0.00 | 0.00 | 0.00 | 0.00 | 0.00 | 1.522 | 0.000 | 0.00 | 4.3 |
| 7.6 | 2.36 | 2.36 | 2.31 | -0.03 | 0.00 | 0.02 | 0.00 | 0.00 | 0.00 | 0.00 | 0.00 | 0.00 | 1.531 | 0.000 | 0.00 | 4.4 |
| 7.7 | 2.39 | 2.39 | 2.34 | -0.03 | 0.00 | 0.02 | 0.00 | 0.00 | 0.00 | 0.00 | 0.00 | 0.00 | 1.541 | 0.000 | 0.00 | 4.5 |
| 7.8 | 2.43 | 2.43 | 2.38 | -0.03 | 0.00 | 0.02 | 0.00 | 0.00 | 0.00 | 0.00 | 0.00 | 0.00 | 1.553 | 0.000 | 0.00 | 4.7 |
| 7.9 | 2.47 | 2.47 | 2.42 | -0.03 | 0.00 | 0.02 | 0.00 | 0.00 | 0.00 | 0.00 | 0.00 | 0.00 | 1.566 | 0.000 | 0.00 | 4.9 |
| 8.0 | 2.52 | 2.52 | 2.48 | -0.03 | 0.00 | 0.03 | 0.00 | 0.00 | 0.00 | 0.00 | 0.00 | 0.00 | 1.583 | 0.001 | 0.06 | 5.1 |
| 8.1 | 2.58 | 2.57 | 2.54 | -0.04 | 0.00 | 0.03 | 0.02 | 0.01 | 0.01 | -0.01 | 0.01 | 0.00 | 1.601 | 0.004 | 0.35 | 5.3 |
| 8.2 | 2.63 | 2.64 | 2.60 | -0.03 | -0.01 | 0.03 | 0.02 | 0.02 | 0.04 | 0.00 | 0.00 | 0.00 | 1.619 | 0.007 | 0.58 | 5.6 |
| 8.3 | 2.73 | 2.72 | 2.69 | -0.04 | 0.01 | 0.02 | 0.03 | 0.02 | 0.06 | 0.00 | 0.00 | 0.00 | 1.647 | 0.011 | 0.91 | 6.0 |
| 8.4 | 2.81 | 2.83 | 2.78 | -0.05 | 0.03 | 0.01 | 0.09 | 0.06 | 0.17 | 0.02 | 0.03 | -0.01 | 1.676 | 0.033 | 2.78 | 6.4 |
| 8.5 | 2.90 | 2.94 | 2.83 | -0.08 | 0.03 | 0.02 | 0.11 | 0.09 | 0.17 | -0.01 | 0.03 | -0.01 | 1.700 | 0.037 | 3.16 | 6.7 |
| 8.6 | 3.11 | 2.97 | 3.05 | 0.02 | -0.01 | 0.10 | 0.24 | 0.37 | 0.50 | -0.11 | 0.06 | -0.07 | 1.748 | 0.106 | 9.26 | 7.6 |
| 8.7 | 3.11 | 3.04 | 3.04 | -0.10 | 0.00 | -0.01 | 0.39 | 0.43 | 0.45 | 0.06 | 0.07 | 0.01 | 1.754 | 0.120 | 10.63 | 7.7 |
| 8.8 | 3.36 | 3.02 | 3.46 | -0.05 | -0.12 | 0.02 | 0.66 | 0.63 | 0.99 | -0.20 | 0.18 | -0.19 | 1.822 | 0.209 | 18.62 | 9.1 |
| 8.9 | 2.99 | 3.13 | 2.74 | 0.01 | -0.11 | 0.25 | 1.10 | 0.62 | 0.89 | 0.01 | 0.04 | -0.09 | 1.737 | 0.251 | 22.60 | 8.1 |
| 9.0 | 3.13 | 3.32 | 2.77 | -0.11 | -0.21 | 0.21 | 0.98 | 0.76 | 0.86 | 0.10 | -0.03 | -0.04 | 1.770 | 0.244 | 22.28 | 8.5 |
| 9.1 | 3.06 | 3.30 | 2.57 | -0.08 | -0.28 | 0.24 | 1.11 | 1.03 | 1.12 | -0.04 | -0.14 | 0.33 | 1.753 | 0.309 | 28.52 | 8.6 |
| 9.2 | 2.81 | 2.96 | 2.64 | -0.13 | -0.09 | 0.10 | 0.90 | 1.29 | 0.87 | 0.02 | -0.09 | 0.10 | 1.701 | 0.299 | 27.91 | 7.9 |
| 9.3 | 3.10 | 2.80 | 2.55 | -0.18 | -0.10 | 0.11 | 1.35 | 1.41 | 1.23 | -0.10 | -0.35 | 0.29 | 1.721 | 0.386 | 36.39 | 8.9 |
| 9.4 | 2.41 | 2.82 | 2.39 | -0.02 | 0.05 | 0.08 | 1.66 | 1.33 | 1.08 | -0.12 | -0.15 | 0.22 | 1.646 | 0.412 | 39.22 | 8.3 |
| 9.5 | 2.57 | 2.52 | 2.33 | 0.00 | 0.05 | -0.17 | 1.38 | 1.72 | 1.22 | -0.12 | -0.16 | 0.18 | 1.633 | 0.441 | 42.47 | 8.4 |
| 9.6 | 2.36 | 2.34 | 2.30 | -0.07 | 0.09 | -0.02 | 1.56 | 1.80 | 0.86 | 0.02 | 0.05 | 0.02 | 1.590 | 0.442 | 43.04 | 8.0 |
| 9.7 | 2.09 | 1.80 | 2.29 | -0.02 | -0.14 | 0.11 | 1.40 | 1.65 | 1.16 | 0.09 | 0.01 | 0.11 | 1.509 | 0.466 | 45.82 | 7.5 |
| 9.8 | 1.84 | 1.64 | 1.65 | 0.02 | 0.23 | -0.24 | 1.47 | 1.18 | 1.33 | -0.04 | -0.34 | 0.21 | 1.392 | 0.477 | 47.35 | 6.8 |
| 9.9 | 1.98 | 1.71 | 1.91 | -0.07 | 0.15 | -0.19 | 1.11 | 1.16 | 1.10 | -0.07 | -0.13 | 0.16 | 1.422 | 0.394 | 39.54 | 5.7 |
| 10.0 | 2.09 | 1.86 | 1.91 | -0.09 | 0.21 | -0.13 | 1.16 | 0.93 | 1.17 | -0.13 | -0.04 | 0.03 | 1.447 | 0.376 | 38.13 | 5.6 |
| 10.1 | 1.71 | 1.84 | 1.63 | -0.02 | 0.14 | -0.08 | 1.18 | 0.90 | 0.89 | 0.01 | 0.10 | 0.07 | 1.363 | 0.363 | 37.16 | 4.7 |
| 10.2 | 1.90 | 1.83 | 1.87 | -0.10 | 0.14 | -0.12 | 0.81 | 0.90 | 0.84 | -0.07 | 0.03 | 0.02 | 1.399 | 0.304 | 31.41 | 4.3 |
| 10.3 | 1.90 | 1.84 | 1.76 | -0.06 | 0.09 | -0.07 | 1.09 | 0.97 | 1.14 | -0.29 | 0.31 | -0.29 | 1.407 | 0.380 | 39.66 | 5.3 |
| 10.4 | 1.86 | 1.92 | 1.71 | 0.03 | -0.06 | 0.08 | 0.85 | 0.77 | 0.80 | -0.04 | 0.14 | 0.00 | 1.383 | 0.292 | 30.73 | 4.1 |
| 10.5 | 1.95 | 1.95 | 1.78 | -0.05 | -0.07 | -0.04 | 0.75 | 0.71 | 0.59 | 0.01 | 0.03 | -0.05 | 1.397 | 0.244 | 26.00 | 3.8 |
| 10.6 | 2.10 | 2.06 | 1.87 | -0.17 | 0.03 | 0.03 | 0.81 | 0.68 | 0.62 | -0.01 | 0.04 | 0.02 | 1.439 | 0.244 | 26.23 | 4.2 |
| 10.7 | 2.13 | 2.26 | 1.95 | -0.15 | 0.02 | 0.01 | 0.82 | 0.78 | 0.55 | -0.20 | 0.02 | 0.03 | 1.475 | 0.242 | 26.28 | 4.6 |
| 10.8 | 2.16 | 2.17 | 2.01 | -0.06 | -0.03 | 0.05 | 0.92 | 0.83 | 0.56 | -0.23 | 0.05 | 0.00 | 1.477 | 0.261 | 28.53 | 4.8 |
| 10.9 | 2.11 | 2.26 | 2.09 | -0.03 | 0.05 | 0.07 | 0.96 | 1.06 | 0.60 | -0.29 | 0.04 | 0.00 | 1.496 | 0.292 | 32.28 | 5.3 |
| 11.0 | 2.02 | 1.98 | 2.12 | 0.16 | -0.01 | 0.01 | 0.95 | 0.86 | 0.66 | -0.18 | 0.03 | 0.08 | 1.456 | 0.282 | 31.47 | 4.8 |
| 11.1 | 1.90 | 2.07 | 2.14 | 0.01 | 0.00 | -0.02 | 0.95 | 0.90 | 0.77 | -0.22 | -0.11 | 0.16 | 1.458 | 0.299 | 33.69 | 5.0 |
| 11.2 | 1.88 | 2.04 | 2.19 | 0.07 | -0.01 | -0.02 | 0.75 | 0.99 | 0.72 | -0.10 | -0.08 | 0.00 | 1.455 | 0.283 | 32.09 | 4.7 |
| 11.3 | 1.97 | 2.07 | 1.97 | 0.10 | 0.09 | -0.12 | 0.84 | 0.91 | 0.86 | -0.11 | 0.04 | -0.05 | 1.447 | 0.300 | 34.38 | 4.8 |
| 11.4 | 2.11 | 2.09 | 2.16 | 0.04 | 0.12 | 0.00 | 0.78 | 0.93 | 0.74 | -0.03 | 0.06 | 0.03 | 1.481 | 0.276 | 31.93 | 5.0 |
| 11.5 | 2.18 | 1.95 | 1.99 | 0.03 | 0.04 | 0.00 | 0.93 | 0.93 | 0.64 | -0.08 | 0.06 | 0.02 | 1.456 | 0.287 | 33.48 | 4.8 |
| 11.6 | 2.04 | 2.05 | 2.09 | 0.04 | 0.09 | -0.06 | 0.91 | 0.82 | 0.61 | -0.22 | 0.00 | 0.03 | 1.459 | 0.267 | 31.43 | 4.7 |
| 11.7 | 2.05 | 2.00 | 2.02 | 0.25 | -0.01 | -0.08 | 1.25 | 1.01 | 0.92 | -0.27 | 0.12 | 0.03 | 1.468 | 0.361 | 42.84 | 5.8 |
| 11.8 | 2.09 | 2.09 | 2.16 | 0.29 | 0.02 | -0.06 | 0.93 | 0.90 | 0.68 | -0.10 | 0.04 | 0.06 | 1.481 | 0.283 | 33.86 | 5.1 |
| 11.9 | 2.06 | 2.22 | 2.28 | 0.24 | 0.06 | 0.00 | 0.90 | 0.78 | 0.73 | 0.01 | 0.15 | -0.03 | 1.503 | 0.268 | 32.37 | 5.2 |
| 12.0 | 2.14 | 2.30 | 2.27 | 0.26 | -0.08 | -0.04 | 0.96 | 1.06 | 0.82 | 0.05 | 0.11 | 0.04 | 1.527 | 0.310 | 37.71 | 5.8 |
| 12.1 | 2.13 | 2.24 | 2.36 | 0.10 | -0.04 | -0.08 | 0.76 | 0.80 | 0.66 | 0.11 | -0.02 | 0.05 | 1.518 | 0.243 | 29.85 | 5.1 |
| 12.2 | 2.19 | 2.46 | 2.26 | 0.19 | -0.01 | -0.07 | 0.79 | 0.86 | 0.87 | -0.03 | 0.01 | -0.02 | 1.542 | 0.273 | 33.77 | 5.7 |
| 12.3 | 2.23 | 2.54 | 2.22 | 0.18 | -0.05 | -0.06 | 1.06 | 1.20 | 0.98 | 0.20 | 0.02 | -0.04 | 1.564 | 0.344 | 42.94 | 6.5 |
| 12.4 | 2.35 | 3.63 | 2.26 | 0.11 | -0.03 | -0.14 | 1.10 | 1.50 | 0.85 | 0.13 | -0.02 | -0.08 | 1.692 | 0.339 | 42.64 | 8.0 |
| 12.5 | 2.07 | 0.51 | 2.42 | -0.18 | 0.06 | 0.06 | 0.83 | 0.98 | 0.62 | 0.16 | -0.05 | 0.01 | 1.327 | 0.305 | 38.70 | 6.1 |
| 12.6 | 2.79 | 1.86 | 2.97 | -0.25 | 0.14 | -0.07 | 1.55 | 1.35 | 0.76 | -0.18 | 0.04 | -0.08 | 1.636 | 0.372 | 47.49 | 8.0 |
| 12.7 | 2.67 | 1.41 | 2.85 | -0.17 | 0.22 | 0.05 | 1.41 | 1.24 | 1.36 | -0.09 | 0.07 | -0.06 | 1.578 | 0.424 | 54.63 | 7.9 |
| 12.8 | 1.78 | 1.62 | 3.45 | 0.17 | 0.27 | -0.01 | 1.71 | 1.23 | 1.65 | -0.16 | 0.31 | -0.08 | 1.586 | 0.482 | 62.59 | 8.6 |
| 12.9 | 2.16 | 2.04 | 0.50 | 0.13 | -0.45 | 0.23 | 1.23 | 1.17 | 1.98 | 0.05 | 0.32 | -0.20 | 1.362 | 0.536 | 70.14 | 9.8 |
| 13.0 | 2.38 | 2.01 | 2.26 | -0.25 | -0.18 | 0.13 | 1.90 | 1.25 | 1.99 | -0.33 | 0.70 | -0.59 | 1.585 | 0.541 | 71.29 | 9.4 |
| 13.1 | 2.30 | 2.03 | 2.34 | -0.26 | -1.29 | 1.37 | 1.96 | 1.70 | 2.14 | -0.12 | -0.14 | 0.12 | 1.608 | 0.602 | 79.89 | 12.7 |
| 13.2 | 1.16 | 1.58 | 0.53 | 0.96 | 0.66 | -0.29 | 1.69 | 1.40 | 2.48 | -0.13 | -0.78 | 0.57 | 1.273 | 0.729 | 97.58 | 13.0 |
| 13.3 | 0.64 | 1.59 | 1.11 | 0.03 | 0.17 | -0.03 | 1.64 | 0.90 | 1.52 | 0.13 | -0.01 | 0.11 | 1.197 | 0.565 | 76.16 | 7.9 |
| 13.4 | 1.11 | 1.55 | 0.90 | 0.02 | 0.10 | -0.05 | 1.44 | 0.98 | 1.34 | 0.00 | 0.23 | 0.17 | 1.208 | 0.519 | 70.53 | 6.5 |
| 13.5 | 1.24 | 2.71 | 0.79 | 0.55 | 0.03 | -0.12 | 1.17 | 1.26 | 1.07 | 0.03 | 0.08 | 0.12 | 1.330 | 0.438 | 59.89 | 6.9 |
| 13.6 | 0.95 | -0.41 | 1.13 | -0.66 | -0.01 | 0.01 | 1.10 | 1.61 | 1.04 | 0.14 | -0.02 | 0.00 | 0.982 | 0.638 | 87.91 | 13.3 |
| 13.7 | 1.20 | 1.27 | 1.27 | -0.06 | 0.00 | 0.06 | 0.86 | 0.98 | 0.93 | -0.07 | -0.04 | 0.19 | 1.182 | 0.390 | 54.18 | 3.8 |
| 13.8 | 1.14 | 1.13 | 1.12 | 0.12 | 0.02 | -0.13 | 1.07 | 0.97 | 1.05 | -0.08 | 0.00 | 0.23 | 1.153 | 0.446 | 62.38 | 4.8 |
| 13.9 | 1.50 | 1.28 | 1.19 | 0.00 | 0.01 | -0.14 | 0.90 | 0.94 | 0.78 | 0.04 | 0.00 | 0.06 | 1.206 | 0.362 | 51.05 | 3.6 |
| 14.0 | 1.58 | 1.30 | 1.42 | -0.03 | -0.01 | -0.24 | 0.93 | 0.86 | 0.80 | 0.05 | 0.03 | -0.01 | 1.247 | 0.346 | 49.11 | 3.6 |
| 14.1 | 1.50 | 1.41 | 1.45 | -0.03 | 0.02 | -0.10 | 1.04 | 0.95 | 0.69 | -0.03 | -0.03 | 0.01 | 1.257 | 0.355 | 50.71 | 3.7 |
| 14.2 | 1.46 | 1.50 | 1.60 | 0.08 | -0.08 | -0.11 | 1.12 | 0.93 | 0.80 | -0.01 | -0.02 | 0.02 | 1.288 | 0.370 | 53.24 | 4.2 |
| 14.3 | 1.45 | 1.55 | 1.48 | 0.00 | 0.02 | -0.01 | 1.06 | 0.92 | 0.90 | 0.12 | -0.15 | -0.08 | 1.279 | 0.375 | 54.32 | 4.1 |
| 14.4 | 1.49 | 1.41 | 1.66 | -0.15 | 0.04 | -0.12 | 0.93 | 1.05 | 0.83 | 0.00 | 0.07 | -0.07 | 1.287 | 0.364 | 53.08 | 4.1 |
| 14.5 | 1.50 | 1.41 | 1.62 | -0.01 | -0.08 | -0.08 | 1.14 | 1.14 | 0.84 | -0.01 | 0.07 | 0.03 | 1.292 | 0.402 | 59.08 | 4.7 |
| 14.6 | 1.51 | 1.54 | 1.74 | 0.16 | 0.00 | -0.08 | 1.11 | 1.05 | 0.96 | 0.04 | -0.04 | -0.06 | 1.323 | 0.393 | 58.11 | 4.7 |
| 14.7 | 1.58 | 1.49 | 1.72 | 0.06 | -0.08 | -0.03 | 1.09 | 1.00 | 1.01 | 0.05 | 0.05 | -0.08 | 1.322 | 0.391 | 58.23 | 4.6 |
| 14.8 | 1.51 | 1.43 | 1.67 | 0.00 | 0.01 | -0.03 | 1.01 | 1.02 | 0.93 | -0.02 | -0.05 | -0.09 | 1.297 | 0.381 | 57.18 | 4.3 |
| 14.9 | 1.56 | 1.46 | 1.71 | -0.01 | -0.02 | 0.00 | 1.13 | 1.19 | 1.05 | 0.04 | 0.01 | -0.06 | 1.325 | 0.423 | 63.94 | 5.1 |
| 15.0 | 1.57 | 1.52 | 1.80 | 0.02 | -0.12 | 0.00 | 1.05 | 0.95 | 1.03 | 0.04 | -0.05 | 0.03 | 1.332 | 0.379 | 57.57 | 4.6 |
| 15.1 | 1.55 | 1.51 | 1.74 | -0.06 | -0.03 | -0.08 | 1.18 | 1.21 | 1.07 | 0.05 | -0.06 | -0.06 | 1.335 | 0.431 | 65.96 | 5.3 |
| 15.2 | 1.60 | 1.41 | 1.70 | -0.07 | 0.05 | 0.05 | 1.14 | 1.12 | 1.09 | -0.07 | -0.10 | -0.02 | 1.323 | 0.422 | 64.98 | 5.1 |
| 15.3 | 1.53 | 1.37 | 1.82 | 0.09 | -0.01 | -0.03 | 1.19 | 1.01 | 1.22 | -0.05 | -0.09 | -0.08 | 1.325 | 0.430 | 66.61 | 5.2 |
| 15.4 | 1.50 | 1.48 | 1.83 | -0.05 | 0.08 | 0.04 | 1.21 | 1.03 | 1.22 | -0.04 | -0.07 | -0.03 | 1.338 | 0.432 | 67.40 | 5.4 |
| 15.5 | 1.43 | 1.40 | 1.77 | 0.12 | 0.08 | 0.01 | 1.26 | 1.04 | 1.64 | -0.09 | 0.09 | -0.16 | 1.332 | 0.492 | 77.32 | 6.2 |
| 15.6 | 1.44 | 1.43 | 1.61 | 0.06 | 0.02 | 0.10 | 1.15 | 1.06 | 1.24 | 0.02 | 0.03 | -0.03 | 1.299 | 0.443 | 70.00 | 5.2 |
| 15.7 | 1.44 | 1.41 | 1.52 | 0.05 | -0.04 | 0.01 | 1.15 | 1.01 | 1.08 | 0.06 | -0.04 | 0.01 | 1.278 | 0.422 | 67.18 | 4.8 |
| 15.8 | 1.45 | 1.43 | 1.54 | 0.08 | -0.08 | -0.03 | 1.09 | 0.96 | 1.23 | 0.05 | -0.02 | 0.02 | 1.286 | 0.424 | 67.85 | 4.8 |
| 15.9 | 1.47 | 1.49 | 1.43 | 0.00 | 0.04 | 0.06 | 1.28 | 1.09 | 1.25 | 0.09 | 0.01 | 0.01 | 1.296 | 0.466 | 75.08 | 5.6 |
| 16.0 | 1.41 | 1.53 | 1.41 | 0.05 | 0.02 | -0.06 | 1.32 | 1.12 | 1.37 | 0.04 | -0.04 | 0.02 | 1.299 | 0.488 | 79.18 | 6.0 |
| 16.1 | 1.52 | 1.45 | 1.61 | -0.01 | -0.02 | 0.00 | 1.27 | 1.22 | 1.27 | 0.10 | -0.04 | -0.05 | 1.323 | 0.474 | 77.36 | 5.9 |
| 16.2 | 1.37 | 1.42 | 1.31 | -0.03 | -0.06 | 0.09 | 1.37 | 1.05 | 1.26 | 0.04 | -0.01 | 0.05 | 1.265 | 0.485 | 79.59 | 5.7 |
| 16.3 | 1.27 | 1.47 | 1.38 | 0.02 | -0.05 | -0.09 | 1.33 | 1.21 | 1.31 | 0.10 | 0.05 | 0.10 | 1.276 | 0.503 | 83.06 | 6.1 |
| 16.4 | 1.26 | 1.47 | 1.49 | -0.05 | 0.05 | -0.04 | 1.40 | 1.27 | 1.41 | -0.01 | -0.07 | 0.03 | 1.296 | 0.523 | 87.01 | 6.6 |
| 16.5 | 1.36 | 1.59 | 1.45 | 0.02 | -0.03 | -0.06 | 1.17 | 1.23 | 1.33 | 0.05 | -0.09 | -0.03 | 1.302 | 0.477 | 79.85 | 5.8 |
| 16.6 | 1.36 | 1.30 | 1.33 | -0.04 | 0.07 | -0.04 | 1.20 | 1.29 | 1.40 | -0.01 | -0.01 | -0.05 | 1.261 | 0.513 | 86.35 | 6.2 |
| 16.7 | 1.29 | 1.29 | 1.10 | 0.03 | -0.03 | 0.08 | 1.39 | 1.38 | 1.39 | 0.01 | -0.03 | -0.05 | 1.240 | 0.558 | 94.47 | 7.0 |
| 16.8 | 1.06 | 1.20 | 1.11 | -0.02 | 0.10 | 0.04 | 1.53 | 1.36 | 1.44 | 0.05 | -0.15 | -0.08 | 1.215 | 0.593 | 100.97 | 7.6 |
| 16.9 | 1.08 | 1.25 | 1.17 | 0.07 | 0.04 | 0.11 | 1.36 | 1.26 | 1.34 | 0.03 | 0.06 | -0.03 | 1.210 | 0.546 | 93.46 | 6.6 |
| 17.0 | 0.94 | 1.30 | 1.10 | 0.02 | 0.06 | 0.12 | 1.25 | 1.31 | 1.40 | 0.03 | -0.06 | 0.01 | 1.192 | 0.553 | 95.36 | 6.8 |
| 17.1 | 1.02 | 1.20 | 0.99 | 0.02 | 0.11 | 0.01 | 1.14 | 1.26 | 1.36 | 0.01 | -0.03 | 0.09 | 1.166 | 0.538 | 93.30 | 6.4 |
| 17.2 | 1.07 | 1.21 | 0.92 | 0.03 | 0.05 | 0.02 | 1.21 | 1.41 | 1.36 | 0.12 | 0.03 | 0.02 | 1.176 | 0.564 | 98.27 | 7.0 |
| 17.3 | 1.06 | 1.02 | 0.97 | -0.02 | 0.06 | 0.00 | 1.25 | 1.44 | 1.19 | 0.09 | 0.00 | 0.07 | 1.154 | 0.560 | 98.22 | 6.8 |
| 17.4 | 0.90 | 0.87 | 0.94 | 0.04 | 0.05 | -0.04 | 1.27 | 1.32 | 1.23 | 0.03 | 0.03 | 0.05 | 1.110 | 0.573 | 101.09 | 7.1 |
| 17.5 | 0.82 | 0.93 | 0.86 | -0.03 | 0.05 | 0.02 | 1.24 | 1.22 | 1.21 | 0.09 | 0.01 | 0.00 | 1.089 | 0.561 | 99.56 | 6.9 |
| 17.6 | 0.83 | 0.91 | 0.94 | -0.06 | 0.04 | -0.01 | 1.12 | 1.30 | 1.19 | 0.03 | 0.07 | 0.03 | 1.093 | 0.551 | 98.20 | 6.7 |
| 17.7 | 0.88 | 0.81 | 0.74 | -0.07 | 0.01 | 0.02 | 1.03 | 1.12 | 1.09 | 0.04 | 0.07 | 0.03 | 1.038 | 0.520 | 93.21 | 6.2 |
| 17.8 | 0.87 | 0.86 | 0.80 | -0.04 | 0.00 | 0.00 | 0.96 | 1.01 | 1.00 | -0.03 | 0.01 | 0.08 | 1.036 | 0.478 | 86.23 | 5.3 |
| 17.9 | 0.87 | 0.88 | 0.84 | -0.02 | -0.01 | -0.06 | 0.97 | 1.08 | 0.95 | -0.03 | 0.04 | 0.01 | 1.045 | 0.478 | 86.64 | 5.2 |
| 18.0 | 0.89 | 0.89 | 0.88 | 0.00 | 0.03 | -0.04 | 0.88 | 1.00 | 0.87 | 0.00 | 0.00 | -0.01 | 1.040 | 0.440 | 80.19 | 4.5 |
| 18.5 | 0.94 | 0.95 | 1.05 | -0.02 | -0.02 | -0.04 | 0.88 | 0.91 | 0.81 | 0.05 | 0.03 | 0.00 | 1.069 | 0.404 | 75.81 | 3.8 |
| 19.0 | 0.99 | 0.93 | 0.96 | 0.01 | -0.07 | -0.04 | 0.82 | 0.81 | 0.74 | 0.00 | -0.01 | -0.03 | 1.051 | 0.377 | 72.70 | 3.4 |
| 19.5 | 1.09 | 1.05 | 1.07 | 0.00 | -0.04 | 0.00 | 0.67 | 0.69 | 0.71 | -0.01 | -0.03 | -0.06 | 1.081 | 0.318 | 62.91 | 2.4 |
| 20.0 | 1.12 | 1.05 | 1.04 | -0.01 | 0.01 | 0.02 | 0.79 | 0.70 | 0.82 | 0.00 | -0.04 | -0.02 | 1.094 | 0.352 | 71.28 | 2.9 |
| 20.5 | 1.20 | 1.16 | 1.14 | 0.01 | 0.02 | 0.05 | 0.80 | 0.79 | 0.84 | -0.02 | -0.03 | 0.01 | 1.136 | 0.355 | 73.81 | 3.1 |
| 21.0 | 1.20 | 1.19 | 1.09 | -0.01 | 0.03 | -0.01 | 0.90 | 0.79 | 0.84 | -0.04 | -0.02 | 0.03 | 1.138 | 0.369 | 78.47 | 3.3 |
| 21.5 | 1.22 | 1.23 | 1.14 | 0.05 | 0.01 | -0.04 | 0.88 | 0.93 | 0.90 | -0.03 | -0.03 | 0.03 | 1.160 | 0.389 | 84.84 | 3.7 |
| 22.0 | 1.23 | 1.14 | 1.10 | 0.04 | 0.05 | -0.05 | 1.03 | 1.10 | 1.01 | -0.02 | -0.02 | -0.02 | 1.164 | 0.450 | 100.32 | 4.7 |
| 22.5 | 1.04 | 1.07 | 1.07 | 0.06 | 0.03 | -0.03 | 1.16 | 1.02 | 1.00 | -0.01 | 0.05 | -0.02 | 1.132 | 0.468 | 106.79 | 5.0 |
| 23.0 | 0.89 | 1.01 | 0.99 | 0.02 | 0.04 | 0.01 | 1.13 | 1.03 | 1.13 | 0.02 | 0.04 | 0.00 | 1.101 | 0.498 | 116.07 | 5.6 |
| 23.5 | 0.77 | 0.85 | 0.82 | -0.02 | 0.03 | -0.02 | 1.02 | 1.00 | 0.97 | 0.02 | 0.02 | -0.05 | 1.025 | 0.488 | 116.13 | 5.5 |
| 24.0 | 0.68 | 0.76 | 0.81 | -0.04 | 0.02 | -0.02 | 0.90 | 0.98 | 1.06 | 0.02 | 0.05 | 0.02 | 0.997 | 0.491 | 119.43 | 5.7 |
| 24.5 | 0.71 | 0.81 | 0.80 | -0.02 | -0.03 | -0.05 | 0.92 | 0.96 | 0.95 | -0.03 | 0.03 | -0.04 | 0.999 | 0.472 | 117.31 | 5.3 |
| 25.0 | 0.73 | 0.77 | 0.76 | -0.02 | 0.00 | -0.01 | 0.90 | 0.92 | 0.89 | 0.01 | 0.01 | 0.00 | 0.982 | 0.460 | 116.51 | 5.1 |

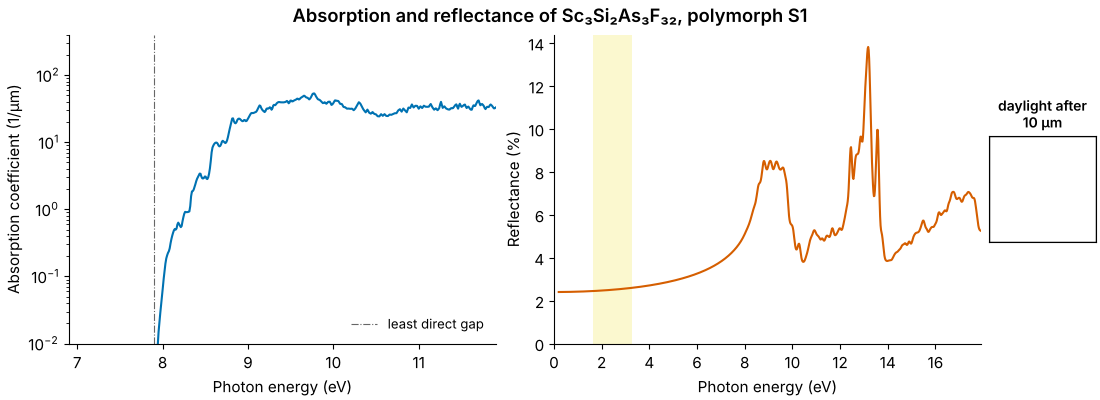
The absorption coefficient of the mean permittivity (left), and the reflectance face on as a mean over polarisations, smoothed by 0.05 eV (middle), moved up by 1.74 eV to HSE06's gap. Yellow marks the visible range. The square is the colour of daylight after 10 µm of the crystal, with no loss to reflection.

Daylight that has passed 10 µm of the crystal has the CIELAB coordinates L* 100, a* 0, b* 0, which is colourless. With no shift it has L* 100, a* 0, b* 0, which is colourless. Daylight and the eye are the CIE's standards, D65 and the observer of 1931.

These are the most prominent peaks of the mean ε₂ between bands below 18 eV, after smoothing by 0.1 eV. The shares are those of the transitions within 0.25 eV of each, by the shells on which they start and end.

| Energy (eV) | ε₂ | Largest shares |
| --- | --- | --- |
| 9.64 | 1.44 | F p → Sc d 64%, F p → F p 19% and F p → As s 10% |
| 13.14 | 2.02 | F p → Sc d 34%, F p → F p 23% and F p → As s 9% |
| 16.70 | 1.38 | F p → F p 35%, F p → As p 31% and F p → F s 9% |

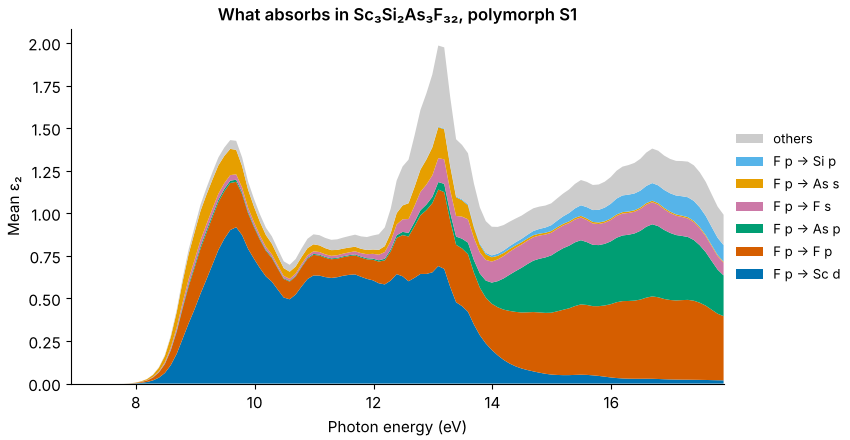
The mean ε₂, moved up by 1.74 eV to HSE06's gap, smoothed by 0.1 eV and split by the shells on which its transitions start and end. The shares are those at the coarser mesh's points, by the states' weights in the atoms' spheres.

#### Energy loss and films

A fast electron loses energy in proportion to −Im(1/ε), which peaks at a plasmon, where ε₁ passes through zero. A peak at which ε₁ stays far from zero comes from transitions between bands, and the main plasmon can lie above the range shown. Local fields, which are left out, move such peaks, and transitions above 30 eV count here only by their static part. The curve is highest near the end of its range, and isn't reliable there, since local fields can damp such a rise strongly and the calculated bands are running out.

A free-standing film of thickness d passes the share |(1 − r²) e^(iδ) / (1 − r² e^(2iδ))|² of the light, with r = (√ε − 1)/(√ε + 1) and δ = 2π √ε d/λ. The table gives it in %, for the mean permittivity.

| Wavelength (nm) | 50 nm | 200 nm | 1000 nm |
| --- | --- | --- | --- |
| 193 | 93.3 | 99.9 | 98.7 |
| 248 | 89.4 | 93.2 | 90.1 |
| 355 | 91.1 | 90.4 | 96.7 |
| 405 | 92.3 | 91.8 | 97.1 |
| 486 | 94.0 | 98.3 | 92.6 |
| 589 | 95.5 | 99.5 | 92.7 |
| 656 | 96.3 | 97.6 | 97.0 |
| 1064 | 98.4 | 90.8 | 91.2 |
| 1550 | 99.2 | 92.5 | 95.6 |
| 2500 | 99.7 | 96.1 | 99.2 |

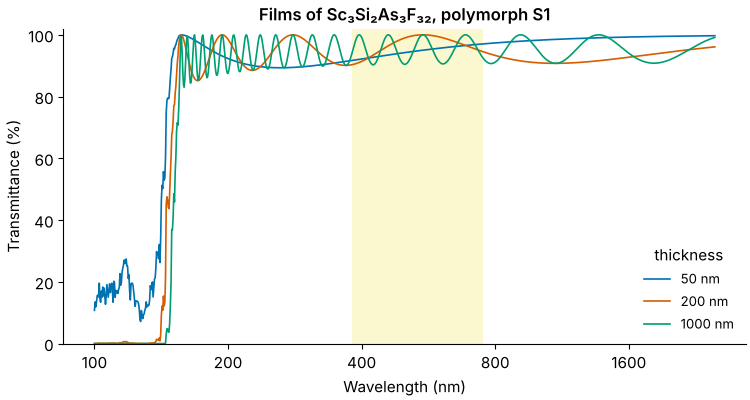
The transmittance of free-standing films of fine grains, with their interference fringes, moved up by 1.74 eV to HSE06's gap. Yellow marks the visible range.

#### Refractive index

Under the gap the principal indices are the roots of the tensor's eigenvalues, and the birefringence is the greatest less the least. The lattice's part, which lowers the index in the infrared, is left out.

| Wavelength (nm) | Least | Middle | Greatest | Mean | Birefringence |
| --- | --- | --- | --- | --- | --- |
| 193 | 1.445 | 1.456 | 1.469 | 1.457 | 0.024 |
| 248 | 1.402 | 1.412 | 1.423 | 1.412 | 0.020 |
| 355 | 1.378 | 1.387 | 1.396 | 1.387 | 0.018 |
| 405 | 1.373 | 1.382 | 1.390 | 1.382 | 0.017 |
| 486 | 1.369 | 1.377 | 1.385 | 1.377 | 0.017 |
| 589 | 1.365 | 1.374 | 1.382 | 1.374 | 0.017 |
| 656 | 1.364 | 1.372 | 1.380 | 1.372 | 0.016 |
| 1064 | 1.361 | 1.369 | 1.377 | 1.369 | 0.016 |
| 1550 | 1.360 | 1.368 | 1.376 | 1.368 | 0.016 |
| 2500 | 1.359 | 1.367 | 1.375 | 1.367 | 0.016 |
| 5000 | 1.359 | 1.367 | 1.375 | 1.367 | 0.016 |

The Abbe number is (n₅₈₉ − 1)/(n₄₈₆ − n₆₅₆) = 0.3736/0.00475 = 79. Infrared phonons and excitons, which are missing, would both lower it.

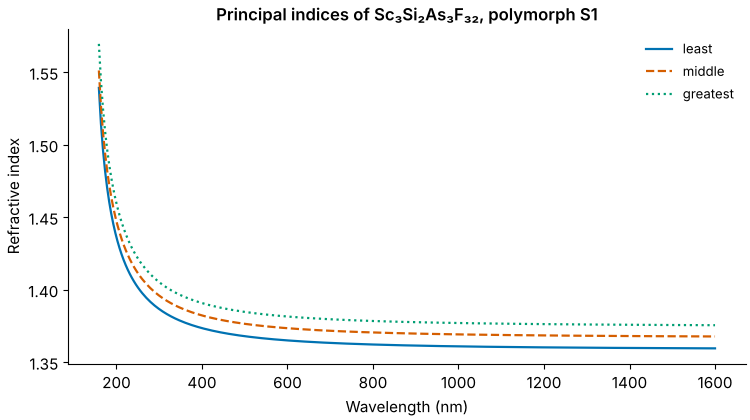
The three principal refractive indices where the crystal doesn't absorb by direct transitions, moved up by 1.74 eV to HSE06's gap. The lattice's part is left out.

Up to 5.93 eV the mean permittivity fits Sellmeier's form n² = 1.3641 + 0.5039 λ²/(λ² − 0.01241), with λ in µm, and misses by 1.1e-04 as a root mean square. From it come the group index, n − λ dn/dλ, and the dispersion of the group velocity, λ³/(2πc²) d²n/dλ². The lattice's part, which turns the dispersion negative in the infrared, is left out.

| Wavelength (nm) | Index | Group index | Dispersion (fs²/mm) |
| --- | --- | --- | --- |
| 248 | 1.413 | 1.525 | 195 |
| 355 | 1.387 | 1.431 | 94 |
| 405 | 1.382 | 1.414 | 76 |
| 486 | 1.377 | 1.398 | 59 |
| 589 | 1.374 | 1.388 | 46 |
| 656 | 1.372 | 1.383 | 41 |
| 1064 | 1.369 | 1.373 | 24 |
| 1550 | 1.368 | 1.370 | 16 |
| 2500 | 1.367 | 1.368 | 10 |

#### Excitons

The band structure's run gave the edges' curvatures along x, y and z, as inverse masses in units of the free electron's: 0.199, 0.052, 0.000 for holes and 0.336, 0.472, 0.430 for electrons. Their means are 0.084 and 0.413, so the reduced mass is μ = 1/(0.084 + 0.413) = 2.015. With the electronic permittivity ε = 1.87, the hydrogen model binds an exciton by 13.606 eV × μ/ε² = 7856 meV, at a radius of 0.529 Å × ε/μ = 0.5 Å. That radius is under 8 Å, the least at which the model is trusted here, so the number only says that the exciton is tightly bound.

#### Error bars

Each value was found again from the coarser mesh's spectrum, and with the gap raised by its own error bar. Its error bar is the root of the sum of the two changes' squares. That covers the sampling of the Brillouin zone alone, and not along a₃, where both meshes have the same count. The last column has each value with r²SCAN+rVV10's own gap, and so shows how much it hangs on the functional. Neither covers excitons, local fields or the lattice's motion.

|  | Finer mesh | Coarser mesh | Gap raised by its error bar | ± | With no shift |
| --- | --- | --- | --- | --- | --- |
| Mean electronic permittivity after the shift | 1.868 | 1.866 | 1.868 | 0.002 | 1.978 |
| Least principal permittivity | 1.846 | 1.845 | 1.846 | 0.001 | 1.952 |
| Greatest principal permittivity | 1.889 | 1.887 | 1.890 | 0.003 | 2.004 |
| Mean index at 589 nm | 1.3736 | 1.3728 | 1.3736 | 0.0008 | 1.4174 |
| Birefringence at 589 nm without local fields | 0.0165 | 0.0160 | 0.0165 | 0.0005 | 0.0197 |
| Abbe number | 78.7 | 78.9 | 78.8 | 0.1 | 54.1 |
| Energy at which absorption first reaches 1 per µm (eV) | 8.321 | 8.259 | 8.322 | 0.062 | 6.588 |
| Absorption 0.5 eV above the least direct gap (1/µm) | 2.83 | 2.76 | 2.83 | 0.07 | 2.23 |
| Absorption 1 eV above the least direct gap (1/µm) | 22.40 | 22.43 | 22.36 | 0.05 | 17.90 |
| Reflectance at 589 nm (%) | 2.48 | 2.47 | 2.48 | 0.01 | 2.98 |

The error bar of HSE06's gaps is the 0.0008 eV between its two meshes, and covers the mesh alone.

#### Limits

The shift rests on HSE06. Another hybrid can give another gap, which the error bars don't cover.

The exciton's radius is too small for the hydrogen model, so its binding is only a rough size.

Local fields differ between the axes, so they can change the birefringence by far more than its error bar here. A self-consistent response to a field includes them, and this spectrum doesn't.

HSE06's gap may not have fully settled, since a run with more cycles gives a slightly different one. The error bars don't cover that.



Further known sources of error: the limited number of empty bands; the electrons' incomplete convergence.

## The gap against temperature of Sc3Si2As3F32 in polymorph S1

Structure: S1 (P1), 40 atoms

Atoms move even at 0 K, and that moves the band edges. The shift is found here by freezing the motion. In a supercell every phonon is given its root mean square amplitude at a temperature, with a random sign, and DFT gives the levels of that one arrangement. Each pattern of signs is calculated forward and reversed, which cancels every term that is odd in the displacements, and several patterns show how much is left of the cross terms between modes. The same signs serve at every temperature. Freezing the atoms is sound between levels that lie far more than a phonon's energy apart, and is rough for closer ones.

The levels are from VASP with r²SCAN+rVV10 at a cutoff of 500 eV. The density is summed at the one wave vector (¼, ¼, ¼) of the supercell, which can split degenerate levels a little, and the wave vectors of the band edges are added with no weight. The weighted point alone sets the Fermi level, so the occupations that VASP prints at the others mean nothing, and the edges are found by counting bands. Only differences from the same supercell at rest are used. A single edge's shift is measured from the cell's mean electrostatic potential, and only the gap's is free of that reference.

### The supercells and their phonons

A displaced supercell samples only the phonons whose waves fit it, so it should be wide in every direction. Among the multiples of the cell of its size, the roundest was taken, and a smaller one to show how much the size matters.

| Supercell | Atoms | Rows, in the cell's vectors | Lengths (Å) | Volume (Å³) |
| --- | --- | --- | --- | --- |
| Main | 120 | 0 1 −1; −1 −1 0; −1 1 1 | 12.01, 12.14, 13.85 | 1687 |
| Small | 40 | 1 0 0; 0 1 0; 0 0 1 | 7.30, 7.71, 11.17 | 562 |

The phonons come from PET-MAD, a potential learned from r²SCAN, which is the one meant here unless another is named, by displacements of 0.02 Å at DFT's lattice. Its atoms were first relaxed, and moved by at most 0.114 Å. The modes are then laid on DFT's own positions. The main supercell has 357 modes besides the translations, all real. Their frequencies in THz are:

```
0.70 0.70 0.80 0.87 0.87 1.00 1.00 1.02 1.13 1.13 1.14 1.20 1.20 1.32 1.33 1.33
1.43 1.43 1.58 1.58 1.59 1.61 1.70 1.70 1.71 1.76 1.78 1.78 1.85 1.85 1.87 1.89
1.96 1.96 2.03 2.06 2.06 2.12 2.18 2.18 2.19 2.24 2.24 2.39 2.40 2.40 2.44 2.45
2.45 2.52 2.52 2.61 2.65 2.65 2.67 2.84 2.84 2.86 2.86 2.86 2.88 2.94 2.97 2.97
3.04 3.04 3.08 3.08 3.12 3.25 3.27 3.27 3.37 3.37 3.38 3.45 3.50 3.50 3.55 3.72
3.73 3.73 3.85 3.89 3.89 3.98 3.98 4.03 4.04 4.04 4.18 4.18 4.36 4.39 4.39 4.53
4.60 4.61 4.61 4.69 4.84 4.84 4.97 5.00 5.00 5.41 5.41 5.59 5.66 5.67 5.67 5.73
5.94 5.94 6.06 6.23 6.26 6.26 6.37 6.37 6.58 6.67 6.67 6.82 6.88 6.88 6.96 6.96
6.99 7.04 7.07 7.07 7.13 7.13 7.19 7.21 7.21 7.21 7.24 7.24 7.28 7.29 7.42 7.44
7.44 7.48 7.58 7.58 7.59 7.59 7.59 7.70 7.72 7.72 7.75 7.88 7.88 7.97 7.97 8.00
8.02 8.05 8.05 8.20 8.20 8.20 8.36 8.41 8.41 8.49 8.52 8.52 9.14 9.14 9.44 9.44
9.51 9.70 9.70 9.72 9.82 9.82 9.82 9.86 9.92 9.92 9.99 10.01 10.01 10.08 10.08 10.09
10.21 10.25 10.25 10.29 10.32 10.34 10.34 10.36 10.37 10.37 10.44 10.44 10.49 10.51 10.51 10.54
10.54 10.55 10.64 10.67 10.67 10.73 10.74 10.74 10.79 10.79 10.82 10.85 10.85 10.86 10.88 10.88
10.94 10.95 10.95 10.98 10.98 10.98 11.05 11.08 11.08 11.12 11.18 11.20 11.20 11.23 11.23 11.24
11.45 11.45 11.49 11.57 11.57 11.64 11.68 11.68 11.74 11.84 11.84 12.01 12.14 12.14 12.29 12.38
12.38 12.55 12.55 12.83 13.06 13.42 13.72 13.72 13.72 13.84 13.84 13.89 13.98 13.98 14.12 14.14
14.22 14.22 15.00 15.00 15.02 15.12 15.12 15.37 15.47 15.47 15.79 15.89 15.89 16.14 16.36 16.36
16.44 16.76 16.76 17.61 17.61 17.80 17.88 18.40 18.40 19.11 19.24 19.24 19.74 20.06 20.06 20.06
20.13 20.13 20.36 20.53 20.53 21.36 21.46 21.51 21.51 21.58 21.58 22.18 22.21 22.21 22.33 22.35
22.35 22.64 22.68 22.73 22.73 22.80 22.80 22.81 22.89 22.89 23.00 23.00 23.04 23.23 23.23 23.24
23.41 23.55 23.55 27.19 27.19 27.22 29.33 29.40 29.40 29.65 29.79 29.79 30.00 30.02 30.02 30.62
30.75 30.75 30.78 30.93 30.93
```

A mode of angular frequency ω has the mean square amplitude σ² = (ħ/2ω) coth(ħω/2kT), in coordinates weighted by the square root of the mass. Summed over the modes, that gives each element's root mean square displacement along one axis, in pm:

| T (K) | F | Si | Sc | As |
| --- | --- | --- | --- | --- |
| 0 | 7.2 | 5.9 | 4.4 | 4.2 |
| 75 | 9.6 | 8.4 | 5.5 | 6.2 |
| 150 | 12.6 | 11.2 | 6.9 | 8.4 |
| 300 | 17.2 | 15.6 | 9.4 | 11.8 |
| 600 | 24.2 | 21.9 | 13.1 | 16.5 |

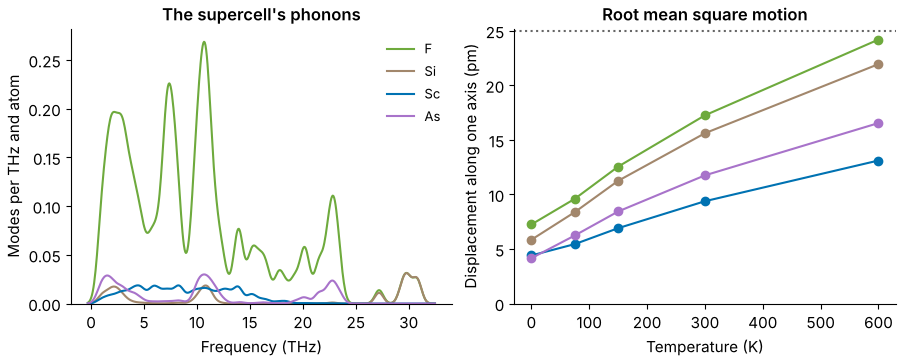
The phonons from which the supercell of 120 atoms is displaced, divided among the elements by their shares of each mode's kinetic energy (left), and each element's harmonic motion (right). Temperatures at which any element passes the dotted line aren't used.

Harmonic motion is taken as a guide only up to 25 pm, and the supercells are displaced as at 0, 300 and 600 K.

### The main supercell, of 120 atoms

At rest its 930 electrons fill 465 bands. VASP's settings, its cycles and its levels round the gap were:

```
ENCUT = 500
EDIFF = 3.6e-05
NBANDS = 573
ISMEAR = 0
SIGMA = 0.02
METAGGA = R2SCAN
LUSE_VDW = True
BPARAM = 11.95
CPARAM = 0.0093
ISYM = -1
```

```
       N       E                     dE             d eps       ncg     rms          rms(c)
DAV:   1    -0.948375140070E+03   -0.94838E+03   -0.19898E+01  3570   0.171E+01    0.617E+00
DAV:   2    -0.948103922474E+03    0.27122E+00   -0.19227E+00  4140   0.575E+00    0.437E+00
DAV:   3    -0.948082995858E+03    0.20927E-01   -0.27000E-01  4350   0.196E+00    0.213E+00
DAV:   4    -0.948083746998E+03   -0.75114E-03   -0.54553E-02  4065   0.121E+00    0.430E-01
DAV:   5    -0.948082879962E+03    0.86704E-03   -0.13914E-02  4485   0.519E-01    0.180E-01
DAV:   6    -0.948082891494E+03   -0.11533E-04   -0.35811E-03  4170   0.278E-01    0.866E-02
DAV:   7    -0.948082777075E+03    0.11442E-03   -0.36803E-04  3495   0.112E-01    0.344E-02
DAV:   8    -0.948082737055E+03    0.40020E-04   -0.20414E-04  2655   0.636E-02    0.169E-02
DAV:   9    -0.948082713653E+03    0.23402E-04   -0.89368E-05  1995   0.448E-02    0.742E-03
DAV:  10    -0.948082723920E+03   -0.10267E-04   -0.25127E-05  1620   0.328E-02    0.420E-03
DAV:  11    -0.948082723953E+03   -0.32393E-07   -0.23419E-05  1620   0.253E-02    0.240E-03
DAV:  12    -0.948082725518E+03   -0.15657E-05   -0.19112E-05  1590   0.248E-02
   1 F= -.94808273E+03 E0= -.94808273E+03  d E =-.145075E-13
```

```
 k-point     2 :       0.0000    0.0000    0.0000
  band No.  band energies     occupation
    460      -3.1536      2.00000
    461      -3.1536      2.00000
    462      -3.1309      2.00000
    463      -3.1194      2.00000
    464      -3.1194      2.00000
    465      -3.0630      2.00000
    466       3.0987      0.00000
    467       3.2280      0.00000
    468       3.2280      0.00000
    469       3.3238      0.00000
    470       3.3895      0.00000
    471       3.3896      0.00000
```
The first 24 valence levels, from the gap outwards: −3.0630 −3.1194 −3.1194 −3.1309 −3.1536 −3.1536 −3.1717 −3.1759 −3.1759 −3.2116 −3.2116 −3.2231 −3.2361 −3.2378 −3.2378 −3.2502 −3.2502 −3.2775 −3.3091 −3.3091 −3.3303 −3.3781 −3.3843 −3.3843

In the supercell's zone the valence edge lies at Γ, and the conduction edge at Γ. The gap at rest is 3.0987 − (−3.0630) = 6.1617 eV, the energy is −948.0827 eV, and the root mean square force 0.009 eV/Å.

Vibrations mix levels that are closer than a phonon's energy, which here reaches 128 meV. So each edge is followed as the mean of a group of levels, cut off at the widest spacing that starts within 100 meV of the edge and ends beyond 35 meV. That is one level for the valence edge, at −3.0630 eV, and one level for the conduction edge, at 3.0987 eV. Their separation at rest is 6.1617 eV, and its change is taken as the gap's shift.

#### Main supercell at 0 K

Pattern 1, forward: 12 cycles, energy −944.1622 eV, root mean square force 0.855 eV/Å.

```
 k-point     2 :       0.0000    0.0000    0.0000
  band No.  band energies     occupation
    460      -2.9715      2.00000
    461      -2.9250      2.00000
    462      -2.8653      2.00000
    463      -2.8137      2.00000
    464      -2.7324      2.00000
    465      -2.6931      2.00000
    466       2.6815      0.00000
    467       2.9807      0.00000
    468       3.1104      0.00000
    469       3.1400      0.00000
    470       3.2079      0.00000
    471       3.2922      0.00000
```
The first 24 valence levels, from the gap outwards: −2.6931 −2.7324 −2.8137 −2.8653 −2.9250 −2.9715 −3.0355 −3.0522 −3.0823 −3.0924 −3.1075 −3.1285 −3.1357 −3.1516 −3.1673 −3.1833 −3.2105 −3.2445 −3.2558 −3.2758 −3.2816 −3.3168 −3.3213 −3.3416

Pattern 1, reversed: 12 cycles, energy −944.0623 eV, root mean square force 0.886 eV/Å.

```
 k-point     2 :       0.0000    0.0000    0.0000
  band No.  band energies     occupation
    460      -2.8395      2.00000
    461      -2.7854      2.00000
    462      -2.7632      2.00000
    463      -2.7286      2.00000
    464      -2.6981      2.00000
    465      -2.6043      2.00000
    466       2.6948      0.00000
    467       3.0032      0.00000
    468       3.1006      0.00000
    469       3.1265      0.00000
    470       3.2035      0.00000
    471       3.2995      0.00000
```
The first 24 valence levels, from the gap outwards: −2.6043 −2.6981 −2.7286 −2.7632 −2.7854 −2.8395 −2.8871 −2.9335 −2.9519 −2.9583 −2.9875 −3.0125 −3.0458 −3.0609 −3.0844 −3.1108 −3.1223 −3.1338 −3.1701 −3.1897 −3.2029 −3.2498 −3.2691 −3.3392

Pattern 2, forward: 12 cycles, energy −944.0384 eV, root mean square force 0.886 eV/Å.

```
 k-point     2 :       0.0000    0.0000    0.0000
  band No.  band energies     occupation
    460      -2.9638      2.00000
    461      -2.9488      2.00000
    462      -2.9041      2.00000
    463      -2.8840      2.00000
    464      -2.8614      2.00000
    465      -2.6871      2.00000
    466       2.6346      0.00000
    467       2.8422      0.00000
    468       2.9478      0.00000
    469       3.1741      0.00000
    470       3.2442      0.00000
    471       3.3511      0.00000
```
The first 24 valence levels, from the gap outwards: −2.6871 −2.8614 −2.8840 −2.9041 −2.9488 −2.9638 −2.9868 −3.0022 −3.0304 −3.0426 −3.0472 −3.0691 −3.0979 −3.1116 −3.1260 −3.1335 −3.1546 −3.1675 −3.2018 −3.2320 −3.2420 −3.2469 −3.2643 −3.2741

Pattern 2, reversed: 12 cycles, energy −944.1612 eV, root mean square force 0.856 eV/Å.

```
 k-point     2 :       0.0000    0.0000    0.0000
  band No.  band energies     occupation
    460      -3.0027      2.00000
    461      -2.9527      2.00000
    462      -2.9231      2.00000
    463      -2.8920      2.00000
    464      -2.8790      2.00000
    465      -2.7391      2.00000
    466       2.2701      0.00000
    467       2.7298      0.00000
    468       2.8379      0.00000
    469       3.0562      0.00000
    470       3.2658      0.00000
    471       3.3375      0.00000
```
The first 24 valence levels, from the gap outwards: −2.7391 −2.8790 −2.8920 −2.9231 −2.9527 −3.0027 −3.0348 −3.0382 −3.0487 −3.0644 −3.0824 −3.0932 −3.1044 −3.1244 −3.1353 −3.1617 −3.1967 −3.2048 −3.2162 −3.2365 −3.2580 −3.2726 −3.2916 −3.3085

Pattern 3, forward: 12 cycles, energy −944.1976 eV, root mean square force 0.833 eV/Å.

```
 k-point     2 :       0.0000    0.0000    0.0000
  band No.  band energies     occupation
    460      -2.8520      2.00000
    461      -2.8230      2.00000
    462      -2.8065      2.00000
    463      -2.7456      2.00000
    464      -2.7196      2.00000
    465      -2.6422      2.00000
    466       2.7808      0.00000
    467       2.8423      0.00000
    468       2.9736      0.00000
    469       3.0050      0.00000
    470       3.1977      0.00000
    471       3.3025      0.00000
```
The first 24 valence levels, from the gap outwards: −2.6422 −2.7196 −2.7456 −2.8065 −2.8230 −2.8520 −2.8774 −2.8865 −2.9064 −2.9260 −2.9716 −3.0148 −3.0397 −3.0615 −3.1007 −3.1154 −3.1276 −3.1543 −3.1627 −3.1920 −3.2031 −3.2288 −3.2438 −3.2853

Pattern 3, reversed: 12 cycles, energy −944.0154 eV, root mean square force 0.924 eV/Å.

```
 k-point     2 :       0.0000    0.0000    0.0000
  band No.  band energies     occupation
    460      -3.0455      2.00000
    461      -3.0183      2.00000
    462      -2.9876      2.00000
    463      -2.9527      2.00000
    464      -2.9053      2.00000
    465      -2.8676      2.00000
    466       2.8148      0.00000
    467       2.9149      0.00000
    468       3.1116      0.00000
    469       3.2214      0.00000
    470       3.2964      0.00000
    471       3.3958      0.00000
```
The first 24 valence levels, from the gap outwards: −2.8676 −2.9053 −2.9527 −2.9876 −3.0183 −3.0455 −3.0652 −3.0673 −3.0884 −3.1202 −3.1501 −3.1772 −3.2069 −3.2164 −3.2222 −3.2338 −3.2476 −3.2553 −3.2635 −3.2939 −3.3074 −3.3152 −3.3292 −3.3646

| Pattern | Separation, forward (eV) | Reversed (eV) | Their mean (eV) | Less that at rest (meV) | Valence edge's shift (meV) | Conduction edge's shift (meV) |
| --- | --- | --- | --- | --- | --- | --- |
| 1 | 5.3746 | 5.2991 | 5.3369 | −824.8 | +414.3 | −410.5 |
| 2 | 5.3217 | 5.0092 | 5.1654 | −996.2 | +349.9 | −646.4 |
| 3 | 5.4230 | 5.6824 | 5.5527 | −609.0 | +308.1 | −300.9 |

The mean shift of the gap is −810.0 meV, with a standard error of 112.0 meV over the 3 patterns.

#### Main supercell at 300 K

Pattern 1, forward: 12 cycles, energy −940.9208 eV, root mean square force 0.930 eV/Å.

```
 k-point     2 :       0.0000    0.0000    0.0000
  band No.  band energies     occupation
    460      -2.8461      2.00000
    461      -2.7881      2.00000
    462      -2.6862      2.00000
    463      -2.6273      2.00000
    464      -2.5865      2.00000
    465      -2.4740      2.00000
    466       2.6039      0.00000
    467       2.7078      0.00000
    468       2.9805      0.00000
    469       3.0399      0.00000
    470       3.0533      0.00000
    471       3.1803      0.00000
```
The first 24 valence levels, from the gap outwards: −2.4740 −2.5865 −2.6273 −2.6862 −2.7881 −2.8461 −2.9088 −2.9518 −2.9617 −2.9739 −3.0177 −3.0242 −3.0334 −3.0561 −3.0642 −3.0844 −3.1178 −3.1391 −3.1424 −3.1736 −3.2121 −3.2301 −3.2394 −3.2785

Pattern 1, reversed: 12 cycles, energy −940.5722 eV, root mean square force 1.007 eV/Å.

```
 k-point     2 :       0.0000    0.0000    0.0000
  band No.  band energies     occupation
    460      -2.6811      2.00000
    461      -2.6376      2.00000
    462      -2.6071      2.00000
    463      -2.5718      2.00000
    464      -2.5460      2.00000
    465      -2.4426      2.00000
    466       2.5686      0.00000
    467       2.7171      0.00000
    468       2.9001      0.00000
    469       2.9955      0.00000
    470       3.0404      0.00000
    471       3.1482      0.00000
```
The first 24 valence levels, from the gap outwards: −2.4426 −2.5460 −2.5718 −2.6071 −2.6376 −2.6811 −2.7749 −2.8270 −2.8864 −2.9042 −2.9060 −2.9423 −2.9520 −2.9698 −2.9764 −2.9889 −3.0046 −3.0366 −3.0555 −3.0765 −3.1210 −3.1307 −3.1677 −3.1787

Pattern 2, forward: 12 cycles, energy −941.1283 eV, root mean square force 0.965 eV/Å.

```
 k-point     2 :       0.0000    0.0000    0.0000
  band No.  band energies     occupation
    460      -2.8432      2.00000
    461      -2.8356      2.00000
    462      -2.8101      2.00000
    463      -2.7977      2.00000
    464      -2.7015      2.00000
    465      -2.5262      2.00000
    466       2.2839      0.00000
    467       2.5609      0.00000
    468       2.7347      0.00000
    469       3.0176      0.00000
    470       3.1492      0.00000
    471       3.2674      0.00000
```
The first 24 valence levels, from the gap outwards: −2.5262 −2.7015 −2.7977 −2.8101 −2.8356 −2.8432 −2.8536 −2.8887 −2.9637 −2.9685 −3.0066 −3.0073 −3.0320 −3.0461 −3.0695 −3.0810 −3.0875 −3.1098 −3.1431 −3.1466 −3.1541 −3.1735 −3.1874 −3.2047

Pattern 2, reversed: 12 cycles, energy −941.7170 eV, root mean square force 0.887 eV/Å.

```
 k-point     2 :       0.0000    0.0000    0.0000
  band No.  band energies     occupation
    460      -2.8440      2.00000
    461      -2.8415      2.00000
    462      -2.8272      2.00000
    463      -2.7865      2.00000
    464      -2.7184      2.00000
    465      -2.6081      2.00000
    466       2.1112      0.00000
    467       2.4436      0.00000
    468       2.5873      0.00000
    469       2.7409      0.00000
    470       3.1900      0.00000
    471       3.2587      0.00000
```
The first 24 valence levels, from the gap outwards: −2.6081 −2.7184 −2.7865 −2.8272 −2.8415 −2.8440 −2.9458 −2.9589 −2.9940 −2.9981 −3.0339 −3.0404 −3.0421 −3.0571 −3.0823 −3.0964 −3.1183 −3.1354 −3.1488 −3.1591 −3.1816 −3.1986 −3.2140 −3.2298

Pattern 3, forward: 12 cycles, energy −940.9956 eV, root mean square force 0.917 eV/Å.

```
 k-point     2 :       0.0000    0.0000    0.0000
  band No.  band energies     occupation
    460      -2.6683      2.00000
    461      -2.6508      2.00000
    462      -2.6420      2.00000
    463      -2.5534      2.00000
    464      -2.5307      2.00000
    465      -2.4168      2.00000
    466       2.4517      0.00000
    467       2.5779      0.00000
    468       2.7445      0.00000
    469       2.7808      0.00000
    470       3.0807      0.00000
    471       3.2590      0.00000
```
The first 24 valence levels, from the gap outwards: −2.4168 −2.5307 −2.5534 −2.6420 −2.6508 −2.6683 −2.7055 −2.7403 −2.8232 −2.8414 −2.8809 −2.9208 −2.9392 −2.9557 −2.9745 −3.0145 −3.0233 −3.0295 −3.0416 −3.0732 −3.0942 −3.1368 −3.1477 −3.1721

Pattern 3, reversed: 12 cycles, energy −941.0802 eV, root mean square force 0.954 eV/Å.

```
 k-point     2 :       0.0000    0.0000    0.0000
  band No.  band energies     occupation
    460      -2.9687      2.00000
    461      -2.9446      2.00000
    462      -2.8844      2.00000
    463      -2.8610      2.00000
    464      -2.8566      2.00000
    465      -2.8055      2.00000
    466       2.5118      0.00000
    467       2.7005      0.00000
    468       2.9255      0.00000
    469       3.1095      0.00000
    470       3.1540      0.00000
    471       3.2332      0.00000
```
The first 24 valence levels, from the gap outwards: −2.8055 −2.8566 −2.8610 −2.8844 −2.9446 −2.9687 −2.9812 −2.9979 −3.0274 −3.0605 −3.0713 −3.0789 −3.1147 −3.1232 −3.1349 −3.1634 −3.1709 −3.1830 −3.1931 −3.2145 −3.2423 −3.2541 −3.2694 −3.2749

| Pattern | Separation, forward (eV) | Reversed (eV) | Their mean (eV) | Less that at rest (meV) | Valence edge's shift (meV) | Conduction edge's shift (meV) |
| --- | --- | --- | --- | --- | --- | --- |
| 1 | 5.0779 | 5.0112 | 5.0446 | −1117.1 | +604.7 | −512.5 |
| 2 | 4.8101 | 4.7193 | 4.7647 | −1397.0 | +495.9 | −901.1 |
| 3 | 4.8685 | 5.3173 | 5.0929 | −1068.8 | +451.9 | −617.0 |

The mean shift of the gap is −1194.3 meV, with a standard error of 102.3 meV over the 3 patterns.

#### Main supercell at 600 K

Pattern 1, forward: 12 cycles, energy −933.8162 eV, root mean square force 1.227 eV/Å.

```
 k-point     2 :       0.0000    0.0000    0.0000
  band No.  band energies     occupation
    460      -2.6762      2.00000
    461      -2.5315      2.00000
    462      -2.5127      2.00000
    463      -2.3583      2.00000
    464      -2.3069      2.00000
    465      -1.1096      2.00000
    466       2.0938      0.00000
    467       2.4873      0.00000
    468       2.7269      0.00000
    469       2.7800      0.00000
    470       2.9090      0.00000
    471       3.0469      0.00000
```
The first 24 valence levels, from the gap outwards: −1.1096 −2.3069 −2.3583 −2.5127 −2.5315 −2.6762 −2.6880 −2.7142 −2.7843 −2.8022 −2.8247 −2.8570 −2.8802 −2.9053 −2.9288 −2.9739 −2.9918 −3.0083 −3.0250 −3.0294 −3.0812 −3.1053 −3.1201 −3.1441

Pattern 1, reversed: 12 cycles, energy −933.0194 eV, root mean square force 1.318 eV/Å.

```
 k-point     2 :       0.0000    0.0000    0.0000
  band No.  band energies     occupation
    460      -2.4737      2.00000
    461      -2.3946      2.00000
    462      -2.3695      2.00000
    463      -2.1945      2.00000
    464      -2.1419      2.00000
    465      -1.9332      2.00000
    466       1.9968      0.00000
    467       2.3820      0.00000
    468       2.4838      0.00000
    469       2.6836      0.00000
    470       2.8749      0.00000
    471       3.0243      0.00000
```
The first 24 valence levels, from the gap outwards: −1.9332 −2.1419 −2.1945 −2.3695 −2.3946 −2.4737 −2.4933 −2.5674 −2.6404 −2.6649 −2.7390 −2.7578 −2.7703 −2.7763 −2.8062 −2.8424 −2.8762 −2.8948 −2.9000 −2.9258 −2.9535 −2.9603 −2.9770 −2.9929

Pattern 2, forward: 12 cycles, energy −935.3492 eV, root mean square force 1.203 eV/Å.

```
 k-point     2 :       0.0000    0.0000    0.0000
  band No.  band energies     occupation
    460      -2.6555      2.00000
    461      -2.6431      2.00000
    462      -2.6118      2.00000
    463      -2.6002      2.00000
    464      -2.4448      2.00000
    465      -2.1769      2.00000
    466       1.7995      0.00000
    467       2.2014      0.00000
    468       2.4896      0.00000
    469       2.8094      0.00000
    470       3.0351      0.00000
    471       3.1497      0.00000
```
The first 24 valence levels, from the gap outwards: −2.1769 −2.4448 −2.6002 −2.6118 −2.6431 −2.6555 −2.6687 −2.7198 −2.7984 −2.8356 −2.8439 −2.8654 −2.8857 −2.9123 −2.9306 −2.9396 −2.9573 −2.9797 −2.9850 −3.0132 −3.0212 −3.0322 −3.0613 −3.0697

Pattern 2, reversed: 12 cycles, energy −936.8084 eV, root mean square force 1.068 eV/Å.

```
 k-point     2 :       0.0000    0.0000    0.0000
  band No.  band energies     occupation
    460      -2.6707      2.00000
    461      -2.6517      2.00000
    462      -2.6326      2.00000
    463      -2.6231      2.00000
    464      -2.5176      2.00000
    465      -2.3900      2.00000
    466       1.7662      0.00000
    467       1.9577      0.00000
    468       2.2747      0.00000
    469       2.3193      0.00000
    470       3.0806      0.00000
    471       3.1551      0.00000
```
The first 24 valence levels, from the gap outwards: −2.3900 −2.5176 −2.6231 −2.6326 −2.6517 −2.6707 −2.7407 −2.8038 −2.8182 −2.8292 −2.8646 −2.8874 −2.9166 −2.9408 −2.9681 −2.9924 −3.0117 −3.0219 −3.0482 −3.0615 −3.0852 −3.0915 −3.1243 −3.1265

Pattern 3, forward: 12 cycles, energy −934.3877 eV, root mean square force 1.162 eV/Å.

```
 k-point     2 :       0.0000    0.0000    0.0000
  band No.  band energies     occupation
    460      -2.4648      2.00000
    461      -2.4493      2.00000
    462      -2.3821      2.00000
    463      -2.3539      2.00000
    464      -1.9311      2.00000
    465      -1.6511      2.00000
    466       1.9929      0.00000
    467       2.1399      0.00000
    468       2.4368      0.00000
    469       2.5018      0.00000
    470       2.9664      0.00000
    471       3.1387      0.00000
```
The first 24 valence levels, from the gap outwards: −1.6511 −1.9311 −2.3539 −2.3821 −2.4493 −2.4648 −2.4873 −2.5225 −2.6387 −2.6666 −2.7102 −2.7419 −2.7475 −2.7781 −2.8219 −2.8349 −2.8698 −2.8984 −2.9052 −2.9412 −2.9584 −2.9746 −3.0014 −3.0080

Pattern 3, reversed: 12 cycles, energy −934.4210 eV, root mean square force 1.225 eV/Å.

```
 k-point     2 :       0.0000    0.0000    0.0000
  band No.  band energies     occupation
    460      -2.7482      2.00000
    461      -2.7146      2.00000
    462      -2.6884      2.00000
    463      -2.6380      2.00000
    464      -2.5679      2.00000
    465      -2.5355      2.00000
    466       2.0836      0.00000
    467       2.4315      0.00000
    468       2.6705      0.00000
    469       2.8802      0.00000
    470       2.9627      0.00000
    471       3.0661      0.00000
```
The first 24 valence levels, from the gap outwards: −2.5355 −2.5679 −2.6380 −2.6884 −2.7146 −2.7482 −2.7543 −2.8249 −2.8307 −2.8506 −2.8801 −2.9134 −2.9206 −2.9530 −2.9854 −2.9928 −3.0144 −3.0337 −3.0454 −3.0549 −3.0751 −3.0961 −3.1186 −3.1377

| Pattern | Separation, forward (eV) | Reversed (eV) | Their mean (eV) | Less that at rest (meV) | Valence edge's shift (meV) | Conduction edge's shift (meV) |
| --- | --- | --- | --- | --- | --- | --- |
| 1 | 3.2034 | 3.9300 | 3.5667 | −2595.0 | +1541.6 | −1053.4 |
| 2 | 3.9764 | 4.1562 | 4.0663 | −2095.4 | +779.5 | −1315.8 |
| 3 | 3.6440 | 4.6191 | 4.1315 | −2030.1 | +969.7 | −1060.4 |

The mean shift of the gap is −2240.2 meV, with a standard error of 178.4 meV over the 3 patterns.

### The small supercell, of 40 atoms

At rest its 310 electrons fill 155 bands. VASP's settings, its cycles and its levels round the gap were:

```
ENCUT = 500
EDIFF = 1.2e-05
NBANDS = 191
ISMEAR = 0
SIGMA = 0.02
METAGGA = R2SCAN
LUSE_VDW = True
BPARAM = 11.95
CPARAM = 0.0093
ISYM = -1
```

```
       N       E                     dE             d eps       ncg     rms          rms(c)
DAV:   1    -0.316357290586E+03   -0.31636E+03   -0.72296E+00  1200   0.170E+01    0.450E+00
DAV:   2    -0.316029224269E+03    0.32807E+00   -0.12067E+00  1365   0.909E+00    0.259E+00
DAV:   3    -0.316033979517E+03   -0.47552E-02   -0.19015E-01  1290   0.232E+00    0.156E+00
DAV:   4    -0.316036228495E+03   -0.22490E-02   -0.49561E-02  1425   0.185E+00    0.461E-01
DAV:   5    -0.316032841501E+03    0.33870E-02   -0.18594E-02  1395   0.103E+00    0.144E-01
DAV:   6    -0.316033225941E+03   -0.38444E-03   -0.23018E-03  1395   0.273E-01    0.818E-02
DAV:   7    -0.316033053439E+03    0.17250E-03   -0.32766E-04  1335   0.173E-01    0.312E-02
DAV:   8    -0.316033010595E+03    0.42845E-04   -0.73101E-05  1065   0.733E-02    0.111E-02
DAV:   9    -0.316032977314E+03    0.33280E-04   -0.47143E-05   720   0.445E-02    0.617E-03
DAV:  10    -0.316032982419E+03   -0.51042E-05   -0.62728E-06   630   0.349E-02    0.435E-03
DAV:  11    -0.316032991771E+03   -0.93525E-05   -0.11789E-05   540   0.206E-02    0.414E-03
DAV:  12    -0.316032996739E+03   -0.49684E-05   -0.46432E-06   570   0.251E-02
   1 F= -.31603300E+03 E0= -.31603300E+03  d E =-.108485E-55
```

```
 k-point     2 :       0.0000    0.0000    0.0000
  band No.  band energies     occupation
    150      -3.2762      2.00000
    151      -3.2344      2.00000
    152      -3.2222      2.00000
    153      -3.1722      2.00000
    154      -3.1298      2.00000
    155      -3.0624      2.00000
    156       3.1007      0.00000
    157       3.3252      0.00000
    158       3.4404      0.00000
    159       3.5874      0.00000
    160       3.6483      0.00000
    161       3.7869      0.00000
```
The first 8 valence levels, from the gap outwards: −3.0624 −3.1298 −3.1722 −3.2222 −3.2344 −3.2762 −3.3292 −3.3773

In the supercell's zone the valence edge lies at Γ, and the conduction edge at Γ. The gap at rest is 3.1007 − (−3.0624) = 6.1631 eV, the energy is −316.0330 eV, and the root mean square force 0.015 eV/Å.

Vibrations mix levels that are closer than a phonon's energy, which here reaches 127 meV. So each edge is followed as the mean of a group of levels, cut off at the widest spacing that starts within 100 meV of the edge and ends beyond 35 meV. That is one level for the valence edge, at −3.0624 eV, and one level for the conduction edge, at 3.1007 eV. Their separation at rest is 6.1631 eV, and its change is taken as the gap's shift.

#### Small supercell at 300 K

Pattern 1, forward: 12 cycles, energy −313.7358 eV, root mean square force 0.848 eV/Å.

```
 k-point     2 :       0.0000    0.0000    0.0000
  band No.  band energies     occupation
    150      -3.1555      2.00000
    151      -3.1280      2.00000
    152      -3.0987      2.00000
    153      -3.0328      2.00000
    154      -2.8300      2.00000
    155      -2.7332      2.00000
    156       2.1755      0.00000
    157       2.8638      0.00000
    158       3.5105      0.00000
    159       3.6416      0.00000
    160       3.7362      0.00000
    161       3.8172      0.00000
```
The first 8 valence levels, from the gap outwards: −2.7332 −2.8300 −3.0328 −3.0987 −3.1280 −3.1555 −3.2397 −3.3116

Pattern 1, reversed: 12 cycles, energy −313.9884 eV, root mean square force 0.912 eV/Å.

```
 k-point     2 :       0.0000    0.0000    0.0000
  band No.  band energies     occupation
    150      -3.1557      2.00000
    151      -3.0976      2.00000
    152      -3.0386      2.00000
    153      -2.9912      2.00000
    154      -2.8771      2.00000
    155      -2.8209      2.00000
    156       2.8134      0.00000
    157       3.1812      0.00000
    158       3.2892      0.00000
    159       3.4286      0.00000
    160       3.5633      0.00000
    161       3.8240      0.00000
```
The first 8 valence levels, from the gap outwards: −2.8209 −2.8771 −2.9912 −3.0386 −3.0976 −3.1557 −3.1694 −3.2519

Pattern 2, forward: 12 cycles, energy −313.3612 eV, root mean square force 0.962 eV/Å.

```
 k-point     2 :       0.0000    0.0000    0.0000
  band No.  band energies     occupation
    150      -3.1184      2.00000
    151      -3.0734      2.00000
    152      -3.0308      2.00000
    153      -2.9760      2.00000
    154      -2.7875      2.00000
    155      -2.5894      2.00000
    156       2.2907      0.00000
    157       2.5127      0.00000
    158       2.9376      0.00000
    159       3.5218      0.00000
    160       3.8329      0.00000
    161       3.8692      0.00000
```
The first 8 valence levels, from the gap outwards: −2.5894 −2.7875 −2.9760 −3.0308 −3.0734 −3.1184 −3.1534 −3.1764

Pattern 2, reversed: 12 cycles, energy −313.6803 eV, root mean square force 0.894 eV/Å.

```
 k-point     2 :       0.0000    0.0000    0.0000
  band No.  band energies     occupation
    150      -3.0984      2.00000
    151      -2.9754      2.00000
    152      -2.6273      2.00000
    153      -2.5915      2.00000
    154      -2.5072      2.00000
    155      -2.0671      2.00000
    156       3.1130      0.00000
    157       3.2117      0.00000
    158       3.2588      0.00000
    159       3.4597      0.00000
    160       3.5409      0.00000
    161       3.6458      0.00000
```
The first 8 valence levels, from the gap outwards: −2.0671 −2.5072 −2.5915 −2.6273 −2.9754 −3.0984 −3.1937 −3.2239

| Pattern | Separation, forward (eV) | Reversed (eV) | Their mean (eV) | Less that at rest (meV) | Valence edge's shift (meV) | Conduction edge's shift (meV) |
| --- | --- | --- | --- | --- | --- | --- |
| 1 | 4.9087 | 5.6343 | 5.2715 | −891.6 | +285.3 | −606.2 |
| 2 | 4.8801 | 5.1801 | 5.0301 | −1133.0 | +734.2 | −398.8 |

The mean shift of the gap is −1012.3 meV, with a standard error of 120.7 meV over the 2 patterns.

### Wider groups of levels

Displacements also make the edge's levels repel those a little further out. That narrows the gap in the real crystal too, but a supercell holds only a few of those levels, and one that happens to lie close can push far too hard. In a flat band the outermost level is also just that of the site which the displacements favour most. The mean of a wider group, cut off at the widest spacing between 0.15 and 0.35 eV from the edge, has none of these effects among its own levels, real or not, though it keeps those with deeper ones, and may take in other bands that move differently. Its difference from the edge's own shift is counted as an error. In the main supercell the wide groups have 24 and 3 of the valence and conduction levels, whose means lie 6.4138 eV apart at rest. In the small supercell the wide groups have 8 and 1 of the valence and conduction levels, whose means lie 6.3262 eV apart at rest.

| Supercell | T (K) | Pattern | Separation, forward (eV) | Reversed (eV) | Their mean less that at rest (meV) |
| --- | --- | --- | --- | --- | --- |
| Main | 0 | 1 | 6.0236 | 5.9382 | −432.9 |
| Main | 0 | 2 | 5.8782 | 5.7068 | −621.3 |
| Main | 0 | 3 | 5.8692 | 6.1013 | −428.6 |
| Main | 300 | 1 | 5.7481 | 5.6197 | −729.9 |
| Main | 300 | 2 | 5.5114 | 5.3915 | −962.4 |
| Main | 300 | 3 | 5.4654 | 5.7908 | −785.8 |
| Main | 600 | 1 | 5.2010 | 4.9561 | −1335.3 |
| Main | 600 | 2 | 4.9823 | 4.8670 | −1489.2 |
| Main | 600 | 3 | 4.8457 | 5.2858 | −1348.1 |
| Small | 300 | 1 | 5.2417 | 5.8637 | −773.5 |
| Small | 300 | 2 | 5.2789 | 5.8986 | −737.4 |

### The amplitudes against DFT's forces

The displaced supercells also test the amplitudes. DFT's forces F do the work W = −F·u against the displacements u, which for harmonic motion is twice the energy E above rest. So 2E − W/2 is the quadratic part of DFT's energy, which should equal the potential's harmonic energy, and W/2 − E is the quartic part.

| T (K) | Pattern | Potential's harmonic energy (eV) | E, mean of the pair (eV) | W, mean of the pair (eV) | Quadratic part (eV) | Quartic part (eV) |
| --- | --- | --- | --- | --- | --- | --- |
| 0 | 1 | 3.862 | 3.970 | 8.019 | 3.932 | 0.039 |
| 0 | 2 | 3.862 | 3.983 | 7.999 | 3.966 | 0.017 |
| 0 | 3 | 3.862 | 3.976 | 7.993 | 3.956 | 0.020 |
| 300 | 1 | 6.020 | 7.336 | 16.700 | 6.323 | 1.014 |
| 300 | 2 | 6.020 | 6.660 | 13.999 | 6.321 | 0.339 |
| 300 | 3 | 6.020 | 7.045 | 15.544 | 6.318 | 0.727 |
| 600 | 1 | 10.012 | 14.665 | 37.472 | 10.594 | 4.071 |
| 600 | 2 | 10.012 | 12.004 | 26.844 | 10.586 | 1.418 |
| 600 | 3 | 10.012 | 13.678 | 33.980 | 10.367 | 3.312 |

The mean work over twice the potential's mean harmonic energy is r = 1.036 at 0 K, r = 1.280 at 300 K and r = 1.636 at 600 K. A ratio above 1, from either part, means that DFT's own amplitudes would be smaller. Their squares, and with them the shift, go as 1/√r at 0 K and nearer to 1/r when warm.

### Along molecular dynamics at 300 K

Harmonic displacements can strain bonds that real motion would keep, both because they run in straight lines and because the potential's modes are laid on DFT's positions, which aren't quite its own. As a check, the main supercell was also run by classical Langevin dynamics in PET-MAD at the static lattice, in steps of 3 fs. Every atom was given a mass of 30 u, which leaves classical averages over positions unchanged. This has the potential's full anharmonicity, and no zero-point motion. The shifts are measured from the potential's own structure at rest, which cancels part of its error in the structure. In DFT that structure lies +0.033 eV from the one used above, with a root mean square force of 0.030 eV/Å, and its levels were:

```
 k-point     2 :       0.0000    0.0000    0.0000
  band No.  band energies     occupation
    460      -3.1494      2.00000
    461      -3.1494      2.00000
    462      -3.1251      2.00000
    463      -3.1126      2.00000
    464      -3.1125      2.00000
    465      -3.0581      2.00000
    466       3.1317      0.00000
    467       3.2578      0.00000
    468       3.2578      0.00000
    469       3.3352      0.00000
    470       3.4007      0.00000
    471       3.4008      0.00000
```
The first 24 valence levels, from the gap outwards: −3.0581 −3.1125 −3.1126 −3.1251 −3.1494 −3.1494 −3.1577 −3.1620 −3.1621 −3.1958 −3.1958 −3.2067 −3.2217 −3.2218 −3.2305 −3.2387 −3.2387 −3.2603 −3.2981 −3.2981 −3.3229 −3.3747 −3.3827 −3.3827

Its gap is 6.1898 eV, +28.1 meV from that of DFT's structure. As above, the valence edge is the mean of 1 and the conduction edge of 1 of its levels, and their separation is 3.1317 − (−3.0581) = 6.1898 eV.

Snapshot 1, at 3 ps:

```
 k-point     2 :       0.0000    0.0000    0.0000
  band No.  band energies     occupation
    460      -2.8815      2.00000
    461      -2.8390      2.00000
    462      -2.8276      2.00000
    463      -2.8135      2.00000
    464      -2.7741      2.00000
    465      -2.6595      2.00000
    466       2.3001      0.00000
    467       2.7939      0.00000
    468       3.1198      0.00000
    469       3.1535      0.00000
    470       3.1733      0.00000
    471       3.2262      0.00000
```
The first 24 valence levels, from the gap outwards: −2.6595 −2.7741 −2.8135 −2.8276 −2.8390 −2.8815 −2.8966 −2.9332 −2.9401 −2.9691 −3.0249 −3.0346 −3.0567 −3.0892 −3.1002 −3.1185 −3.1276 −3.1542 −3.1773 −3.1944 −3.2464 −3.2504 −3.2778 −3.3015

Snapshot 2, at 4.2 ps:

```
 k-point     2 :       0.0000    0.0000    0.0000
  band No.  band energies     occupation
    460      -2.8437      2.00000
    461      -2.8202      2.00000
    462      -2.8023      2.00000
    463      -2.7817      2.00000
    464      -2.7616      2.00000
    465      -2.7336      2.00000
    466       2.6750      0.00000
    467       2.8818      0.00000
    468       2.9688      0.00000
    469       3.0039      0.00000
    470       3.0229      0.00000
    471       3.1736      0.00000
```
The first 24 valence levels, from the gap outwards: −2.7336 −2.7616 −2.7817 −2.8023 −2.8202 −2.8437 −2.8501 −2.9659 −3.0285 −3.0445 −3.0694 −3.1020 −3.1129 −3.1260 −3.1473 −3.1574 −3.1881 −3.2169 −3.2388 −3.2458 −3.2595 −3.2738 −3.2960 −3.3260

Snapshot 3, at 5.4 ps:

```
 k-point     2 :       0.0000    0.0000    0.0000
  band No.  band energies     occupation
    460      -2.9707      2.00000
    461      -2.8080      2.00000
    462      -2.7898      2.00000
    463      -2.6601      2.00000
    464      -2.5783      2.00000
    465      -2.5179      2.00000
    466       2.7130      0.00000
    467       3.0023      0.00000
    468       3.0238      0.00000
    469       3.0833      0.00000
    470       3.1401      0.00000
    471       3.1671      0.00000
```
The first 24 valence levels, from the gap outwards: −2.5179 −2.5783 −2.6601 −2.7898 −2.8080 −2.9707 −2.9863 −2.9987 −3.0268 −3.0330 −3.0484 −3.0623 −3.0934 −3.1202 −3.1545 −3.1758 −3.1923 −3.2085 −3.2137 −3.2295 −3.2427 −3.2477 −3.2844 −3.2991

Snapshot 4, at 6.6 ps:

```
 k-point     2 :       0.0000    0.0000    0.0000
  band No.  band energies     occupation
    460      -2.9157      2.00000
    461      -2.8976      2.00000
    462      -2.8854      2.00000
    463      -2.8420      2.00000
    464      -2.7689      2.00000
    465      -2.6434      2.00000
    466       2.6798      0.00000
    467       2.8920      0.00000
    468       2.9810      0.00000
    469       3.1594      0.00000
    470       3.2207      0.00000
    471       3.3777      0.00000
```
The first 24 valence levels, from the gap outwards: −2.6434 −2.7689 −2.8420 −2.8854 −2.8976 −2.9157 −2.9462 −2.9544 −3.0019 −3.0243 −3.0347 −3.0678 −3.0816 −3.0981 −3.1231 −3.1508 −3.1711 −3.1944 −3.2088 −3.2141 −3.2273 −3.2445 −3.2544 −3.3157

Snapshot 5, at 7.8 ps:

```
 k-point     2 :       0.0000    0.0000    0.0000
  band No.  band energies     occupation
    460      -2.8991      2.00000
    461      -2.8572      2.00000
    462      -2.8415      2.00000
    463      -2.8081      2.00000
    464      -2.6810      2.00000
    465      -2.5628      2.00000
    466       2.8946      0.00000
    467       2.9833      0.00000
    468       3.0803      0.00000
    469       3.1498      0.00000
    470       3.2131      0.00000
    471       3.2883      0.00000
```
The first 24 valence levels, from the gap outwards: −2.5628 −2.6810 −2.8081 −2.8415 −2.8572 −2.8991 −2.9059 −2.9426 −2.9820 −3.0216 −3.0502 −3.0509 −3.0781 −3.0924 −3.0990 −3.1136 −3.1351 −3.1485 −3.1589 −3.1677 −3.2085 −3.2260 −3.2532 −3.2735

Snapshot 6, at 9 ps:

```
 k-point     2 :       0.0000    0.0000    0.0000
  band No.  band energies     occupation
    460      -2.9860      2.00000
    461      -2.9585      2.00000
    462      -2.9239      2.00000
    463      -2.8916      2.00000
    464      -2.8520      2.00000
    465      -2.8186      2.00000
    466       2.9662      0.00000
    467       3.1042      0.00000
    468       3.1293      0.00000
    469       3.1492      0.00000
    470       3.1775      0.00000
    471       3.3451      0.00000
```
The first 24 valence levels, from the gap outwards: −2.8186 −2.8520 −2.8916 −2.9239 −2.9585 −2.9860 −3.0361 −3.0718 −3.0776 −3.0858 −3.1135 −3.1312 −3.1748 −3.1979 −3.2185 −3.2289 −3.2508 −3.2674 −3.2767 −3.2869 −3.3053 −3.3389 −3.3457 −3.3623

Snapshot 7, at 10.2 ps:

```
 k-point     2 :       0.0000    0.0000    0.0000
  band No.  band energies     occupation
    460      -2.7679      2.00000
    461      -2.7491      2.00000
    462      -2.7284      2.00000
    463      -2.6743      2.00000
    464      -2.6398      2.00000
    465      -2.5958      2.00000
    466       2.7864      0.00000
    467       2.9527      0.00000
    468       3.0553      0.00000
    469       3.0818      0.00000
    470       3.1400      0.00000
    471       3.2047      0.00000
```
The first 24 valence levels, from the gap outwards: −2.5958 −2.6398 −2.6743 −2.7284 −2.7491 −2.7679 −2.8419 −2.9426 −2.9614 −3.0095 −3.0188 −3.0408 −3.0591 −3.0906 −3.1036 −3.1360 −3.1643 −3.1750 −3.1864 −3.2205 −3.2475 −3.2546 −3.3079 −3.3280

Snapshot 8, at 11.4 ps:

```
 k-point     2 :       0.0000    0.0000    0.0000
  band No.  band energies     occupation
    460      -2.9276      2.00000
    461      -2.8999      2.00000
    462      -2.8452      2.00000
    463      -2.8266      2.00000
    464      -2.7678      2.00000
    465      -2.7317      2.00000
    466       2.8935      0.00000
    467       3.0839      0.00000
    468       3.1639      0.00000
    469       3.2811      0.00000
    470       3.3281      0.00000
    471       3.3734      0.00000
```
The first 24 valence levels, from the gap outwards: −2.7317 −2.7678 −2.8266 −2.8452 −2.8999 −2.9276 −2.9469 −3.0230 −3.1069 −3.1392 −3.1745 −3.1940 −3.2064 −3.2113 −3.2352 −3.2415 −3.2809 −3.2980 −3.3053 −3.3131 −3.3242 −3.3360 −3.3508 −3.3580

| Snapshot | Potential's energy above rest (eV) | DFT's (eV) | Valence edge (eV) | Conduction edge (eV) | Shift of their separation (meV) | The same by the wide groups (meV) |
| --- | --- | --- | --- | --- | --- | --- |
| 1 | 4.794 | 4.919 | −2.6595 | 2.3001 | −1230.2 | −668.3 |
| 2 | 4.734 | 4.851 | −2.7336 | 2.6750 | −781.2 | −535.0 |
| 3 | 4.773 | 4.915 | −2.5179 | 2.7130 | −958.9 | −482.6 |
| 4 | 4.781 | 4.908 | −2.6434 | 2.6798 | −866.6 | −531.2 |
| 5 | 4.855 | 4.960 | −2.5628 | 2.8946 | −732.4 | −425.6 |
| 6 | 4.437 | 4.490 | −2.8186 | 2.9662 | −405.0 | −234.9 |
| 7 | 4.912 | 4.988 | −2.5958 | 2.7864 | −807.6 | −493.2 |
| 8 | 4.521 | 4.611 | −2.7317 | 2.8935 | −564.6 | −260.9 |

The mean shift is −793.3 meV, with a standard error of 87.7 meV over the 8 snapshots. The wide groups, of 24 and 3 levels, give −454.0 meV, and that difference, the standard error and the difference between the two gaps at rest make an error bar of 351.6 meV in quadrature. DFT's mean energy above rest is 1.02 times the potential's. In the snapshots the root mean square displacements along one axis are 17.1 pm for F, 15.2 pm for Si, 9.8 pm for Sc and 11.9 pm for As, and the farthest that any atom lies from its site is 0.83 Å.

### Polar waves longer than the supercell

A periodic supercell holds no wave longer than itself, and so misses the long-range field of those longitudinal optical phonons, which binds a free electron and a free hole. That part is added by Fröhlich's model, to lowest order, over a sphere of wave vectors with the volume of the supercell's zone. Its radius is q = (6π²/1687)^(1/3) = 0.3274 Å⁻¹. A phonon of energy ħω and strength s moves an edge of mass m into the gap by s (e²k/π) [(n + 1) arctan(q/k) + (n/2) ln|(q − k)/(q + k)|], where k = √(2mω/ħ), n is its Bose occupation and e² = 14.400 eV Å. The second term, for absorption, works against the first, so this part need not grow on warming. Its singularity at q = k is rounded off over a tenth of k.

The phonons and strengths are the poles of the inverse of the direction-averaged permittivity, from this structure's Born charges, modes at Γ and electronic permittivity, ε∞ = 1.973. Those three are taken from the calculation of the permittivity and Born charges, by perturbation theory and finite displacements. The strengths add up to 0.3025, which is 1/ε∞ less the inverse of the static permittivity. The bands' curvatures are second differences of VASP's r²SCAN levels in the relaxed structure, at each edge and 0.05 Å⁻¹ to either side of it:

| Inverse mass (1/mₑ) | Along x | Along y | Along z |
| --- | --- | --- | --- |
| Holes | 0.199 | 0.052 | 0.000 |
| Electrons | 0.336 | 0.472 | 0.430 |

The masses are the inverses of these, and are capped at 50 electron masses. An inverse mass under 0.1 means that the level moves by under 1 meV over that step, or the wrong way, so it shows little more than that the band is flat there. The formula is averaged over 400 directions d, along each of which the inverse mass is the sum of d²/m over x, y and z.

| Phonon (meV) | Strength s | Hole at 0 K (meV) | Electron at 0 K (meV) | Hole at 300 K (meV) | Electron at 300 K (meV) | Hole at 600 K (meV) | Electron at 600 K (meV) |
| --- | --- | --- | --- | --- | --- | --- | --- |
| 3.90 | 0.0003 | 0.2 | 0.1 | 1.0 | 0.6 | 1.8 | 1.2 |
| 4.63 | 0.0008 | 0.6 | 0.3 | 2.2 | 1.5 | 4.0 | 2.9 |
| 5.23 | 0.0018 | 1.4 | 0.7 | 4.6 | 3.3 | 8.3 | 6.3 |
| 5.52 | 0.0001 | 0.1 | 0.1 | 0.3 | 0.2 | 0.6 | 0.5 |
| 6.23 | 0.0007 | 0.5 | 0.3 | 1.5 | 1.2 | 2.6 | 2.2 |
| 6.63 | 0.0004 | 0.3 | 0.1 | 0.7 | 0.6 | 1.2 | 1.1 |
| 7.17 | 0.0001 | 0.1 | 0.1 | 0.3 | 0.2 | 0.4 | 0.4 |
| 7.42 | 0.0003 | 0.3 | 0.2 | 0.6 | 0.5 | 1.0 | 1.0 |
| 7.76 | 0.0014 | 1.1 | 0.6 | 2.3 | 2.1 | 3.7 | 3.7 |
| 8.32 | 0.0013 | 1.1 | 0.6 | 2.1 | 1.9 | 3.2 | 3.5 |
| 8.80 | 0.0002 | 0.2 | 0.1 | 0.3 | 0.3 | 0.5 | 0.6 |
| 9.87 | 0.0036 | 3.2 | 1.8 | 4.7 | 4.8 | 6.5 | 8.5 |
| 10.31 | 0.0001 | 0.1 | 0.1 | 0.2 | 0.2 | 0.2 | 0.3 |
| 10.93 | 0.0002 | 0.2 | 0.1 | 0.2 | 0.2 | 0.3 | 0.4 |
| 11.08 | 0.0002 | 0.2 | 0.1 | 0.3 | 0.3 | 0.3 | 0.5 |
| 11.84 | 0.0004 | 0.4 | 0.2 | 0.4 | 0.5 | 0.5 | 0.8 |
| 12.23 | 0.0025 | 2.4 | 1.3 | 2.7 | 3.0 | 3.1 | 5.2 |
| 12.42 | 0.0008 | 0.8 | 0.4 | 0.9 | 1.0 | 1.0 | 1.7 |
| 13.06 | 0.0010 | 1.0 | 0.5 | 1.0 | 1.2 | 1.1 | 2.0 |
| 13.22 | 0.0007 | 0.7 | 0.4 | 0.7 | 0.8 | 0.7 | 1.4 |
| 14.08 | 0.0004 | 0.4 | 0.2 | 0.4 | 0.5 | 0.4 | 0.8 |
| 14.17 | 0.0006 | 0.6 | 0.3 | 0.6 | 0.7 | 0.5 | 1.1 |
| 14.88 | 0.0002 | 0.2 | 0.1 | 0.2 | 0.2 | 0.2 | 0.3 |
| 15.39 | 0.0028 | 2.8 | 1.6 | 2.5 | 3.1 | 2.2 | 5.1 |
| 16.42 | 0.0046 | 4.7 | 2.7 | 4.1 | 5.0 | 3.3 | 8.2 |
| 17.04 | 0.0002 | 0.2 | 0.1 | 0.1 | 0.2 | 0.1 | 0.3 |
| 18.45 | 0.0013 | 1.4 | 0.8 | 1.1 | 1.4 | 0.8 | 2.2 |
| 19.03 | 0.0002 | 0.2 | 0.1 | 0.2 | 0.2 | 0.1 | 0.4 |
| 19.34 | 0.0068 | 7.2 | 4.3 | 5.8 | 7.0 | 3.7 | 11.1 |
| 19.79 | 0.0033 | 3.6 | 2.1 | 2.8 | 3.5 | 1.8 | 5.4 |
| 20.56 | 0.0003 | 0.3 | 0.2 | 0.2 | 0.3 | 0.1 | 0.4 |
| 23.28 | 0.0007 | 0.7 | 0.5 | 0.6 | 0.7 | 0.3 | 1.0 |
| 23.70 | 0.0013 | 1.4 | 0.9 | 1.1 | 1.3 | 0.6 | 1.9 |
| 24.61 | 0.0059 | 6.5 | 4.1 | 5.2 | 5.8 | 3.0 | 8.5 |
| 25.19 | 0.0012 | 1.4 | 0.9 | 1.1 | 1.2 | 0.6 | 1.8 |
| 26.22 | 0.0005 | 0.6 | 0.4 | 0.5 | 0.5 | 0.3 | 0.7 |
| 27.83 | 0.0022 | 2.5 | 1.6 | 2.0 | 2.1 | 1.2 | 3.0 |
| 28.84 | 0.0010 | 1.2 | 0.7 | 1.0 | 1.0 | 0.6 | 1.4 |
| 29.68 | 0.0009 | 1.0 | 0.6 | 0.8 | 0.8 | 0.5 | 1.2 |
| 30.12 | 0.0004 | 0.5 | 0.3 | 0.4 | 0.4 | 0.3 | 0.6 |
| 30.53 | 0.0001 | 0.1 | 0.1 | 0.1 | 0.1 | 0.1 | 0.2 |
| 30.66 | 0.0003 | 0.3 | 0.2 | 0.2 | 0.2 | 0.2 | 0.3 |
| 30.87 | 0.0017 | 1.9 | 1.2 | 1.6 | 1.6 | 1.0 | 2.2 |
| 31.38 | 0.0001 | 0.2 | 0.1 | 0.1 | 0.1 | 0.1 | 0.2 |
| 31.61 | 0.0015 | 1.8 | 1.1 | 1.5 | 1.4 | 0.9 | 2.0 |
| 32.47 | 0.0015 | 1.7 | 1.1 | 1.5 | 1.4 | 0.9 | 1.9 |
| 34.35 | 0.0025 | 2.9 | 1.9 | 2.5 | 2.3 | 1.7 | 3.1 |
| 35.19 | 0.0007 | 0.8 | 0.5 | 0.7 | 0.6 | 0.5 | 0.8 |
| 36.02 | 0.0077 | 9.1 | 6.1 | 7.9 | 7.2 | 5.3 | 9.4 |
| 39.76 | 0.0009 | 1.1 | 0.7 | 0.9 | 0.8 | 0.7 | 1.0 |
| 41.03 | 0.0005 | 0.7 | 0.4 | 0.6 | 0.5 | 0.4 | 0.6 |
| 41.65 | 0.0003 | 0.4 | 0.3 | 0.4 | 0.3 | 0.3 | 0.4 |
| 41.77 | 0.0003 | 0.4 | 0.3 | 0.4 | 0.3 | 0.3 | 0.4 |
| 42.17 | 0.0004 | 0.5 | 0.4 | 0.5 | 0.4 | 0.4 | 0.5 |
| 42.80 | 0.0008 | 1.0 | 0.7 | 0.9 | 0.8 | 0.7 | 0.9 |
| 43.12 | 0.0003 | 0.3 | 0.2 | 0.3 | 0.2 | 0.2 | 0.3 |
| 43.80 | 0.0004 | 0.5 | 0.4 | 0.5 | 0.4 | 0.4 | 0.5 |
| 44.30 | 0.0008 | 1.0 | 0.7 | 0.9 | 0.7 | 0.6 | 0.9 |
| 44.49 | 0.0013 | 1.6 | 1.1 | 1.5 | 1.2 | 1.1 | 1.5 |
| 44.73 | 0.0007 | 0.8 | 0.6 | 0.8 | 0.6 | 0.6 | 0.8 |
| 45.12 | 0.0010 | 1.3 | 0.9 | 1.2 | 1.0 | 0.9 | 1.2 |
| 45.45 | 0.0007 | 0.8 | 0.6 | 0.8 | 0.6 | 0.6 | 0.8 |
| 45.67 | 0.0021 | 2.7 | 1.8 | 2.4 | 2.0 | 1.8 | 2.4 |
| 46.18 | 0.0046 | 5.7 | 4.0 | 5.2 | 4.3 | 4.0 | 5.2 |
| 46.40 | 0.0001 | 0.2 | 0.1 | 0.2 | 0.1 | 0.1 | 0.2 |
| 46.59 | 0.0012 | 1.5 | 1.0 | 1.4 | 1.1 | 1.0 | 1.4 |
| 47.29 | 0.0020 | 2.5 | 1.8 | 2.3 | 1.9 | 1.8 | 2.3 |
| 47.47 | 0.0039 | 4.8 | 3.3 | 4.4 | 3.6 | 3.4 | 4.3 |
| 47.79 | 0.0064 | 7.9 | 5.5 | 7.3 | 6.0 | 5.6 | 7.1 |
| 48.39 | 0.0064 | 8.0 | 5.6 | 7.3 | 6.0 | 5.7 | 7.2 |
| 48.84 | 0.0015 | 1.8 | 1.3 | 1.7 | 1.4 | 1.3 | 1.6 |
| 49.37 | 0.0080 | 10.0 | 7.0 | 9.3 | 7.5 | 7.2 | 8.9 |
| 50.56 | 0.0051 | 6.4 | 4.5 | 5.9 | 4.8 | 4.6 | 5.6 |
| 51.30 | 0.0008 | 1.0 | 0.7 | 0.9 | 0.8 | 0.7 | 0.9 |
| 53.72 | 0.0016 | 2.1 | 1.5 | 1.9 | 1.5 | 1.6 | 1.8 |
| 54.91 | 0.0009 | 1.2 | 0.8 | 1.1 | 0.9 | 0.9 | 1.0 |
| 56.81 | 0.0013 | 1.6 | 1.1 | 1.5 | 1.2 | 1.2 | 1.4 |
| 57.87 | 0.0012 | 1.5 | 1.1 | 1.5 | 1.2 | 1.2 | 1.3 |
| 58.87 | 0.0057 | 7.3 | 5.2 | 6.9 | 5.4 | 5.7 | 6.1 |
| 61.63 | 0.0262 | 33.7 | 24.4 | 32.2 | 25.2 | 27.3 | 27.8 |
| 63.57 | 0.0043 | 5.6 | 4.1 | 5.4 | 4.2 | 4.6 | 4.6 |
| 65.00 | 0.0118 | 15.3 | 11.2 | 14.7 | 11.5 | 12.7 | 12.4 |
| 66.53 | 0.0044 | 5.7 | 4.2 | 5.5 | 4.3 | 4.8 | 4.6 |
| 68.81 | 0.0067 | 8.8 | 6.5 | 8.5 | 6.6 | 7.4 | 7.0 |
| 69.63 | 0.0447 | 58.4 | 43.1 | 56.6 | 43.9 | 49.9 | 46.7 |
| 74.05 | 0.0004 | 0.5 | 0.4 | 0.5 | 0.4 | 0.4 | 0.4 |
| 74.51 | 0.0026 | 3.5 | 2.6 | 3.4 | 2.6 | 3.1 | 2.7 |
| 80.59 | 0.0018 | 2.4 | 1.8 | 2.3 | 1.8 | 2.1 | 1.9 |
| 82.73 | 0.0052 | 6.9 | 5.3 | 6.8 | 5.3 | 6.3 | 5.4 |
| 84.29 | 0.0045 | 6.1 | 4.6 | 6.0 | 4.6 | 5.6 | 4.7 |
| 85.27 | 0.0043 | 5.7 | 4.3 | 5.6 | 4.3 | 5.2 | 4.4 |
| 89.02 | 0.0037 | 5.0 | 3.8 | 5.0 | 3.9 | 4.7 | 3.9 |
| 89.65 | 0.0040 | 5.3 | 4.1 | 5.3 | 4.1 | 5.0 | 4.1 |
| 92.43 | 0.0015 | 2.0 | 1.5 | 2.0 | 1.5 | 1.9 | 1.5 |
| 92.90 | 0.0022 | 2.9 | 2.3 | 2.9 | 2.2 | 2.7 | 2.2 |
| 94.28 | 0.0005 | 0.7 | 0.5 | 0.7 | 0.5 | 0.7 | 0.5 |
| 94.91 | 0.0025 | 3.3 | 2.6 | 3.3 | 2.6 | 3.2 | 2.6 |
| 95.32 | 0.0032 | 4.3 | 3.3 | 4.2 | 3.3 | 4.0 | 3.3 |
| 96.04 | 0.0090 | 12.1 | 9.4 | 12.0 | 9.4 | 11.5 | 9.3 |
| 97.36 | 0.0003 | 0.4 | 0.3 | 0.4 | 0.3 | 0.4 | 0.3 |
| 97.58 | 0.0084 | 11.4 | 8.9 | 11.3 | 8.9 | 10.8 | 8.8 |
| 114.98 | 0.0039 | 5.3 | 4.2 | 5.3 | 4.2 | 5.1 | 4.1 |
| 123.97 | 0.0024 | 3.4 | 2.7 | 3.4 | 2.7 | 3.3 | 2.6 |
| 125.76 | 0.0020 | 2.7 | 2.2 | 2.7 | 2.2 | 2.7 | 2.1 |
| 126.99 | 0.0027 | 3.7 | 3.0 | 3.7 | 3.0 | 3.6 | 2.9 |
| 128.36 | 0.0032 | 4.5 | 3.6 | 4.4 | 3.6 | 4.4 | 3.4 |
| 129.83 | 0.0069 | 9.6 | 7.8 | 9.6 | 7.8 | 9.4 | 7.4 |
| Sum | 0.3025 | 376.6 | 269.1 | 368.2 | 307.9 | 330.1 | 369.7 |

Both edges move into the gap, so its shift is minus their sum. A band isn't parabolic over the whole sphere, so the sum is repeated with every mass halved and doubled, and the larger change is its error bar.

| T (K) | Shift of the gap (meV) | With the masses halved | Doubled | Error bar |
| --- | --- | --- | --- | --- |
| 0 | −645.8 | −553.5 | −726.8 | 92.3 |
| 300 | −676.1 | −604.6 | −724.4 | 71.5 |
| 600 | −699.7 | −670.2 | −683.4 | 29.5 |

Fröhlich's coupling constant, the sum of s e²k/2ħω averaged over directions, is 19.65 for holes and 8.14 for electrons with these masses. The carriers' calculation uses its own bands' thermally averaged masses and one effective phonon, so its constants differ.

### Thermal expansion

The expansion hasn't been calculated up to these temperatures, so the shifts are at a fixed lattice.

### Error bars and the sum

The sampling error is the standard error over the patterns. The error from the choice of levels is the difference from the wide groups' mean shifts, of −494.3 meV at 0 K, −826.0 meV at 300 K and −1390.9 meV at 600 K. The error from the size is the difference between the two supercells' wide groups at 300 K, |−826.0 − (−755.5)| = 70.6 meV, or that difference's standard error of 72.3 meV if it is more. It includes the smaller supercell's sampling noise and its coarser sum over the electrons' wave vectors, and tests no direction in which the two are equally long. At another temperature it is multiplied by the ratio of the wide groups' shifts, capped at 2. The error from the amplitudes is the shift times |1/√r − 1| at 0 K, and times |1/r − 1| above.

| T (K) | Sampling (meV) | Choice of levels (meV) | Supercell's size, by the wider groups (meV) | Amplitudes (meV) | In quadrature (meV) | DFT's restoring work over the harmonic one |
| --- | --- | --- | --- | --- | --- | --- |
| 0 | 112.0 | 315.7 | 43.3 | 14.3 | 338.1 | 1.04 |
| 300 | 102.3 | 368.3 | 72.3 | 261.5 | 468.7 | 1.28 |
| 600 | 178.4 | 849.3 | 121.8 | 871.1 | 1235.6 | 1.64 |

The parts add up as follows, and their bars in quadrature.

| T (K) | In the supercell (meV) | By longer polar waves (meV) | In all (meV) |
| --- | --- | --- | --- |
| 0 | −810 ± 338 | −646 ± 92 | −1456 ± 350 |
| 300 | −1194 ± 469 | −676 ± 71 | −1870 ± 474 |
| 600, with strained bonds | −2240 ± 1236 | −700 ± 29 | −2940 ± 1236 |
| 300, by classical dynamics | −793 ± 352 | −676 ± 71 | −1469 ± 359 |

Between 0 and 300 K the slope is (−1870 − (−1456))/300 = −1.380 meV/K. The patterns' own slopes in the supercell are −0.974, −1.336 and −1.533 meV/K, with a standard error of 0.163. The errors from the levels, the size and the amplitudes change between those temperatures by 0.175, 0.097 and 0.824 meV/K, and all four in quadrature give ±0.863 meV/K.

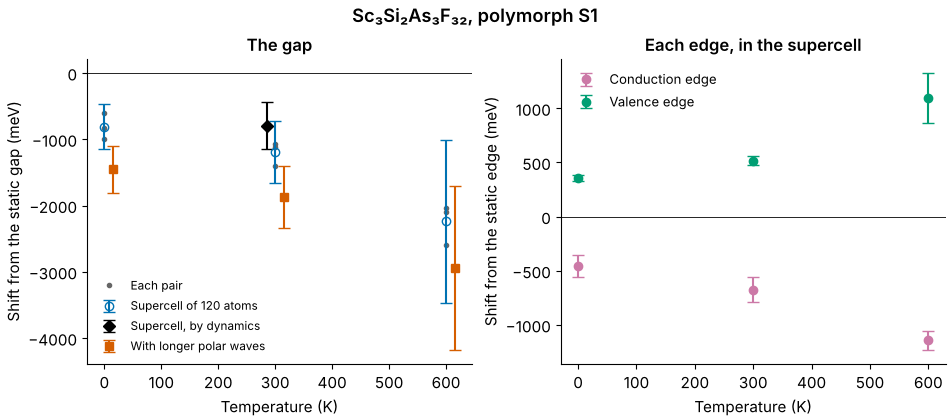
The gap's shift from its value with the atoms at rest, with its error bars (left), and each edge's shift in the main supercell, with its standard error (right). Points of one temperature are set a little apart. The diamond is measured from the potential's own structure at rest. The harmonic points at 600 K have strained bonds.

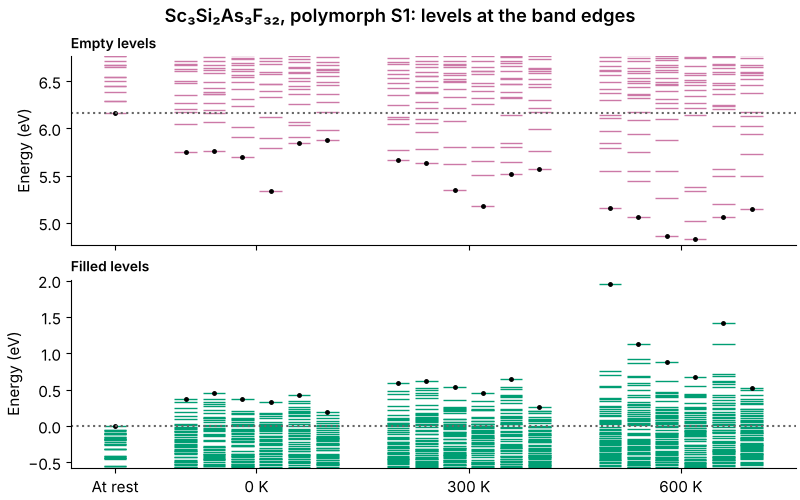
The levels at each band edge's wave vector in the main supercell, at rest and in each displaced arrangement that is used, measured from the highest filled level at rest. Black dots are the means that stand for the edges, and the dotted lines are those at rest.

### Limits

No bar covers the functional's error in the coupling. Self-trapping and spin–orbit coupling are left out. Each edge is followed at one wave vector, and another may pass it.

The valence edge lies among many close levels, so its outermost ones pick out whichever sites the displacements favour. Reversal doesn't cancel that, and it grows with the supercell. Its wider group moves by +158, +258 and +451 meV, which that edge's standard errors don't cover, and the error from the choice of levels is one-sided, towards a smaller shift.

The phonons are those of the potential's own structure, whose atoms lie up to 0.11 Å from DFT's.

At 300 and 600 K DFT's restoring work is over 1.25 times the harmonic one. The amplitudes' error is then one-sided, towards a smaller shift. Rows where it is over 1.5 times are marked as strained. At 600 K the most shortened contact, F–F, closes from 3.39 to 1.89 Å.

The row by dynamics has 8 snapshots of the potential's anharmonic motion, in which DFT's energy above rest is 1.02 times the potential's and atoms lie up to 0.83 Å from their sites. It is measured from the potential's own structure, whose gap is 6.190 eV and on which DFT's root mean square force is 0.03 eV/Å. Its bar covers that gap's difference from DFT's structure's, sampling and the choice of levels. It lacks the supercell's zero-point motion, so it can't be set against the row at 0 K.

Fröhlich's coupling constant is 19.7 for holes and 8.1 for electrons, from the masses at the very edges and summed over all polar phonons (thermally averaged masses and one effective phonon, as used for mobility, give other values). The longer polar waves are taken only to lowest order, which no bar covers.

The longer polar waves' part is for a free electron and a free hole, and would be smaller for a bound pair. Its bar is from halving and doubling the masses.

Thermal expansion is left out.

Of the two rows at 300 K the harmonic one is the main result, as it has the zero-point motion, and the one by dynamics is a check on it.

### Wall time and hardware

Phonons by finite displacements in PET-MAD, supercells of 120 and 40 atoms: 122 s of wall time on 16 virtual x86-64 CPUs (AMD EPYC), loading included
Molecular dynamics in PET-MAD, 120 atoms, 3800 steps: 1066 s of wall time on 16 virtual x86-64 CPUs (Intel(R) Xeon(R) Processor @ 2.80GHz), loading included

